# Simulated properties of AlAg10B5Se6S8, polymorph F1 (part 2 of 2)

The nominal charges in AlAg10B5Se6S8 are Al +3, Ag +1, B +3, Se -2 and S -2. A structure search gave the polymorphs and their orderings their names. “The learned potential” is the interatomic potential of that search. PET-MAD and PET-OMat are open learned potentials, and are named wherever they're used. Our DFT code, like VASP, is a plane-wave DFT code. These logs supplement a report on the compound, whose other calculations supply the inputs that aren't derived here.

F1-1, one ordering of polymorph F1, as relaxed in r²SCAN+rVV10 with no U, in fractional coordinates:
P1; a 7.453, b 8.259, c 10.678, α 68.0, β 81.6, γ 76.7
Al 0.399 0.281 0.519
Ag 0.506 0.945 0.280
Ag 0.389 0.808 0.571
Ag 0.584 0.205 0.016
Ag 0.469 0.758 0.070
Ag 0.964 0.162 0.802
Ag 0.877 0.051 0.469
Ag 0.699 0.430 0.121
Ag 0.798 0.420 0.478
Ag 0.297 0.874 0.822
Ag 0.735 0.900 0.760
B 0.105 0.088 0.112
B 0.197 0.716 0.331
B 0.998 0.493 0.966
B 0.766 0.606 0.752
B 0.953 0.765 0.116
Se 0.572 0.201 0.337
Se 0.320 0.089 0.969
Se 0.608 0.236 0.685
Se 0.544 0.562 0.882
Se 0.157 0.107 0.588
Se 0.732 0.670 0.243
S 0.977 0.728 0.944
S 0.997 0.471 0.801
S 0.283 0.578 0.493
S 0.739 0.739 0.578
S 0.173 0.626 0.206
S 0.051 0.321 0.126
S 0.149 0.953 0.301
S 0.906 0.021 0.063
Al has 4 Se/S at 2.33–2.43 Å; Ag has 2 to 4 Se/S at 2.53–2.94 Å; B has 3 or 4 Se/S at 1.78–2.08 Å.
By those neighbours, no two Al share an anion; the Ag polyhedra share corners and edges with one another and form a three-dimensional network; the B polyhedra share corners with one another and form chains. All the bonds between cations and anions together form a three-dimensional network.

A calculation below may use another cell or other axes, or relax the structure again.

## NMR shieldings of AlAg10B5Se6S8, polymorph F1

A magnetic field drives currents in the electrons, whose own field at a nucleus is −σB. The shielding tensor σ has principal values σ₁₁ ≤ σ₂₂ ≤ σ₃₃. Their mean is the isotropic shielding, which places a line under fast spinning. The span σ₃₃ − σ₁₁ and the skew, 3(mean − σ₂₂)/span, give the shape of a powder's line at rest. A spectrum shows shifts and not shieldings, δ = σ(reference) − σ, so each reference here is calculated too.

VASP finds the currents by linear response with gauge-including projectors (GIPAW), at a cutoff of 600 eV and with scalar relativity. It has that response neither for hybrids nor with the kinetic-energy density, so the functional is r²SCAN-L, the form of r²SCAN that takes the density's Laplacian in its place, on the structures as r²SCAN+rVV10 relaxed them. Its gaps are too narrow, which tends to stretch the differences between sites. The k-meshes are moved off Γ, which makes them converge faster, and each crystal is run on two. Their difference is the error bar, which leaves out the functional's error, vibrations and spin–orbit coupling. That last omission matters at and beside Se.

VASP lists each atom's tensor without and with the field of the sample's own magnetisation. The first is used here, and that field is added for a sphere from the valence electrons' susceptibility, since spherical cores add nothing to another nucleus's isotropic shielding. VASP has two approximations to that susceptibility, and this is the one called vGv, whereas its own second column takes pGv. The tensors are then averaged over the crystal's symmetry, of which VASP may use only a part.

Ordering of polymorph F1: F1-1, P1, 30 atoms, standing for orderings with 94% of the polymorph's weight at 300 K. Taken as metals: Ag2Se.

For reference, Ag2Se, B2S3, AlAgSe2 and AlAgS2 are relaxed in the same way and put through the same calculation. They made up the lowest mixture of competing phases at 0 K in the learned potential of the structure search. DFT may favour another mixture, so a sample that split could hold other phases, with other spectra.

### AlAg10B5Se6S8, polymorph F1, ordering F1-1

Within 0.02 Å its space group is P1, and its cell of 30 atoms has these vectors in Å, which fix x, y and z: a₁ = (7.4528, 0.0000, 0.0000); a₂ = (1.8933, 8.0391, 0.0000); a₃ = (1.5511, 3.7405, 9.8809). Each atom's number in VASP's tables for this cell (a supercell has its own), its site and its fractional coordinates are:

```
  1 B1    0.10455 0.08827 0.11243
  2 B2    0.19699 0.71589 0.33096
  3 B3    0.99849 0.49270 0.96568
  4 B4    0.76590 0.60617 0.75201
  5 B5    0.95339 0.76471 0.11620
  6 Al1   0.39918 0.28123 0.51865
  7 S1    0.97715 0.72824 0.94439
  8 S2    0.99680 0.47050 0.80147
  9 S3    0.28331 0.57783 0.49310
 10 S4    0.73871 0.73923 0.57811
 11 S5    0.17349 0.62613 0.20569
 12 S6    0.05053 0.32145 0.12555
 13 S7    0.14931 0.95317 0.30117
 14 S8    0.90568 0.02061 0.06266
 15 Se1   0.57182 0.20104 0.33724
 16 Se2   0.32005 0.08940 0.96938
 17 Se3   0.60844 0.23605 0.68492
 18 Se4   0.54420 0.56227 0.88176
 19 Se5   0.15737 0.10659 0.58813
 20 Se6   0.73228 0.67011 0.24331
 21 Ag1   0.50607 0.94465 0.27983
 22 Ag2   0.38946 0.80798 0.57096
 23 Ag3   0.58391 0.20451 0.01578
 24 Ag4   0.46930 0.75841 0.06985
 25 Ag5   0.96420 0.16201 0.80210
 26 Ag6   0.87717 0.05068 0.46944
 27 Ag7   0.69862 0.43015 0.12060
 28 Ag8   0.79785 0.42009 0.47808
 29 Ag9   0.29716 0.87409 0.82158
 30 Ag10  0.73541 0.90033 0.76032
```

| Site | Atoms in the cell | Neighbours (within 1.2 times either atom's nearest, as they are or scaled by covalent radii, with no atom but hydrogen between; a cation among anions lists only those) |
| --- | --- | --- |
| B1 | 1 | 3 S at 1.90–1.94 Å; 1 Se at 2.05 Å |
| B2 | 1 | 3 S at 1.79–1.82 Å |
| B3 | 1 | 3 S at 1.79–1.84 Å |
| B4 | 1 | 2 S at 1.78–1.85 Å; 1 Se at 2.00 Å |
| B5 | 1 | 3 S at 1.92–1.95 Å; 1 Se at 2.08 Å |
| Al1 | 1 | 1 S at 2.33 Å; 3 Se at 2.39–2.43 Å |
| S1 | 1 | 2 B at 1.84–1.95 Å; 2 Ag at 2.63–2.84 Å |
| S2 | 1 | 2 B at 1.83–1.85 Å; 1 Ag at 2.61 Å |
| S3 | 1 | 1 B at 1.79 Å; 1 Al at 2.33 Å; 1 Ag at 2.64 Å |
| S4 | 1 | 1 B at 1.78 Å; 3 Ag at 2.54–2.77 Å |
| S5 | 1 | 2 B at 1.80–1.92 Å; 1 Ag at 2.67 Å |
| S6 | 1 | 2 B at 1.79–1.93 Å; 1 Ag at 2.57 Å |
| S7 | 1 | 2 B at 1.82–1.94 Å; 2 Ag at 2.62–2.70 Å |
| S8 | 1 | 2 B at 1.90–1.93 Å; 2 Ag at 2.53–2.60 Å |
| Se1 | 1 | 1 Al at 2.39 Å; 3 Ag at 2.58–2.65 Å |
| Se2 | 1 | 1 B at 2.05 Å; 3 Ag at 2.55–2.83 Å |
| Se3 | 1 | 1 Al at 2.40 Å; 3 Ag at 2.56–2.94 Å |
| Se4 | 1 | 1 B at 2.00 Å; 4 Ag at 2.69–2.94 Å |
| Se5 | 1 | 1 Al at 2.43 Å; 4 Ag at 2.65–2.80 Å |
| Se6 | 1 | 1 B at 2.08 Å; 4 Ag at 2.61–2.82 Å |
| Ag1 | 1 | 2 Se at 2.58–2.62 Å; 1 S at 2.62 Å |
| Ag2 | 1 | 2 S at 2.54–2.64 Å; 1 Se at 2.72 Å |
| Ag3 | 1 | 1 S at 2.53 Å; 2 Se at 2.55–2.72 Å |
| Ag4 | 1 | 3 Se at 2.57–2.94 Å; 1 S at 2.67 Å |
| Ag5 | 1 | 2 S at 2.60–2.61 Å; 2 Se at 2.65–2.94 Å |
| Ag6 | 1 | 2 Se at 2.65–2.80 Å; 2 S at 2.70–2.77 Å |
| Ag7 | 1 | 1 S at 2.57 Å; 3 Se at 2.59–2.82 Å |
| Ag8 | 1 | 2 Se at 2.60–2.61 Å |
| Ag9 | 1 | 3 Se at 2.69–2.83 Å; 1 S at 2.84 Å |
| Ag10 | 1 | 1 Se at 2.56 Å; 2 S at 2.63–2.73 Å |

The main mesh makes the crystal repeat after at least 16.5 Å, with 12 k-points. On it r²SCAN-L's least direct gap is 1.76 eV. VASP's susceptibility, in 10⁻⁶ cm³ per mole of cells, and its tensors, in ppm, are:

```
Approximate magnetic susceptibility, vGv (10^-6 cm^3/mole)
     1       -392.275046        -13.111972          5.730985
     2        -13.226997       -356.012251         -4.064384
     3          5.522786         -3.832730       -389.459429

CSA tensor (J. Mason, Solid State Nucl. Magn. Reson. 2, 285 (1993))
  for chemical shielding  (including the isotropic core contribution)
  BDIR labels direction of applied magnetic field (i.e. B0)
  For BDIR==1, B0 along x-axis, etc.
  Induced field listed along cartesian directions for each BDIR
 ------------------------------------------------------------------------------------------
                 EXCLUDING G=0 CONTRIBUTION              INCLUDING G=0 CONTRIBUTION
 ------------------------------------------------------------------------------------------
  ion  BDIR            X           Y           Z                X           Y           Z
          (   iso_shield        span        skew ) (   iso_shield        span        skew )
 ------------------------------------------------------------------------------------------
    1     1      87.5597    -14.0312     -0.0363          99.8763    -13.6791     -0.0363
          2      -9.1012     70.6518      0.5629          -8.7645     82.4809      0.5489
          3      -2.1774     -2.8468     82.0304          -2.1669     -2.8155     94.3585
          (      80.0806     28.8051     -0.2149 ) (      92.2386     28.5466     -0.2340 )
    2     1      78.7647      3.4473    -25.6455          91.0813      3.7994    -25.6455
          2      -5.1276      5.1141     -0.5112          -4.7909     16.9431     -0.5252
          3     -23.9115      6.6832     32.9071         -23.9010      6.7146     45.2353
          (      38.9286     84.9337      0.5826 ) (      51.0866     85.4231      0.5721 )
    3     1      83.8030     -0.4620    -13.7933          96.1197     -0.1100    -13.7933
          2      -9.3219     14.9033    -12.6899          -8.9852     26.7323    -12.7038
          3      -8.7352     -8.1111     39.9535          -8.7247     -8.0798     52.2816
          (      46.2199     76.4528      0.1694 ) (      58.3779     76.7659      0.1671 )
    4     1       8.0238     25.2800      1.5853          20.3405     25.6321      1.5853
          2      27.2639     57.7467     -4.9583          27.6006     69.5758     -4.9723
          3       2.1856      7.9811     39.4028           2.1962      8.0125     51.7310
          (      35.0578     72.5241     -0.1747 ) (      47.2158     72.6964     -0.1811 )
    5     1      88.9698      5.1628     -3.0050         101.2865      5.5149     -3.0050
          2       6.6756     73.4361      0.7099           7.0123     85.2652      0.6960
          3      -7.2817     -0.0203     72.9839          -7.2711      0.0110     85.3121
          (      78.4633     22.4715      0.6578 ) (      90.6213     23.0183      0.6492 )
    6     1     449.4817      6.7892     -2.3609         461.7984      7.1413     -2.3609
          2      -1.6406    425.0320     -0.6527          -1.3039    436.8611     -0.6667
          3      -7.4993      4.9605    464.7567          -7.4888      4.9919    477.0849
          (     446.4235     41.6690     -0.1446 ) (     458.5814     42.2326     -0.1599 )
    7     1     287.1148    -36.9349     12.3978         299.4315    -36.5828     12.3978
          2      60.9421    396.9189     66.5913          61.2788    408.7480     66.5774
          3     -18.0542     44.7990    277.9248         -18.0436     44.8304    290.2529
          (     320.6528    165.3138      0.5947 ) (     332.8108    165.0680      0.5926 )
    8     1     515.0962     25.5617     55.0021         527.4128     25.9137     55.0021
          2      48.4354    410.7372     17.9256          48.7721    422.5663     17.9116
          3     -13.4320      4.9360    314.7889         -13.4214      4.9673    327.1171
          (     413.5408    217.3818      0.1981 ) (     425.6987    217.5267      0.2046 )
    9     1     512.6740    -12.4767     59.4441         524.9907    -12.1246     59.4442
          2     -33.4543    287.3361    -30.3879         -33.1176    299.1652    -30.4019
          3       1.4576   -154.7592    477.8495           1.4682   -154.7279    490.1776
          (     425.9532    301.6915     -0.5115 ) (     438.1112    301.9059     -0.5136 )
   10     1     162.0769     64.4412     51.8518         174.3935     64.7933     51.8518
          2     177.0884    424.4251      1.0939         177.4251    436.2542      1.0800
          3      50.1275    -23.4469    430.3734          50.1380    -23.4156    442.7015
          (     338.9584    366.6728     -0.8000 ) (     351.1164    366.8121     -0.8007 )
   11     1     646.9168     20.1241    -39.1186         659.2335     20.4761    -39.1186
          2       2.6424    310.6425      9.3900           2.9791    322.4716      9.3760
          3    -125.3488     40.8864    458.4313        -125.3383     40.9177    470.7595
          (     471.9969    373.2838      0.3073 ) (     484.1548    373.8071      0.3053 )
   12     1     475.1092     52.5353   -142.5247         487.4259     52.8873   -142.5246
          2     -40.4212    288.7106    -45.2456         -40.0845    300.5397    -45.2596
          3     -65.6835    -41.4718    278.0313         -65.6729    -41.4405    290.3595
          (     347.2837    308.1389      0.4053 ) (     359.4417    308.1773      0.4091 )
   13     1     507.6437      0.5438    -92.9689         519.9603      0.8959    -92.9689
          2     -48.5277    390.7702    -61.5735         -48.1910    402.5993    -61.5875
          3    -102.3201    -47.3354    419.8509        -102.3095    -47.3040    432.1791
          (     439.4216    258.9147      0.0572 ) (     451.5796    258.9336      0.0613 )
   14     1     552.5670     -8.1718    -68.0060         564.8837     -7.8198    -68.0059
          2      13.4540    547.7608    -29.8049          13.7907    559.5899    -29.8189
          3     -69.4821     38.5349    387.7389         -69.4716     38.5663    400.0670
          (     496.0222    214.8110     -0.7240 ) (     508.1802    214.8267     -0.7191 )
   15     1    2159.6821   -160.0064    -94.2344        2171.9988   -159.6543    -94.2343
          2    -259.3326   2073.7604    272.7366        -258.9959   2085.5895    272.7227
          3     -97.5118    351.5710   2177.5200         -97.5012    351.6024   2189.8482
          (    2136.9875    776.9767      0.2337 ) (    2149.1455    776.7457      0.2330 )
   16     1    2404.7690   -118.7648   -410.8485        2417.0856   -118.4127   -410.8484
          2    -246.8360   1396.4138    300.9131        -246.4993   1408.2429    300.8992
          3    -293.2319     84.2216   2337.6413        -293.2214     84.2529   2349.9695
          (    2046.2747   1430.6654      0.0591 ) (    2058.4327   1430.9475      0.0587 )
   17     1    2319.6005   -221.8268    -27.7306        2331.9172   -221.4748    -27.7306
          2    -231.6973   1609.7122    213.1231        -231.3606   1621.5413    213.1092
          3     -44.2354    208.9220   2091.2200         -44.2249    208.9533   2103.5482
          (    2006.8443    935.1604     -0.3693 ) (    2019.0022    935.1728     -0.3700 )
   18     1    2230.1045    150.0237   -632.5819        2242.4212    150.3758   -632.5818
          2     136.1126   1295.7908    -24.9632         136.4493   1307.6199    -24.9772
          3    -347.4319    -21.7730   2101.9740        -347.4214    -21.7416   2114.3022
          (    1875.9565   1401.0265      0.4059 ) (    1888.1144   1401.6628      0.4052 )
   19     1    2612.8378     15.8237   -139.7081        2625.1545     16.1758   -139.7081
          2     128.8414   2141.0215    -66.7693         129.1781   2152.8506    -66.7832
          3    -197.5000      7.8724   2218.6939        -197.4895      7.9038   2231.0220
          (    2324.1844    556.6857      0.9028 ) (    2336.3423    557.3038      0.9011 )
   20     1    2077.8181     -6.7129   -440.5161        2090.1347     -6.3608   -440.5161
          2      97.5345   1678.0588   -247.8363          97.8712   1689.8878   -247.8503
          3    -358.8694   -196.2001   2025.1789        -358.8588   -196.1688   2037.5071
          (    1927.0186    979.8297      0.4779 ) (    1939.1766    979.9633      0.4789 )
   21     1    2840.3747     98.6540     96.5009        2852.6914     99.0061     96.5009
          2      84.9450   3257.1825    185.9844          85.2817   3269.0116    185.9704
          3     126.1308    216.3504   2420.0123         126.1414    216.3817   2432.3405
          (    2839.1899    972.4931      0.0288 ) (    2851.3478    972.2027      0.0290 )
   22     1    3108.1727   -186.8114    123.1301        3120.4894   -186.4594    123.1301
          2    -183.0322   3175.3713    250.2105        -182.6955   3187.2004    250.1965
          3      87.2741    329.1813   2570.4214          87.2847    329.2127   2582.7495
          (    2951.3218    955.0807     -0.3819 ) (    2963.4798    954.4686     -0.3831 )
   23     1    3190.6857    120.9461    232.2717        3203.0023    121.2982    232.2718
          2     108.2146   2985.3158   -164.7700         108.5513   2997.1449   -164.7839
          3     227.3769   -153.3343   2494.6116         227.3875   -153.3029   2506.9398
          (    2890.2044    906.6556     -0.4465 ) (    2902.3623    906.8789     -0.4451 )
   24     1    2200.7615   -148.5563    429.7454        2213.0781   -148.2042    429.7454
          2    -122.1544   2816.8168    -56.4873        -121.8177   2828.6459    -56.5012
          3     494.3893    -32.4328   2344.3783         494.3999    -32.4014   2356.7065
          (    2453.9855   1109.9317     -0.5379 ) (    2466.1435   1109.3401     -0.5388 )
   25     1    2463.7420    -54.0443   -112.2145        2476.0587    -53.6922   -112.2144
          2     -25.9589   2901.1069     85.3724         -25.6222   2912.9360     85.3585
          3     -62.8857     51.1943   3010.6826         -62.8752     51.2256   3023.0108
          (    2791.8438    610.8257     -0.3758 ) (    2804.0018    610.6611     -0.3747 )
   26     1    2992.4015    150.5006    178.1294        3004.7182    150.8527    178.1294
          2     127.7815   2859.1755   -153.8915         128.1182   2871.0046   -153.9054
          3     120.9044    -53.4710   2827.2762         120.9149    -53.4396   2839.6044
          (    2892.9511    481.1542     -0.3423 ) (    2905.1090    481.6605     -0.3411 )
   27     1    2323.2153   -130.2242    177.3485        2335.5319   -129.8721    177.3486
          2    -101.7825   2201.1902   -339.9943        -101.4458   2213.0193   -340.0082
          3     256.6130   -181.8768   2712.9220         256.6235   -181.8454   2725.2501
          (    2412.4425    834.5422      0.6686 ) (    2424.6004    834.7069      0.6679 )
   28     1    2943.3391     89.3620   -172.8760        2955.6558     89.7140   -172.8760
          2      53.1465   3098.2736   -354.7661          53.4832   3110.1027   -354.7800
          3    -157.3569   -282.1103   3557.2839        -157.3463   -282.0789   3569.6120
          (    3199.6322    859.6467      0.9094 ) (    3211.7902    859.5107      0.9109 )
   29     1    2402.8817   -404.5108    376.3318        2415.1984   -404.1587    376.3318
          2    -329.9699   2946.7478    -99.5168        -329.6332   2958.5769    -99.5308
          3     341.0431    -20.3540   2897.9690         341.0537    -20.3227   2910.2972
          (    2749.1995   1180.2858     -0.2844 ) (    2761.3575   1179.7106     -0.2845 )
   30     1    2209.4909    -67.0478    192.0753        2221.8075    -66.6957    192.0753
          2    -112.6673   3397.1471    -82.9570        -112.3306   3408.9762    -82.9709
          3     216.7604   -161.4918   2420.5712         216.7709   -161.4604   2432.8994
          (    2675.7364   1338.4455      0.3511 ) (    2687.8944   1337.9002      0.3508 )
```

The susceptibility's mean is -379.2. For a cell of 592.0 Å³ that is -1.064×10⁻⁶ by volume, so the sample's own field adds −(8π/3) × (-1.064) = 8.91 ppm. Atom 1's tensor without that term has the diagonal 87.56, 70.65, 82.03, whose mean is 80.08. With the term, and averaged over like atoms, B1 has 88.99 ppm. Like atoms differ by at most 0.00 ppm before they are averaged.

| Site | σ₁₁ | σ₂₂ | σ₃₃ | Isotropic |
| --- | --- | --- | --- | --- |
| B1 | 73.4 | 91.3 | 102.3 | 89.0 |
| B2 | 13.0 | 31.5 | 98.9 | 47.8 |
| B3 | 18.7 | 50.8 | 95.9 | 55.1 |
| B4 | 5.5 | 48.4 | 77.9 | 44.0 |
| B5 | 78.2 | 82.4 | 101.5 | 87.4 |
| Al1 | 432.9 | 457.6 | 475.5 | 455.3 |
| S1 | 263.3 | 297.2 | 428.3 | 329.6 |
| S2 | 321.2 | 407.5 | 538.7 | 422.5 |
| S3 | 257.9 | 486.7 | 559.9 | 434.9 |
| S4 | 115.7 | 445.8 | 482.2 | 347.9 |
| S5 | 312.8 | 442.9 | 687.1 | 480.9 |
| S6 | 223.1 | 314.0 | 531.5 | 356.2 |
| S7 | 321.5 | 442.8 | 580.7 | 448.3 |
| S8 | 371.8 | 556.2 | 586.8 | 504.9 |
| Se1 | 1787.5 | 2085.6 | 2564.6 | 2145.9 |
| Se2 | 1353.5 | 2027.2 | 2784.9 | 2055.2 |
| Se3 | 1490.3 | 2131.1 | 2425.9 | 2015.8 |
| Se4 | 1278.5 | 1695.5 | 2680.6 | 1884.9 |
| Se5 | 2138.0 | 2165.7 | 2695.6 | 2333.1 |
| Se6 | 1524.1 | 1779.4 | 2504.3 | 1935.9 |
| Ag1 | 2366.8 | 2838.8 | 3338.7 | 2848.1 |
| Ag2 | 2422.1 | 3082.1 | 3376.5 | 2960.2 |
| Ag3 | 2378.6 | 3033.4 | 3285.3 | 2899.1 |
| Ag4 | 1808.8 | 2662.1 | 2917.8 | 2462.9 |
| Ag5 | 2457.4 | 2876.8 | 3068.1 | 2800.8 |
| Ag6 | 2633.8 | 2956.5 | 3115.3 | 2901.9 |
| Ag7 | 2096.8 | 2235.7 | 2931.5 | 2421.4 |
| Ag8 | 2909.3 | 2947.5 | 3768.8 | 3208.5 |
| Ag9 | 2112.5 | 2870.0 | 3291.9 | 2758.1 |
| Ag10 | 2094.2 | 2528.2 | 3431.6 | 2684.6 |

The coarser mesh makes the crystal repeat after at least 10.7 Å, with 4 k-points. On it r²SCAN-L's least direct gap is 1.82 eV. VASP's susceptibility, in 10⁻⁶ cm³ per mole of cells, and its tensors, in ppm, are:

```
Approximate magnetic susceptibility, vGv (10^-6 cm^3/mole)
     1       -502.621791         40.372731         14.646776
     2         40.187754       -398.542711          6.069298
     3         15.007876          5.290246       -387.685414

CSA tensor (J. Mason, Solid State Nucl. Magn. Reson. 2, 285 (1993))
  for chemical shielding  (including the isotropic core contribution)
  BDIR labels direction of applied magnetic field (i.e. B0)
  For BDIR==1, B0 along x-axis, etc.
  Induced field listed along cartesian directions for each BDIR
 ------------------------------------------------------------------------------------------
                 EXCLUDING G=0 CONTRIBUTION              INCLUDING G=0 CONTRIBUTION
 ------------------------------------------------------------------------------------------
  ion  BDIR            X           Y           Z                X           Y           Z
          (   iso_shield        span        skew ) (   iso_shield        span        skew )
 ------------------------------------------------------------------------------------------
    1     1      85.0216    -12.3646      0.2743          99.6586    -13.0395      0.0816
          2      -8.8852     73.9616     -1.7200          -9.5153     86.5199     -2.0083
          3      -2.4023     -3.0451     82.6540          -2.5853     -3.3405     94.8995
          (      80.5457     24.3987     -0.3106 ) (      93.6927     26.6697     -0.1983 )
    2     1      80.7236      1.6423    -30.8269          95.3606      0.9673    -31.0196
          2      -4.3995      4.7336      4.3193          -5.0296     17.2919      4.0309
          3     -22.9013      7.9366     34.2548         -23.0843      7.6411     46.5002
          (      39.9040     89.9330      0.5538 ) (      53.0509     91.5826      0.5724 )
    3     1      83.3212     -7.7178    -15.1096          97.9582     -8.3928    -15.3023
          2     -12.3639     12.8064    -12.4042         -12.9939     25.3647    -12.6925
          3      -8.5865     -3.1655     40.0872          -8.7695     -3.4609     52.3327
          (      45.4049     78.6941      0.1863 ) (      58.5519     81.1992      0.2027 )
    4     1       0.2236     32.6126     -0.7989          14.8606     31.9377     -0.9916
          2      25.0081     61.3910     -5.0439          24.3780     73.9494     -5.3322
          3      -2.2857      8.7068     36.2709          -2.4686      8.4113     48.5163
          (      32.6285     84.1621     -0.1319 ) (      45.7754     81.7491     -0.1038 )
    5     1      82.3140      9.8710    -10.2500          96.9510      9.1961    -10.4427
          2       4.2574     74.3523      6.6923           3.6273     86.9107      6.4040
          3      -5.2265     -0.4182     74.8846          -5.4095     -0.7137     87.1301
          (      77.1837     23.5977     -0.0693 ) (      90.3306     24.0586      0.0656 )
    6     1     410.6267     -5.4968     10.2416         425.2637     -6.1718     10.0489
          2      -1.1934    393.1356      2.4062          -1.8235    405.6939      2.1178
          3     -12.3299     12.5278    449.9786         -12.5128     12.2324    462.2241
          (     417.9136     59.3601      0.3439 ) (     431.0606     59.0907      0.2633 )
    7     1     211.2375    -37.3108    -40.2189         225.8745    -37.9857    -40.4116
          2     220.4389    633.9071    140.8687         219.8088    646.4654    140.5804
          3     -98.7444    -64.8725    218.7965         -98.9274    -65.1679    231.0419
          (     354.6470    525.9517      0.4167 ) (     367.7940    524.6780      0.4159 )
    8     1     537.0086     -5.0292     31.0638         551.6456     -5.7041     30.8711
          2     -10.8340    421.3851    -19.1721         -11.4641    433.9434    -19.4604
          3      25.3980      8.9014    337.8894          25.2150      8.6060    350.1349
          (     432.0943    207.7630      0.1608 ) (     445.2413    210.0725      0.1684 )
    9     1     500.3383     19.3505     27.8916         514.9753     18.6756     27.6989
          2     -17.6889    383.4008    -81.6044         -18.3190    395.9591    -81.8927
          3      23.6411   -183.9008    447.5796          23.4581   -184.1962    459.8251
          (     443.7729    281.1661     -0.5446 ) (     456.9198    281.9185     -0.5541 )
   10     1     215.9508     23.0412    125.4297         230.5878     22.3662    125.2370
          2     100.3309    557.5921    -13.1738          99.7008    570.1504    -13.4621
          3      47.2639   -103.9978    454.2000          47.0809   -104.2933    466.4455
          (     409.2476    412.9774     -0.4399 ) (     422.3946    411.0137     -0.4349 )
   11     1     604.3105     46.0604    -65.9446         618.9475     45.3854    -66.1373
          2      17.3449    328.5890     60.5899          16.7148    341.1474     60.3016
          3    -102.0064     88.9786    499.8687        -102.1894     88.6832    512.1142
          (     477.5894    362.5118     -0.1260 ) (     490.7364    363.7562     -0.1178 )
   12     1     539.6977    169.2878   -207.9050         554.3348    168.6129   -208.0977
          2      12.2404    283.7909     13.0864          11.6104    296.3492     12.7981
          3     -67.6939    -41.4500    296.0360         -67.8769    -41.7455    308.2815
          (     373.1749    404.7484      0.7316 ) (     386.3218    405.6032      0.7371 )
   13     1     578.8889   -127.4811     -0.4191         593.5259   -128.1561     -0.6118
          2     -95.0929    563.9104   -170.2655         -95.7230    576.4687   -170.5538
          3     -80.5831   -134.1583    430.6931         -80.7661   -134.4537    442.9386
          (     524.4975    412.6823     -0.2994 ) (     537.6444    414.4381     -0.3018 )
   14     1     597.2590    135.4221   -124.3379         611.8960    134.7472   -124.5306
          2     161.1359    850.2334    -44.8822         160.5058    862.7918    -45.1705
          3    -101.8514     27.9193    433.5892        -102.0344     27.6239    445.8346
          (     627.0272    557.8837      0.2062 ) (     640.1741    557.5463      0.2015 )
   15     1    2882.5038   -350.0499   -733.2966        2897.1408   -350.7249   -733.4893
          2    -451.9950   2830.1823     97.8550        -452.6251   2842.7406     97.5666
          3     -11.7742    323.5129   2104.0824         -11.9572    323.2175   2116.3279
          (    2605.5895   1442.0585      0.2783 ) (    2618.7365   1443.7327      0.2787 )
   16     1    2570.9052   -378.9613   -165.3817        2585.5423   -379.6363   -165.5744
          2    -657.4896   2273.7584    298.9272        -658.1197   2286.3167    298.6388
          3    -334.8550   -353.5389   2275.1429        -335.0380   -353.8343   2287.3884
          (    2373.2688   1194.5462      0.1929 ) (    2386.4158   1196.4856      0.1941 )
   17     1    2656.5114   -303.4401    142.2538        2671.1484   -304.1151    142.0611
          2    -271.7073   2026.5583     55.0388        -272.3374   2039.1167     54.7505
          3    -102.3784    -71.5674   2194.4646        -102.5614    -71.8628   2206.7101
          (    2292.5114    853.8269      0.3473 ) (    2305.6584    856.2349      0.3495 )
   18     1    3474.9251   -420.7303  -1053.7433        3489.5621   -421.4052  -1053.9360
          2    -416.6699   1801.7382   -140.6888        -417.3000   1814.2966   -140.9772
          3    -312.6095    -52.0189   2046.1488        -312.7924    -52.3143   2058.3943
          (    2440.9374   2298.4186      0.5787 ) (    2454.0843   2300.9495      0.5785 )
   19     1    2738.7807   -163.2140   -135.0274        2753.4177   -163.8890   -135.2201
          2    -212.1724   2511.8390   -298.9477        -212.8025   2524.3974   -299.2361
          3    -212.4360   -153.6579   2155.7371        -212.6190   -153.9533   2167.9825
          (    2468.7856    877.1587     -0.4075 ) (    2481.9325    879.8628     -0.4047 )
   20     1    1710.2825     48.1224   -264.4764        1724.9195     47.4475   -264.6691
          2     268.7897   1666.0397   -264.9720         268.1596   1678.5980   -265.2604
          3    -464.7319   -176.5228   2119.9380        -464.9149   -176.8182   2132.1835
          (    1832.0867    939.5208      0.8139 ) (    1845.2337    938.1375      0.8182 )
   21     1    2499.9213    202.5568    215.5321        2514.5583    201.8818    215.3395
          2     173.1076   3249.8515    277.0248         172.4775   3262.4098    276.7365
          3     172.5412    185.0605   2456.9164         172.3582    184.7651   2469.1619
          (    2735.5631   1094.8571      0.5049 ) (    2748.7100   1093.6829      0.5034 )
   22     1    3123.3499   -149.4869    150.0925        3137.9869   -150.1619    149.8998
          2    -159.4265   3175.8382    280.3757        -160.0565   3188.3966    280.0873
          3     112.9814    267.0697   2552.2392         112.7984    266.7743   2564.4847
          (    2950.4758    929.4071     -0.5240 ) (    2963.6227    930.3362     -0.5241 )
   23     1    3003.5042    158.4185    342.9890        3018.1412    157.7435    342.7964
          2     232.4643   2837.8553   -218.9387         231.8342   2850.4137   -219.2271
          3     180.9732    -94.3671   2520.9940         180.7902    -94.6625   2533.2395
          (    2787.4512    859.1693     -0.3358 ) (    2800.5981    859.8467     -0.3351 )
   24     1    2151.2785   -252.1993    328.8542        2165.9155   -252.8742    328.6615
          2    -199.2357   2888.9985     22.7448        -199.8658   2901.5568     22.4565
          3     491.1140     75.5635   2456.0943         490.9310     75.2681   2468.3398
          (    2498.7904   1142.1164     -0.5490 ) (    2511.9374   1141.5554     -0.5470 )
   25     1    2479.7725     35.6308      5.9924        2494.4095     34.9559      5.7998
          2     -57.1803   2697.8639    134.4742         -57.8104   2710.4222    134.1858
          3     -33.5948    119.2392   2962.0145         -33.7778    118.9438   2974.2600
          (    2713.2169    534.4969      0.3719 ) (    2726.3639    532.0401      0.3759 )
   26     1    2844.5008    232.2654    253.0335        2859.1379    231.5905    252.8408
          2     112.8513   2730.4900   -132.7777         112.2212   2743.0484   -133.0661
          3      97.9221     -3.9625   2813.5544          97.7391     -4.2579   2825.7999
          (    2796.1818    518.8091     -0.2524 ) (    2809.3287    518.3425     -0.2497 )
   27     1    2090.5816   -124.4426    357.8019        2105.2186   -125.1176    357.6092
          2      14.3274   2191.4152   -363.5934          13.6973   2203.9735   -363.8818
          3     254.2736   -147.4419   2758.5716         254.0906   -147.7373   2770.8171
          (    2346.8561   1003.2163      0.6910 ) (    2360.0031   1001.4956      0.6948 )
   28     1    2678.9639    131.3406   -187.2202        2693.6010    130.6657   -187.4129
          2     120.6513   2973.8310   -296.4056         120.0212   2986.3893   -296.6939
          3    -178.0044   -205.3837   3543.2094        -178.1874   -205.6791   3555.4548
          (    3065.3348   1062.0532      0.4967 ) (    3078.4817   1059.8468      0.5006 )
   29     1    2352.6485   -397.0891    472.8113        2367.2856   -397.7640    472.6186
          2    -191.3618   2927.2052   -245.5727        -191.9919   2939.7636   -245.8611
          3     293.1055      8.9899   2945.5073         292.9225      8.6945   2957.7527
          (    2741.7870   1193.9769     -0.1942 ) (    2754.9340   1193.2363     -0.1917 )
   30     1    1897.0064     15.8219     46.8023        1911.6434     15.1470     46.6096
          2      36.2368   3341.5829    -80.9176          35.6067   3354.1412    -81.2059
          3     204.9515   -189.2483   2430.8765         204.7685   -189.5437   2443.1219
          (    2556.4886   1494.5053      0.2308 ) (    2569.6355   1492.4965      0.2331 )
```

The susceptibility's mean is -429.6. For a cell of 592.0 Å³ that is -1.205×10⁻⁶ by volume, so the sample's own field adds −(8π/3) × (-1.205) = 10.10 ppm. Atom 1's tensor without that term has the diagonal 85.02, 73.96, 82.65, whose mean is 80.55. With the term, and averaged over like atoms, B1 has 90.64 ppm. Like atoms differ by at most 0.00 ppm before they are averaged.

| Site | σ₁₁ | σ₂₂ | σ₃₃ | Isotropic |
| --- | --- | --- | --- | --- |
| B1 | 76.1 | 92.3 | 103.5 | 90.6 |
| B2 | 12.8 | 32.4 | 104.9 | 50.0 |
| B3 | 17.5 | 49.8 | 99.2 | 55.5 |
| B4 | 0.8 | 45.5 | 81.9 | 42.7 |
| B5 | 75.4 | 86.8 | 99.7 | 87.3 |
| Al1 | 400.8 | 423.1 | 460.1 | 428.0 |
| S1 | 138.7 | 292.3 | 663.2 | 364.7 |
| S2 | 343.0 | 430.2 | 553.3 | 442.2 |
| S3 | 287.0 | 506.0 | 568.6 | 453.9 |
| S4 | 184.4 | 478.8 | 594.8 | 419.3 |
| S5 | 298.5 | 501.8 | 662.7 | 487.7 |
| S6 | 230.2 | 283.6 | 636.0 | 383.3 |
| S7 | 306.4 | 576.3 | 721.1 | 534.6 |
| S8 | 376.9 | 600.1 | 934.3 | 637.1 |
| Se1 | 1960.7 | 2481.3 | 3405.1 | 2615.7 |
| Se2 | 1823.6 | 2305.7 | 3020.8 | 2383.4 |
| Se3 | 1924.1 | 2202.8 | 2781.0 | 2302.6 |
| Se4 | 1522.2 | 2007.1 | 3823.7 | 2451.0 |
| Se5 | 1979.5 | 2597.3 | 2859.9 | 2478.9 |
| Se6 | 1501.2 | 1586.3 | 2439.1 | 1842.2 |
| Ag1 | 2290.7 | 2562.2 | 3384.1 | 2745.7 |
| Ag2 | 2414.0 | 3123.0 | 3344.8 | 2960.6 |
| Ag3 | 2319.9 | 2893.4 | 3179.3 | 2797.5 |
| Ag4 | 1834.2 | 2716.9 | 2975.6 | 2508.9 |
| Ag5 | 2490.8 | 2656.4 | 3022.7 | 2723.3 |
| Ag6 | 2526.0 | 2849.1 | 3043.8 | 2806.3 |
| Ag7 | 1972.6 | 2124.7 | 2973.5 | 2357.0 |
| Ag8 | 2634.2 | 2898.4 | 3693.6 | 3075.4 |
| Ag9 | 2117.2 | 2828.1 | 3310.3 | 2751.9 |
| Ag10 | 1878.6 | 2450.5 | 3370.6 | 2566.6 |

| Site | Atoms | Isotropic shielding (ppm) | Span (ppm) | Skew |
| --- | --- | --- | --- | --- |
| B1 | 1 | 89.0 ± 1.6 | 28.8 ± 1.5 | -0.24 |
| B2 | 1 | 47.8 ± 2.2 | 85.9 ± 6.2 | +0.57 |
| B3 | 1 | 55.1 ± 0.4 | 77.1 ± 4.6 | +0.17 |
| B4 | 1 | 44.0 ± 1.2 | 72.4 ± 8.7 | -0.18 |
| B5 | 1 | 87.4 ± 0.1 | 23.3 ± 0.9 | +0.64 |
| Al1 | 1 | 455.3 ± 27.3 | 42.6 ± 16.7 | -0.16 |
| S1 | 1 | 329.6 ± 35.2 | 165.0 ± 359.5 | +0.59 |
| S2 | 1 | 422.5 ± 19.7 | 217.5 ± 7.2 | +0.21 |
| S3 | 1 | 434.9 ± 19.0 | 302.0 ± 20.3 | -0.52 |
| S4 | 1 | 347.9 ± 71.5 | 366.5 ± 43.9 | -0.80 |
| S5 | 1 | 480.9 ± 6.8 | 374.3 ± 10.1 | +0.30 |
| S6 | 1 | 356.2 ± 27.1 | 308.4 ± 97.4 | +0.41 |
| S7 | 1 | 448.3 ± 86.3 | 259.2 ± 155.4 | +0.06 |
| S8 | 1 | 504.9 ± 132.2 | 215.1 ± 342.3 | -0.72 |
| Se1 | 1 | 2145.9 ± 469.8 | 777.0 ± 667.3 | +0.23 |
| Se2 | 1 | 2055.2 ± 328.2 | 1431.4 ± 234.3 | +0.06 |
| Se3 | 1 | 2015.8 ± 286.9 | 935.6 ± 78.7 | -0.37 |
| Se4 | 1 | 1884.9 ± 566.2 | 1402.1 ± 899.4 | +0.41 |
| Se5 | 1 | 2333.1 ± 145.8 | 557.7 ± 322.7 | +0.90 |
| Se6 | 1 | 1935.9 ± 93.7 | 980.2 ± 42.3 | +0.48 |
| Ag1 | 1 | 2848.1 ± 102.4 | 972.0 ± 121.4 | +0.03 |
| Ag2 | 1 | 2960.2 ± 0.3 | 954.4 ± 23.6 | -0.38 |
| Ag3 | 1 | 2899.1 ± 101.6 | 906.8 ± 47.3 | -0.44 |
| Ag4 | 1 | 2462.9 ± 46.0 | 1108.9 ± 32.5 | -0.54 |
| Ag5 | 1 | 2800.8 ± 77.4 | 610.7 ± 78.8 | -0.37 |
| Ag6 | 1 | 2901.9 ± 95.6 | 481.5 ± 36.3 | -0.34 |
| Ag7 | 1 | 2421.4 ± 64.4 | 834.8 ± 166.1 | +0.67 |
| Ag8 | 1 | 3208.5 ± 133.1 | 859.5 ± 199.9 | +0.91 |
| Ag9 | 1 | 2758.1 ± 6.2 | 1179.4 ± 13.6 | -0.28 |
| Ag10 | 1 | 2684.6 ± 118.1 | 1337.4 ± 154.6 | +0.35 |

### Ag2Se, a competing phase

It has no shieldings, since it has next to no gap in r²SCAN.

### B2S3, a competing phase

Within 0.02 Å its space group is P21/c, and its cell of 40 atoms has these vectors in Å, which fix x, y and z: a₁ = (3.9952, 0.0000, 0.0000); a₂ = (0.0000, 10.7210, 0.0000); a₃ = (1.3434, 0.0000, 18.4510). Each atom's number in VASP's tables for this cell (a supercell has its own), its site and its fractional coordinates are:

```
  1 B1    0.34995 0.31591 0.40237
  2 B2    0.11155 0.96318 0.82066
  3 B1    0.84995 0.18409 0.90237
  4 B2    0.38845 0.46318 0.67934
  5 B2    0.88845 0.03682 0.17934
  6 B1    0.15005 0.81591 0.09763
  7 B3    0.80574 0.78416 0.24234
  8 B3    0.69426 0.28416 0.25766
  9 B2    0.61155 0.53682 0.32066
 10 B3    0.19426 0.21584 0.75765
 11 B4    0.93871 0.90021 0.50958
 12 B4    0.56129 0.40021 0.99042
 13 B4    0.06129 0.09979 0.49042
 14 B4    0.43871 0.59979 0.00958
 15 B1    0.65005 0.68409 0.59763
 16 B3    0.30574 0.71584 0.74234
 17 S1    0.02452 0.70469 0.16742
 18 S2    0.86669 0.20633 0.17555
 19 S3    0.37538 0.76593 0.01321
 20 S1    0.52452 0.79531 0.66742
 21 S3    0.87538 0.73407 0.51321
 22 S4    0.59939 0.51716 0.59534
 23 S3    0.12462 0.26593 0.48679
 24 S5    0.27794 0.05112 0.74409
 25 S4    0.40061 0.48284 0.40466
 26 S5    0.77794 0.44888 0.24409
 27 S4    0.09939 0.98284 0.09534
 28 S1    0.97548 0.29531 0.83258
 29 S2    0.13332 0.79367 0.82445
 30 S5    0.72206 0.94888 0.25591
 31 S6    0.83307 0.03046 0.57015
 32 S6    0.66693 0.53046 0.92985
 33 S6    0.16693 0.96954 0.42985
 34 S2    0.63331 0.70633 0.32445
 35 S6    0.33307 0.46954 0.07015
 36 S2    0.36669 0.29367 0.67555
 37 S3    0.62462 0.23407 0.98679
 38 S4    0.90061 0.01716 0.90466
 39 S1    0.47548 0.20469 0.33258
 40 S5    0.22206 0.55112 0.75591
```

| Site | Atoms in the cell | Neighbours (within 1.2 times either atom's nearest, as they are or scaled by covalent radii, with no atom but hydrogen between; a cation among anions lists only those) |
| --- | --- | --- |
| B1 | 4 | 3 S at 1.80–1.83 Å |
| B2 | 4 | 3 S at 1.79–1.82 Å |
| B3 | 4 | 3 S at 1.80–1.82 Å |
| B4 | 4 | 3 S at 1.80–1.83 Å |
| S1 | 4 | 2 B at 1.80 Å |
| S2 | 4 | 2 B at 1.82 Å |
| S3 | 4 | 2 B at 1.80–1.83 Å |
| S4 | 4 | 2 B at 1.80–1.81 Å |
| S5 | 4 | 2 B at 1.79–1.81 Å |
| S6 | 4 | 2 B at 1.82–1.83 Å |

The main mesh makes the crystal repeat after at least 21.4 Å, with 24 k-points. On it r²SCAN-L's least direct gap is 2.63 eV. VASP's susceptibility, in 10⁻⁶ cm³ per mole of cells, and its tensors, in ppm, are:

```
Approximate magnetic susceptibility, vGv (10^-6 cm^3/mole)
     1       -445.351929          0.000000        -55.509240
     2          0.000000       -341.272355          0.000000
     3        -55.446022          0.000000       -346.067857

CSA tensor (J. Mason, Solid State Nucl. Magn. Reson. 2, 285 (1993))
  for chemical shielding  (including the isotropic core contribution)
  BDIR labels direction of applied magnetic field (i.e. B0)
  For BDIR==1, B0 along x-axis, etc.
  Induced field listed along cartesian directions for each BDIR
 ------------------------------------------------------------------------------------------
                 EXCLUDING G=0 CONTRIBUTION              INCLUDING G=0 CONTRIBUTION
 ------------------------------------------------------------------------------------------
  ion  BDIR            X           Y           Z                X           Y           Z
          (   iso_shield        span        skew ) (   iso_shield        span        skew )
 ------------------------------------------------------------------------------------------
    1     1      77.8917    -13.0992     31.6436          87.8535    -13.0992     32.2433
          2      -9.4943     16.5601     -2.6675          -9.4943     25.1462     -2.6675
          3      33.1458      4.2773     22.3331          33.7636      4.2773     30.8964
          (      38.9283     89.3862      0.7010 ) (      47.9654     91.1329      0.7037 )
    2     1      81.7791      5.6940     27.4198          91.7408      5.6940     28.0195
          2      11.6152      7.9269     -9.6456          11.6152     16.5130     -9.6456
          3      28.2332      1.1607     30.4224          28.8510      1.1607     38.9857
          (      40.0428     90.6587      0.5986 ) (      49.0798     92.2891      0.6091 )
    3     1      77.8917     13.0992     31.6436          87.8535     13.0992     32.2433
          2       9.4943     16.5601      2.6675           9.4943     25.1462      2.6675
          3      33.1458     -4.2773     22.3331          33.7636     -4.2773     30.8964
          (      38.9283     89.3862      0.7010 ) (      47.9654     91.1329      0.7037 )
    4     1      81.7791     -5.6940     27.4198          91.7408     -5.6940     28.0195
          2     -11.6152      7.9269      9.6456         -11.6152     16.5130      9.6456
          3      28.2332     -1.1607     30.4224          28.8510     -1.1607     38.9857
          (      40.0428     90.6587      0.5986 ) (      49.0798     92.2891      0.6091 )
    5     1      81.7791      5.6940     27.4198          91.7408      5.6940     28.0195
          2      11.6152      7.9269     -9.6456          11.6152     16.5130     -9.6456
          3      28.2332      1.1607     30.4224          28.8510      1.1607     38.9857
          (      40.0428     90.6587      0.5986 ) (      49.0798     92.2891      0.6091 )
    6     1      77.8917     13.0992     31.6436          87.8535     13.0992     32.2433
          2       9.4943     16.5601      2.6675           9.4943     25.1462      2.6675
          3      33.1458     -4.2773     22.3331          33.7636     -4.2773     30.8964
          (      38.9283     89.3862      0.7010 ) (      47.9654     91.1329      0.7037 )
    7     1      80.2718      0.7907     28.0121          90.2336      0.7907     28.6118
          2       7.8241     10.1383      5.8787           7.8241     18.7244      5.8787
          3      28.6407     14.2557     28.9056          29.2585     14.2557     37.4690
          (      39.7719     88.9477      0.6311 ) (      48.8090     90.5990      0.6397 )
    8     1      80.2718     -0.7907     28.0121          90.2336     -0.7907     28.6118
          2      -7.8241     10.1383     -5.8787          -7.8241     18.7244     -5.8787
          3      28.6407    -14.2557     28.9056          29.2585    -14.2557     37.4690
          (      39.7719     88.9477      0.6311 ) (      48.8090     90.5990      0.6397 )
    9     1      81.7791     -5.6940     27.4198          91.7408     -5.6940     28.0195
          2     -11.6152      7.9269      9.6456         -11.6152     16.5130      9.6456
          3      28.2332     -1.1607     30.4224          28.8510     -1.1607     38.9857
          (      40.0428     90.6587      0.5986 ) (      49.0798     92.2891      0.6091 )
   10     1      80.2718      0.7907     28.0121          90.2336      0.7907     28.6118
          2       7.8241     10.1383      5.8787           7.8241     18.7244      5.8787
          3      28.6407     14.2557     28.9056          29.2585     14.2557     37.4690
          (      39.7719     88.9477      0.6311 ) (      48.8090     90.5990      0.6397 )
   11     1      72.3645     -6.5501     37.2674          82.3263     -6.5501     37.8670
          2     -11.2440     13.6723      1.4330         -11.2440     22.2584      1.4330
          3      36.2801     -7.6301     11.9422          36.8979     -7.6301     20.5055
          (      32.6597     96.3762      0.6247 ) (      41.6967     98.1805      0.6264 )
   12     1      72.3645      6.5501     37.2674          82.3263      6.5501     37.8670
          2      11.2440     13.6723     -1.4330          11.2440     22.2584     -1.4330
          3      36.2801      7.6301     11.9422          36.8979      7.6301     20.5055
          (      32.6597     96.3762      0.6247 ) (      41.6967     98.1805      0.6264 )
   13     1      72.3645     -6.5501     37.2674          82.3263     -6.5501     37.8670
          2     -11.2440     13.6723      1.4330         -11.2440     22.2584      1.4330
          3      36.2801     -7.6301     11.9422          36.8979     -7.6301     20.5055
          (      32.6597     96.3762      0.6247 ) (      41.6967     98.1805      0.6264 )
   14     1      72.3645      6.5501     37.2674          82.3263      6.5501     37.8670
          2      11.2440     13.6723     -1.4330          11.2440     22.2584     -1.4330
          3      36.2801      7.6301     11.9422          36.8979      7.6301     20.5055
          (      32.6597     96.3762      0.6247 ) (      41.6967     98.1805      0.6264 )
   15     1      77.8917    -13.0992     31.6436          87.8535    -13.0992     32.2433
          2      -9.4943     16.5601     -2.6675          -9.4943     25.1462     -2.6675
          3      33.1458      4.2773     22.3331          33.7636      4.2773     30.8964
          (      38.9283     89.3862      0.7010 ) (      47.9654     91.1329      0.7037 )
   16     1      80.2718     -0.7907     28.0121          90.2336     -0.7907     28.6118
          2      -7.8241     10.1383     -5.8787          -7.8241     18.7244     -5.8787
          3      28.6407    -14.2557     28.9056          29.2585    -14.2557     37.4690
          (      39.7719     88.9477      0.6311 ) (      48.8090     90.5990      0.6397 )
   17     1     662.3883     65.4396    181.7229         672.3501     65.4396    182.3225
          2      66.0902    206.9239     19.9765          66.0902    215.5100     19.9765
          3     175.5846     28.1167    352.6318         176.2024     28.1167    361.1951
          (     407.3147    555.2782      0.7340 ) (     416.3517    556.8209      0.7357 )
   18     1     497.0314    -43.0099    132.0966         506.9931    -43.0099    132.6962
          2     -24.8892    304.0485     63.5062         -24.8892    312.6346     63.5062
          3     127.7209     54.5220    256.5367         128.3387     54.5220    265.1000
          (     352.5388    387.5890      0.1193 ) (     361.5759    389.3825      0.1226 )
   19     1     507.0606     16.6892    130.4937         517.0224     16.6892    131.0934
          2      -2.6281    276.0448     89.0108          -2.6281    284.6308     89.0108
          3     127.7804     70.5565    283.4550         128.3982     70.5565    292.0183
          (     355.5201    396.9756      0.2663 ) (     364.5572    398.6970      0.2688 )
   20     1     662.3883    -65.4396    181.7229         672.3501    -65.4396    182.3225
          2     -66.0902    206.9239    -19.9765         -66.0902    215.5100    -19.9765
          3     175.5846    -28.1167    352.6318         176.2024    -28.1167    361.1951
          (     407.3147    555.2782      0.7340 ) (     416.3517    556.8209      0.7357 )
   21     1     507.0606    -16.6892    130.4937         517.0224    -16.6892    131.0934
          2       2.6281    276.0448    -89.0108           2.6281    284.6308    -89.0108
          3     127.7804    -70.5565    283.4550         128.3982    -70.5565    292.0183
          (     355.5201    396.9756      0.2663 ) (     364.5572    398.6970      0.2688 )
   22     1     622.6479     -3.6616    181.0987         632.6096     -3.6616    181.6984
          2     -14.5288    245.6793    -86.0349         -14.5288    254.2654    -86.0349
          3     186.4392    -64.6929    276.7538         187.0570    -64.6929    285.3171
          (     381.6937    554.5451      0.5013 ) (     390.7307    556.2972      0.5025 )
   23     1     507.0606    -16.6892    130.4937         517.0224    -16.6892    131.0934
          2       2.6281    276.0448    -89.0108           2.6281    284.6308    -89.0108
          3     127.7804    -70.5565    283.4550         128.3982    -70.5565    292.0183
          (     355.5201    396.9756      0.2663 ) (     364.5572    398.6970      0.2688 )
   24     1     613.5908     28.6162    217.1590         623.5525     28.6162    217.7586
          2      68.7253    272.6838    -36.2380          68.7253    281.2699    -36.2380
          3     205.7952    -11.9703    281.7086         206.4130    -11.9703    290.2719
          (     389.3277    557.0776      0.5502 ) (     398.3648    558.8524      0.5511 )
   25     1     622.6479     -3.6616    181.0987         632.6096     -3.6616    181.6984
          2     -14.5288    245.6793    -86.0349         -14.5288    254.2654    -86.0349
          3     186.4392    -64.6929    276.7538         187.0570    -64.6929    285.3171
          (     381.6937    554.5451      0.5013 ) (     390.7307    556.2972      0.5025 )
   26     1     613.5908    -28.6162    217.1590         623.5525    -28.6162    217.7586
          2     -68.7253    272.6838     36.2380         -68.7253    281.2699     36.2380
          3     205.7952     11.9703    281.7086         206.4130     11.9703    290.2719
          (     389.3277    557.0776      0.5502 ) (     398.3648    558.8524      0.5511 )
   27     1     622.6479      3.6616    181.0987         632.6096      3.6616    181.6984
          2      14.5288    245.6793     86.0349          14.5288    254.2654     86.0349
          3     186.4392     64.6929    276.7538         187.0570     64.6929    285.3171
          (     381.6937    554.5451      0.5013 ) (     390.7307    556.2972      0.5025 )
   28     1     662.3883     65.4396    181.7229         672.3501     65.4396    182.3225
          2      66.0902    206.9239     19.9765          66.0902    215.5100     19.9765
          3     175.5846     28.1167    352.6318         176.2024     28.1167    361.1951
          (     407.3147    555.2782      0.7340 ) (     416.3517    556.8209      0.7357 )
   29     1     497.0314    -43.0099    132.0966         506.9931    -43.0099    132.6962
          2     -24.8892    304.0485     63.5062         -24.8892    312.6346     63.5062
          3     127.7209     54.5220    256.5367         128.3387     54.5220    265.1000
          (     352.5388    387.5890      0.1193 ) (     361.5759    389.3825      0.1226 )
   30     1     613.5908     28.6162    217.1590         623.5525     28.6162    217.7586
          2      68.7253    272.6838    -36.2380          68.7253    281.2699    -36.2380
          3     205.7952    -11.9703    281.7086         206.4130    -11.9703    290.2719
          (     389.3277    557.0776      0.5502 ) (     398.3648    558.8524      0.5511 )
   31     1     548.2702    -58.0459    129.4291         558.2320    -58.0459    130.0287
          2     -63.1496    173.0555      7.6434         -63.1496    181.6416      7.6434
          3     125.8552    -11.6488    353.2822         126.4730    -11.6488    361.8455
          (     358.2026    456.8652      0.4154 ) (     367.2397    458.4065      0.4185 )
   32     1     548.2702     58.0459    129.4291         558.2320     58.0459    130.0287
          2      63.1496    173.0555     -7.6434          63.1496    181.6416     -7.6434
          3     125.8552     11.6488    353.2822         126.4730     11.6488    361.8455
          (     358.2026    456.8652      0.4154 ) (     367.2397    458.4065      0.4185 )
   33     1     548.2702    -58.0459    129.4291         558.2320    -58.0459    130.0287
          2     -63.1496    173.0555      7.6434         -63.1496    181.6416      7.6434
          3     125.8552    -11.6488    353.2822         126.4730    -11.6488    361.8455
          (     358.2026    456.8652      0.4154 ) (     367.2397    458.4065      0.4185 )
   34     1     497.0314     43.0099    132.0966         506.9931     43.0099    132.6962
          2      24.8892    304.0485    -63.5062          24.8892    312.6346    -63.5062
          3     127.7209    -54.5220    256.5367         128.3387    -54.5220    265.1000
          (     352.5388    387.5890      0.1193 ) (     361.5759    389.3825      0.1226 )
   35     1     548.2702     58.0459    129.4291         558.2320     58.0459    130.0287
          2      63.1496    173.0555     -7.6434          63.1496    181.6416     -7.6434
          3     125.8552     11.6488    353.2822         126.4730     11.6488    361.8455
          (     358.2026    456.8652      0.4154 ) (     367.2397    458.4065      0.4185 )
   36     1     497.0314     43.0099    132.0966         506.9931     43.0099    132.6962
          2      24.8892    304.0485    -63.5062          24.8892    312.6346    -63.5062
          3     127.7209    -54.5220    256.5367         128.3387    -54.5220    265.1000
          (     352.5388    387.5890      0.1193 ) (     361.5759    389.3825      0.1226 )
   37     1     507.0606     16.6892    130.4937         517.0224     16.6892    131.0934
          2      -2.6281    276.0448     89.0108          -2.6281    284.6308     89.0108
          3     127.7804     70.5565    283.4550         128.3982     70.5565    292.0183
          (     355.5201    396.9756      0.2663 ) (     364.5572    398.6970      0.2688 )
   38     1     622.6479      3.6616    181.0987         632.6096      3.6616    181.6984
          2      14.5288    245.6793     86.0349          14.5288    254.2654     86.0349
          3     186.4392     64.6929    276.7538         187.0570     64.6929    285.3171
          (     381.6937    554.5451      0.5013 ) (     390.7307    556.2972      0.5025 )
   39     1     662.3883    -65.4396    181.7229         672.3501    -65.4396    182.3225
          2     -66.0902    206.9239    -19.9765         -66.0902    215.5100    -19.9765
          3     175.5846    -28.1167    352.6318         176.2024    -28.1167    361.1951
          (     407.3147    555.2782      0.7340 ) (     416.3517    556.8209      0.7357 )
   40     1     613.5908    -28.6162    217.1590         623.5525    -28.6162    217.7586
          2     -68.7253    272.6838     36.2380         -68.7253    281.2699     36.2380
          3     205.7952     11.9703    281.7086         206.4130     11.9703    290.2719
          (     389.3277    557.0776      0.5502 ) (     398.3648    558.8524      0.5511 )
```

The susceptibility's mean is -377.6. For a cell of 790.3 Å³ that is -0.793×10⁻⁶ by volume, so the sample's own field adds −(8π/3) × (-0.793) = 6.65 ppm. Atom 1's tensor without that term has the diagonal 77.89, 16.56, 22.33, whose mean is 38.93. With the term, and averaged over like atoms, B1 has 45.57 ppm. Like atoms differ by at most 0.00 ppm before they are averaged.

| Site | σ₁₁ | σ₂₂ | σ₃₃ | Isotropic |
| --- | --- | --- | --- | --- |
| B1 | 10.4 | 24.0 | 102.3 | 45.6 |
| B2 | 9.7 | 27.7 | 102.7 | 46.7 |
| B3 | 10.6 | 26.8 | 101.9 | 46.4 |
| B4 | 0.2 | 18.6 | 99.1 | 39.3 |
| S1 | 203.6 | 277.1 | 761.1 | 414.0 |
| S2 | 172.2 | 343.1 | 562.3 | 359.2 |
| S3 | 180.4 | 326.2 | 579.9 | 362.2 |
| S4 | 156.5 | 294.9 | 713.6 | 388.3 |
| S5 | 167.6 | 293.1 | 727.2 | 396.0 |
| S6 | 167.4 | 300.6 | 626.5 | 364.8 |

The coarser mesh makes the crystal repeat after at least 16 Å, with 8 k-points. On it r²SCAN-L's least direct gap is 2.64 eV. VASP's susceptibility, in 10⁻⁶ cm³ per mole of cells, and its tensors, in ppm, are:

```
Approximate magnetic susceptibility, vGv (10^-6 cm^3/mole)
     1       -458.079037          0.000000        -53.186187
     2          0.000000       -337.213968          0.000000
     3        -53.474148          0.000000       -344.478615

CSA tensor (J. Mason, Solid State Nucl. Magn. Reson. 2, 285 (1993))
  for chemical shielding  (including the isotropic core contribution)
  BDIR labels direction of applied magnetic field (i.e. B0)
  For BDIR==1, B0 along x-axis, etc.
  Induced field listed along cartesian directions for each BDIR
 ------------------------------------------------------------------------------------------
                 EXCLUDING G=0 CONTRIBUTION              INCLUDING G=0 CONTRIBUTION
 ------------------------------------------------------------------------------------------
  ion  BDIR            X           Y           Z                X           Y           Z
          (   iso_shield        span        skew ) (   iso_shield        span        skew )
 ------------------------------------------------------------------------------------------
    1     1      77.8712    -13.0901     31.6756          88.0819    -13.0901     32.2107
          2      -9.6397     16.3402     -2.6675          -9.6397     24.8437     -2.6675
          3      33.1384      4.2689     22.3435          33.7146      4.2689     30.8774
          (      38.8516     89.4665      0.7032 ) (      47.9344     91.3272      0.7087 )
    2     1      81.7926      5.6505     27.4716          92.0034      5.6505     28.0067
          2      11.5734      7.8370     -9.6294          11.5734     16.3406     -9.6294
          3      28.2242      1.1811     30.4622          28.8005      1.1811     38.9961
          (      40.0306     90.7245      0.5986 ) (      49.1134     92.5669      0.6087 )
    3     1      77.8712     13.0901     31.6756          88.0819     13.0901     32.2107
          2       9.6397     16.3402      2.6675           9.6397     24.8437      2.6675
          3      33.1384     -4.2689     22.3435          33.7146     -4.2689     30.8774
          (      38.8516     89.4665      0.7032 ) (      47.9344     91.3272      0.7087 )
    4     1      81.7926     -5.6505     27.4716          92.0034     -5.6505     28.0067
          2     -11.5734      7.8370      9.6294         -11.5734     16.3406      9.6294
          3      28.2242     -1.1811     30.4622          28.8005     -1.1811     38.9961
          (      40.0306     90.7245      0.5986 ) (      49.1134     92.5669      0.6087 )
    5     1      81.7926      5.6505     27.4716          92.0034      5.6505     28.0067
          2      11.5734      7.8370     -9.6294          11.5734     16.3406     -9.6294
          3      28.2242      1.1811     30.4622          28.8005      1.1811     38.9961
          (      40.0306     90.7245      0.5986 ) (      49.1134     92.5669      0.6087 )
    6     1      77.8712     13.0901     31.6756          88.0819     13.0901     32.2107
          2       9.6397     16.3402      2.6675           9.6397     24.8437      2.6675
          3      33.1384     -4.2689     22.3435          33.7146     -4.2689     30.8774
          (      38.8516     89.4665      0.7032 ) (      47.9344     91.3272      0.7087 )
    7     1      80.2636      0.8038     27.9872          90.4744      0.8038     28.5223
          2       7.7138      9.8657      5.8945           7.7138     18.3693      5.8945
          3      28.5954     14.2529     28.9762          29.1716     14.2529     37.5102
          (      39.7019     89.1037      0.6273 ) (      48.7846     90.9661      0.6351 )
    8     1      80.2636     -0.8038     27.9872          90.4744     -0.8038     28.5223
          2      -7.7138      9.8657     -5.8945          -7.7138     18.3693     -5.8945
          3      28.5954    -14.2529     28.9762          29.1716    -14.2529     37.5102
          (      39.7019     89.1037      0.6273 ) (      48.7846     90.9661      0.6351 )
    9     1      81.7926     -5.6505     27.4716          92.0034     -5.6505     28.0067
          2     -11.5734      7.8370      9.6294         -11.5734     16.3406      9.6294
          3      28.2242     -1.1811     30.4622          28.8005     -1.1811     38.9961
          (      40.0306     90.7245      0.5986 ) (      49.1134     92.5669      0.6087 )
   10     1      80.2636      0.8038     27.9872          90.4744      0.8038     28.5223
          2       7.7138      9.8657      5.8945           7.7138     18.3693      5.8945
          3      28.5954     14.2529     28.9762          29.1716     14.2529     37.5102
          (      39.7019     89.1037      0.6273 ) (      48.7846     90.9661      0.6351 )
   11     1      72.4121     -6.5407     37.3186          82.6229     -6.5407     37.8536
          2     -11.1780     13.6289      1.4029         -11.1780     22.1325      1.4029
          3      36.2871     -7.6776     11.9187          36.8634     -7.6776     20.4526
          (      32.6532     96.4551      0.6254 ) (      41.7360     98.3518      0.6303 )
   12     1      72.4121      6.5407     37.3186          82.6229      6.5407     37.8536
          2      11.1780     13.6289     -1.4029          11.1780     22.1325     -1.4029
          3      36.2871      7.6776     11.9187          36.8634      7.6776     20.4526
          (      32.6532     96.4551      0.6254 ) (      41.7360     98.3518      0.6303 )
   13     1      72.4121     -6.5407     37.3186          82.6229     -6.5407     37.8536
          2     -11.1780     13.6289      1.4029         -11.1780     22.1325      1.4029
          3      36.2871     -7.6776     11.9187          36.8634     -7.6776     20.4526
          (      32.6532     96.4551      0.6254 ) (      41.7360     98.3518      0.6303 )
   14     1      72.4121      6.5407     37.3186          82.6229      6.5407     37.8536
          2      11.1780     13.6289     -1.4029          11.1780     22.1325     -1.4029
          3      36.2871      7.6776     11.9187          36.8634      7.6776     20.4526
          (      32.6532     96.4551      0.6254 ) (      41.7360     98.3518      0.6303 )
   15     1      77.8712    -13.0901     31.6756          88.0819    -13.0901     32.2107
          2      -9.6397     16.3402     -2.6675          -9.6397     24.8437     -2.6675
          3      33.1384      4.2689     22.3435          33.7146      4.2689     30.8774
          (      38.8516     89.4665      0.7032 ) (      47.9344     91.3272      0.7087 )
   16     1      80.2636     -0.8038     27.9872          90.4744     -0.8038     28.5223
          2      -7.7138      9.8657     -5.8945          -7.7138     18.3693     -5.8945
          3      28.5954    -14.2529     28.9762          29.1716    -14.2529     37.5102
          (      39.7019     89.1037      0.6273 ) (      48.7846     90.9661      0.6351 )
   17     1     662.5168     65.6587    181.5684         672.7276     65.6587    182.1034
          2      65.9803    210.8633     20.2518          65.9803    219.3669     20.2518
          3     175.8676     27.5122    352.5684         176.4438     27.5122    361.1024
          (     408.6495    551.6449      0.7462 ) (     417.7323    553.4194      0.7475 )
   18     1     496.4200    -41.2961    132.2106         506.6308    -41.2961    132.7456
          2     -25.9917    304.3687     62.8611         -25.9917    312.8722     62.8611
          3     127.8692     55.0586    256.6885         128.4454     55.0586    265.2225
          (     352.4924    387.0361      0.1181 ) (     361.5752    388.9665      0.1221 )
   19     1     507.2818     16.6863    130.9220         517.4926     16.6863    131.4570
          2      -4.0111    278.5219     89.2468          -4.0111    287.0254     89.2468
          3     128.0327     71.0658    282.7303         128.6090     71.0658    291.2642
          (     356.1780    397.4867      0.2555 ) (     365.2608    399.3597      0.2584 )
   20     1     662.5168    -65.6587    181.5684         672.7276    -65.6587    182.1034
          2     -65.9803    210.8633    -20.2518         -65.9803    219.3669    -20.2518
          3     175.8676    -27.5122    352.5684         176.4438    -27.5122    361.1024
          (     408.6495    551.6449      0.7462 ) (     417.7323    553.4194      0.7475 )
   21     1     507.2818    -16.6863    130.9220         517.4926    -16.6863    131.4570
          2       4.0111    278.5219    -89.2468           4.0111    287.0254    -89.2468
          3     128.0327    -71.0658    282.7303         128.6090    -71.0658    291.2642
          (     356.1780    397.4867      0.2555 ) (     365.2608    399.3597      0.2584 )
   22     1     622.1037     -1.8332    180.4288         632.3145     -1.8332    180.9638
          2     -14.0761    247.3145    -85.8579         -14.0761    255.8181    -85.8579
          3     186.4518    -65.8621    276.5769         187.0280    -65.8621    285.1108
          (     381.9984    553.9686      0.4924 ) (     391.0811    555.8845      0.4939 )
   23     1     507.2818    -16.6863    130.9220         517.4926    -16.6863    131.4570
          2       4.0111    278.5219    -89.2468           4.0111    287.0254    -89.2468
          3     128.0327    -71.0658    282.7303         128.6090    -71.0658    291.2642
          (     356.1780    397.4867      0.2555 ) (     365.2608    399.3597      0.2584 )
   24     1     612.5036     31.0566    217.3980         622.7144     31.0566    217.9330
          2      69.2944    274.0137    -36.1091          69.2944    282.5173    -36.1091
          3     206.7307    -11.9420    281.1460         207.3069    -11.9420    289.6799
          (     389.2211    558.0127      0.5421 ) (     398.3039    559.8882      0.5435 )
   25     1     622.1037     -1.8332    180.4288         632.3145     -1.8332    180.9638
          2     -14.0761    247.3145    -85.8579         -14.0761    255.8181    -85.8579
          3     186.4518    -65.8621    276.5769         187.0280    -65.8621    285.1108
          (     381.9984    553.9686      0.4924 ) (     391.0811    555.8845      0.4939 )
   26     1     612.5036    -31.0566    217.3980         622.7144    -31.0566    217.9330
          2     -69.2944    274.0137     36.1091         -69.2944    282.5173     36.1091
          3     206.7307     11.9420    281.1460         207.3069     11.9420    289.6799
          (     389.2211    558.0127      0.5421 ) (     398.3039    559.8882      0.5435 )
   27     1     622.1037      1.8332    180.4288         632.3145      1.8332    180.9638
          2      14.0761    247.3145     85.8579          14.0761    255.8181     85.8579
          3     186.4518     65.8621    276.5769         187.0280     65.8621    285.1108
          (     381.9984    553.9686      0.4924 ) (     391.0811    555.8845      0.4939 )
   28     1     662.5168     65.6587    181.5684         672.7276     65.6587    182.1034
          2      65.9803    210.8633     20.2518          65.9803    219.3669     20.2518
          3     175.8676     27.5122    352.5684         176.4438     27.5122    361.1024
          (     408.6495    551.6449      0.7462 ) (     417.7323    553.4194      0.7475 )
   29     1     496.4200    -41.2961    132.2106         506.6308    -41.2961    132.7456
          2     -25.9917    304.3687     62.8611         -25.9917    312.8722     62.8611
          3     127.8692     55.0586    256.6885         128.4454     55.0586    265.2225
          (     352.4924    387.0361      0.1181 ) (     361.5752    388.9665      0.1221 )
   30     1     612.5036     31.0566    217.3980         622.7144     31.0566    217.9330
          2      69.2944    274.0137    -36.1091          69.2944    282.5173    -36.1091
          3     206.7307    -11.9420    281.1460         207.3069    -11.9420    289.6799
          (     389.2211    558.0127      0.5421 ) (     398.3039    559.8882      0.5435 )
   31     1     548.1325    -58.7287    129.9719         558.3433    -58.7287    130.5069
          2     -62.5631    176.2876      7.1657         -62.5631    184.7912      7.1657
          3     126.4568    -12.3244    352.5291         127.0331    -12.3244    361.0630
          (     358.9831    454.0384      0.4305 ) (     368.0658    455.7967      0.4333 )
   32     1     548.1325     58.7287    129.9719         558.3433     58.7287    130.5069
          2      62.5631    176.2876     -7.1657          62.5631    184.7912     -7.1657
          3     126.4568     12.3244    352.5291         127.0331     12.3244    361.0630
          (     358.9831    454.0384      0.4305 ) (     368.0658    455.7967      0.4333 )
   33     1     548.1325    -58.7287    129.9719         558.3433    -58.7287    130.5069
          2     -62.5631    176.2876      7.1657         -62.5631    184.7912      7.1657
          3     126.4568    -12.3244    352.5291         127.0331    -12.3244    361.0630
          (     358.9831    454.0384      0.4305 ) (     368.0658    455.7967      0.4333 )
   34     1     496.4200     41.2961    132.2106         506.6308     41.2961    132.7456
          2      25.9917    304.3687    -62.8611          25.9917    312.8722    -62.8611
          3     127.8692    -55.0586    256.6885         128.4454    -55.0586    265.2225
          (     352.4924    387.0361      0.1181 ) (     361.5752    388.9665      0.1221 )
   35     1     548.1325     58.7287    129.9719         558.3433     58.7287    130.5069
          2      62.5631    176.2876     -7.1657          62.5631    184.7912     -7.1657
          3     126.4568     12.3244    352.5291         127.0331     12.3244    361.0630
          (     358.9831    454.0384      0.4305 ) (     368.0658    455.7967      0.4333 )
   36     1     496.4200     41.2961    132.2106         506.6308     41.2961    132.7456
          2      25.9917    304.3687    -62.8611          25.9917    312.8722    -62.8611
          3     127.8692    -55.0586    256.6885         128.4454    -55.0586    265.2225
          (     352.4924    387.0361      0.1181 ) (     361.5752    388.9665      0.1221 )
   37     1     507.2818     16.6863    130.9220         517.4926     16.6863    131.4570
          2      -4.0111    278.5219     89.2468          -4.0111    287.0254     89.2468
          3     128.0327     71.0658    282.7303         128.6090     71.0658    291.2642
          (     356.1780    397.4867      0.2555 ) (     365.2608    399.3597      0.2584 )
   38     1     622.1037      1.8332    180.4288         632.3145      1.8332    180.9638
          2      14.0761    247.3145     85.8579          14.0761    255.8181     85.8579
          3     186.4518     65.8621    276.5769         187.0280     65.8621    285.1108
          (     381.9984    553.9686      0.4924 ) (     391.0811    555.8845      0.4939 )
   39     1     662.5168    -65.6587    181.5684         672.7276    -65.6587    182.1034
          2     -65.9803    210.8633    -20.2518         -65.9803    219.3669    -20.2518
          3     175.8676    -27.5122    352.5684         176.4438    -27.5122    361.1024
          (     408.6495    551.6449      0.7462 ) (     417.7323    553.4194      0.7475 )
   40     1     612.5036    -31.0566    217.3980         622.7144    -31.0566    217.9330
          2     -69.2944    274.0137     36.1091         -69.2944    282.5173     36.1091
          3     206.7307     11.9420    281.1460         207.3069     11.9420    289.6799
          (     389.2211    558.0127      0.5421 ) (     398.3039    559.8882      0.5435 )
```

The susceptibility's mean is -379.9. For a cell of 790.3 Å³ that is -0.798×10⁻⁶ by volume, so the sample's own field adds −(8π/3) × (-0.798) = 6.69 ppm. Atom 1's tensor without that term has the diagonal 77.87, 16.34, 22.34, whose mean is 38.85. With the term, and averaged over like atoms, B1 has 45.54 ppm. Like atoms differ by at most 0.00 ppm before they are averaged.

| Site | σ₁₁ | σ₂₂ | σ₃₃ | Isotropic |
| --- | --- | --- | --- | --- |
| B1 | 10.4 | 23.8 | 102.5 | 45.5 |
| B2 | 9.6 | 27.7 | 102.9 | 46.7 |
| B3 | 10.3 | 26.9 | 102.0 | 46.4 |
| B4 | 0.2 | 18.5 | 99.3 | 39.3 |
| S1 | 207.4 | 277.1 | 761.5 | 415.3 |
| S2 | 172.3 | 343.1 | 562.1 | 359.2 |
| S3 | 180.1 | 328.2 | 580.2 | 362.9 |
| S4 | 156.2 | 297.0 | 712.9 | 388.7 |
| S5 | 166.4 | 294.3 | 727.1 | 395.9 |
| S6 | 170.5 | 299.5 | 627.0 | 365.7 |

| Site | Atoms | Isotropic shielding (ppm) | Span (ppm) | Skew |
| --- | --- | --- | --- | --- |
| B1 | 4 | 45.6 ± <0.1 | 91.9 ± 0.2 | +0.70 |
| B2 | 4 | 46.7 ± <0.1 | 93.0 ± 0.3 | +0.61 |
| B3 | 4 | 46.4 ± <0.1 | 91.3 ± 0.4 | +0.64 |
| B4 | 4 | 39.3 ± <0.1 | 99.0 ± 0.2 | +0.63 |
| S1 | 4 | 414.0 ± 1.4 | 557.5 ± 3.4 | +0.74 |
| S2 | 4 | 359.2 ± <0.1 | 390.1 ± 0.4 | +0.12 |
| S3 | 4 | 362.2 ± 0.7 | 399.4 ± 0.7 | +0.27 |
| S4 | 4 | 388.3 ± 0.3 | 557.0 ± 0.4 | +0.50 |
| S5 | 4 | 396.0 ± 0.1 | 559.6 ± 1.0 | +0.55 |
| S6 | 4 | 364.8 ± 0.8 | 459.1 ± 2.6 | +0.42 |

### AlAgSe2, a competing phase

Within 0.02 Å its space group is I-42d, and its cell of 8 atoms has these vectors in Å, which fix x, y and z: a₁ = (0.0000, -5.9863, 0.0000); a₂ = (-5.9863, 0.0000, 0.0000); a₃ = (2.9931, 2.9931, -5.4198). Each atom's number in VASP's tables for this cell (a supercell has its own), its site and its fractional coordinates are:

```
  1 Al1   0.00000 0.00000 0.00000
  2 Al1   0.75000 0.25000 0.50000
  3 Se1   0.08824 0.62500 0.75000
  4 Se1   0.37500 0.33824 0.25000
  5 Se1   0.66176 0.12500 0.75000
  6 Se1   0.87500 0.91176 0.25000
  7 Ag1   0.25000 0.75000 0.50000
  8 Ag1   0.50000 0.50000 0.00000
```

| Site | Atoms in the cell | Neighbours (within 1.2 times either atom's nearest, as they are or scaled by covalent radii, with no atom but hydrogen between; a cation among anions lists only those) |
| --- | --- | --- |
| Al1 | 2 | 4 Se at 2.39 Å |
| Se1 | 4 | 2 Al at 2.39 Å; 2 Ag at 2.65 Å |
| Ag1 | 2 | 4 Se at 2.65 Å |

The main mesh makes the crystal repeat after at least 47.9 Å, with 640 k-points. On it r²SCAN-L's least direct gap is 1.90 eV. The ground state ran out of cycles before it met its tolerance, and is used because its last five changed the energy by at most 6.4 μeV per atom. VASP's susceptibility, in 10⁻⁶ cm³ per mole of cells, and its tensors, in ppm, are:

```
Approximate magnetic susceptibility, vGv (10^-6 cm^3/mole)
     1       -122.532780          0.000000          0.000000
     2          0.000000       -122.532780          0.000000
     3          0.000000          0.000000       -121.341033

CSA tensor (J. Mason, Solid State Nucl. Magn. Reson. 2, 285 (1993))
  for chemical shielding  (including the isotropic core contribution)
  BDIR labels direction of applied magnetic field (i.e. B0)
  For BDIR==1, B0 along x-axis, etc.
  Induced field listed along cartesian directions for each BDIR
 ------------------------------------------------------------------------------------------
                 EXCLUDING G=0 CONTRIBUTION              INCLUDING G=0 CONTRIBUTION
 ------------------------------------------------------------------------------------------
  ion  BDIR            X           Y           Z                X           Y           Z
          (   iso_shield        span        skew ) (   iso_shield        span        skew )
 ------------------------------------------------------------------------------------------
    1     1     445.2703    -15.0070     -0.0000         457.5910    -15.0070     -0.0000
          2      15.0070    445.2703      0.0000          15.0070    457.5910      0.0000
          3       0.0000     -0.0000    446.3536           0.0000     -0.0000    458.4848
          (     445.6314      1.0833      1.0000 ) (     457.8889      0.8938      1.0000 )
    2     1     445.2703     15.0070      0.0000         457.5910     15.0070      0.0000
          2     -15.0070    445.2703      0.0000         -15.0070    457.5910      0.0000
          3       0.0000      0.0000    446.3536           0.0000      0.0000    458.4848
          (     445.6314      1.0833      1.0000 ) (     457.8889      0.8938      1.0000 )
    3     1    2117.3154     -0.0000    190.6819        2129.6361     -0.0000    190.6819
          2      -0.0000   1975.8788      0.0000          -0.0000   1988.1995      0.0000
          3     146.1766      0.0000   2133.6567         146.1766      0.0000   2145.7879
          (    2075.6170    337.2547      0.8872 ) (    2087.8745    337.2455      0.8867 )
    4     1    1975.8788      0.0000     -0.0000        1988.1995      0.0000     -0.0000
          2       0.0000   2117.3154    190.6819           0.0000   2129.6361    190.6819
          3      -0.0000    146.1766   2133.6567          -0.0000    146.1766   2145.7879
          (    2075.6170    337.2547      0.8872 ) (    2087.8745    337.2455      0.8867 )
    5     1    2117.3154      0.0000   -190.6819        2129.6361      0.0000   -190.6819
          2       0.0000   1975.8788     -0.0000           0.0000   1988.1995     -0.0000
          3    -146.1766      0.0000   2133.6567        -146.1766      0.0000   2145.7879
          (    2075.6170    337.2547      0.8872 ) (    2087.8745    337.2455      0.8867 )
    6     1    1975.8788      0.0000      0.0000        1988.1995      0.0000      0.0000
          2      -0.0000   2117.3154   -190.6819          -0.0000   2129.6361   -190.6819
          3       0.0000   -146.1766   2133.6567           0.0000   -146.1766   2145.7879
          (    2075.6170    337.2547      0.8872 ) (    2087.8745    337.2455      0.8867 )
    7     1    2699.5992     14.2151      0.0000        2711.9199     14.2151      0.0000
          2     -14.2151   2699.5992      0.0000         -14.2151   2711.9199      0.0000
          3       0.0000      0.0000   2513.4130           0.0000      0.0000   2525.5443
          (    2637.5371    186.1862     -1.0000 ) (    2649.7947    186.3756     -1.0000 )
    8     1    2699.5992    -14.2151      0.0000        2711.9199    -14.2151      0.0000
          2      14.2151   2699.5992      0.0000          14.2151   2711.9199      0.0000
          3       0.0000     -0.0000   2513.4130           0.0000     -0.0000   2525.5443
          (    2637.5371    186.1862     -1.0000 ) (    2649.7947    186.3756     -1.0000 )
```

The susceptibility's mean is -122.1. For a cell of 194.2 Å³ that is -1.044×10⁻⁶ by volume, so the sample's own field adds −(8π/3) × (-1.044) = 8.75 ppm. Atom 1's tensor without that term has the diagonal 445.27, 445.27, 446.35, whose mean is 445.63. With the term, and averaged over like atoms, Al1 has 454.38 ppm. Like atoms differ by at most 0.00 ppm before they are averaged.

| Site | σ₁₁ | σ₂₂ | σ₃₃ | Isotropic |
| --- | --- | --- | --- | --- |
| Al1 | 454.0 | 454.0 | 455.0 | 454.4 |
| Se1 | 1965.6 | 1984.7 | 2302.8 | 2084.4 |
| Ag1 | 2522.1 | 2708.4 | 2708.4 | 2646.3 |

The coarser mesh makes the crystal repeat after at least 32.5 Å, with 216 k-points. On it r²SCAN-L's least direct gap is 2.12 eV. The ground state ran out of cycles before it met its tolerance, and is used because its last five changed the energy by at most 4.8 μeV per atom. VASP's susceptibility, in 10⁻⁶ cm³ per mole of cells, and its tensors, in ppm, are:

```
Approximate magnetic susceptibility, vGv (10^-6 cm^3/mole)
     1       -125.533970          0.000000          0.000000
     2          0.000000       -125.533970         -0.000000
     3          0.000000          0.000000       -124.440084

CSA tensor (J. Mason, Solid State Nucl. Magn. Reson. 2, 285 (1993))
  for chemical shielding  (including the isotropic core contribution)
  BDIR labels direction of applied magnetic field (i.e. B0)
  For BDIR==1, B0 along x-axis, etc.
  Induced field listed along cartesian directions for each BDIR
 ------------------------------------------------------------------------------------------
                 EXCLUDING G=0 CONTRIBUTION              INCLUDING G=0 CONTRIBUTION
 ------------------------------------------------------------------------------------------
  ion  BDIR            X           Y           Z                X           Y           Z
          (   iso_shield        span        skew ) (   iso_shield        span        skew )
 ------------------------------------------------------------------------------------------
    1     1     445.1042    -15.0254     -0.0000         457.5103    -15.0254     -0.0000
          2      15.0254    445.1042      0.0000          15.0254    457.5103      0.0000
          3       0.0000      0.0000    446.0697           0.0000      0.0000    458.3390
          (     445.4260      0.9655      1.0000 ) (     457.7865      0.8287      1.0000 )
    2     1     445.1042     15.0254     -0.0000         457.5103     15.0254     -0.0000
          2     -15.0254    445.1042      0.0000         -15.0254    457.5103      0.0000
          3       0.0000      0.0000    446.0697           0.0000      0.0000    458.3390
          (     445.4260      0.9655      1.0000 ) (     457.7865      0.8287      1.0000 )
    3     1    2127.1486     -0.0000    190.9828        2139.5547     -0.0000    190.9828
          2      -0.0000   1984.7316      0.0000          -0.0000   1997.1377      0.0000
          3     145.9921      0.0000   2134.0522         145.9921      0.0000   2146.3215
          (    2081.9775    337.0456      0.8656 ) (    2094.3380    337.0428      0.8652 )
    4     1    1984.7316      0.0000      0.0000        1997.1377      0.0000      0.0000
          2       0.0000   2127.1486    190.9828           0.0000   2139.5547    190.9828
          3       0.0000    145.9921   2134.0522           0.0000    145.9921   2146.3215
          (    2081.9775    337.0456      0.8656 ) (    2094.3380    337.0428      0.8652 )
    5     1    2127.1486      0.0000   -190.9828        2139.5547      0.0000   -190.9828
          2      -0.0000   1984.7316      0.0000          -0.0000   1997.1377      0.0000
          3    -145.9921     -0.0000   2134.0522        -145.9921     -0.0000   2146.3215
          (    2081.9775    337.0456      0.8656 ) (    2094.3380    337.0428      0.8652 )
    6     1    1984.7316     -0.0000      0.0000        1997.1377     -0.0000      0.0000
          2       0.0000   2127.1486   -190.9828           0.0000   2139.5547   -190.9828
          3      -0.0000   -145.9921   2134.0522          -0.0000   -145.9921   2146.3215
          (    2081.9775    337.0456      0.8656 ) (    2094.3380    337.0428      0.8652 )
    7     1    2697.4577     14.3254      0.0000        2709.8638     14.3254      0.0000
          2     -14.3254   2697.4577      0.0000         -14.3254   2709.8638      0.0000
          3      -0.0000      0.0000   2513.3289          -0.0000      0.0000   2525.5982
          (    2636.0814    184.1287     -1.0000 ) (    2648.4419    184.2655     -1.0000 )
    8     1    2697.4577    -14.3254     -0.0000        2709.8638    -14.3254     -0.0000
          2      14.3254   2697.4577      0.0000          14.3254   2709.8638      0.0000
          3      -0.0000      0.0000   2513.3289          -0.0000      0.0000   2525.5982
          (    2636.0814    184.1287     -1.0000 ) (    2648.4419    184.2655     -1.0000 )
```

The susceptibility's mean is -125.2. For a cell of 194.2 Å³ that is -1.070×10⁻⁶ by volume, so the sample's own field adds −(8π/3) × (-1.070) = 8.97 ppm. Atom 1's tensor without that term has the diagonal 445.10, 445.10, 446.07, whose mean is 445.43. With the term, and averaged over like atoms, Al1 has 454.39 ppm. Like atoms differ by at most 0.00 ppm before they are averaged.

| Site | σ₁₁ | σ₂₂ | σ₃₃ | Isotropic |
| --- | --- | --- | --- | --- |
| Al1 | 454.1 | 454.1 | 455.0 | 454.4 |
| Se1 | 1971.0 | 1993.7 | 2308.1 | 2090.9 |
| Ag1 | 2522.2 | 2706.4 | 2706.4 | 2645.0 |

| Site | Atoms | Isotropic shielding (ppm) | Span (ppm) | Skew |
| --- | --- | --- | --- | --- |
| Al1 | 2 | 454.4 ± <0.1 | 1.0 ± 0.1 | +1.00 |
| Se1 | 4 | 2084.4 ± 6.6 | 337.3 ± 0.2 | +0.89 |
| Ag1 | 2 | 2646.3 ± 1.2 | 186.3 ± 2.1 | -1.00 |

### AlAgS2, a competing phase

Within 0.02 Å its space group is I-42d, and its cell of 8 atoms has these vectors in Å, which fix x, y and z: a₁ = (0.0000, -5.7081, 0.0000); a₂ = (-5.7081, 0.0000, 0.0000); a₃ = (2.8541, 2.8541, -5.1400). Each atom's number in VASP's tables for this cell (a supercell has its own), its site and its fractional coordinates are:

```
  1 Al1   0.25000 0.75000 0.50000
  2 Al1   0.50000 0.50000 0.00000
  3 S1    0.37500 0.83070 0.25000
  4 S1    0.16930 0.12500 0.75000
  5 S1    0.87500 0.41930 0.25000
  6 S1    0.58070 0.62500 0.75000
  7 Ag1   0.00000 0.00000 0.00000
  8 Ag1   0.75000 0.25000 0.50000
```

| Site | Atoms in the cell | Neighbours (within 1.2 times either atom's nearest, as they are or scaled by covalent radii, with no atom but hydrogen between; a cation among anions lists only those) |
| --- | --- | --- |
| Al1 | 2 | 4 S at 2.25 Å |
| S1 | 4 | 2 Al at 2.25 Å; 2 Ag at 2.55 Å |
| Ag1 | 2 | 4 S at 2.55 Å |

The main mesh makes the crystal repeat after at least 40 Å, with 392 k-points. On it r²SCAN-L's least direct gap is 2.58 eV. VASP's susceptibility, in 10⁻⁶ cm³ per mole of cells, and its tensors, in ppm, are:

```
Approximate magnetic susceptibility, vGv (10^-6 cm^3/mole)
     1       -110.023708          0.000000          0.000000
     2          0.000000       -110.023708          0.000000
     3          0.000000          0.000000       -108.596685

CSA tensor (J. Mason, Solid State Nucl. Magn. Reson. 2, 285 (1993))
  for chemical shielding  (including the isotropic core contribution)
  BDIR labels direction of applied magnetic field (i.e. B0)
  For BDIR==1, B0 along x-axis, etc.
  Induced field listed along cartesian directions for each BDIR
 ------------------------------------------------------------------------------------------
                 EXCLUDING G=0 CONTRIBUTION              INCLUDING G=0 CONTRIBUTION
 ------------------------------------------------------------------------------------------
  ion  BDIR            X           Y           Z                X           Y           Z
          (   iso_shield        span        skew ) (   iso_shield        span        skew )
 ------------------------------------------------------------------------------------------
    1     1     467.7495    -11.7102      0.0000         479.9042    -11.7102      0.0000
          2      11.7102    467.7495      0.0000          11.7102    479.9042     -0.0000
          3       0.0000      0.0000    469.6908           0.0000      0.0000    481.5851
          (     468.3966      1.9413      1.0000 ) (     480.4645      1.6808      1.0000 )
    2     1     467.7495     11.7102     -0.0000         479.9042     11.7102     -0.0000
          2     -11.7102    467.7495      0.0000         -11.7102    479.9042     -0.0000
          3       0.0000      0.0000    469.6908           0.0000      0.0000    481.5851
          (     468.3966      1.9413      1.0000 ) (     480.4645      1.6808      1.0000 )
    3     1     658.7159      0.0000     -0.0000         670.8707      0.0000     -0.0000
          2      -0.0000    728.3986    -80.2878          -0.0000    740.5533    -80.2878
          3       0.0000    -71.1597    746.1034           0.0000    -71.1597    757.9977
          (     711.0726    154.7745      0.9703 ) (     723.1405    154.6293      0.9718 )
    4     1     728.3986      0.0000     80.2878         740.5533      0.0000     80.2878
          2       0.0000    658.7159      0.0000           0.0000    670.8707     -0.0000
          3      71.1597      0.0000    746.1034          71.1597      0.0000    757.9977
          (     711.0726    154.7745      0.9703 ) (     723.1405    154.6293      0.9718 )
    5     1     658.7159      0.0000      0.0000         670.8707      0.0000      0.0000
          2       0.0000    728.3986     80.2878           0.0000    740.5533     80.2878
          3       0.0000     71.1597    746.1034           0.0000     71.1597    757.9977
          (     711.0726    154.7745      0.9703 ) (     723.1405    154.6293      0.9718 )
    6     1     728.3986     -0.0000    -80.2878         740.5533     -0.0000    -80.2878
          2      -0.0000    658.7159      0.0000          -0.0000    670.8707     -0.0000
          3     -71.1597     -0.0000    746.1034         -71.1597     -0.0000    757.9977
          (     711.0726    154.7745      0.9703 ) (     723.1405    154.6293      0.9718 )
    7     1    2574.4936     34.2797     -0.0000        2586.6483     34.2797     -0.0000
          2     -34.2797   2574.4936      0.0000         -34.2797   2586.6483     -0.0000
          3       0.0000     -0.0000   2323.6660           0.0000     -0.0000   2335.5603
          (    2490.8844    250.8276     -1.0000 ) (    2502.9523    251.0880     -1.0000 )
    8     1    2574.4936    -34.2797     -0.0000        2586.6483    -34.2797     -0.0000
          2      34.2797   2574.4936      0.0000          34.2797   2586.6483     -0.0000
          3       0.0000      0.0000   2323.6660           0.0000      0.0000   2335.5603
          (    2490.8844    250.8276     -1.0000 ) (    2502.9523    251.0880     -1.0000 )
```

The susceptibility's mean is -109.5. For a cell of 167.5 Å³ that is -1.086×10⁻⁶ by volume, so the sample's own field adds −(8π/3) × (-1.086) = 9.10 ppm. Atom 1's tensor without that term has the diagonal 467.75, 467.75, 469.69, whose mean is 468.40. With the term, and averaged over like atoms, Al1 has 477.50 ppm. Like atoms differ by at most 0.00 ppm before they are averaged.

| Site | σ₁₁ | σ₂₂ | σ₃₃ | Isotropic |
| --- | --- | --- | --- | --- |
| Al1 | 476.9 | 476.9 | 478.7 | 477.5 |
| S1 | 667.9 | 670.1 | 822.6 | 720.2 |
| Ag1 | 2332.7 | 2583.6 | 2583.6 | 2500.0 |

The coarser mesh makes the crystal repeat after at least 28.5 Å, with 150 k-points. On it r²SCAN-L's least direct gap is 2.79 eV. VASP's susceptibility, in 10⁻⁶ cm³ per mole of cells, and its tensors, in ppm, are:

```
Approximate magnetic susceptibility, vGv (10^-6 cm^3/mole)
     1       -110.923316          0.000000          0.000000
     2          0.000000       -110.923316          0.000000
     3          0.000000          0.000000       -109.908377

CSA tensor (J. Mason, Solid State Nucl. Magn. Reson. 2, 285 (1993))
  for chemical shielding  (including the isotropic core contribution)
  BDIR labels direction of applied magnetic field (i.e. B0)
  For BDIR==1, B0 along x-axis, etc.
  Induced field listed along cartesian directions for each BDIR
 ------------------------------------------------------------------------------------------
                 EXCLUDING G=0 CONTRIBUTION              INCLUDING G=0 CONTRIBUTION
 ------------------------------------------------------------------------------------------
  ion  BDIR            X           Y           Z                X           Y           Z
          (   iso_shield        span        skew ) (   iso_shield        span        skew )
 ------------------------------------------------------------------------------------------
    1     1     467.8883    -11.7203      0.0000         480.0656    -11.7203      0.0000
          2      11.7203    467.8883     -0.0000          11.7203    480.0656     -0.0000
          3       0.0000      0.0000    469.7826           0.0000      0.0000    481.7300
          (     468.5197      1.8944      1.0000 ) (     480.6204      1.6644      1.0000 )
    2     1     467.8883     11.7203      0.0000         480.0656     11.7203      0.0000
          2     -11.7203    467.8883      0.0000         -11.7203    480.0656      0.0000
          3       0.0000      0.0000    469.7826           0.0000     -0.0000    481.7300
          (     468.5197      1.8944      1.0000 ) (     480.6204      1.6644      1.0000 )
    3     1     660.0363      0.0000     -0.0000         672.2136      0.0000     -0.0000
          2       0.0000    729.4971    -80.2009          -0.0000    741.6744    -80.2009
          3       0.0000    -70.9280    746.8719           0.0000    -70.9280    758.8192
          (     712.1351    154.2103      0.9729 ) (     724.2357    154.0823      0.9742 )
    4     1     729.4971      0.0000     80.2009         741.6744      0.0000     80.2009
          2      -0.0000    660.0363      0.0000          -0.0000    672.2136      0.0000
          3      70.9280      0.0000    746.8719          70.9280     -0.0000    758.8192
          (     712.1351    154.2103      0.9729 ) (     724.2357    154.0823      0.9742 )
    5     1     660.0363      0.0000      0.0000         672.2136      0.0000      0.0000
          2       0.0000    729.4971     80.2009          -0.0000    741.6744     80.2009
          3       0.0000     70.9280    746.8719           0.0000     70.9280    758.8192
          (     712.1351    154.2103      0.9729 ) (     724.2357    154.0823      0.9742 )
    6     1     729.4971      0.0000    -80.2009         741.6744      0.0000    -80.2009
          2       0.0000    660.0363      0.0000          -0.0000    672.2136      0.0000
          3     -70.9280      0.0000    746.8719         -70.9280     -0.0000    758.8192
          (     712.1351    154.2103      0.9729 ) (     724.2357    154.0823      0.9742 )
    7     1    2573.8062     34.5640     -0.0000        2585.9835     34.5640     -0.0000
          2     -34.5640   2573.8062      0.0000         -34.5640   2585.9835      0.0000
          3       0.0000     -0.0000   2323.8000           0.0000     -0.0000   2335.7474
          (    2490.4708    250.0062     -1.0000 ) (    2502.5714    250.2361     -1.0000 )
    8     1    2573.8062    -34.5640     -0.0000        2585.9835    -34.5640     -0.0000
          2      34.5640   2573.8062      0.0000          34.5640   2585.9835      0.0000
          3       0.0000      0.0000   2323.8000           0.0000      0.0000   2335.7474
          (    2490.4708    250.0062     -1.0000 ) (    2502.5714    250.2361     -1.0000 )
```

The susceptibility's mean is -110.6. For a cell of 167.5 Å³ that is -1.096×10⁻⁶ by volume, so the sample's own field adds −(8π/3) × (-1.096) = 9.19 ppm. Atom 1's tensor without that term has the diagonal 467.89, 467.89, 469.78, whose mean is 468.52. With the term, and averaged over like atoms, Al1 has 477.71 ppm. Like atoms differ by at most 0.00 ppm before they are averaged.

| Site | σ₁₁ | σ₂₂ | σ₃₃ | Isotropic |
| --- | --- | --- | --- | --- |
| Al1 | 477.1 | 477.1 | 478.9 | 477.7 |
| S1 | 669.3 | 671.3 | 823.4 | 721.3 |
| Ag1 | 2332.9 | 2583.0 | 2583.0 | 2499.7 |

| Site | Atoms | Isotropic shielding (ppm) | Span (ppm) | Skew |
| --- | --- | --- | --- | --- |
| Al1 | 2 | 477.5 ± 0.2 | 1.8 ± <0.1 | +1.00 |
| S1 | 4 | 720.2 ± 1.1 | 154.7 ± 0.5 | +0.97 |
| Ag1 | 2 | 2500.0 ± 0.3 | 250.9 ± 0.9 | -1.00 |

### Shifts

B's mean shielding in B2S3 is 44.5 ppm, so B1 has a shift of 44.5 − (89.0) = -44.5 ppm. The others follow in the same way.

| Element | Reference | Its mean shielding (ppm) |
| --- | --- | --- |
| B | B2S3 | 44.5 |
| Al | AlAgSe2 | 454.4 |
| S | B2S3 | 380.7 |
| Se | AlAgSe2 | 2084.4 |
| Ag | AlAgSe2 | 2646.3 |

| Phase | Site | Reference | Shift (ppm) |
| --- | --- | --- | --- |
| F1-1 | B1 | B2S3 | -44.5 ± 1.6 |
| F1-1 | B2 | B2S3 | -3.3 ± 2.2 |
| F1-1 | B3 | B2S3 | -10.6 ± 0.4 |
| F1-1 | B4 | B2S3 | +0.5 ± 1.2 |
| F1-1 | B5 | B2S3 | -42.9 ± 0.1 |
| B2S3 | B1 | B2S3 | -1.1 ± <0.1 |
| B2S3 | B2 | B2S3 | -2.2 ± <0.1 |
| B2S3 | B3 | B2S3 | -1.9 ± <0.1 |
| B2S3 | B4 | B2S3 | +5.2 ± <0.1 |
| F1-1 | Al1 | AlAgSe2 | -1.0 ± 27.3 |
| AlAgS2 | Al1 | AlAgSe2 | -23.1 ± 0.2 |
| F1-1 | S1 | B2S3 | +51.2 ± 34.6 |
| F1-1 | S2 | B2S3 | -41.7 ± 19.2 |
| F1-1 | S3 | B2S3 | -54.1 ± 18.5 |
| F1-1 | S4 | B2S3 | +32.9 ± 70.9 |
| F1-1 | S5 | B2S3 | -100.2 ± 6.2 |
| F1-1 | S6 | B2S3 | +24.6 ± 26.5 |
| F1-1 | S7 | B2S3 | -67.6 ± 85.7 |
| F1-1 | S8 | B2S3 | -124.2 ± 131.7 |
| B2S3 | S1 | B2S3 | -33.2 ± 0.8 |
| B2S3 | S2 | B2S3 | +21.6 ± 0.5 |
| B2S3 | S3 | B2S3 | +18.6 ± 0.2 |
| B2S3 | S4 | B2S3 | -7.6 ± 0.2 |
| B2S3 | S5 | B2S3 | -15.2 ± 0.6 |
| B2S3 | S6 | B2S3 | +15.9 ± 0.3 |
| AlAgS2 | S1 | B2S3 | -339.4 ± 0.6 |
| F1-1 | Se1 | AlAgSe2 | -61.5 ± 463.2 |
| F1-1 | Se2 | AlAgSe2 | +29.2 ± 321.6 |
| F1-1 | Se3 | AlAgSe2 | +68.6 ± 280.3 |
| F1-1 | Se4 | AlAgSe2 | +199.5 ± 559.6 |
| F1-1 | Se5 | AlAgSe2 | -248.7 ± 139.2 |
| F1-1 | Se6 | AlAgSe2 | +148.4 ± 100.3 |
| F1-1 | Ag1 | AlAgSe2 | -201.8 ± 101.2 |
| F1-1 | Ag2 | AlAgSe2 | -313.9 ± 1.6 |
| F1-1 | Ag3 | AlAgSe2 | -252.8 ± 100.3 |
| F1-1 | Ag4 | AlAgSe2 | +183.4 ± 47.2 |
| F1-1 | Ag5 | AlAgSe2 | -154.5 ± 76.2 |
| F1-1 | Ag6 | AlAgSe2 | -255.6 ± 94.3 |
| F1-1 | Ag7 | AlAgSe2 | +224.9 ± 63.2 |
| F1-1 | Ag8 | AlAgSe2 | -562.3 ± 131.9 |
| F1-1 | Ag9 | AlAgSe2 | -111.8 ± 5.0 |
| F1-1 | Ag10 | AlAgSe2 | -38.4 ± 116.8 |
| AlAgS2 | Ag1 | AlAgSe2 | +146.3 ± 0.9 |

### Pictures

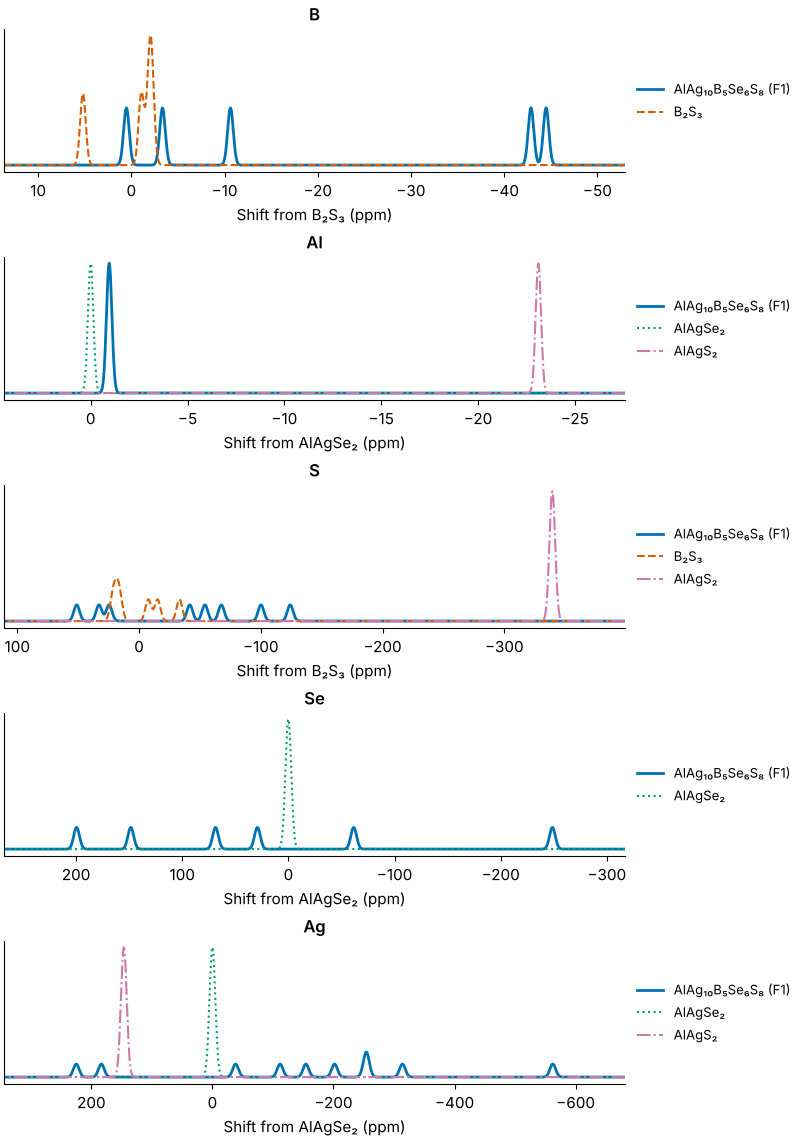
The isotropic NMR lines of AlAg10B5Se6S8 (F1) and of its competing phases, as fast spinning would leave them, in r²SCAN-L. Areas follow the numbers of atoms. The widths are only for drawing, and quadrupolar shifts and broadening are left out.

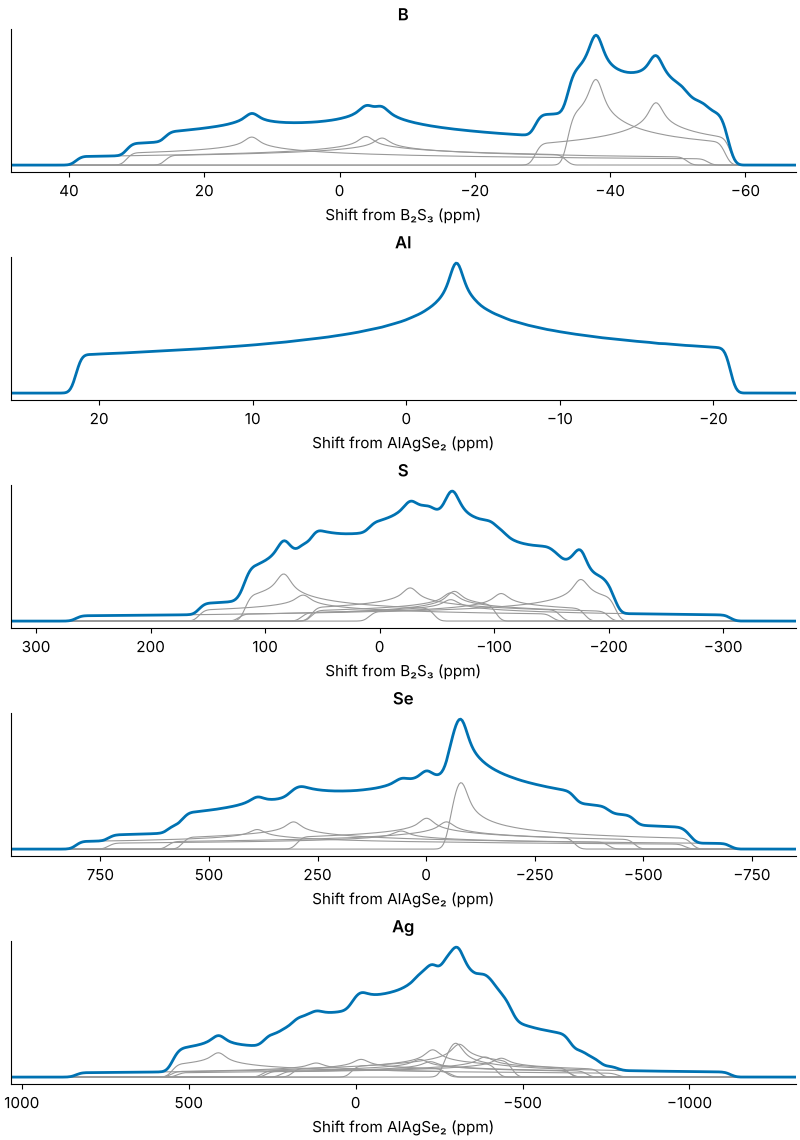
The lines of a powder of AlAg10B5Se6S8 (F1-1) at rest, from the shieldings' anisotropy alone. Thick lines are the sums, and thin ones single sites. Quadrupolar and dipolar broadening are left out.

### Wall times

Each is the whole time from the start to the converged result. Like runs can differ several times over from one machine to another.

```
VASP, r²SCAN-L, NMR shieldings, AlAg10B5Se6S8 (F1-1), 30 atoms, 600 eV, 12 k-points: 141.3 min on 16 virtual CPU cores (AMD EPYC)
VASP, r²SCAN-L, NMR shieldings, AlAg10B5Se6S8 (F1-1), 30 atoms, 600 eV, 4 k-points: 34.7 min on 16 virtual CPU cores (AMD EPYC)
VASP, r²SCAN-L, NMR shieldings, B2S3, 40 atoms, 600 eV, 24 k-points: 59.5 min on 16 virtual CPU cores (AMD EPYC)
VASP, r²SCAN-L, NMR shieldings, B2S3, 40 atoms, 600 eV, 8 k-points: 16.3 min on 16 virtual CPU cores (AMD EPYC)
VASP, r²SCAN-L, NMR shieldings, AlAgSe2, 8 atoms, 600 eV, 640 k-points: 47.9 min on 16 virtual CPU cores (AMD EPYC)
VASP, r²SCAN-L, NMR shieldings, AlAgSe2, 8 atoms, 600 eV, 216 k-points: 7.3 min on 16 virtual CPU cores (AMD EPYC)
VASP, r²SCAN-L, NMR shieldings, AlAgS2, 8 atoms, 600 eV, 392 k-points: 21.2 min on 16 virtual CPU cores (AMD EPYC)
VASP, r²SCAN-L, NMR shieldings, AlAgS2, 8 atoms, 600 eV, 150 k-points: 8.8 min on 16 virtual CPU cores (AMD EPYC)
```

## Field gradients at the nuclei of AlAg10B5Se6S8, polymorph F1

A nucleus with a spin above 1/2 isn't spherical, so its energy depends on its direction in the gradient of the electric field at its site. That gradient is a traceless tensor, zero at a cubic site, and comes mostly from the atom's own p and d electrons close to the nucleus. It is therefore a sensitive mark of how a site is bonded. Its principal values are ordered so that |Vxx| ≤ |Vyy| ≤ |Vzz|, and it is described by Vzz and the asymmetry η = |Vxx − Vyy|/|Vzz|. The sign of Vzz means little where η is near 1.

VASP finds the tensor from the all-electron density that the PAW method rebuilds inside each atom. The structures are held as they were relaxed in r²SCAN+rVV10, and the dispersion term, which hardly touches the density, is left out here. Each run is made in r²SCAN and again in LAK, a meta-GGA of another design, and the difference is the error bar. Each functional has its own zero of total energy, so the two energies can't be compared. The bar shows how far a value hangs on the functional, and leaves out the error of the structure, vibrations and spin–orbit coupling. Like atoms' values are averaged. A gradient under 0.005×10²¹ V/m² is within the numerical noise, and gets no η or coupling.

The coupling C_Q = eQVzz/h sets the levels of H = h C_Q [3Iz² − I(I + 1) + η(Ix² − Iy²)]/(4I(2I − 1)), whose transitions in no magnetic field are the lines of quadrupole resonance. Nuclear constants, which are inputs: ¹¹B, spin 3/2, Q = 40.59 mb; ²⁷Al, spin 5/2, Q = 146.6 mb; ³³S, spin 3/2, Q = -69.4 mb. The usual NMR nuclei of Se, Ag have no quadrupole moment, so their gradients split no NMR line.

Ordering of polymorph F1: F1-1, P1, 30 atoms, standing for orderings with 94% of the polymorph's weight at 300 K. Taken as metals: Ag2Se.

For reference, Ag2Se, B2S3, AlAgSe2 and AlAgS2 are relaxed in the same way and put through the same calculation. They made up the lowest mixture of competing phases at 0 K in the learned potential of the structure search. DFT may favour another mixture, so a sample that split could hold other phases, with other spectra.

### AlAg10B5Se6S8, polymorph F1, ordering F1-1

Within 0.02 Å its space group is P1, and its cell of 30 atoms has these vectors in Å, which fix x, y and z: a₁ = (7.4527, -0.0004, 0.0287); a₂ = (1.8937, 8.0390, -0.0013); a₃ = (1.5132, 3.7510, 9.8828). Each atom's number in VASP's tables for this cell (a supercell has its own), its site and its fractional coordinates are:

```
  1 B1    0.10455 0.08827 0.11243
  2 B2    0.19699 0.71589 0.33096
  3 B3    0.99849 0.49270 0.96568
  4 B4    0.76590 0.60617 0.75201
  5 B5    0.95339 0.76471 0.11620
  6 Al1   0.39918 0.28123 0.51865
  7 S1    0.97715 0.72824 0.94439
  8 S2    0.99680 0.47050 0.80147
  9 S3    0.28331 0.57783 0.49310
 10 S4    0.73871 0.73923 0.57811
 11 S5    0.17349 0.62613 0.20569
 12 S6    0.05053 0.32145 0.12555
 13 S7    0.14931 0.95317 0.30117
 14 S8    0.90568 0.02061 0.06266
 15 Se1   0.57182 0.20105 0.33724
 16 Se2   0.32005 0.08940 0.96938
 17 Se3   0.60844 0.23605 0.68492
 18 Se4   0.54420 0.56227 0.88176
 19 Se5   0.15737 0.10659 0.58813
 20 Se6   0.73228 0.67011 0.24330
 21 Ag1   0.50607 0.94465 0.27983
 22 Ag2   0.38946 0.80798 0.57096
 23 Ag3   0.58391 0.20451 0.01578
 24 Ag4   0.46930 0.75841 0.06985
 25 Ag5   0.96420 0.16201 0.80210
 26 Ag6   0.87717 0.05068 0.46944
 27 Ag7   0.69862 0.43015 0.12060
 28 Ag8   0.79785 0.42009 0.47808
 29 Ag9   0.29716 0.87409 0.82158
 30 Ag10  0.73541 0.90033 0.76032
```

(This table is printed above, under “NMR shieldings of AlAg10B5Se6S8, polymorph F1”.)

The main run is in r²SCAN, on a 3×3×3 mesh of k-points. Its settings, its last cycles and its gradients are:

```
ENCUT = 600
LASPH = True
EDIFF = 6e-06
ISMEAR = 0
SIGMA = 0.03
METAGGA = R2SCAN
LEFG = True

       N       E                     dE             d eps       ncg     rms          rms(c)
DAV:   6    -0.395522905132E+03   -0.53200E-04   -0.14510E-03  8136   0.257E-01    0.736E-02
DAV:   7    -0.395522917115E+03   -0.11984E-04   -0.17887E-04  6936   0.616E-02    0.305E-02
DAV:   8    -0.395522918003E+03   -0.88754E-06   -0.19809E-05  4384   0.376E-02
   1 F= -.39552292E+03 E0= -.39552292E+03  d E =-.555091E-70

Electric field gradients (V/A^2)
---------------------------------------------------------------------
 ion       V_xx      V_yy      V_zz      V_xy      V_xz      V_yz
---------------------------------------------------------------------
   1      -1.188     0.872     0.316     0.246     2.158    -0.853
   2      18.637   -10.271    -8.366    -2.420   -14.014     0.827
   3      20.869    -9.969   -10.900    -2.714    -8.348     2.076
   4      -2.342    14.841   -12.499     8.460    -0.099     6.707
   5      -1.656     0.826     0.830     0.008     0.141     0.960
   6      -1.653     0.108     1.545    -3.436    -0.449    -9.725
   7     -77.535    65.963    11.572    18.167    11.743    27.763
   8      -0.157   -26.443    26.599   -35.433    83.755    32.771
   9     -46.761    20.900    25.861   -13.739    39.712   -30.731
  10     -61.471    36.243    25.228    40.974    34.737     4.384
  11      41.675   -51.778    10.103   -23.270    73.411    39.012
  12     -26.438    54.046   -27.608   -25.476    -3.864   -57.625
  13     -51.466    20.192    31.273    -7.029     5.893   -51.227
  14      13.603    65.877   -79.480    41.168    56.354   -46.673
  15     -39.737     6.383    33.353   -14.772   -29.407    72.467
  16      46.094   -28.303   -17.791   -21.262  -123.585    95.873
  17      44.871   -35.489    -9.382    16.016    50.932   -70.227
  18     -22.856   -20.470    43.326   -22.488  -117.335    -9.810
  19      23.789    -0.900   -22.889     4.621    12.959   -60.439
  20     100.188  -134.418    34.231    -0.653   -96.199   -35.758
  21     -17.066   -86.061   103.127    11.659    -2.156   -48.993
  22     -64.586   -39.215   103.801    22.800   -11.944   -35.973
  23     -71.429    -8.687    80.116   -31.877   -39.514    37.867
  24       3.650   -23.898    20.248    30.195   -43.757    55.604
  25      48.520     6.100   -54.619    -2.183    35.768   -33.897
  26     -52.183    29.026    23.157    23.550   -28.942    -6.024
  27      -2.583    28.691   -26.108    -9.048    -3.004    11.051
  28      64.139    24.218   -88.357   -17.858    47.596    67.638
  29      35.866   -17.832   -18.033    24.247   -49.164     8.418
  30      57.739   -71.832    14.092    17.959   -55.348    25.545
```

For an error bar it is repeated in LAK, on a 3×3×3 mesh of k-points. Its settings, its last cycles and its gradients are:

```
ENCUT = 600
LASPH = True
EDIFF = 6e-06
ISMEAR = 0
SIGMA = 0.03
METAGGA = LAK
LEFG = True

       N       E                     dE             d eps       ncg     rms          rms(c)
DAV:   9     0.316920055831E+03    0.11617E-04   -0.97797E-06  3656   0.240E-02    0.610E-03
DAV:  10     0.316920049130E+03   -0.67010E-05   -0.49053E-06  3136   0.221E-02    0.231E-03
DAV:  11     0.316920050432E+03    0.13016E-05   -0.33727E-06  3136   0.135E-02
   1 F= 0.31692005E+03 E0= 0.31692005E+03  d E =-.125472E-11

Electric field gradients (V/A^2)
---------------------------------------------------------------------
 ion       V_xx      V_yy      V_zz      V_xy      V_xz      V_yz
---------------------------------------------------------------------
   1      -1.391     1.154     0.237     0.464     2.501    -0.985
   2      18.753   -10.352    -8.402    -2.442   -14.003     0.923
   3      20.891   -10.061   -10.830    -2.795    -8.319     1.981
   4      -2.655    15.203   -12.548     8.492     0.288     6.694
   5      -1.913     1.052     0.861    -0.124     0.583     1.022
   6      -2.007     1.010     0.998    -3.712    -0.238   -10.204
   7     -84.805    72.776    12.028    20.831    10.999    30.633
   8       1.429   -32.586    31.157   -40.297    85.024    35.668
   9     -49.362    18.978    30.383   -16.781    40.857   -33.674
  10     -66.291    30.893    35.398    39.620    35.476     1.729
  11      38.952   -48.433     9.481   -24.969    80.594    42.366
  12     -34.383    57.352   -22.969   -23.742     1.080   -59.957
  13     -60.553    26.769    33.784    -5.836     8.261   -54.780
  14      14.849    71.810   -86.658    45.803    59.336   -47.074
  15     -42.347     6.846    35.501   -23.363   -33.594    83.571
  16      47.905   -38.257    -9.648   -28.343  -143.067   101.300
  17      47.193   -39.843    -7.351    17.230    63.675   -68.166
  18      -6.608   -32.911    39.519   -18.833  -138.299    -7.391
  19      29.778    -0.989   -28.789    15.088     5.348   -66.071
  20     112.430  -146.790    34.360     3.105  -113.937   -39.323
  21     -18.580  -101.994   120.574    13.487    -3.038   -56.790
  22     -73.778   -45.887   119.665    27.816   -13.420   -37.915
  23     -82.774    -9.471    92.245   -33.888   -45.844    43.508
  24       3.698   -26.361    22.663    31.938   -50.753    61.431
  25      55.459     9.602   -65.062    -2.077    40.905   -39.259
  26     -61.536    32.895    28.641    24.278   -35.043    -5.797
  27      -3.537    38.294   -34.757    -9.497    -4.529    14.169
  28      70.485    31.780  -102.266   -19.824    55.055    78.179
  29      42.578   -23.949   -18.629    27.970   -56.881    12.017
  30      67.306   -83.971    16.664    20.384   -63.417    28.495
```

At S8, atom 14 of the table, the tensor's principal values are 34.81, 90.12 and -124.93 V/Å². As 1 V/Å² is 10²⁰ V/m², Vzz = -12.493×10²¹ V/m², and η = |3.481 − (9.012)|/12.493 = 0.44. Its coupling is C_Q = eQVzz/h = 0.02418 × (-69.4) × (-12.493) = 20.964 MHz.

| Site | Atoms | Vzz (10²¹ V/m²) | η |
| --- | --- | --- | --- |
| B1 | 1 | -0.285 ± 0.056 | 0.48 ± 0.12 |
| B2 | 1 | +2.478 ± 0.009 | 0.16 ± <0.01 |
| B3 | 1 | +2.323 ± 0.002 | 0.16 ± 0.01 |
| B4 | 1 | +1.951 ± 0.033 | 0.48 ± 0.04 |
| B5 | 1 | +0.179 ± 0.028 | 0.86 ± 0.08 |
| Al1 | 1 | +1.091 ± 0.075 | 0.82 ± 0.07 |
| S1 | 1 | -8.058 ± 0.813 | 1.00 ± 0.01 |
| S2 | 1 | -10.227 ± 0.599 | 0.92 ± 0.02 |
| S3 | 1 | +6.762 ± 0.587 | 0.90 ± 0.09 |
| S4 | 1 | -8.531 ± 0.385 | 0.41 ± 0.12 |
| S5 | 1 | +10.127 ± 0.532 | 0.89 ± 0.03 |
| S6 | 1 | +8.771 ± 0.528 | 0.46 ± 0.18 |
| S7 | 1 | +7.790 ± 0.796 | 0.34 ± 0.09 |
| S8 | 1 | -12.493 ± 0.803 | 0.44 ± 0.04 |
| Se1 | 1 | +10.090 ± 1.552 | 0.16 ± 0.05 |
| Se2 | 1 | +17.232 ± 2.569 | 0.76 ± 0.12 |
| Se3 | 1 | -10.756 ± 0.485 | 0.52 ± 0.16 |
| Se4 | 1 | +13.237 ± 2.452 | 0.78 ± 0.15 |
| Se5 | 1 | -7.502 ± 0.904 | 0.34 ± 0.02 |
| Se6 | 1 | +17.027 ± 2.547 | 0.69 ± 0.08 |
| Ag1 | 1 | +11.524 ± 1.923 | 0.73 ± 0.02 |
| Ag2 | 1 | +11.396 ± 1.579 | 0.38 ± 0.03 |
| Ag3 | 1 | +10.717 ± 1.583 | 0.65 ± 0.01 |
| Ag4 | 1 | -8.892 ± 0.962 | 0.50 ± 0.04 |
| Ag5 | 1 | -7.792 ± 1.337 | 0.61 ± 0.04 |
| Ag6 | 1 | -6.644 ± 1.119 | 0.39 ± 0.05 |
| Ag7 | 1 | +3.333 ± 0.984 | 0.70 ± 0.04 |
| Ag8 | 1 | -13.309 ± 2.032 | 0.17 ± 0.04 |
| Ag9 | 1 | +6.830 ± 1.148 | 0.68 ± 0.01 |
| Ag10 | 1 | +9.541 ± 1.486 | 0.83 ± <0.01 |

| Site | Nucleus | C_Q (MHz) | Lines with no applied or hyperfine field (MHz) |
| --- | --- | --- | --- |
| B1 | ¹¹B | -0.280 ± 0.055 | 0.145 |
| B2 | ¹¹B | +2.43 ± 0.01 | 1.22 |
| B3 | ¹¹B | +2.28 ± <0.01 | 1.14 |
| B4 | ¹¹B | +1.91 ± 0.03 | 0.99 |
| B5 | ¹¹B | +0.176 ± 0.027 | 0.098 |
| Al1 | ²⁷Al | +3.87 ± 0.27 | 0.90, 1.05 |
| S1 | ³³S | +13.52 ± 1.36 | 7.80 |
| S2 | ³³S | +17.16 ± 1.01 | 9.71 |
| S3 | ³³S | -11.35 ± 0.98 | 6.39 |
| S4 | ³³S | +14.31 ± 0.65 | 7.36 |
| S5 | ³³S | -16.99 ± 0.89 | 9.55 |
| S6 | ³³S | -14.72 ± 0.89 | 7.61 |
| S7 | ³³S | -13.07 ± 1.34 | 6.66 |
| S8 | ³³S | +20.96 ± 1.35 | 10.82 |

### Ag2Se, a competing phase

Within 0.02 Å its space group is P212121, and its cell of 12 atoms has these vectors in Å, which fix x, y and z: a₁ = (4.4556, 0.0000, 0.0000); a₂ = (0.0000, 7.0375, 0.0000); a₃ = (0.0000, 0.0000, 7.5235). Each atom's number in VASP's tables for this cell (a supercell has its own), its site and its fractional coordinates are:

```
  1 Se1   0.87873 0.99399 0.83452
  2 Se1   0.12127 0.49399 0.66548
  3 Se1   0.37873 0.50601 0.16548
  4 Se1   0.62127 0.00601 0.33452
  5 Ag1   0.01299 0.72947 0.37203
  6 Ag2   0.68026 0.38115 0.45248
  7 Ag1   0.48701 0.27053 0.87203
  8 Ag2   0.18026 0.11885 0.54752
  9 Ag2   0.81974 0.61885 0.95248
 10 Ag1   0.98701 0.22947 0.12797
 11 Ag2   0.31974 0.88115 0.04752
 12 Ag1   0.51299 0.77053 0.62797
```

| Site | Atoms in the cell | Neighbours (within 1.2 times either atom's nearest, as they are or scaled by covalent radii, with no atom but hydrogen between; a cation among anions lists only those) |
| --- | --- | --- |
| Se1 | 4 | 7 Ag at 2.63–3.07 Å |
| Ag1 | 4 | 3 Se at 2.63–2.80 Å |
| Ag2 | 4 | 4 Se at 2.66–3.07 Å |

The main run is in r²SCAN, on a 9×6×6 mesh of k-points. Its settings, its last cycles and its gradients are:

```
ENCUT = 600
LASPH = True
EDIFF = 2.4e-06
ISMEAR = 0
SIGMA = 0.1
METAGGA = R2SCAN
LEFG = True

       N       E                     dE             d eps       ncg     rms          rms(c)
DAV:   7    -0.212955006953E+03   -0.90574E-05   -0.12846E-05 15089   0.413E-02    0.109E-02
DAV:   8    -0.212955018048E+03   -0.11095E-04   -0.91067E-06 12456   0.196E-02    0.127E-03
DAV:   9    -0.212955017336E+03    0.71192E-06   -0.53999E-06 10758   0.167E-02
   1 F= -.21295502E+03 E0= -.21295452E+03  d E =-.991719E-03

Electric field gradients (V/A^2)
---------------------------------------------------------------------
 ion       V_xx      V_yy      V_zz      V_xy      V_xz      V_yz
---------------------------------------------------------------------
   1      26.013    10.344   -36.356     9.364    30.854     9.310
   2      26.013    10.344   -36.356    -9.364    30.854    -9.310
   3      26.013    10.344   -36.356    -9.364   -30.854     9.310
   4      26.013    10.344   -36.356     9.364   -30.854    -9.310
   5       3.458   -10.789     7.331    68.596    15.864    13.115
   6      -0.131     2.869    -2.738    -4.214   -61.492   -10.843
   7       3.458   -10.789     7.331    68.596   -15.864   -13.115
   8      -0.131     2.869    -2.738     4.214    61.492   -10.843
   9      -0.131     2.869    -2.738    -4.214    61.492    10.843
  10       3.458   -10.789     7.331   -68.596    15.864   -13.115
  11      -0.131     2.869    -2.738     4.214   -61.492    10.843
  12       3.458   -10.789     7.331   -68.596   -15.864    13.115
```

For an error bar it is repeated in LAK, on a 9×6×6 mesh of k-points. Its settings, its last cycles and its gradients are:

```
ENCUT = 600
LASPH = True
EDIFF = 2.4e-06
ISMEAR = 0
SIGMA = 0.1
METAGGA = LAK
LEFG = True

       N       E                     dE             d eps       ncg     rms          rms(c)
DAV:   7     0.292132631562E+03    0.19215E-04   -0.38027E-05 21040   0.493E-02    0.236E-02
DAV:   8     0.292132667523E+03    0.35961E-04   -0.66973E-05 21549   0.547E-02    0.373E-03
DAV:   9     0.292132668211E+03    0.68854E-06   -0.50717E-06 11058   0.211E-02
   1 F= 0.29213267E+03 E0= 0.29213303E+03  d E =-.720263E-03

Electric field gradients (V/A^2)
---------------------------------------------------------------------
 ion       V_xx      V_yy      V_zz      V_xy      V_xz      V_yz
---------------------------------------------------------------------
   1      28.645    10.532   -39.177     8.893    32.789    10.406
   2      28.645    10.532   -39.177    -8.893    32.789   -10.406
   3      28.645    10.532   -39.177    -8.893   -32.789    10.406
   4      28.645    10.532   -39.177     8.893   -32.789   -10.406
   5       4.978   -14.800     9.822    84.349    17.901    16.377
   6       0.460     4.408    -4.867    -5.156   -75.142   -13.774
   7       4.978   -14.800     9.822    84.349   -17.901   -16.377
   8       0.460     4.408    -4.867     5.156    75.142   -13.774
   9       0.460     4.408    -4.867    -5.156    75.142    13.774
  10       4.978   -14.800     9.822   -84.349    17.901   -16.377
  11       0.460     4.408    -4.867     5.156   -75.142    13.774
  12       4.978   -14.800     9.822   -84.349   -17.901    16.377
```

At Ag1, atom 5 of the table, the tensor's principal values are 0.79, 71.85 and -72.64 V/Å². As 1 V/Å² is 10²⁰ V/m², Vzz = -7.264×10²¹ V/m², and η = |0.079 − (7.185)|/7.264 = 0.98.

| Site | Atoms | Vzz (10²¹ V/m²) | η |
| --- | --- | --- | --- |
| Se1 | 4 | -4.948 ± 0.360 | 0.75 ± 0.01 |
| Ag1 | 4 | -7.264 ± 1.720 | 0.98 ± 0.03 |
| Ag2 | 4 | -6.464 ± 1.493 | 0.87 ± 0.02 |

### B2S3, a competing phase

Within 0.02 Å its space group is P21/c, and its cell of 40 atoms has these vectors in Å, which fix x, y and z: a₁ = (3.9951, 0.0000, -0.0226); a₂ = (0.0000, 10.7210, 0.0000); a₃ = (1.4478, 0.0000, 18.4431). Each atom's number in VASP's tables for this cell (a supercell has its own), its site and its fractional coordinates are:

(This output is printed above, under “NMR shieldings of AlAg10B5Se6S8, polymorph F1”.)

(This table is printed above, under “NMR shieldings of AlAg10B5Se6S8, polymorph F1”.)

The main run is in r²SCAN, on a 6×2×2 mesh of k-points. Its settings, its last cycles and its gradients are:

```
ENCUT = 600
LASPH = True
EDIFF = 8e-06
ISMEAR = 0
SIGMA = 0.03
METAGGA = R2SCAN
LEFG = True

       N       E                     dE             d eps       ncg     rms          rms(c)
DAV:   7    -0.329373565446E+03   -0.30595E-04   -0.16464E-04  5648   0.372E-02    0.181E-02
DAV:   8    -0.329373556307E+03    0.91384E-05   -0.11382E-05  3480   0.136E-02    0.102E-02
DAV:   9    -0.329373549896E+03    0.64115E-05   -0.14896E-05  3472   0.122E-02
   1 F= -.32937355E+03 E0= -.32937355E+03  d E =-.327476E-12

Electric field gradients (V/A^2)
---------------------------------------------------------------------
 ion       V_xx      V_yy      V_zz      V_xy      V_xz      V_yz
---------------------------------------------------------------------
   1      19.199   -12.708    -6.491    -4.559    14.123    -1.733
   2      19.168   -12.290    -6.878     2.239    14.055     1.439
   3      19.199   -12.708    -6.491     4.559    14.123     1.733
   4      19.168   -12.290    -6.878    -2.239    14.055    -1.439
   5      19.168   -12.290    -6.878     2.239    14.055     1.439
   6      19.199   -12.708    -6.491     4.559    14.123     1.733
   7      18.345   -12.362    -5.984     3.668    14.762     1.732
   8      18.345   -12.362    -5.984    -3.668    14.762    -1.732
   9      19.168   -12.290    -6.878    -2.239    14.055    -1.439
  10      18.345   -12.362    -5.984     3.668    14.762     1.732
  11      19.383   -12.490    -6.893    -3.865    15.626    -2.574
  12      19.383   -12.490    -6.893     3.865    15.626     2.574
  13      19.383   -12.490    -6.893    -3.865    15.626    -2.574
  14      19.383   -12.490    -6.893     3.865    15.626     2.574
  15      19.199   -12.708    -6.491    -4.559    14.123    -1.733
  16      18.345   -12.362    -5.984    -3.668    14.762    -1.732
  17     -22.795   -47.921    70.716     4.449   -54.357   -17.226
  18     -54.124    62.612    -8.489   -31.874   -15.124    60.982
  19     -32.722    33.117    -0.395   -37.099   -30.976    61.670
  20     -22.795   -47.921    70.716    -4.449   -54.357    17.226
  21     -32.722    33.117    -0.395    37.099   -30.976   -61.670
  22     -33.775    42.558    -8.783    34.981   -21.033   -55.261
  23     -32.722    33.117    -0.395    37.099   -30.976   -61.670
  24     -44.436    75.307   -30.871     9.086    -3.146   -49.208
  25     -33.775    42.558    -8.783    34.981   -21.033   -55.261
  26     -44.436    75.307   -30.871    -9.086    -3.146    49.208
  27     -33.775    42.558    -8.783   -34.981   -21.033    55.261
  28     -22.795   -47.921    70.716     4.449   -54.357   -17.226
  29     -54.124    62.612    -8.489   -31.874   -15.124    60.982
  30     -44.436    75.307   -30.871     9.086    -3.146   -49.208
  31     -58.349    79.264   -20.916    24.625   -27.412    -8.782
  32     -58.349    79.264   -20.916   -24.625   -27.412     8.782
  33     -58.349    79.264   -20.916    24.625   -27.412    -8.782
  34     -54.124    62.612    -8.489    31.874   -15.124   -60.982
  35     -58.349    79.264   -20.916   -24.625   -27.412     8.782
  36     -54.124    62.612    -8.489    31.874   -15.124   -60.982
  37     -32.722    33.117    -0.395   -37.099   -30.976    61.670
  38     -33.775    42.558    -8.783   -34.981   -21.033    55.261
  39     -22.795   -47.921    70.716    -4.449   -54.357    17.226
  40     -44.436    75.307   -30.871    -9.086    -3.146    49.208
```

For an error bar it is repeated in LAK, on a 6×2×2 mesh of k-points. Its settings, its last cycles and its gradients are:

```
ENCUT = 600
LASPH = True
EDIFF = 8e-06
ISMEAR = 0
SIGMA = 0.03
METAGGA = LAK
LEFG = True

       N       E                     dE             d eps       ncg     rms          rms(c)
DAV:   7    -0.184856877369E+03   -0.10648E-03   -0.88055E-04  4976   0.101E-01    0.995E-02
DAV:   8    -0.184856855706E+03    0.21663E-04   -0.10948E-04  6016   0.351E-02    0.540E-02
DAV:   9    -0.184856853652E+03    0.20542E-05   -0.34671E-06  3440   0.818E-03
   1 F= -.18485685E+03 E0= -.18485685E+03  d E =-.197890E-11

Electric field gradients (V/A^2)
---------------------------------------------------------------------
 ion       V_xx      V_yy      V_zz      V_xy      V_xz      V_yz
---------------------------------------------------------------------
   1      19.418   -12.841    -6.576    -4.640    14.309    -1.674
   2      19.428   -12.526    -6.902     2.307    14.220     1.384
   3      19.418   -12.841    -6.576     4.640    14.309     1.674
   4      19.428   -12.526    -6.902    -2.307    14.220    -1.384
   5      19.428   -12.526    -6.902     2.307    14.220     1.384
   6      19.418   -12.841    -6.576     4.640    14.309     1.674
   7      18.612   -12.561    -6.051     3.684    14.939     1.840
   8      18.612   -12.561    -6.051    -3.684    14.939    -1.840
   9      19.428   -12.526    -6.902    -2.307    14.220    -1.384
  10      18.612   -12.561    -6.051     3.684    14.939     1.840
  11      19.552   -12.588    -6.964    -3.918    15.777    -2.533
  12      19.552   -12.588    -6.964     3.918    15.777     2.533
  13      19.552   -12.588    -6.964    -3.918    15.777    -2.533
  14      19.552   -12.588    -6.964     3.918    15.777     2.533
  15      19.418   -12.841    -6.576    -4.640    14.309    -1.674
  16      18.612   -12.561    -6.051    -3.684    14.939    -1.840
  17     -26.009   -46.840    72.849     3.553   -57.357   -17.808
  18     -57.683    65.116    -7.433   -32.227   -17.379    61.489
  19     -36.392    35.584     0.808   -38.012   -33.973    61.716
  20     -26.009   -46.840    72.849    -3.553   -57.357    17.808
  21     -36.392    35.584     0.808    38.012   -33.973   -61.716
  22     -37.797    45.464    -7.667    35.907   -24.028   -55.422
  23     -36.392    35.584     0.808    38.012   -33.973   -61.716
  24     -47.745    77.855   -30.109     8.858    -5.665   -50.445
  25     -37.797    45.464    -7.667    35.907   -24.028   -55.422
  26     -47.745    77.855   -30.109    -8.858    -5.665    50.445
  27     -37.797    45.464    -7.667   -35.907   -24.028    55.422
  28     -26.009   -46.840    72.849     3.553   -57.357   -17.808
  29     -57.683    65.116    -7.433   -32.227   -17.379    61.489
  30     -47.745    77.855   -30.109     8.858    -5.665   -50.445
  31     -60.887    78.733   -17.846    24.268   -30.191    -7.168
  32     -60.887    78.733   -17.846   -24.268   -30.191     7.168
  33     -60.887    78.733   -17.846    24.268   -30.191    -7.168
  34     -57.683    65.116    -7.433    32.227   -17.379   -61.489
  35     -60.887    78.733   -17.846   -24.268   -30.191     7.168
  36     -57.683    65.116    -7.433    32.227   -17.379   -61.489
  37     -36.392    35.584     0.808   -38.012   -33.973    61.716
  38     -37.797    45.464    -7.667   -35.907   -24.028    55.422
  39     -26.009   -46.840    72.849    -3.553   -57.357    17.808
  40     -47.745    77.855   -30.109    -8.858    -5.665    50.445
```

At S2, atom 18 of the table, the tensor's principal values are -43.14, -62.27 and 105.41 V/Å². As 1 V/Å² is 10²⁰ V/m², Vzz = 10.541×10²¹ V/m², and η = |-4.314 − (-6.227)|/10.541 = 0.18. Its coupling is C_Q = eQVzz/h = 0.02418 × (-69.4) × (10.541) = -17.688 MHz.

| Site | Atoms | Vzz (10²¹ V/m²) | η |
| --- | --- | --- | --- |
| B1 | 4 | +2.606 ± 0.031 | 0.03 ± <0.01 |
| B2 | 4 | +2.549 ± 0.034 | 0.04 ± 0.01 |
| B3 | 4 | +2.574 ± 0.035 | 0.01 ± <0.01 |
| B4 | 4 | +2.719 ± 0.024 | 0.07 ± <0.01 |
| S1 | 4 | +9.777 ± 0.348 | 0.07 ± 0.02 |
| S2 | 4 | +10.541 ± 0.290 | 0.18 ± 0.03 |
| S3 | 4 | +9.809 ± 0.301 | 0.05 ± 0.07 |
| S4 | 4 | +9.115 ± 0.331 | 0.04 ± 0.06 |
| S5 | 4 | +9.527 ± 0.322 | 0.05 ± 0.01 |
| S6 | 4 | +8.529 ± 0.094 | 0.76 ± 0.11 |

| Site | Nucleus | C_Q (MHz) | Lines with no applied or hyperfine field (MHz) |
| --- | --- | --- | --- |
| B1 | ¹¹B | +2.56 ± 0.03 | 1.28 |
| B2 | ¹¹B | +2.50 ± 0.03 | 1.25 |
| B3 | ¹¹B | +2.53 ± 0.03 | 1.26 |
| B4 | ¹¹B | +2.67 ± 0.02 | 1.34 |
| S1 | ³³S | -16.41 ± 0.58 | 8.21 |
| S2 | ³³S | -17.69 ± 0.49 | 8.89 |
| S3 | ³³S | -16.46 ± 0.51 | 8.23 |
| S4 | ³³S | -15.30 ± 0.56 | 7.65 |
| S5 | ³³S | -15.99 ± 0.54 | 8.00 |
| S6 | ³³S | -14.31 ± 0.16 | 7.81 |

### AlAgSe2, a competing phase

Within 0.02 Å its space group is I-42d, and its cell of 8 atoms has these vectors in Å, which fix x, y and z: a₁ = (-5.9863, 0.0000, 0.0000); a₂ = (0.0000, 5.9863, 0.0000); a₃ = (2.9931, -2.9931, -5.4198). Each atom's number in VASP's tables for this cell (a supercell has its own), its site and its fractional coordinates are:

```
  1 Al1   0.00000 0.00000 0.00000
  2 Al1   0.75000 0.25000 0.50000
  3 Se1   0.08824 0.62500 0.75000
  4 Se1   0.37500 0.33824 0.25000
  5 Se1   0.66176 0.12500 0.75000
  6 Se1   0.87500 0.91176 0.25000
  7 Ag1   0.25000 0.75000 0.50000
  8 Ag1   0.50000 0.50000 0.00000
```

(This table is printed above, under “NMR shieldings of AlAg10B5Se6S8, polymorph F1”.)

The main run is in r²SCAN, on a 5×5×4 mesh of k-points. Its settings, its last cycles and its gradients are:

```
ENCUT = 600
LASPH = True
EDIFF = 1.6e-06
ISMEAR = 0
SIGMA = 0.03
METAGGA = R2SCAN
LEFG = True

       N       E                     dE             d eps       ncg     rms          rms(c)
DAV:   8    -0.115200005166E+03    0.43523E-05   -0.12313E-05  3724   0.738E-02    0.117E-02
DAV:   9    -0.115200008713E+03   -0.35471E-05   -0.16992E-05  3338   0.648E-02    0.251E-03
DAV:  10    -0.115200008846E+03   -0.13252E-06   -0.28064E-06  2232   0.215E-02
   1 F= -.11520001E+03 E0= -.11520001E+03  d E =-.445485E-56

Electric field gradients (V/A^2)
---------------------------------------------------------------------
 ion       V_xx      V_yy      V_zz      V_xy      V_xz      V_yz
---------------------------------------------------------------------
   1      -0.006    -0.006     0.013     0.000     0.000    -0.000
   2      -0.006    -0.006     0.013     0.000     0.000    -0.000
   3      10.065     8.739   -18.804     0.000     0.000  -101.987
   4       8.739    10.065   -18.804     0.000   101.987    -0.000
   5      10.065     8.739   -18.804    -0.000     0.000   101.987
   6       8.739    10.065   -18.804    -0.000  -101.987    -0.000
   7     -22.544   -22.544    45.088    -0.001    -0.004     0.004
   8     -22.544   -22.544    45.088    -0.001    -0.004     0.004
```

For an error bar it is repeated in LAK, on a 5×5×4 mesh of k-points. Its settings, its last cycles and its gradients are:

```
ENCUT = 600
LASPH = True
EDIFF = 1.6e-06
ISMEAR = 0
SIGMA = 0.03
METAGGA = LAK
LEFG = True

       N       E                     dE             d eps       ncg     rms          rms(c)
DAV:  10     0.106703842561E+03    0.97727E-05   -0.54760E-06  2832   0.384E-02    0.677E-03
DAV:  11     0.106703847608E+03    0.50469E-05   -0.10171E-05  2958   0.304E-02    0.259E-03
DAV:  12     0.106703847344E+03   -0.26404E-06   -0.11122E-06  1696   0.113E-02
   1 F= 0.10670385E+03 E0= 0.10670385E+03  d E =-.760522E-15

Electric field gradients (V/A^2)
---------------------------------------------------------------------
 ion       V_xx      V_yy      V_zz      V_xy      V_xz      V_yz
---------------------------------------------------------------------
   1       0.024     0.024    -0.047     0.000     0.000     0.000
   2       0.024     0.024    -0.047     0.000    -0.000    -0.000
   3       8.776     9.010   -17.786     0.000     0.000  -117.719
   4       9.010     8.776   -17.786     0.000   117.719    -0.000
   5       8.776     9.010   -17.786     0.000     0.000   117.719
   6       9.010     8.776   -17.786     0.000  -117.719    -0.000
   7     -24.770   -24.770    49.540    -0.001    -0.006     0.006
   8     -24.770   -24.770    49.540    -0.001    -0.006     0.006
```

At Se1, atom 3 of the table, the tensor's principal values are 10.06, 97.88 and -107.95 V/Å². As 1 V/Å² is 10²⁰ V/m², Vzz = -10.795×10²¹ V/m², and η = |1.006 − (9.788)|/10.795 = 0.81.

| Site | Atoms | Vzz (10²¹ V/m²) | η |
| --- | --- | --- | --- |
| Al1 | 2 | +0.001 ± 0.006 | none |
| Se1 | 4 | -10.795 ± 1.492 | 0.81 ± 0.04 |
| Ag1 | 2 | +4.509 ± 0.445 | 0.00 ± <0.01 |

### AlAgS2, a competing phase

Within 0.02 Å its space group is I-42d, and its cell of 8 atoms has these vectors in Å, which fix x, y and z: a₁ = (-5.7081, 0.0000, 0.0000); a₂ = (0.0000, 5.7081, 0.0000); a₃ = (2.8541, -2.8541, -5.1400). Each atom's number in VASP's tables for this cell (a supercell has its own), its site and its fractional coordinates are:

```
  1 Al1   0.25000 0.75000 0.50000
  2 Al1   0.50000 0.50000 0.00000
  3 S1    0.37500 0.83070 0.25000
  4 S1    0.16930 0.12500 0.75000
  5 S1    0.87500 0.41930 0.25000
  6 S1    0.58070 0.62500 0.75000
  7 Ag1   0.00000 0.00000 0.00000
  8 Ag1   0.75000 0.25000 0.50000
```

(This table is printed above, under “NMR shieldings of AlAg10B5Se6S8, polymorph F1”.)

The main run is in r²SCAN, on a 5×5×5 mesh of k-points. Its settings, its last cycles and its gradients are:

```
ENCUT = 600
LASPH = True
EDIFF = 1.6e-06
ISMEAR = 0
SIGMA = 0.03
METAGGA = R2SCAN
LEFG = True

       N       E                     dE             d eps       ncg     rms          rms(c)
DAV:   9    -0.913558439949E+02   -0.52151E-05   -0.13582E-06  1268   0.346E-02    0.200E-03
DAV:  10    -0.913558420046E+02    0.19902E-05   -0.73667E-07  1004   0.216E-02    0.811E-04
DAV:  11    -0.913558421226E+02   -0.11799E-06   -0.53019E-07   996   0.858E-03
   1 F= -.91355842E+02 E0= -.91355842E+02  d E =-.528651E-11

Electric field gradients (V/A^2)
---------------------------------------------------------------------
 ion       V_xx      V_yy      V_zz      V_xy      V_xz      V_yz
---------------------------------------------------------------------
   1       0.268     0.268    -0.536     0.000     0.000    -0.000
   2       0.268     0.268    -0.536     0.000     0.000    -0.000
   3       4.384     3.735    -8.119    -0.000   -37.132     0.000
   4       3.735     4.384    -8.119    -0.000    -0.000   -37.131
   5       4.384     3.735    -8.119    -0.000    37.131     0.000
   6       3.735     4.384    -8.119    -0.000    -0.000    37.132
   7     -25.502   -25.502    51.005    -0.001    -0.003     0.003
   8     -25.502   -25.502    51.005    -0.001    -0.003     0.003
```

For an error bar it is repeated in LAK, on a 5×5×5 mesh of k-points. Its settings, its last cycles and its gradients are:

```
ENCUT = 600
LASPH = True
EDIFF = 1.6e-06
ISMEAR = 0
SIGMA = 0.03
METAGGA = LAK
LEFG = True

       N       E                     dE             d eps       ncg     rms          rms(c)
DAV:   9     0.366487374215E+02    0.26818E-04   -0.55413E-05  2384   0.156E-01    0.891E-03
DAV:  10     0.366487315305E+02   -0.58910E-05   -0.80476E-06  1808   0.443E-02    0.175E-03
DAV:  11     0.366487311628E+02   -0.36770E-06   -0.11605E-06   968   0.949E-03
   1 F= 0.36648731E+02 E0= 0.36648731E+02  d E =-.658828E-33

Electric field gradients (V/A^2)
---------------------------------------------------------------------
 ion       V_xx      V_yy      V_zz      V_xy      V_xz      V_yz
---------------------------------------------------------------------
   1       0.320     0.320    -0.641     0.000     0.000    -0.000
   2       0.320     0.320    -0.641     0.000     0.000    -0.000
   3       5.020     2.414    -7.434    -0.000   -44.537     0.000
   4       2.413     5.020    -7.434    -0.000    -0.000   -44.537
   5       5.020     2.413    -7.434    -0.000    44.537     0.000
   6       2.414     5.020    -7.434    -0.000    -0.000    44.537
   7     -27.963   -27.963    55.926    -0.001    -0.005     0.005
   8     -27.963   -27.963    55.926    -0.001    -0.005     0.005
```

At S1, atom 3 of the table, the tensor's principal values are 3.73, 35.79 and -39.52 V/Å². As 1 V/Å² is 10²⁰ V/m², Vzz = -3.952×10²¹ V/m², and η = |0.373 − (3.579)|/3.952 = 0.81. Its coupling is C_Q = eQVzz/h = 0.02418 × (-69.4) × (-3.952) = 6.632 MHz.

| Site | Atoms | Vzz (10²¹ V/m²) | η |
| --- | --- | --- | --- |
| Al1 | 2 | -0.054 ± 0.011 | 0.00 ± <0.01 |
| S1 | 4 | -3.952 ± 0.666 | 0.81 ± 0.08 |
| Ag1 | 2 | +5.101 ± 0.492 | 0.00 ± <0.01 |

| Site | Nucleus | C_Q (MHz) | Lines with no applied or hyperfine field (MHz) |
| --- | --- | --- | --- |
| Al1 | ²⁷Al | -0.190 ± 0.037 | 0.028, 0.057 |
| S1 | ³³S | +6.63 ± 1.12 | 3.66 |

### Pictures

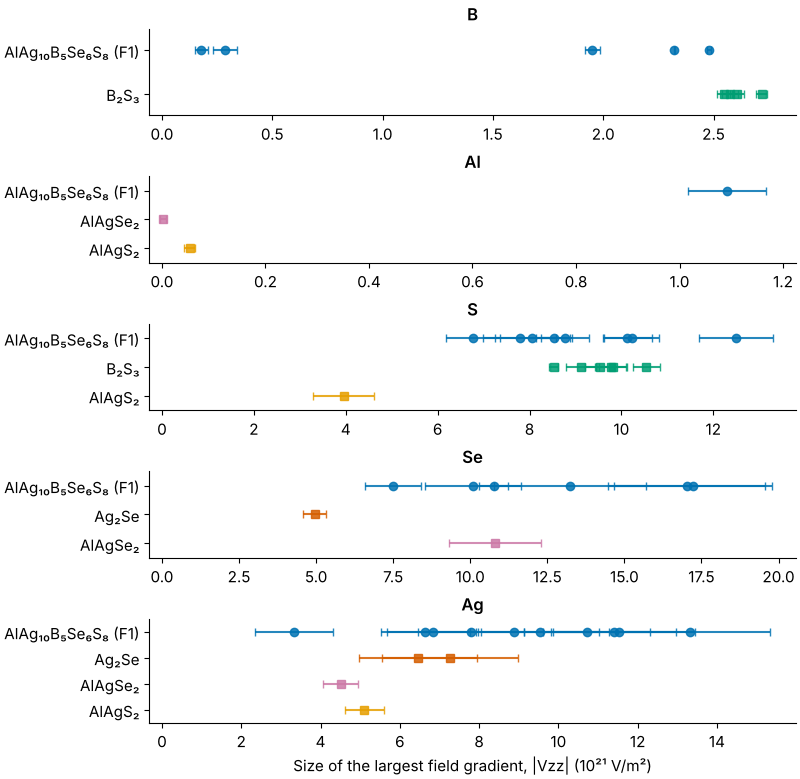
The size of the largest principal field gradient, |Vzz|, at each site of AlAg10B5Se6S8 (F1), as circles, and of its competing phases, as squares, in VASP's r²SCAN. A bar is the change to LAK. Each element has its own scale.

### Wall times

Each is the whole time from the start to the converged result. Like runs can differ several times over from one machine to another.

```
VASP, r²SCAN, field gradients, AlAg10B5Se6S8 (F1-1), 30 atoms, 600 eV, 3×3×3 k-points: 10.7 min on 16 virtual CPU cores (AMD EPYC)
VASP, LAK, field gradients, AlAg10B5Se6S8 (F1-1), 30 atoms, 600 eV, 3×3×3 k-points: 7.2 min on 16 virtual CPU cores (AMD EPYC)
VASP, r²SCAN, field gradients, Ag2Se, 12 atoms, 600 eV, 9×6×6 k-points: 6.5 min on 16 virtual CPU cores (AMD EPYC)
VASP, LAK, field gradients, Ag2Se, 12 atoms, 600 eV, 9×6×6 k-points: 6.0 min on 16 virtual CPU cores (AMD EPYC)
VASP, r²SCAN, field gradients, B2S3, 40 atoms, 600 eV, 6×2×2 k-points: 5.1 min on 16 virtual CPU cores (Intel(R) Xeon(R) Processor)
VASP, LAK, field gradients, B2S3, 40 atoms, 600 eV, 6×2×2 k-points: 5.5 min on 16 virtual CPU cores (AMD EPYC)
VASP, r²SCAN, field gradients, AlAgSe2, 8 atoms, 600 eV, 5×5×4 k-points: 1.7 min on 16 virtual CPU cores (AMD EPYC)
VASP, LAK, field gradients, AlAgSe2, 8 atoms, 600 eV, 5×5×4 k-points: 1.9 min on 16 virtual CPU cores (AMD EPYC)
VASP, r²SCAN, field gradients, AlAgS2, 8 atoms, 600 eV, 5×5×5 k-points: 1.3 min on 16 virtual CPU cores (Intel(R) Xeon(R) Processor)
VASP, LAK, field gradients, AlAgS2, 8 atoms, 600 eV, 5×5×5 k-points: 1.1 min on 16 virtual CPU cores (AMD EPYC)
```

Further known sources of error: the PAW files or their frozen cores.

## Core-level photoemission of AlAg10B5Se6S8, polymorph F1

A core electron's binding energy is the cost of taking it out, and has two parts. The first is the depth of its level in the ground state, which follows the electrostatic potential at the atom. The second is the energy that the other electrons gain as they screen the hole. The second's change between crystals can outweigh the first's, so both are calculated. What the hole adds to the depth is E(hole) − E(ground) + the level in that supercell + the images' correction, or in a metal less the Fermi level in place of that correction. Softer PAW files move the zero of all levels, so a supercell's level differs from that in the crystal's own cell.

The depths come from the crystal's own cell, in r²SCAN at a cutoff of 500 eV, on the structure that r²SCAN+rVV10 relaxed. They are repeated in LAK, a meta-GGA of another design, for an error bar. A level includes exchange and correlation, and feels the potential over its own shell, so its shifts differ from shell to shell, and from those of the electrostatic potential at the core. The holes are made one at a time in supercells, in the same functional at 450 eV with the atoms held, and with softer PAW files for the atoms that only screen. They are made on sites that are picked to differ in depth and in neighbours, and each other site takes the screening of the one that is most like it in both.

Every energy with a hole holds a constant of that atom's PAW file, so the sums below aren't binding energies, and only their differences between crystals or sites have meaning. Each crystal's energies are counted from its own valence top, or from its Fermi level if it has no gap. A spectrometer counts from the Fermi level, whose place in a gap depends on the sample, so a measurement would shift all of one insulator's lines together, and their spacings are the safer test. Spin–orbit partners, multiplets and satellites aren't calculated.

Ordering of polymorph F1: F1-1, P1, 30 atoms, standing for orderings with 94% of the polymorph's weight at 300 K. Taken as metals: Ag2Se.

For reference, Ag2Se, B2S3, AlAgSe2 and AlAgS2 are relaxed in the same way and put through the same calculation. They made up the lowest mixture of competing phases at 0 K in the learned potential of the structure search. DFT may favour another mixture, so a sample that split could hold other phases, with other spectra.

### AlAg10B5Se6S8, polymorph F1, ordering F1-1

Within 0.02 Å its space group is P1, and its cell of 30 atoms has these vectors in Å, which fix x, y and z: a₁ = (7.4527, -0.0004, 0.0287); a₂ = (1.8937, 8.0390, -0.0013); a₃ = (1.5132, 3.7510, 9.8828). Each atom's number in VASP's tables for this cell (a supercell has its own), its site and its fractional coordinates are:

(This output is printed above, under “Field gradients at the nuclei of AlAg10B5Se6S8, polymorph F1”.)

(This table is printed above, under “NMR shieldings of AlAg10B5Se6S8, polymorph F1”.)

The ground state in r²SCAN, on a 3×3×3 mesh, where the highest filled level is at 4.0755 and the lowest empty one at 5.3571 eV. Its core levels, by atom, are:

```
       N       E                     dE             d eps       ncg     rms          rms(c)
DAV:   8    -0.395238470490E+03   -0.27714E-05   -0.14861E-05  4064   0.392E-02
   1 F= -.39523847E+03 E0= -.39523847E+03  d E =-.791901E-99

the core state eigenenergies are
   1-  1s   -178.0567
   2-  1s   -177.8536
   3-  1s   -178.1112
   4-  1s   -177.8951
   5-  1s   -178.2630
   6-  1s  -1527.1071  2s   -106.7172  2p    -67.6695
   7-  1s  -2427.2900  2s   -211.4070  2p   -156.0176
   8-  1s  -2426.9681  2s   -211.1181  2p   -155.7260
   9-  1s  -2426.5365  2s   -210.6986  2p   -155.3053
  10-  1s  -2426.6073  2s   -210.6955  2p   -155.3087
  11-  1s  -2426.8039  2s   -210.9575  2p   -155.5651
  12-  1s  -2427.1169  2s   -211.2632  2p   -155.8715
  13-  1s  -2427.1018  2s   -211.2417  2p   -155.8504
  14-  1s  -2427.0721  2s   -211.1891  2p   -155.7993
  15-  1s -12567.9185  2s  -1621.9393  2p  -1429.8378  3s   -213.9479  3p   -152.6364
       3d    -50.8897
  16-  1s -12568.0834  2s  -1622.1061  2p  -1430.0038  3s   -214.1411  3p   -152.8306
       3d    -51.0853
  17-  1s -12567.9192  2s  -1621.9385  2p  -1429.8374  3s   -213.9406  3p   -152.6292
       3d    -50.8825
  18-  1s -12568.7112  2s  -1622.7156  2p  -1430.6158  3s   -214.7175  3p   -153.4058
       3d    -51.6563
  19-  1s -12568.3522  2s  -1622.3586  2p  -1430.2592  3s   -214.3401  3p   -153.0277
       3d    -51.2779
  20-  1s -12568.3112  2s  -1622.3241  2p  -1430.2231  3s   -214.3374  3p   -153.0259
       3d    -51.2778
  21-  1s -25427.1794  2s  -3760.6323  2p  -3378.3009  3s   -693.3630  3p   -566.5312
       3d   -366.4716
  22-  1s -25427.1591  2s  -3760.5950  2p  -3378.2646  3s   -693.3234  3p   -566.4915
       3d   -366.4314
  23-  1s -25427.3379  2s  -3760.7909  2p  -3378.4595  3s   -693.5219  3p   -566.6901
       3d   -366.6305
  24-  1s -25427.3189  2s  -3760.7834  2p  -3378.4511  3s   -693.5176  3p   -566.6858
       3d   -366.6265
  25-  1s -25427.1751  2s  -3760.6126  2p  -3378.2816  3s   -693.3489  3p   -566.5169
       3d   -366.4561
  26-  1s -25427.0367  2s  -3760.4626  2p  -3378.1325  3s   -693.1933  3p   -566.3614
       3d   -366.3005
  27-  1s -25427.5828  2s  -3761.0617  2p  -3378.7286  3s   -693.7968  3p   -566.9651
       3d   -366.9064
  28-  1s -25427.0737  2s  -3760.5017  2p  -3378.1720  3s   -693.2246  3p   -566.3927
       3d   -366.3326
  29-  1s -25427.3843  2s  -3760.8261  2p  -3378.4953  3s   -693.5554  3p   -566.7236
       3d   -366.6637
  30-  1s -25427.7513  2s  -3761.2105  2p  -3378.8791  3s   -693.9343  3p   -567.1026
       3d   -367.0441
```

The ground state in LAK, on a 3×3×3 mesh, where the highest filled level is at 4.2445 and the lowest empty one at 5.8409 eV. Its core levels, by atom, are:

```
       N       E                     dE             d eps       ncg     rms          rms(c)
DAV:   9     0.317429633165E+03    0.42241E-05   -0.10657E-05  3712   0.293E-02
   1 F= 0.31742963E+03 E0= 0.31742963E+03  d E =-.345388E-42

the core state eigenenergies are
   1-  1s   -177.8749
   2-  1s   -177.6691
   3-  1s   -177.9649
   4-  1s   -177.7346
   5-  1s   -178.0865
   6-  1s  -1529.1441  2s   -108.3508  2p    -68.8992
   7-  1s  -2431.3499  2s   -213.7828  2p   -158.1638
   8-  1s  -2431.0794  2s   -213.5307  2p   -157.9100
   9-  1s  -2430.6050  2s   -213.0632  2p   -157.4424
  10-  1s  -2430.5568  2s   -212.9713  2p   -157.3535
  11-  1s  -2430.8713  2s   -213.3300  2p   -157.7086
  12-  1s  -2431.2099  2s   -213.6611  2p   -158.0401
  13-  1s  -2431.1481  2s   -213.6012  2p   -157.9807
  14-  1s  -2431.0910  2s   -213.5275  2p   -157.9082
  15-  1s -12581.9782  2s  -1628.9816  2p  -1437.7001  3s   -217.2019  3p   -155.5905
       3d    -53.0808
  16-  1s -12582.1357  2s  -1629.1452  2p  -1437.8621  3s   -217.3995  3p   -155.7897
       3d    -53.2812
  17-  1s -12581.9772  2s  -1628.9789  2p  -1437.6979  3s   -217.1933  3p   -155.5823
       3d    -53.0737
  18-  1s -12582.8215  2s  -1629.8120  2p  -1438.5314  3s   -218.0313  3p   -156.4202
       3d    -53.9074
  19-  1s -12582.4210  2s  -1629.4107  2p  -1438.1311  3s   -217.6050  3p   -155.9930
       3d    -53.4809
  20-  1s -12582.3802  2s  -1629.3791  2p  -1438.0975  3s   -217.6096  3p   -155.9985
       3d    -53.4868
  21-  1s -25448.2891  2s  -3772.1152  2p  -3390.8385  3s   -697.8558  3p   -571.0377
       3d   -371.2312
  22-  1s -25448.2814  2s  -3772.0909  2p  -3390.8150  3s   -697.8259  3p   -571.0077
       3d   -371.2012
  23-  1s -25448.4582  2s  -3772.2843  2p  -3391.0076  3s   -698.0250  3p   -571.2069
       3d   -371.4004
  24-  1s -25448.4234  2s  -3772.2602  2p  -3390.9828  3s   -698.0066  3p   -571.1886
       3d   -371.3819
  25-  1s -25448.2838  2s  -3772.0942  2p  -3390.8177  3s   -697.8384  3p   -571.0202
       3d   -371.2129
  26-  1s -25448.1502  2s  -3771.9500  2p  -3390.6743  3s   -697.6865  3p   -570.8683
       3d   -371.0613
  27-  1s -25448.6612  2s  -3772.5111  2p  -3391.2330  3s   -698.2614  3p   -571.4435
       3d   -371.6369
  28-  1s -25448.2109  2s  -3772.0155  2p  -3390.7404  3s   -697.7415  3p   -570.9234
       3d   -371.1174
  29-  1s -25448.5115  2s  -3772.3265  2p  -3391.0503  3s   -698.0645  3p   -571.2464
       3d   -371.4398
  30-  1s -25448.8893  2s  -3772.7221  2p  -3391.4456  3s   -698.4556  3p   -571.6376
       3d   -371.8319
```

A level's depth is the highest filled level less its own energy:

| Site | Shell | Depth in r²SCAN (eV) | Depth in LAK (eV) |
| --- | --- | --- | --- |
| B1 | 1s | 182.132 | 182.119 |
| B2 | 1s | 181.929 | 181.914 |
| B3 | 1s | 182.187 | 182.209 |
| B4 | 1s | 181.971 | 181.979 |
| B5 | 1s | 182.339 | 182.331 |
| Al1 | 2p | 71.745 | 73.144 |
| S1 | 2p | 160.093 | 162.408 |
| S2 | 2p | 159.802 | 162.154 |
| S3 | 2p | 159.381 | 161.687 |
| S4 | 2p | 159.384 | 161.598 |
| S5 | 2p | 159.641 | 161.953 |
| S6 | 2p | 159.947 | 162.285 |
| S7 | 2p | 159.926 | 162.225 |
| S8 | 2p | 159.875 | 162.153 |
| Se1 | 3d | 54.965 | 57.325 |
| Se2 | 3d | 55.161 | 57.526 |
| Se3 | 3d | 54.958 | 57.318 |
| Se4 | 3d | 55.732 | 58.152 |
| Se5 | 3d | 55.353 | 57.725 |
| Se6 | 3d | 55.353 | 57.731 |
| Ag1 | 3d | 370.547 | 375.476 |
| Ag2 | 3d | 370.507 | 375.446 |
| Ag3 | 3d | 370.706 | 375.645 |
| Ag4 | 3d | 370.702 | 375.626 |
| Ag5 | 3d | 370.532 | 375.457 |
| Ag6 | 3d | 370.376 | 375.306 |
| Ag7 | 3d | 370.982 | 375.881 |
| Ag8 | 3d | 370.408 | 375.362 |
| Ag9 | 3d | 370.739 | 375.684 |
| Ag10 | 3d | 371.120 | 376.076 |

Its holes are made in a supercell of 60 atoms, in which a hole's images lie at least 9.8 Å away. The electron leaves the cell, whose charge a uniform background cancels.

The charge's images are screened by the electrons' permittivity, which r²SCAN gives, for independent particles and at zero frequency, as:

```
  frequency dependent      REAL DIELECTRIC FUNCTION (independent particle, no local field effects) density-density
     E(ev)        X           Y           Z
  ------------------------------------------------
    0.000000    7.353597    7.662835    7.950224
```

Only the diagonal is shown and used.

With it, Ewald's sum for a point charge in this supercell gives 0.251 eV, which the images have taken off the hole's energy and is added back.

A hole in B1's 1s shell, on a 3×2×2 mesh. The settings with the hole are below, and then the last cycles without it and with it.

```
ENCUT = 450
LREAL = Auto
NBANDS = 221
ISMEAR = 0
SIGMA = 0.03
METAGGA = R2SCAN
ICORELEVEL = 2
CLNT = 1
CLN = 1
CLL = 0
CLZ = 1
NELECT = 424.0

       N       E                     dE             d eps       ncg     rms          rms(c)
DAV:   7    -0.832847041061E+03    0.36469E-04   -0.83461E-04  4008   0.697E-02    0.559E-02
DAV:   8    -0.832847045556E+03   -0.44953E-05   -0.12900E-04  2192   0.314E-02
   1 F= -.83284705E+03 E0= -.83284705E+03  d E =-.668864E-12
the core state eigenenergies are
   1-  1s   -177.8265

       N       E                     dE             d eps       ncg     rms          rms(c)
DAV:  14    -0.856596810557E+03    0.63460E-04   -0.13608E-04  2488   0.321E-02    0.193E-01
DAV:  15    -0.856596781451E+03    0.29106E-04   -0.36128E-04  3576   0.438E-02
   1 F= -.85659678E+03 E0= -.85659678E+03  d E =-.600213E-20
```

VASP's list of core levels for the supercell without the hole has it at -177.8265 eV. So the hole adds (-856.597) − (-832.847) + (-177.827) + 0.251 = -201.325 eV to the level's depth.

A hole in B2's 1s shell, on a 3×2×2 mesh. The settings with the hole are below, and then the last cycles without it and with it.

```
ENCUT = 450
LREAL = Auto
NBANDS = 221
ISMEAR = 0
SIGMA = 0.03
METAGGA = R2SCAN
ICORELEVEL = 2
CLNT = 1
CLN = 1
CLL = 0
CLZ = 1
NELECT = 424.0

       N       E                     dE             d eps       ncg     rms          rms(c)
DAV:   7    -0.832850224644E+03    0.40249E-04   -0.85606E-04  3992   0.706E-02    0.562E-02
DAV:   8    -0.832850229555E+03   -0.49119E-05   -0.13747E-04  2208   0.335E-02
   1 F= -.83285023E+03 E0= -.83285023E+03  d E =-.155074E-11
the core state eigenenergies are
   1-  1s   -177.6131

       N       E                     dE             d eps       ncg     rms          rms(c)
DAV:  12    -0.856810177849E+03   -0.44090E-04   -0.71520E-04  3816   0.653E-02    0.153E-01
DAV:  13    -0.856810166835E+03    0.11014E-04   -0.11328E-04  2312   0.259E-02
   1 F= -.85681017E+03 E0= -.85681017E+03  d E =-.379171E-20
```

VASP's list of core levels for the supercell without the hole has it at -177.6131 eV. So the hole adds (-856.810) − (-832.850) + (-177.613) + 0.251 = -201.322 eV to the level's depth.

A hole in B3's 1s shell, on a 3×2×2 mesh. The settings with the hole are below, and then the last cycles without it and with it.

```
ENCUT = 450
LREAL = Auto
NBANDS = 221
ISMEAR = 0
SIGMA = 0.03
METAGGA = R2SCAN
ICORELEVEL = 2
CLNT = 1
CLN = 1
CLL = 0
CLZ = 1
NELECT = 424.0

       N       E                     dE             d eps       ncg     rms          rms(c)
DAV:   7    -0.832850526728E+03    0.34090E-04   -0.85878E-04  4024   0.697E-02    0.550E-02
DAV:   8    -0.832850530588E+03   -0.38600E-05   -0.13232E-04  2224   0.317E-02
   1 F= -.83285053E+03 E0= -.83285053E+03  d E =-.835473E-12
the core state eigenenergies are
   1-  1s   -177.8664

       N       E                     dE             d eps       ncg     rms          rms(c)
DAV:  13    -0.856584476755E+03    0.35786E-05   -0.18929E-03  3920   0.968E-02    0.327E-01
DAV:  14    -0.856584461912E+03    0.14843E-04   -0.20158E-04  2552   0.498E-02
   1 F= -.85658446E+03 E0= -.85658446E+03  d E =-.120798E-07
```

VASP's list of core levels for the supercell without the hole has it at -177.8664 eV. So the hole adds (-856.584) − (-832.851) + (-177.866) + 0.251 = -201.350 eV to the level's depth.

A hole in B4's 1s shell, on a 3×2×2 mesh. The settings with the hole are below, and then the last cycles without it and with it.

```
ENCUT = 450
LREAL = Auto
NBANDS = 221
ISMEAR = 0
SIGMA = 0.03
METAGGA = R2SCAN
ICORELEVEL = 2
CLNT = 1
CLN = 1
CLL = 0
CLZ = 1
NELECT = 424.0

       N       E                     dE             d eps       ncg     rms          rms(c)
DAV:   7    -0.832851849021E+03    0.34903E-04   -0.82028E-04  3984   0.693E-02    0.545E-02
DAV:   8    -0.832851853460E+03   -0.44389E-05   -0.12738E-04  2200   0.316E-02
   1 F= -.83285185E+03 E0= -.83285185E+03  d E =-.215824E-11
the core state eigenenergies are
   1-  1s   -177.6609

       N       E                     dE             d eps       ncg     rms          rms(c)
DAV:  11    -0.856910339979E+03   -0.29322E-03   -0.19609E-03  3776   0.106E-01    0.212E-01
DAV:  12    -0.856910332320E+03    0.76589E-05   -0.12085E-04  2240   0.356E-02
   1 F= -.85691033E+03 E0= -.85691033E+03  d E =-.150457E-12
```

VASP's list of core levels for the supercell without the hole has it at -177.6609 eV. So the hole adds (-856.910) − (-832.852) + (-177.661) + 0.251 = -201.469 eV to the level's depth.

A hole in B5's 1s shell, on a 3×2×2 mesh. The settings with the hole are below, and then the last cycles without it and with it.

```
ENCUT = 450
LREAL = Auto
NBANDS = 221
ISMEAR = 0
SIGMA = 0.03
METAGGA = R2SCAN
ICORELEVEL = 2
CLNT = 1
CLN = 1
CLL = 0
CLZ = 1
NELECT = 424.0

       N       E                     dE             d eps       ncg     rms          rms(c)
DAV:   7    -0.832846908829E+03    0.41256E-04   -0.84573E-04  3984   0.703E-02    0.557E-02
DAV:   8    -0.832846913605E+03   -0.47767E-05   -0.13537E-04  2208   0.322E-02
   1 F= -.83284691E+03 E0= -.83284691E+03  d E =-.225220E-12
the core state eigenenergies are
   1-  1s   -178.0340

       N       E                     dE             d eps       ncg     rms          rms(c)
DAV:  13    -0.856409376050E+03    0.67726E-04   -0.35283E-04  3152   0.387E-02    0.349E-01
DAV:  14    -0.856409361748E+03    0.14302E-04   -0.34878E-05  2064   0.144E-02
   1 F= -.85640936E+03 E0= -.85640936E+03  d E =-.934747E-12
```

VASP's list of core levels for the supercell without the hole has it at -178.0340 eV. So the hole adds (-856.409) − (-832.847) + (-178.034) + 0.251 = -201.346 eV to the level's depth.

A hole in Al1's 2p shell, on a 3×2×2 mesh. The settings with the hole are below, and then the last cycles without it and with it.

```
ENCUT = 450
LREAL = Auto
NBANDS = 221
ISMEAR = 0
SIGMA = 0.03
METAGGA = R2SCAN
ICORELEVEL = 2
CLNT = 2
CLN = 2
CLL = 1
CLZ = 1
NELECT = 424.0

       N       E                     dE             d eps       ncg     rms          rms(c)
DAV:   7    -0.832844450696E+03    0.31354E-04   -0.74407E-04  3880   0.676E-02    0.525E-02
DAV:   8    -0.832844449550E+03    0.11462E-05   -0.12073E-04  2136   0.278E-02
   1 F= -.83284445E+03 E0= -.83284445E+03  d E =-.467042E-12
the core state eigenenergies are
  11-  1s  -1526.9121  2s   -106.5231  2p    -67.4754

       N       E                     dE             d eps       ncg     rms          rms(c)
DAV:  14    -0.838404252928E+03    0.12980E-03   -0.13440E-03  5088   0.901E-02    0.145E-01
DAV:  15    -0.838404309541E+03   -0.56613E-04   -0.46427E-04  3312   0.458E-02
   1 F= -.83840431E+03 E0= -.83840431E+03  d E =-.380424E-18
```

VASP's list of core levels for the supercell without the hole has it at -67.4754 eV. So the hole adds (-838.404) − (-832.844) + (-67.475) + 0.251 = -72.785 eV to the level's depth.

A hole in S1's 2p shell, on a 3×2×2 mesh. The settings with the hole are below, and then the last cycles without it and with it.

```
ENCUT = 450
LREAL = Auto
NBANDS = 221
ISMEAR = 0
SIGMA = 0.03
METAGGA = R2SCAN
ICORELEVEL = 2
CLNT = 3
CLN = 2
CLL = 1
CLZ = 1
NELECT = 424.0

       N       E                     dE             d eps       ncg     rms          rms(c)
DAV:   7    -0.832850520174E+03    0.34059E-04   -0.80557E-04  3936   0.628E-02    0.507E-02
DAV:   8    -0.832850520137E+03    0.36311E-07   -0.12710E-04  2088   0.285E-02
   1 F= -.83285052E+03 E0= -.83285052E+03  d E =-.367012E-11
the core state eigenenergies are
  13-  1s  -2427.0646  2s   -211.1841  2p   -155.7944

       N       E                     dE             d eps       ncg     rms          rms(c)
DAV:  14    -0.895868175851E+03   -0.27318E-04   -0.79368E-04  4064   0.566E-02    0.581E-02
DAV:  15    -0.895868186081E+03   -0.10230E-04   -0.18382E-04  2368   0.267E-02
   1 F= -.89586819E+03 E0= -.89586819E+03  d E =-.192169E-15
```

VASP's list of core levels for the supercell without the hole has it at -155.7944 eV. So the hole adds (-895.868) − (-832.851) + (-155.794) + 0.251 = -218.561 eV to the level's depth.

A hole in S2's 2p shell, on a 3×2×2 mesh. The settings with the hole are below, and then the last cycles without it and with it.

```
ENCUT = 450
LREAL = Auto
NBANDS = 221
ISMEAR = 0
SIGMA = 0.03
METAGGA = R2SCAN
ICORELEVEL = 2
CLNT = 3
CLN = 2
CLL = 1
CLZ = 1
NELECT = 424.0

       N       E                     dE             d eps       ncg     rms          rms(c)
DAV:   7    -0.832842938511E+03    0.30728E-04   -0.80117E-04  3936   0.636E-02    0.488E-02
DAV:   8    -0.832842938526E+03   -0.15607E-07   -0.12422E-04  2088   0.283E-02
   1 F= -.83284294E+03 E0= -.83284294E+03  d E =-.338812E-11
the core state eigenenergies are
  13-  1s  -2426.7366  2s   -210.8900  2p   -155.4974

       N       E                     dE             d eps       ncg     rms          rms(c)
DAV:  10    -0.895938320417E+03    0.12071E-03   -0.24758E-03  3776   0.120E-01    0.247E-01
DAV:  11    -0.895938267679E+03    0.52738E-04   -0.35596E-04  3184   0.454E-02
   1 F= -.89593827E+03 E0= -.89593827E+03  d E =-.687342E-11
```

VASP's list of core levels for the supercell without the hole has it at -155.4974 eV. So the hole adds (-895.938) − (-832.843) + (-155.497) + 0.251 = -218.342 eV to the level's depth.

A hole in S3's 2p shell, on a 3×2×2 mesh. The settings with the hole are below, and then the last cycles without it and with it.

```
ENCUT = 450
LREAL = Auto
NBANDS = 221
ISMEAR = 0
SIGMA = 0.03
METAGGA = R2SCAN
ICORELEVEL = 2
CLNT = 3
CLN = 2
CLL = 1
CLZ = 1
NELECT = 424.0

       N       E                     dE             d eps       ncg     rms          rms(c)
DAV:   7    -0.832851868312E+03    0.20629E-04   -0.71531E-04  3864   0.625E-02    0.499E-02
DAV:   8    -0.832851867103E+03    0.12090E-05   -0.11511E-04  2064   0.271E-02
   1 F= -.83285187E+03 E0= -.83285187E+03  d E =-.524616E-11
the core state eigenenergies are
  13-  1s  -2426.3170  2s   -210.4809  2p   -155.0873

       N       E                     dE             d eps       ncg     rms          rms(c)
DAV:  14    -0.896487319687E+03    0.67367E-04   -0.14456E-04  2400   0.285E-02    0.141E-01
DAV:  15    -0.896487302673E+03    0.17014E-04   -0.94572E-05  2224   0.171E-02
   1 F= -.89648730E+03 E0= -.89648730E+03  d E =-.209942E-22
```

VASP's list of core levels for the supercell without the hole has it at -155.0873 eV. So the hole adds (-896.487) − (-832.852) + (-155.087) + 0.251 = -218.472 eV to the level's depth.

A hole in S4's 2p shell, on a 3×2×2 mesh. The settings with the hole are below, and then the last cycles without it and with it.

```
ENCUT = 450
LREAL = Auto
NBANDS = 221
ISMEAR = 0
SIGMA = 0.03
METAGGA = R2SCAN
ICORELEVEL = 2
CLNT = 3
CLN = 2
CLL = 1
CLZ = 1
NELECT = 424.0

       N       E                     dE             d eps       ncg     rms          rms(c)
DAV:   7    -0.832848269667E+03    0.31977E-04   -0.74371E-04  3896   0.613E-02    0.497E-02
DAV:   8    -0.832848270522E+03   -0.85507E-06   -0.11644E-04  2080   0.274E-02
   1 F= -.83284827E+03 E0= -.83284827E+03  d E =-.323799E-11
the core state eigenenergies are
  13-  1s  -2426.3935  2s   -210.4830  2p   -155.0959

       N       E                     dE             d eps       ncg     rms          rms(c)
DAV:  12    -0.896768601100E+03    0.15120E-03   -0.11033E-03  3944   0.872E-02    0.132E-01
DAV:  13    -0.896768650286E+03   -0.49186E-04   -0.36425E-04  2936   0.527E-02
   1 F= -.89676865E+03 E0= -.89676865E+03  d E =-.428201E-20
```

VASP's list of core levels for the supercell without the hole has it at -155.0959 eV. So the hole adds (-896.769) − (-832.848) + (-155.096) + 0.251 = -218.766 eV to the level's depth.

A hole in Se2's 3d shell, on a 3×2×2 mesh. The settings with the hole are below, and then the last cycles without it and with it.

```
ENCUT = 450
LREAL = Auto
NBANDS = 221
ISMEAR = 0
SIGMA = 0.03
METAGGA = R2SCAN
ICORELEVEL = 2
CLNT = 4
CLN = 3
CLL = 2
CLZ = 1
NELECT = 424.0

       N       E                     dE             d eps       ncg     rms          rms(c)
DAV:   7    -0.832867701841E+03    0.27550E-04   -0.76910E-04  3904   0.639E-02    0.505E-02
DAV:   8    -0.832867701589E+03    0.25174E-06   -0.12223E-04  2080   0.282E-02
   1 F= -.83286770E+03 E0= -.83286770E+03  d E =-.442708E-11
the core state eigenenergies are
  29-  1s -12567.8744  2s  -1621.8961  2p  -1429.7939  3s   -213.9296  3p   -152.6191
       3d    -50.8735

       N       E                     dE             d eps       ncg     rms          rms(c)
DAV:  14    -0.883194476452E+03   -0.42112E-04   -0.75295E-04  4120   0.789E-02    0.673E-02
DAV:  15    -0.883194459453E+03    0.17000E-04   -0.11102E-04  2288   0.295E-02
   1 F= -.88319446E+03 E0= -.88319446E+03  d E =-.407745E-19
```

VASP's list of core levels for the supercell without the hole has it at -50.8735 eV. So the hole adds (-883.194) − (-832.868) + (-50.873) + 0.251 = -100.950 eV to the level's depth.

A hole in Se3's 3d shell, on a 3×2×2 mesh. The settings with the hole are below, and then the last cycles without it and with it.

```
ENCUT = 450
LREAL = Auto
NBANDS = 221
ISMEAR = 0
SIGMA = 0.03
METAGGA = R2SCAN
ICORELEVEL = 2
CLNT = 4
CLN = 3
CLL = 2
CLZ = 1
NELECT = 424.0

       N       E                     dE             d eps       ncg     rms          rms(c)
DAV:   7    -0.832865614295E+03    0.26213E-04   -0.74219E-04  3872   0.633E-02    0.504E-02
DAV:   8    -0.832865614098E+03    0.19783E-06   -0.11815E-04  2056   0.277E-02
   1 F= -.83286561E+03 E0= -.83286561E+03  d E =-.433519E-11
the core state eigenenergies are
  29-  1s -12567.7121  2s  -1621.7304  2p  -1429.6295  3s   -213.7311  3p   -152.4197
       3d    -50.6728

       N       E                     dE             d eps       ncg     rms          rms(c)
DAV:  11    -0.883430169792E+03   -0.10582E-03   -0.23017E-03  3784   0.997E-02    0.237E-01
DAV:  12    -0.883430132744E+03    0.37047E-04   -0.59649E-04  3920   0.637E-02
   1 F= -.88343013E+03 E0= -.88343013E+03  d E =-.848446E-15
```

VASP's list of core levels for the supercell without the hole has it at -50.6728 eV. So the hole adds (-883.430) − (-832.866) + (-50.673) + 0.251 = -100.987 eV to the level's depth.

A hole in Se4's 3d shell, on a 3×2×2 mesh. The settings with the hole are below, and then the last cycles without it and with it.

```
ENCUT = 450
LREAL = Auto
NBANDS = 221
ISMEAR = 0
SIGMA = 0.03
METAGGA = R2SCAN
ICORELEVEL = 2
CLNT = 4
CLN = 3
CLL = 2
CLZ = 1
NELECT = 424.0

       N       E                     dE             d eps       ncg     rms          rms(c)
DAV:   7    -0.832867324185E+03    0.24446E-04   -0.74878E-04  3888   0.634E-02    0.509E-02
DAV:   8    -0.832867323316E+03    0.86925E-06   -0.11898E-04  2064   0.280E-02
   1 F= -.83286732E+03 E0= -.83286732E+03  d E =-.425117E-11
the core state eigenenergies are
  29-  1s -12568.5073  2s  -1622.5106  2p  -1430.4110  3s   -214.5112  3p   -153.1994
       3d    -51.4496

       N       E                     dE             d eps       ncg     rms          rms(c)
DAV:  11    -0.882671343278E+03    0.11065E-03   -0.13216E-03  4040   0.710E-02    0.304E-01
DAV:  12    -0.882671335361E+03    0.79167E-05   -0.14116E-04  2368   0.328E-02
   1 F= -.88267134E+03 E0= -.88267134E+03  d E =-.161453E-14
```

VASP's list of core levels for the supercell without the hole has it at -51.4496 eV. So the hole adds (-882.671) − (-832.867) + (-51.450) + 0.251 = -101.003 eV to the level's depth.

A hole in Se5's 3d shell, on a 3×2×2 mesh. The settings with the hole are below, and then the last cycles without it and with it.

```
ENCUT = 450
LREAL = Auto
NBANDS = 221
ISMEAR = 0
SIGMA = 0.03
METAGGA = R2SCAN
ICORELEVEL = 2
CLNT = 4
CLN = 3
CLL = 2
CLZ = 1
NELECT = 424.0

       N       E                     dE             d eps       ncg     rms          rms(c)
DAV:   7    -0.832866262799E+03    0.26901E-04   -0.73370E-04  3872   0.628E-02    0.507E-02
DAV:   8    -0.832866263026E+03   -0.22754E-06   -0.11679E-04  2056   0.276E-02
   1 F= -.83286626E+03 E0= -.83286626E+03  d E =-.607516E-11
the core state eigenenergies are
  29-  1s -12568.1549  2s  -1622.1601  2p  -1430.0608  3s   -214.1400  3p   -152.8276
       3d    -51.0776

       N       E                     dE             d eps       ncg     rms          rms(c)
DAV:  13    -0.883021260008E+03   -0.64133E-04   -0.38265E-04  3016   0.625E-02    0.775E-02
DAV:  14    -0.883021251584E+03    0.84239E-05   -0.85298E-05  2240   0.275E-02
   1 F= -.88302125E+03 E0= -.88302125E+03  d E =-.593798E-18
```

VASP's list of core levels for the supercell without the hole has it at -51.0776 eV. So the hole adds (-883.021) − (-832.866) + (-51.078) + 0.251 = -100.982 eV to the level's depth.

A hole in Se6's 3d shell, on a 3×2×2 mesh. The settings with the hole are below, and then the last cycles without it and with it.

```
ENCUT = 450
LREAL = Auto
NBANDS = 221
ISMEAR = 0
SIGMA = 0.03
METAGGA = R2SCAN
ICORELEVEL = 2
CLNT = 4
CLN = 3
CLL = 2
CLZ = 1
NELECT = 424.0

       N       E                     dE             d eps       ncg     rms          rms(c)
DAV:   7    -0.832867286646E+03    0.26385E-04   -0.74404E-04  3880   0.629E-02    0.507E-02
DAV:   8    -0.832867286385E+03    0.26033E-06   -0.11849E-04  2064   0.276E-02
   1 F= -.83286729E+03 E0= -.83286729E+03  d E =-.382172E-11
the core state eigenenergies are
  29-  1s -12568.1102  2s  -1622.1218  2p  -1430.0210  3s   -214.1333  3p   -152.8218
       3d    -51.0734

       N       E                     dE             d eps       ncg     rms          rms(c)
DAV:  13    -0.882985148385E+03   -0.60086E-04   -0.12644E-03  4832   0.746E-02    0.927E-02
DAV:  14    -0.882985130835E+03    0.17551E-04   -0.27064E-04  2696   0.625E-02
   1 F= -.88298513E+03 E0= -.88298513E+03  d E =-.943892E-16
```

VASP's list of core levels for the supercell without the hole has it at -51.0734 eV. So the hole adds (-882.985) − (-832.867) + (-51.073) + 0.251 = -100.940 eV to the level's depth.

A hole in Ag1's 3d shell, on a 3×2×2 mesh. The settings with the hole are below, and then the last cycles without it and with it.

```
ENCUT = 450
LREAL = Auto
NBANDS = 225
ISMEAR = 0
SIGMA = 0.03
NELECT = 432.0
METAGGA = R2SCAN
ICORELEVEL = 2
CLNT = 5
CLN = 3
CLL = 2
CLZ = 1

       N       E                     dE             d eps       ncg     rms          rms(c)
DAV:   7    -0.830737629811E+03   -0.39375E-04   -0.20699E-03  6582   0.351E-01    0.811E-02
DAV:   8    -0.830737593350E+03    0.36461E-04   -0.22571E-04  3072   0.178E-01
   1 F= -.83073759E+03 E0= -.83073759E+03  d E =-.149041E-15
the core state eigenenergies are
  41-  1s -25426.8150  2s  -3760.3005  2p  -3377.9642  3s   -693.0887  3p   -566.2568
       3d   -366.1928

       N       E                     dE             d eps       ncg     rms          rms(c)
DAV:  12    -0.125884397728E+04   -0.14536E-04   -0.81238E-04  4216   0.827E-02    0.205E-01
DAV:  13    -0.125884401666E+04   -0.39375E-04   -0.14297E-04  2280   0.343E-02
   1 F= -.12588440E+04 E0= -.12588440E+04  d E =-.120759E-24
```

VASP's list of core levels for the supercell without the hole has it at -366.1928 eV. So the hole adds (-1258.844) − (-830.738) + (-366.193) + 0.251 = -794.048 eV to the level's depth.

A hole in Ag2's 3d shell, on a 3×2×2 mesh. The settings with the hole are below, and then the last cycles without it and with it.

```
ENCUT = 450
LREAL = Auto
NBANDS = 225
ISMEAR = 0
SIGMA = 0.03
NELECT = 432.0
METAGGA = R2SCAN
ICORELEVEL = 2
CLNT = 5
CLN = 3
CLL = 2
CLZ = 1

       N       E                     dE             d eps       ncg     rms          rms(c)
DAV:   7    -0.830738985801E+03    0.20501E-04   -0.13545E-03  6408   0.318E-01    0.738E-02
DAV:   8    -0.830738978016E+03    0.77851E-05   -0.14294E-04  2432   0.107E-01
   1 F= -.83073898E+03 E0= -.83073898E+03  d E =-.316131E-61
the core state eigenenergies are
  41-  1s -25426.7979  2s  -3760.2663  2p  -3377.9310  3s   -693.0525  3p   -566.2205
       3d   -366.1559

       N       E                     dE             d eps       ncg     rms          rms(c)
DAV:  12    -0.125878813884E+04    0.25769E-04   -0.24320E-03  4168   0.125E-01    0.172E-01
DAV:  13    -0.125878817829E+04   -0.39446E-04   -0.41253E-04  3304   0.612E-02
   1 F= -.12587882E+04 E0= -.12587882E+04  d E =-.364755E-85
```

VASP's list of core levels for the supercell without the hole has it at -366.1559 eV. So the hole adds (-1258.788) − (-830.739) + (-366.156) + 0.251 = -793.954 eV to the level's depth.

A hole in Ag4's 3d shell, on a 3×2×2 mesh. The settings with the hole are below, and then the last cycles without it and with it.

```
ENCUT = 450
LREAL = Auto
NBANDS = 225
ISMEAR = 0
SIGMA = 0.03
NELECT = 432.0
METAGGA = R2SCAN
ICORELEVEL = 2
CLNT = 5
CLN = 3
CLL = 2
CLZ = 1

       N       E                     dE             d eps       ncg     rms          rms(c)
DAV:   7    -0.830736234450E+03   -0.10549E-03   -0.25517E-03  6614   0.309E-01    0.845E-02
DAV:   8    -0.830736175959E+03    0.58491E-04   -0.22449E-04  3088   0.210E-01
   1 F= -.83073618E+03 E0= -.83073618E+03  d E =-.158910E-57
the core state eigenenergies are
  41-  1s -25426.9577  2s  -3760.4547  2p  -3378.1177  3s   -693.2462  3p   -566.4144
       3d   -366.3506

       N       E                     dE             d eps       ncg     rms          rms(c)
DAV:  12    -0.125873264053E+04    0.22106E-03   -0.20913E-03  3888   0.129E-01    0.170E-01
DAV:  13    -0.125873269367E+04   -0.53145E-04   -0.48463E-04  3584   0.767E-02
   1 F= -.12587327E+04 E0= -.12587327E+04  d E =-.982696E-21
```

VASP's list of core levels for the supercell without the hole has it at -366.3506 eV. So the hole adds (-1258.733) − (-830.736) + (-366.351) + 0.251 = -794.096 eV to the level's depth.

A hole in Ag6's 3d shell, on a 3×2×2 mesh. The settings with the hole are below, and then the last cycles without it and with it.

```
ENCUT = 450
LREAL = Auto
NBANDS = 225
ISMEAR = 0
SIGMA = 0.03
NELECT = 432.0
METAGGA = R2SCAN
ICORELEVEL = 2
CLNT = 5
CLN = 3
CLL = 2
CLZ = 1

       N       E                     dE             d eps       ncg     rms          rms(c)
DAV:   7    -0.830739834594E+03    0.99218E-05   -0.12447E-03  6288   0.303E-01    0.680E-02
DAV:   8    -0.830739822482E+03    0.12112E-04   -0.12674E-04  2288   0.107E-01
   1 F= -.83073982E+03 E0= -.83073982E+03  d E =-.287034E-63
the core state eigenenergies are
  41-  1s -25426.6742  2s  -3760.1328  2p  -3377.7978  3s   -692.9216  3p   -566.0896
       3d   -366.0242

       N       E                     dE             d eps       ncg     rms          rms(c)
DAV:  13    -0.125892157473E+04   -0.95414E-04   -0.77828E-04  4208   0.784E-02    0.262E-01
DAV:  14    -0.125892154748E+04    0.27248E-04   -0.62823E-05  2046   0.294E-02
   1 F= -.12589215E+04 E0= -.12589215E+04  d E =-.715170E-84
```

VASP's list of core levels for the supercell without the hole has it at -366.0242 eV. So the hole adds (-1258.922) − (-830.740) + (-366.024) + 0.251 = -793.955 eV to the level's depth.

A hole in Ag7's 3d shell, on a 3×2×2 mesh. The settings with the hole are below, and then the last cycles without it and with it.

```
ENCUT = 450
LREAL = Auto
NBANDS = 225
ISMEAR = 0
SIGMA = 0.03
NELECT = 432.0
METAGGA = R2SCAN
ICORELEVEL = 2
CLNT = 5
CLN = 3
CLL = 2
CLZ = 1

       N       E                     dE             d eps       ncg     rms          rms(c)
DAV:   6    -0.830734188403E+03    0.13713E-03   -0.46840E-03  5480   0.252E-01    0.122E-01
DAV:   7    -0.830734164264E+03    0.24140E-04   -0.39755E-04  3408   0.197E-01
   1 F= -.83073416E+03 E0= -.83073416E+03  d E =-.287943E-55
the core state eigenenergies are
  41-  1s -25427.2233  2s  -3760.7350  2p  -3378.3971  3s   -693.5270  3p   -566.6953
       3d   -366.6322

       N       E                     dE             d eps       ncg     rms          rms(c)
DAV:  13    -0.125856774797E+04   -0.84294E-04   -0.71478E-04  4208   0.708E-02    0.159E-01
DAV:  14    -0.125856771705E+04    0.30922E-04   -0.75474E-05  2048   0.323E-02
   1 F= -.12585677E+04 E0= -.12585677E+04  d E =-.419083E-16
```

VASP's list of core levels for the supercell without the hole has it at -366.6322 eV. So the hole adds (-1258.568) − (-830.734) + (-366.632) + 0.251 = -794.215 eV to the level's depth.

A hole in Ag8's 3d shell, on a 3×2×2 mesh. The settings with the hole are below, and then the last cycles without it and with it.

```
ENCUT = 450
LREAL = Auto
NBANDS = 225
ISMEAR = 0
SIGMA = 0.03
NELECT = 432.0
METAGGA = R2SCAN
ICORELEVEL = 2
CLNT = 5
CLN = 3
CLL = 2
CLZ = 1

       N       E                     dE             d eps       ncg     rms          rms(c)
DAV:   7    -0.830740496396E+03    0.15329E-04   -0.96326E-04  5216   0.268E-01    0.729E-02
DAV:   8    -0.830740488093E+03    0.83025E-05   -0.35477E-04  3200   0.155E-01
   1 F= -.83074049E+03 E0= -.83074049E+03  d E =-.715350E-60
the core state eigenenergies are
  41-  1s -25426.7025  2s  -3760.1632  2p  -3377.8286  3s   -692.9449  3p   -566.1129
       3d   -366.0483

       N       E                     dE             d eps       ncg     rms          rms(c)
DAV:  12    -0.125883945788E+04    0.14449E-04   -0.13194E-03  4212   0.920E-02    0.116E-01
DAV:  13    -0.125883949376E+04   -0.35884E-04   -0.23681E-04  2704   0.465E-02
   1 F= -.12588395E+04 E0= -.12588395E+04  d E =-.190081E-85
```

VASP's list of core levels for the supercell without the hole has it at -366.0483 eV. So the hole adds (-1258.839) − (-830.740) + (-366.048) + 0.251 = -793.897 eV to the level's depth.

A hole in Ag9's 3d shell, on a 3×2×2 mesh. The settings with the hole are below, and then the last cycles without it and with it.

```
ENCUT = 450
LREAL = Auto
NBANDS = 225
ISMEAR = 0
SIGMA = 0.03
NELECT = 432.0
METAGGA = R2SCAN
ICORELEVEL = 2
CLNT = 5
CLN = 3
CLL = 2
CLZ = 1

       N       E                     dE             d eps       ncg     rms          rms(c)
DAV:   8    -0.830736960952E+03   -0.37544E-04   -0.11708E-03  5656   0.233E-01    0.444E-02
DAV:   9    -0.830736936035E+03    0.24916E-04   -0.10964E-04  2240   0.172E-01
   1 F= -.83073694E+03 E0= -.83073694E+03  d E =-.861739E-11
the core state eigenenergies are
  41-  1s -25427.0298  2s  -3760.5045  2p  -3378.1688  3s   -693.2907  3p   -566.4588
       3d   -366.3945

       N       E                     dE             d eps       ncg     rms          rms(c)
DAV:  13    -0.125864723701E+04   -0.10027E-03   -0.77942E-04  4000   0.723E-02    0.175E-01
DAV:  14    -0.125864720789E+04    0.29127E-04   -0.45154E-05  2040   0.301E-02
   1 F= -.12586472E+04 E0= -.12586472E+04  d E =-.532901E-20
```

VASP's list of core levels for the supercell without the hole has it at -366.3945 eV. So the hole adds (-1258.647) − (-830.737) + (-366.394) + 0.251 = -794.054 eV to the level's depth.

A hole in Ag10's 3d shell, on a 3×2×2 mesh. The settings with the hole are below, and then the last cycles without it and with it.

```
ENCUT = 450
LREAL = Auto
NBANDS = 225
ISMEAR = 0
SIGMA = 0.03
NELECT = 432.0
METAGGA = R2SCAN
ICORELEVEL = 2
CLNT = 5
CLN = 3
CLL = 2
CLZ = 1

       N       E                     dE             d eps       ncg     rms          rms(c)
DAV:   7    -0.830735467784E+03   -0.13484E-03   -0.25969E-03  6240   0.243E-01    0.909E-02
DAV:   8    -0.830735416562E+03    0.51222E-04   -0.12408E-04  2336   0.170E-01
   1 F= -.83073542E+03 E0= -.83073542E+03  d E =-.614037E-62
the core state eigenenergies are
  41-  1s -25427.3846  2s  -3760.8765  2p  -3378.5402  3s   -693.6579  3p   -566.8261
       3d   -366.7632

       N       E                     dE             d eps       ncg     rms          rms(c)
DAV:  13    -0.125835983452E+04   -0.26685E-04   -0.60531E-04  3704   0.770E-02    0.171E-01
DAV:  14    -0.125835978003E+04    0.54493E-04   -0.65736E-05  2048   0.350E-02
   1 F= -.12583598E+04 E0= -.12583598E+04  d E =-.117821E-12
```

VASP's list of core levels for the supercell without the hole has it at -366.7632 eV. So the hole adds (-1258.360) − (-830.735) + (-366.763) + 0.251 = -794.137 eV to the level's depth.

| Site | Depth (eV) | Hole taken from | What it adds (eV) | Sum (eV) |
| --- | --- | --- | --- | --- |
| B1 | 182.132 | B1 | -201.325 | -19.193 |
| B2 | 181.929 | B2 | -201.322 | -19.393 |
| B3 | 182.187 | B3 | -201.350 | -19.163 |
| B4 | 181.971 | B4 | -201.469 | -19.498 |
| B5 | 182.339 | B5 | -201.346 | -19.007 |
| Al1 | 71.745 | Al1 | -72.785 | -1.040 |
| S1 | 160.093 | S1 | -218.561 | -58.468 |
| S2 | 159.802 | S2 | -218.342 | -58.540 |
| S3 | 159.381 | S3 | -218.472 | -59.091 |
| S4 | 159.384 | S4 | -218.766 | -59.381 |
| S5 | 159.641 | S2 | -218.342 | -58.701 |
| S6 | 159.947 | S2 | -218.342 | -58.395 |
| S7 | 159.926 | S1 | -218.561 | -58.635 |
| S8 | 159.875 | S1 | -218.561 | -58.687 |
| Se1 | 54.965 | Se3 | -100.987 | -46.021 |
| Se2 | 55.161 | Se2 | -100.950 | -45.789 |
| Se3 | 54.958 | Se3 | -100.987 | -46.029 |
| Se4 | 55.732 | Se4 | -101.003 | -45.271 |
| Se5 | 55.353 | Se5 | -100.982 | -45.628 |
| Se6 | 55.353 | Se6 | -100.940 | -45.587 |
| Ag1 | 370.547 | Ag1 | -794.048 | -423.501 |
| Ag2 | 370.507 | Ag2 | -793.954 | -423.447 |
| Ag3 | 370.706 | Ag1 | -794.048 | -423.342 |
| Ag4 | 370.702 | Ag4 | -794.096 | -423.394 |
| Ag5 | 370.532 | Ag1 | -794.048 | -423.517 |
| Ag6 | 370.376 | Ag6 | -793.955 | -423.579 |
| Ag7 | 370.982 | Ag7 | -794.215 | -423.233 |
| Ag8 | 370.408 | Ag8 | -793.897 | -423.488 |
| Ag9 | 370.739 | Ag9 | -794.054 | -423.315 |
| Ag10 | 371.120 | Ag10 | -794.137 | -423.017 |

### Ag2Se, a competing phase

Within 0.02 Å its space group is P212121, and its cell of 12 atoms has these vectors in Å, which fix x, y and z: a₁ = (4.4556, 0.0000, 0.0000); a₂ = (0.0000, 7.0375, 0.0000); a₃ = (0.0000, 0.0000, 7.5235). Each atom's number in VASP's tables for this cell (a supercell has its own), its site and its fractional coordinates are:

(This output is printed above, under “Field gradients at the nuclei of AlAg10B5Se6S8, polymorph F1”.)

(This table is printed above, under “Field gradients at the nuclei of AlAg10B5Se6S8, polymorph F1”.)

The ground state in r²SCAN, on a 8×5×5 mesh, where the Fermi level is at 5.2885 eV. Its core levels, by atom, are:

```
       N       E                     dE             d eps       ncg     rms          rms(c)
DAV:   9    -0.212803163880E+03    0.75037E-07   -0.57663E-06  5956   0.174E-02
   1 F= -.21280316E+03 E0= -.21280262E+03  d E =-.109554E-02

the core state eigenenergies are
   1-  1s -12567.4930  2s  -1621.4869  2p  -1429.3890  3s   -213.4559  3p   -152.1433
       3d    -50.3910
   2-  1s -12567.4930  2s  -1621.4869  2p  -1429.3890  3s   -213.4559  3p   -152.1433
       3d    -50.3910
   3-  1s -12567.4930  2s  -1621.4869  2p  -1429.3890  3s   -213.4559  3p   -152.1433
       3d    -50.3910
   4-  1s -12567.4930  2s  -1621.4869  2p  -1429.3890  3s   -213.4559  3p   -152.1433
       3d    -50.3910
   5-  1s -25426.4740  2s  -3759.9241  2p  -3377.5931  3s   -692.6502  3p   -565.8184
       3d   -365.7592
   6-  1s -25426.4819  2s  -3759.9371  2p  -3377.6058  3s   -692.6641  3p   -565.8323
       3d   -365.7733
   7-  1s -25426.4740  2s  -3759.9241  2p  -3377.5931  3s   -692.6502  3p   -565.8184
       3d   -365.7592
   8-  1s -25426.4819  2s  -3759.9371  2p  -3377.6058  3s   -692.6641  3p   -565.8323
       3d   -365.7733
   9-  1s -25426.4819  2s  -3759.9371  2p  -3377.6058  3s   -692.6641  3p   -565.8323
       3d   -365.7733
  10-  1s -25426.4740  2s  -3759.9241  2p  -3377.5931  3s   -692.6502  3p   -565.8184
       3d   -365.7592
  11-  1s -25426.4819  2s  -3759.9371  2p  -3377.6058  3s   -692.6641  3p   -565.8323
       3d   -365.7733
  12-  1s -25426.4740  2s  -3759.9241  2p  -3377.5931  3s   -692.6502  3p   -565.8184
       3d   -365.7592
```

The ground state in LAK, on a 8×5×5 mesh, where the Fermi level is at 5.5597 eV. Its core levels, by atom, are:

```
       N       E                     dE             d eps       ncg     rms          rms(c)
DAV:   9     0.292485942795E+03    0.40981E-06   -0.56396E-06  6606   0.184E-02
   1 F= 0.29248594E+03 E0= 0.29248646E+03  d E =-.103501E-02

the core state eigenenergies are
   1-  1s -12581.3668  2s  -1628.3572  2p  -1437.0773  3s   -216.5601  3p   -154.9492
       3d    -52.4378
   2-  1s -12581.3668  2s  -1628.3572  2p  -1437.0773  3s   -216.5601  3p   -154.9492
       3d    -52.4378
   3-  1s -12581.3668  2s  -1628.3572  2p  -1437.0773  3s   -216.5601  3p   -154.9492
       3d    -52.4378
   4-  1s -12581.3668  2s  -1628.3572  2p  -1437.0773  3s   -216.5601  3p   -154.9492
       3d    -52.4378
   5-  1s -25447.5038  2s  -3771.3260  2p  -3390.0497  3s   -697.0626  3p   -570.2445
       3d   -370.4382
   6-  1s -25447.4870  2s  -3771.3138  2p  -3390.0372  3s   -697.0527  3p   -570.2346
       3d   -370.4283
   7-  1s -25447.5038  2s  -3771.3260  2p  -3390.0497  3s   -697.0626  3p   -570.2445
       3d   -370.4382
   8-  1s -25447.4870  2s  -3771.3138  2p  -3390.0372  3s   -697.0527  3p   -570.2346
       3d   -370.4283
   9-  1s -25447.4870  2s  -3771.3138  2p  -3390.0372  3s   -697.0527  3p   -570.2346
       3d   -370.4283
  10-  1s -25447.5038  2s  -3771.3260  2p  -3390.0497  3s   -697.0626  3p   -570.2445
       3d   -370.4382
  11-  1s -25447.4870  2s  -3771.3138  2p  -3390.0372  3s   -697.0527  3p   -570.2346
       3d   -370.4283
  12-  1s -25447.5038  2s  -3771.3260  2p  -3390.0497  3s   -697.0626  3p   -570.2445
       3d   -370.4382
```

A level's depth is the Fermi level less its own energy:

| Site | Shell | Depth in r²SCAN (eV) | Depth in LAK (eV) |
| --- | --- | --- | --- |
| Se1 | 3d | 55.679 | 57.998 |
| Ag1 | 3d | 371.048 | 375.998 |
| Ag2 | 3d | 371.062 | 375.988 |

Its holes are made in a supercell of 48 atoms, in which a hole's images lie at least 10.3 Å away. It has no gap, so the electron stays in the cell, at the Fermi level.

A hole in Se1's 3d shell, on a 4×4×4 mesh. The settings with the hole are below, and then the last cycles without it and with it.

```
ENCUT = 450
LREAL = Auto
NBANDS = 246
ISMEAR = 0
SIGMA = 0.1
METAGGA = R2SCAN
ICORELEVEL = 2
CLNT = 1
CLN = 3
CLL = 2
CLZ = 1
NELECT = 449.0

       N       E                     dE             d eps       ncg     rms          rms(c)
DAV:   6    -0.918525849097E+03    0.36558E-03   -0.44296E-03 18746   0.895E-02    0.408E-02
DAV:   7    -0.918525875230E+03   -0.26133E-04   -0.10213E-04 11552   0.241E-02
   1 F= -.91852588E+03 E0= -.91852404E+03  d E =-.366052E-02
the core state eigenenergies are
   1-  1s -12566.8085  2s  -1620.8013  2p  -1428.7036  3s   -212.7692  3p   -151.4565
       3d    -49.7040

       N       E                     dE             d eps       ncg     rms          rms(c)
DAV:  10    -0.963783425640E+03    0.71519E-04   -0.18075E-03 20722   0.987E-02    0.582E-02
DAV:  11    -0.963783429839E+03   -0.41996E-05   -0.37206E-04 15928   0.642E-02
   1 F= -.96378343E+03 E0= -.96377957E+03  d E =-.771045E-02
```

VASP's list of core levels for the supercell without the hole has it at -49.7040 eV, and that run has its Fermi level at 6.0003 eV. So the hole adds (-963.780) − (-918.524) + (-49.704) − (6.000) = -100.960 eV to the level's depth.

A hole in Ag1's 3d shell, on a 4×4×4 mesh. The settings with the hole are below, and then the last cycles without it and with it.

```
ENCUT = 450
LREAL = Auto
NBANDS = 250
ISMEAR = 0
SIGMA = 0.1
NELECT = 457.0
METAGGA = R2SCAN
ICORELEVEL = 2
CLNT = 2
CLN = 3
CLL = 2
CLZ = 1

       N       E                     dE             d eps       ncg     rms          rms(c)
DAV:   7    -0.916394458029E+03   -0.28057E-03   -0.47180E-03 33276   0.345E-01    0.571E-02
DAV:   8    -0.916394411449E+03    0.46580E-04   -0.23451E-04 19140   0.217E-01
   1 F= -.91639441E+03 E0= -.91639258E+03  d E =-.366003E-02
the core state eigenenergies are
  17-  1s -25425.6294  2s  -3759.1116  2p  -3376.7757  3s   -691.8947  3p   -565.0628
       3d   -364.9992

       N       E                     dE             d eps       ncg     rms          rms(c)
DAV:  10    -0.133921792326E+04    0.18097E-03   -0.13628E-03 24430   0.143E-01    0.125E-01
DAV:  11    -0.133921793933E+04   -0.16071E-04   -0.13409E-04 13310   0.355E-02
   1 F= -.13392179E+04 E0= -.13392135E+04  d E =-.892519E-02
```

VASP's list of core levels for the supercell without the hole has it at -364.9992 eV, and that run has its Fermi level at 5.9784 eV. So the hole adds (-1339.213) − (-916.393) + (-364.999) − (5.978) = -793.798 eV to the level's depth.

A hole in Ag2's 3d shell, on a 4×4×4 mesh. The settings with the hole are below, and then the last cycles without it and with it.

```
ENCUT = 450
LREAL = Auto
NBANDS = 250
ISMEAR = 0
SIGMA = 0.1
NELECT = 457.0
METAGGA = R2SCAN
ICORELEVEL = 2
CLNT = 2
CLN = 3
CLL = 2
CLZ = 1

       N       E                     dE             d eps       ncg     rms          rms(c)
DAV:   8    -0.916394516230E+03    0.64151E-04   -0.29191E-04 21472   0.230E-01    0.397E-02
DAV:   9    -0.916394498285E+03    0.17945E-04   -0.10413E-04 12256   0.124E-01
   1 F= -.91639450E+03 E0= -.91639267E+03  d E =-.365895E-02
the core state eigenenergies are
  17-  1s -25425.6501  2s  -3759.1383  2p  -3376.8020  3s   -691.9225  3p   -565.0907
       3d   -365.0272

       N       E                     dE             d eps       ncg     rms          rms(c)
DAV:  10    -0.133922595694E+04    0.11889E-03   -0.12611E-03 24936   0.100E-01    0.104E-01
DAV:  11    -0.133922595936E+04   -0.24253E-05   -0.13781E-04 13240   0.479E-02
   1 F= -.13392260E+04 E0= -.13392217E+04  d E =-.847483E-02
```

VASP's list of core levels for the supercell without the hole has it at -365.0272 eV, and that run has its Fermi level at 5.9782 eV. So the hole adds (-1339.222) − (-916.393) + (-365.027) − (5.978) = -793.834 eV to the level's depth.

| Site | Depth (eV) | Hole taken from | What it adds (eV) | Sum (eV) |
| --- | --- | --- | --- | --- |
| Se1 | 55.679 | Se1 | -100.960 | -45.280 |
| Ag1 | 371.048 | Ag1 | -793.798 | -422.751 |
| Ag2 | 371.062 | Ag2 | -793.834 | -422.773 |

### B2S3, a competing phase

Within 0.02 Å its space group is P21/c, and its cell of 40 atoms has these vectors in Å, which fix x, y and z: a₁ = (3.9951, 0.0000, -0.0226); a₂ = (0.0000, 10.7210, 0.0000); a₃ = (1.4478, 0.0000, 18.4431). Each atom's number in VASP's tables for this cell (a supercell has its own), its site and its fractional coordinates are:

(This output is printed above, under “NMR shieldings of AlAg10B5Se6S8, polymorph F1”.)

(This table is printed above, under “NMR shieldings of AlAg10B5Se6S8, polymorph F1”.)

The ground state in r²SCAN, on a 6×2×2 mesh, where the highest filled level is at 1.6153 and the lowest empty one at 3.9767 eV. Its core levels, by atom, are:

```
       N       E                     dE             d eps       ncg     rms          rms(c)
DAV:   8    -0.329205104730E+03   -0.23347E-06   -0.57365E-06  3352   0.107E-02
   1 F= -.32920510E+03 E0= -.32920510E+03  d E =-.594136E-11

the core state eigenenergies are
   1-  1s   -179.3268
   2-  1s   -179.2642
   3-  1s   -179.3268
   4-  1s   -179.2642
   5-  1s   -179.2642
   6-  1s   -179.3268
   7-  1s   -179.3777
   8-  1s   -179.3777
   9-  1s   -179.2642
  10-  1s   -179.3777
  11-  1s   -179.2632
  12-  1s   -179.2632
  13-  1s   -179.2632
  14-  1s   -179.2632
  15-  1s   -179.3268
  16-  1s   -179.3777
  17-  1s  -2428.2615  2s   -212.4438  2p   -157.0490
  18-  1s  -2428.0709  2s   -212.2461  2p   -156.8519
  19-  1s  -2428.0570  2s   -212.2363  2p   -156.8417
  20-  1s  -2428.2615  2s   -212.4438  2p   -157.0490
  21-  1s  -2428.0570  2s   -212.2363  2p   -156.8417
  22-  1s  -2428.1552  2s   -212.3380  2p   -156.9432
  23-  1s  -2428.0570  2s   -212.2363  2p   -156.8418
  24-  1s  -2428.1544  2s   -212.3430  2p   -156.9478
  25-  1s  -2428.1552  2s   -212.3380  2p   -156.9432
  26-  1s  -2428.1544  2s   -212.3430  2p   -156.9478
  27-  1s  -2428.1552  2s   -212.3380  2p   -156.9432
  28-  1s  -2428.2615  2s   -212.4437  2p   -157.0489
  29-  1s  -2428.0709  2s   -212.2461  2p   -156.8519
  30-  1s  -2428.1544  2s   -212.3430  2p   -156.9478
  31-  1s  -2427.7501  2s   -211.9201  2p   -156.5265
  32-  1s  -2427.7501  2s   -211.9201  2p   -156.5266
  33-  1s  -2427.7501  2s   -211.9201  2p   -156.5266
  34-  1s  -2428.0709  2s   -212.2461  2p   -156.8519
  35-  1s  -2427.7501  2s   -211.9201  2p   -156.5265
  36-  1s  -2428.0709  2s   -212.2461  2p   -156.8519
  37-  1s  -2428.0570  2s   -212.2363  2p   -156.8418
  38-  1s  -2428.1552  2s   -212.3380  2p   -156.9432
  39-  1s  -2428.2615  2s   -212.4437  2p   -157.0489
  40-  1s  -2428.1544  2s   -212.3430  2p   -156.9478
```

The ground state in LAK, on a 6×2×2 mesh, where the highest filled level is at 1.5690 and the lowest empty one at 4.0357 eV. Its core levels, by atom, are:

```
       N       E                     dE             d eps       ncg     rms          rms(c)
DAV:   9    -0.184685138133E+03    0.41090E-05   -0.11433E-05  3504   0.108E-02
   1 F= -.18468514E+03 E0= -.18468514E+03  d E =-.272491E-11

the core state eigenenergies are
   1-  1s   -179.2916
   2-  1s   -179.2347
   3-  1s   -179.2916
   4-  1s   -179.2347
   5-  1s   -179.2347
   6-  1s   -179.2916
   7-  1s   -179.3502
   8-  1s   -179.3502
   9-  1s   -179.2347
  10-  1s   -179.3502
  11-  1s   -179.2347
  12-  1s   -179.2347
  13-  1s   -179.2347
  14-  1s   -179.2347
  15-  1s   -179.2916
  16-  1s   -179.3502
  17-  1s  -2432.5467  2s   -215.0163  2p   -159.3939
  18-  1s  -2432.3619  2s   -214.8194  2p   -159.1980
  19-  1s  -2432.3436  2s   -214.8052  2p   -159.1835
  20-  1s  -2432.5467  2s   -215.0163  2p   -159.3939
  21-  1s  -2432.3436  2s   -214.8052  2p   -159.1835
  22-  1s  -2432.4412  2s   -214.9080  2p   -159.2859
  23-  1s  -2432.3436  2s   -214.8052  2p   -159.1835
  24-  1s  -2432.4407  2s   -214.9152  2p   -159.2925
  25-  1s  -2432.4412  2s   -214.9080  2p   -159.2859
  26-  1s  -2432.4407  2s   -214.9152  2p   -159.2925
  27-  1s  -2432.4412  2s   -214.9080  2p   -159.2859
  28-  1s  -2432.5467  2s   -215.0163  2p   -159.3939
  29-  1s  -2432.3619  2s   -214.8194  2p   -159.1980
  30-  1s  -2432.4407  2s   -214.9152  2p   -159.2925
  31-  1s  -2432.0578  2s   -214.5111  2p   -158.8902
  32-  1s  -2432.0578  2s   -214.5111  2p   -158.8902
  33-  1s  -2432.0578  2s   -214.5111  2p   -158.8902
  34-  1s  -2432.3619  2s   -214.8194  2p   -159.1980
  35-  1s  -2432.0578  2s   -214.5111  2p   -158.8902
  36-  1s  -2432.3619  2s   -214.8194  2p   -159.1980
  37-  1s  -2432.3436  2s   -214.8052  2p   -159.1835
  38-  1s  -2432.4412  2s   -214.9080  2p   -159.2859
  39-  1s  -2432.5467  2s   -215.0163  2p   -159.3939
  40-  1s  -2432.4407  2s   -214.9152  2p   -159.2925
```

A level's depth is the highest filled level less its own energy:

| Site | Shell | Depth in r²SCAN (eV) | Depth in LAK (eV) |
| --- | --- | --- | --- |
| B1 | 1s | 180.942 | 180.861 |
| B2 | 1s | 180.879 | 180.804 |
| B3 | 1s | 180.993 | 180.919 |
| B4 | 1s | 180.879 | 180.804 |
| S1 | 2p | 158.664 | 160.963 |
| S2 | 2p | 158.467 | 160.767 |
| S3 | 2p | 158.457 | 160.752 |
| S4 | 2p | 158.558 | 160.855 |
| S5 | 2p | 158.563 | 160.861 |
| S6 | 2p | 158.142 | 160.459 |

Its holes are made in a supercell of 120 atoms, in which a hole's images lie at least 11.4 Å away. The electron leaves the cell, whose charge a uniform background cancels.

The charge's images are screened by the electrons' permittivity, which r²SCAN gives, for independent particles and at zero frequency, as:

```
  frequency dependent      REAL DIELECTRIC FUNCTION (independent particle, no local field effects) density-density
     E(ev)        X           Y           Z          XY          YZ          ZX
  --------------------------------------------------------------------------------------------------------------
    0.000000    3.792119    6.298839    5.256720    0.000000    0.000000   -0.889222
```

With it, Ewald's sum for a point charge in this supercell gives 0.286 eV, which the images have taken off the hole's energy and is added back.

A hole in B1's 1s shell, on a 2×2×1 mesh. The settings with the hole are below, and then the last cycles without it and with it.

```
ENCUT = 450
LREAL = Auto
NBANDS = 306
ISMEAR = 0
SIGMA = 0.03
METAGGA = R2SCAN
ICORELEVEL = 2
CLNT = 1
CLN = 1
CLL = 0
CLZ = 1
NELECT = 576.0

       N       E                     dE             d eps       ncg     rms          rms(c)
DAV:   6    -0.989464901506E+03   -0.16340E-03   -0.64116E-04  2370   0.436E-02    0.523E-02
DAV:   7    -0.989464944777E+03   -0.43271E-04   -0.98979E-05  1440   0.197E-02
   1 F= -.98946494E+03 E0= -.98946494E+03  d E =-.152770E-15
the core state eigenenergies are
   1-  1s   -179.6800

       N       E                     dE             d eps       ncg     rms          rms(c)
DAV:  17    -0.101094243301E+04   -0.35446E-03   -0.83556E-03  2670   0.134E-01    0.757E-01
DAV:  18    -0.101094239526E+04    0.37747E-04   -0.37723E-04  1935   0.365E-02
   1 F= -.10109424E+04 E0= -.10109424E+04  d E =-.268022E-15
```

VASP's list of core levels for the supercell without the hole has it at -179.6800 eV. So the hole adds (-1010.942) − (-989.465) + (-179.680) + 0.286 = -200.872 eV to the level's depth.

A hole in S1's 2p shell, on a 2×2×1 mesh. The settings with the hole are below, and then the last cycles without it and with it.

```
ENCUT = 450
LREAL = Auto
NBANDS = 306
ISMEAR = 0
SIGMA = 0.03
METAGGA = R2SCAN
ICORELEVEL = 2
CLNT = 2
CLN = 2
CLL = 1
CLZ = 1
NELECT = 576.0

       N       E                     dE             d eps       ncg     rms          rms(c)
DAV:   6    -0.989455260696E+03   -0.17453E-03   -0.72547E-04  2328   0.462E-02    0.645E-02
DAV:   7    -0.989455313349E+03   -0.52653E-04   -0.11467E-04  1352   0.194E-02
   1 F= -.98945531E+03 E0= -.98945531E+03  d E =-.479425E-11
the core state eigenenergies are
  49-  1s  -2428.6244  2s   -212.8114  2p   -157.4161

       N       E                     dE             d eps       ncg     rms          rms(c)
DAV:  21    -0.105026708770E+04   -0.20974E-03   -0.23196E-03  2576   0.918E-02    0.267E-01
DAV:  22    -0.105026711845E+04   -0.30755E-04   -0.35146E-04  1736   0.365E-02
   1 F= -.10502671E+04 E0= -.10502671E+04  d E =-.358898E-17
```

VASP's list of core levels for the supercell without the hole has it at -157.4161 eV. So the hole adds (-1050.267) − (-989.455) + (-157.416) + 0.286 = -217.942 eV to the level's depth.

A hole in S4's 2p shell, on a 2×2×1 mesh. The settings with the hole are below, and then the last cycles without it and with it.

```
ENCUT = 450
LREAL = Auto
NBANDS = 306
ISMEAR = 0
SIGMA = 0.03
METAGGA = R2SCAN
ICORELEVEL = 2
CLNT = 2
CLN = 2
CLL = 1
CLZ = 1
NELECT = 576.0

       N       E                     dE             d eps       ncg     rms          rms(c)
DAV:   6    -0.989455862281E+03   -0.17479E-03   -0.73443E-04  2320   0.464E-02    0.635E-02
DAV:   7    -0.989455914679E+03   -0.52398E-04   -0.11444E-04  1352   0.193E-02
   1 F= -.98945591E+03 E0= -.98945591E+03  d E =-.639938E-11
the core state eigenenergies are
  49-  1s  -2428.5215  2s   -212.7088  2p   -157.3135

       N       E                     dE             d eps       ncg     rms          rms(c)
DAV:   9    -0.105046657933E+04    0.37769E-02   -0.19228E-02  2592   0.246E-01    0.117E+00
DAV:  10    -0.105046656927E+04    0.10057E-04   -0.53600E-04  2024   0.488E-02
   1 F= -.10504666E+04 E0= -.10504666E+04  d E =-.110285E-18
```

VASP's list of core levels for the supercell without the hole has it at -157.3135 eV. So the hole adds (-1050.467) − (-989.456) + (-157.314) + 0.286 = -218.038 eV to the level's depth.

A hole in S6's 2p shell, on a 2×2×1 mesh. The settings with the hole are below, and then the last cycles without it and with it.

```
ENCUT = 450
LREAL = Auto
NBANDS = 306
ISMEAR = 0
SIGMA = 0.03
METAGGA = R2SCAN
ICORELEVEL = 2
CLNT = 2
CLN = 2
CLL = 1
CLZ = 1
NELECT = 576.0

       N       E                     dE             d eps       ncg     rms          rms(c)
DAV:   6    -0.989453358651E+03   -0.17225E-03   -0.74593E-04  2352   0.465E-02    0.648E-02
DAV:   7    -0.989453412853E+03   -0.54201E-04   -0.11858E-04  1360   0.198E-02
   1 F= -.98945341E+03 E0= -.98945341E+03  d E =-.662361E-14
the core state eigenenergies are
  49-  1s  -2428.1214  2s   -212.2951  2p   -156.9011

       N       E                     dE             d eps       ncg     rms          rms(c)
DAV:  16    -0.105074095131E+04   -0.12439E-03   -0.45582E-03  2632   0.136E-01    0.255E-01
DAV:  17    -0.105074102806E+04   -0.76751E-04   -0.97247E-04  2576   0.540E-02
   1 F= -.10507410E+04 E0= -.10507410E+04  d E =-.119509E-13
```

VASP's list of core levels for the supercell without the hole has it at -156.9011 eV. So the hole adds (-1050.741) − (-989.453) + (-156.901) + 0.286 = -217.903 eV to the level's depth.

| Site | Depth (eV) | Hole taken from | What it adds (eV) | Sum (eV) |
| --- | --- | --- | --- | --- |
| B1 | 180.942 | B1 | -200.872 | -19.930 |
| B2 | 180.879 | B1 | -200.872 | -19.992 |
| B3 | 180.993 | B1 | -200.872 | -19.879 |
| B4 | 180.879 | B1 | -200.872 | -19.993 |
| S1 | 158.664 | S1 | -217.942 | -59.278 |
| S2 | 158.467 | S4 | -218.038 | -59.571 |
| S3 | 158.457 | S4 | -218.038 | -59.581 |
| S4 | 158.558 | S4 | -218.038 | -59.480 |
| S5 | 158.563 | S4 | -218.038 | -59.475 |
| S6 | 158.142 | S6 | -217.903 | -59.761 |

### AlAgSe2, a competing phase

Within 0.02 Å its space group is I-42d, and its cell of 8 atoms has these vectors in Å, which fix x, y and z: a₁ = (-5.9863, 0.0000, 0.0000); a₂ = (0.0000, 5.9863, 0.0000); a₃ = (2.9931, -2.9931, -5.4198). Each atom's number in VASP's tables for this cell (a supercell has its own), its site and its fractional coordinates are:

```
  1 Al1   0.00000 0.00000 0.00000
  2 Al1   0.75000 0.25000 0.50000
  3 Se1   0.08824 0.62500 0.75000
  4 Se1   0.37500 0.33824 0.25000
  5 Se1   0.66176 0.12500 0.75000
  6 Se1   0.87500 0.91176 0.25000
  7 Ag1   0.25000 0.75000 0.50000
  8 Ag1   0.50000 0.50000 0.00000
```

(This table is printed above, under “NMR shieldings of AlAg10B5Se6S8, polymorph F1”.)

The ground state in r²SCAN, on a 5×5×4 mesh, where the highest filled level is at 2.6516 and the lowest empty one at 4.4624 eV. Its core levels, by atom, are:

```
       N       E                     dE             d eps       ncg     rms          rms(c)
DAV:   8    -0.115126633830E+03   -0.24716E-06   -0.15968E-05  3742   0.572E-02
   1 F= -.11512663E+03 E0= -.11512663E+03  d E =-.137811E-39

the core state eigenenergies are
   1-  1s  -1528.3362  2s   -107.9885  2p    -68.9394
   2-  1s  -1528.3362  2s   -107.9885  2p    -68.9394
   3-  1s -12569.3176  2s  -1623.3574  2p  -1431.2533  3s   -215.3965  3p   -154.0861
       3d    -52.3437
   4-  1s -12569.3176  2s  -1623.3574  2p  -1431.2533  3s   -215.3965  3p   -154.0861
       3d    -52.3437
   5-  1s -12569.3176  2s  -1623.3574  2p  -1431.2533  3s   -215.3965  3p   -154.0861
       3d    -52.3437
   6-  1s -12569.3176  2s  -1623.3574  2p  -1431.2533  3s   -215.3965  3p   -154.0861
       3d    -52.3437
   7-  1s -25427.9768  2s  -3761.4217  2p  -3379.0903  3s   -694.1595  3p   -567.3276
       3d   -367.2670
   8-  1s -25427.9768  2s  -3761.4217  2p  -3379.0903  3s   -694.1595  3p   -567.3276
       3d   -367.2670
```

The ground state in LAK, on a 5×5×4 mesh, where the highest filled level is at 2.8164 and the lowest empty one at 5.0710 eV. Its core levels, by atom, are:

```
       N       E                     dE             d eps       ncg     rms          rms(c)
DAV:  11     0.106823718375E+03    0.61013E-06   -0.29644E-07  1760   0.137E-02
   1 F= 0.10682372E+03 E0= 0.10682372E+03  d E =-.276565E-93

the core state eigenenergies are
   1-  1s  -1530.3487  2s   -109.6021  2p    -70.1497
   2-  1s  -1530.3487  2s   -109.6021  2p    -70.1497
   3-  1s -12583.4741  2s  -1630.4872  2p  -1439.2045  3s   -218.7240  3p   -157.1128
       3d    -54.6048
   4-  1s -12583.4741  2s  -1630.4872  2p  -1439.2045  3s   -218.7240  3p   -157.1128
       3d    -54.6048
   5-  1s -12583.4741  2s  -1630.4872  2p  -1439.2045  3s   -218.7240  3p   -157.1128
       3d    -54.6048
   6-  1s -12583.4741  2s  -1630.4872  2p  -1439.2045  3s   -218.7240  3p   -157.1128
       3d    -54.6048
   7-  1s -25449.0772  2s  -3772.8989  2p  -3391.6219  3s   -698.6442  3p   -571.8261
       3d   -372.0191
   8-  1s -25449.0772  2s  -3772.8989  2p  -3391.6219  3s   -698.6442  3p   -571.8261
       3d   -372.0191
```

A level's depth is the highest filled level less its own energy:

| Site | Shell | Depth in r²SCAN (eV) | Depth in LAK (eV) |
| --- | --- | --- | --- |
| Al1 | 2p | 71.591 | 72.966 |
| Se1 | 3d | 54.995 | 57.421 |
| Ag1 | 3d | 369.919 | 374.835 |

Its holes are made in a supercell of 40 atoms, in which a hole's images lie at least 10.8 Å away. The electron leaves the cell, whose charge a uniform background cancels.

The charge's images are screened by the electrons' permittivity, which r²SCAN gives, for independent particles and at zero frequency, as:

```
  frequency dependent      REAL DIELECTRIC FUNCTION (independent particle, no local field effects) density-density
     E(ev)        X           Y           Z
  ------------------------------------------------
    0.000000    6.440956    6.440956    6.139565
```

Only the diagonal is shown and used.

With it, Ewald's sum for a point charge in this supercell gives 0.331 eV, which the images have taken off the hole's energy and is added back.

A hole in Al1's 2p shell, on a 3×3×3 mesh. The settings with the hole are below, and then the last cycles without it and with it.

```
ENCUT = 450
LREAL = Auto
NBANDS = 138
ISMEAR = 0
SIGMA = 0.03
METAGGA = R2SCAN
ICORELEVEL = 2
CLNT = 1
CLN = 2
CLL = 1
CLZ = 1
NELECT = 260.0

       N       E                     dE             d eps       ncg     rms          rms(c)
DAV:   9    -0.596742912930E+03    0.40509E-04   -0.17360E-05  1008   0.249E-02    0.149E-02
DAV:  10    -0.596742917818E+03   -0.48884E-05   -0.50858E-06  1008   0.815E-03
   1 F= -.59674292E+03 E0= -.59674292E+03  d E =-.132813E-16
the core state eigenenergies are
   1-  1s  -1527.9290  2s   -107.5825  2p    -68.5334

       N       E                     dE             d eps       ncg     rms          rms(c)
DAV:  10    -0.601200817387E+03    0.20138E-03   -0.13604E-03  1984   0.101E-01    0.157E-01
DAV:  11    -0.601200809965E+03    0.74222E-05   -0.26371E-04  1624   0.342E-02
   1 F= -.60120081E+03 E0= -.60120081E+03  d E =-.472506E-16
```

VASP's list of core levels for the supercell without the hole has it at -68.5334 eV. So the hole adds (-601.201) − (-596.743) + (-68.533) + 0.331 = -72.660 eV to the level's depth.

A hole in Se1's 3d shell, on a 3×3×3 mesh. The settings with the hole are below, and then the last cycles without it and with it.

```
ENCUT = 450
LREAL = Auto
NBANDS = 138
ISMEAR = 0
SIGMA = 0.03
METAGGA = R2SCAN
ICORELEVEL = 2
CLNT = 2
CLN = 3
CLL = 2
CLZ = 1
NELECT = 260.0

       N       E                     dE             d eps       ncg     rms          rms(c)
DAV:   9    -0.596765815834E+03    0.48573E-04   -0.18192E-05  2350   0.294E-02    0.159E-02
DAV:  10    -0.596765820285E+03   -0.44510E-05   -0.63710E-06  2336   0.890E-03
   1 F= -.59676582E+03 E0= -.59676582E+03  d E =-.369572E-17
the core state eigenenergies are
  11-  1s -12568.8927  2s  -1622.9318  2p  -1430.8278  3s   -214.9701  3p   -153.6596
       3d    -51.9172

       N       E                     dE             d eps       ncg     rms          rms(c)
DAV:  11    -0.645814312618E+03   -0.88561E-04   -0.44544E-04  4144   0.547E-02    0.562E-02
DAV:  12    -0.645814321734E+03   -0.91159E-05   -0.11927E-04  2544   0.336E-02
   1 F= -.64581432E+03 E0= -.64581432E+03  d E =-.120952E-10
```

VASP's list of core levels for the supercell without the hole has it at -51.9172 eV. So the hole adds (-645.814) − (-596.766) + (-51.917) + 0.331 = -100.635 eV to the level's depth.

A hole in Ag1's 3d shell, on a 3×3×3 mesh. The settings with the hole are below, and then the last cycles without it and with it.

```
ENCUT = 450
LREAL = Auto
NBANDS = 142
ISMEAR = 0
SIGMA = 0.03
NELECT = 268.0
METAGGA = R2SCAN
ICORELEVEL = 2
CLNT = 3
CLN = 3
CLL = 2
CLZ = 1

       N       E                     dE             d eps       ncg     rms          rms(c)
DAV:   8    -0.594635244258E+03    0.50673E-04   -0.62578E-05  1168   0.157E-01    0.461E-02
DAV:   9    -0.594635255098E+03   -0.10841E-04   -0.95467E-05  1276   0.151E-01
   1 F= -.59463526E+03 E0= -.59463526E+03  d E =-.253530E-37
the core state eigenenergies are
  31-  1s -25427.4203  2s  -3760.8986  2p  -3378.5623  3s   -693.6937  3p   -566.8618
       3d   -366.7967

       N       E                     dE             d eps       ncg     rms          rms(c)
DAV:  14    -0.102202214996E+04    0.16417E-03   -0.54335E-04  2200   0.771E-02    0.123E-01
DAV:  15    -0.102202213607E+04    0.13890E-04   -0.25417E-04  1634   0.422E-02
   1 F= -.10220221E+04 E0= -.10220221E+04  d E =-.359276E-20
```

VASP's list of core levels for the supercell without the hole has it at -366.7967 eV. So the hole adds (-1022.022) − (-594.635) + (-366.797) + 0.331 = -793.853 eV to the level's depth.

| Site | Depth (eV) | Hole taken from | What it adds (eV) | Sum (eV) |
| --- | --- | --- | --- | --- |
| Al1 | 71.591 | Al1 | -72.660 | -1.069 |
| Se1 | 54.995 | Se1 | -100.635 | -45.640 |
| Ag1 | 369.919 | Ag1 | -793.853 | -423.934 |

### AlAgS2, a competing phase

Within 0.02 Å its space group is I-42d, and its cell of 8 atoms has these vectors in Å, which fix x, y and z: a₁ = (-5.7081, 0.0000, 0.0000); a₂ = (0.0000, 5.7081, 0.0000); a₃ = (2.8541, -2.8541, -5.1400). Each atom's number in VASP's tables for this cell (a supercell has its own), its site and its fractional coordinates are:

```
  1 Al1   0.25000 0.75000 0.50000
  2 Al1   0.50000 0.50000 0.00000
  3 S1    0.37500 0.83070 0.25000
  4 S1    0.16930 0.12500 0.75000
  5 S1    0.87500 0.41930 0.25000
  6 S1    0.58070 0.62500 0.75000
  7 Ag1   0.00000 0.00000 0.00000
  8 Ag1   0.75000 0.25000 0.50000
```

(This table is printed above, under “NMR shieldings of AlAg10B5Se6S8, polymorph F1”.)

The ground state in r²SCAN, on a 5×5×5 mesh, where the highest filled level is at 3.7275 and the lowest empty one at 6.2835 eV. Its core levels, by atom, are:

```
       N       E                     dE             d eps       ncg     rms          rms(c)
DAV:   8    -0.912769944582E+02   -0.98382E-06   -0.63117E-06  1840   0.306E-02
   1 F= -.91276994E+02 E0= -.91276994E+02  d E =-.108744E-10

the core state eigenenergies are
   1-  1s  -1526.7781  2s   -106.4444  2p    -67.3957
   2-  1s  -1526.7781  2s   -106.4444  2p    -67.3957
   3-  1s  -2426.1304  2s   -210.3035  2p   -154.9089
   4-  1s  -2426.1304  2s   -210.3035  2p   -154.9089
   5-  1s  -2426.1304  2s   -210.3035  2p   -154.9089
   6-  1s  -2426.1304  2s   -210.3035  2p   -154.9089
   7-  1s -25426.6390  2s  -3760.0872  2p  -3377.7552  3s   -692.8307  3p   -565.9988
       3d   -365.9378
   8-  1s -25426.6390  2s  -3760.0872  2p  -3377.7552  3s   -692.8307  3p   -565.9988
       3d   -365.9378
```

The ground state in LAK, on a 5×5×5 mesh, where the highest filled level is at 3.8235 and the lowest empty one at 6.8341 eV. Its core levels, by atom, are:

```
       N       E                     dE             d eps       ncg     rms          rms(c)
DAV:   9     0.367722962328E+02    0.56522E-06   -0.10280E-05  2032   0.569E-02
   1 F= 0.36772296E+02 E0= 0.36772296E+02  d E =-.546957E-32

the core state eigenenergies are
   1-  1s  -1528.9446  2s   -108.1884  2p    -68.7374
   2-  1s  -1528.9446  2s   -108.1884  2p    -68.7374
   3-  1s  -2430.1832  2s   -212.6592  2p   -157.0373
   4-  1s  -2430.1831  2s   -212.6591  2p   -157.0373
   5-  1s  -2430.1831  2s   -212.6591  2p   -157.0373
   6-  1s  -2430.1832  2s   -212.6592  2p   -157.0373
   7-  1s -25447.7495  2s  -3771.5712  2p  -3390.2938  3s   -697.3232  3p   -570.5050
       3d   -370.6975
   8-  1s -25447.7495  2s  -3771.5712  2p  -3390.2938  3s   -697.3232  3p   -570.5050
       3d   -370.6975
```

A level's depth is the highest filled level less its own energy:

| Site | Shell | Depth in r²SCAN (eV) | Depth in LAK (eV) |
| --- | --- | --- | --- |
| Al1 | 2p | 71.123 | 72.561 |
| S1 | 2p | 158.636 | 160.861 |
| Ag1 | 3d | 369.665 | 374.521 |

Its holes are made in a supercell of 40 atoms, in which a hole's images lie at least 10.3 Å away. The electron leaves the cell, whose charge a uniform background cancels.

The charge's images are screened by the electrons' permittivity, which r²SCAN gives, for independent particles and at zero frequency, as:

```
  frequency dependent      REAL DIELECTRIC FUNCTION (independent particle, no local field effects) density-density
     E(ev)        X           Y           Z
  ------------------------------------------------
    0.000000    5.640146    5.640146    5.328002
```

Only the diagonal is shown and used.

With it, Ewald's sum for a point charge in this supercell gives 0.398 eV, which the images have taken off the hole's energy and is added back.

A hole in Al1's 2p shell, on a 2×2×2 mesh. The settings with the hole are below, and then the last cycles without it and with it.

```
ENCUT = 450
LREAL = Auto
NBANDS = 138
ISMEAR = 0
SIGMA = 0.03
METAGGA = R2SCAN
ICORELEVEL = 2
CLNT = 1
CLN = 2
CLL = 1
CLZ = 1
NELECT = 260.0

       N       E                     dE             d eps       ncg     rms          rms(c)
DAV:   7    -0.477646278227E+03    0.47912E-04   -0.57456E-04  1200   0.547E-02    0.402E-02
DAV:   8    -0.477646300266E+03   -0.22039E-04   -0.45159E-05   676   0.353E-02
   1 F= -.47764630E+03 E0= -.47764630E+03  d E =-.104517E-13
the core state eigenenergies are
   1-  1s  -1526.5819  2s   -106.2489  2p    -67.2001

       N       E                     dE             d eps       ncg     rms          rms(c)
DAV:  12    -0.483220452284E+03    0.10390E-03   -0.96334E-04  1272   0.771E-02    0.878E-02
DAV:  13    -0.483220445957E+03    0.63270E-05   -0.10199E-04   824   0.392E-02
   1 F= -.48322045E+03 E0= -.48322045E+03  d E =-.538403E-14
```

VASP's list of core levels for the supercell without the hole has it at -67.2001 eV. So the hole adds (-483.220) − (-477.646) + (-67.200) + 0.398 = -72.376 eV to the level's depth.

A hole in S1's 2p shell, on a 2×2×2 mesh. The settings with the hole are below, and then the last cycles without it and with it.

```
ENCUT = 450
LREAL = Auto
NBANDS = 138
ISMEAR = 0
SIGMA = 0.03
METAGGA = R2SCAN
ICORELEVEL = 2
CLNT = 2
CLN = 2
CLL = 1
CLZ = 1
NELECT = 260.0

       N       E                     dE             d eps       ncg     rms          rms(c)
DAV:   7    -0.477662467607E+03    0.33172E-04   -0.65285E-04  2368   0.563E-02    0.410E-02
DAV:   8    -0.477662479899E+03   -0.12292E-04   -0.52474E-05  1344   0.326E-02
   1 F= -.47766248E+03 E0= -.47766248E+03  d E =-.173893E-19
the core state eigenenergies are
  11-  1s  -2425.9101  2s   -210.0844  2p   -154.6896

       N       E                     dE             d eps       ncg     rms          rms(c)
DAV:  11    -0.541687990785E+03    0.11698E-03   -0.21215E-03  2656   0.137E-01    0.114E-01
DAV:  12    -0.541687999997E+03   -0.92118E-05   -0.19215E-04  1760   0.624E-02
   1 F= -.54168800E+03 E0= -.54168800E+03  d E =-.207937E-20
```

VASP's list of core levels for the supercell without the hole has it at -154.6896 eV. So the hole adds (-541.688) − (-477.662) + (-154.690) + 0.398 = -218.317 eV to the level's depth.

A hole in Ag1's 3d shell, on a 2×2×2 mesh. The settings with the hole are below, and then the last cycles without it and with it.

```
ENCUT = 450
LREAL = Auto
NBANDS = 142
ISMEAR = 0
SIGMA = 0.03
NELECT = 268.0
METAGGA = R2SCAN
ICORELEVEL = 2
CLNT = 3
CLN = 3
CLL = 2
CLZ = 1

       N       E                     dE             d eps       ncg     rms          rms(c)
DAV:   6    -0.475543803260E+03    0.77850E-04   -0.10661E-03  1720   0.120E-01    0.720E-02
DAV:   7    -0.475543836187E+03   -0.32927E-04   -0.79967E-05   744   0.665E-02
   1 F= -.47554384E+03 E0= -.47554384E+03  d E =-.440671E-22
the core state eigenenergies are
  31-  1s -25426.3000  2s  -3759.7797  2p  -3377.4430  3s   -692.5790  3p   -565.7470
       3d   -365.6817

       N       E                     dE             d eps       ncg     rms          rms(c)
DAV:  13    -0.904049235177E+03    0.68520E-04   -0.17927E-04  1016   0.524E-02    0.148E-01
DAV:  14    -0.904049221072E+03    0.14104E-04   -0.99696E-05   896   0.336E-02
   1 F= -.90404922E+03 E0= -.90404922E+03  d E =-.346865E-21
```

VASP's list of core levels for the supercell without the hole has it at -365.6817 eV. So the hole adds (-904.049) − (-475.544) + (-365.682) + 0.398 = -793.789 eV to the level's depth.

| Site | Depth (eV) | Hole taken from | What it adds (eV) | Sum (eV) |
| --- | --- | --- | --- | --- |
| Al1 | 71.123 | Al1 | -72.376 | -1.253 |
| S1 | 158.636 | S1 | -218.317 | -59.681 |
| Ag1 | 369.665 | Ag1 | -793.789 | -424.124 |

### Shifts

The mean of B's sums in B2S3, weighted by atoms, is -19.948 eV. So B1's line lies at -19.193 − (-19.948) = +0.76 eV from it. The column without the hole is the same difference of the depths alone, and the error bar is how much that changes in LAK.

| Element | Reference | Mean of its sums (eV) |
| --- | --- | --- |
| B | B2S3 | -19.948 |
| Al | AlAgSe2 | -1.069 |
| S | B2S3 | -59.524 |
| Se | Ag2Se | -45.280 |
| Ag | Ag2Se | -422.762 |

| Line | Phase | Site | Atoms | Reference | Shift (eV) | That shell's level, without the hole (eV) | Own hole |
| --- | --- | --- | --- | --- | --- | --- | --- |
| B 1s | F1-1 | B1 | 1 | B2S3 | +0.76 ± 0.06 | +1.21 | yes |
| B 1s | F1-1 | B2 | 1 | B2S3 | +0.56 ± 0.06 | +1.01 | yes |
| B 1s | F1-1 | B3 | 1 | B2S3 | +0.79 ± 0.10 | +1.26 | yes |
| B 1s | F1-1 | B4 | 1 | B2S3 | +0.45 ± 0.08 | +1.05 | yes |
| B 1s | F1-1 | B5 | 1 | B2S3 | +0.94 ± 0.07 | +1.42 | yes |
| B 1s | B2S3 | B1 | 4 | B2S3 | +0.02 ± 0.01 | +0.02 | yes |
| B 1s | B2S3 | B2 | 4 | B2S3 | -0.04 ± <0.01 | -0.04 | no |
| B 1s | B2S3 | B3 | 4 | B2S3 | +0.07 ± <0.01 | +0.07 | no |
| B 1s | B2S3 | B4 | 4 | B2S3 | -0.04 ± <0.01 | -0.04 | no |
| Al 2p | F1-1 | Al1 | 1 | AlAgSe2 | +0.03 ± 0.02 | +0.15 | yes |
| Al 2p | AlAgS2 | Al1 | 2 | AlAgSe2 | -0.18 ± 0.06 | -0.47 | yes |
| S 2p | F1-1 | S1 | 1 | B2S3 | +1.06 ± 0.01 | +1.62 | yes |
| S 2p | F1-1 | S2 | 1 | B2S3 | +0.98 ± 0.05 | +1.33 | yes |
| S 2p | F1-1 | S3 | 1 | B2S3 | +0.43 ± 0.01 | +0.91 | yes |
| S 2p | F1-1 | S4 | 1 | B2S3 | +0.14 ± 0.09 | +0.91 | yes |
| S 2p | F1-1 | S5 | 1 | B2S3 | +0.82 ± 0.01 | +1.17 | no |
| S 2p | F1-1 | S6 | 1 | B2S3 | +1.13 ± 0.04 | +1.47 | no |
| S 2p | F1-1 | S7 | 1 | B2S3 | +0.89 ± <0.01 | +1.45 | no |
| S 2p | F1-1 | S8 | 1 | B2S3 | +0.84 ± 0.02 | +1.40 | no |
| S 2p | B2S3 | S1 | 4 | B2S3 | +0.25 ± <0.01 | +0.19 | yes |
| S 2p | B2S3 | S2 | 4 | B2S3 | -0.05 ± <0.01 | -0.01 | no |
| S 2p | B2S3 | S3 | 4 | B2S3 | -0.06 ± 0.01 | -0.02 | no |
| S 2p | B2S3 | S4 | 4 | B2S3 | +0.04 ± <0.01 | +0.08 | yes |
| S 2p | B2S3 | S5 | 4 | B2S3 | +0.05 ± <0.01 | +0.09 | no |
| S 2p | B2S3 | S6 | 4 | B2S3 | -0.24 ± 0.02 | -0.33 | yes |
| S 2p | AlAgS2 | S1 | 4 | B2S3 | -0.16 ± 0.08 | +0.16 | yes |
| Se 3d | F1-1 | Se1 | 1 | Ag2Se | -0.74 ± 0.04 | -0.71 | no |
| Se 3d | F1-1 | Se2 | 1 | Ag2Se | -0.51 ± 0.05 | -0.52 | yes |
| Se 3d | F1-1 | Se3 | 1 | Ag2Se | -0.75 ± 0.04 | -0.72 | yes |
| Se 3d | F1-1 | Se4 | 1 | Ag2Se | +0.01 ± 0.10 | +0.05 | yes |
| Se 3d | F1-1 | Se5 | 1 | Ag2Se | -0.35 ± 0.05 | -0.33 | yes |
| Se 3d | F1-1 | Se6 | 1 | Ag2Se | -0.31 ± 0.06 | -0.33 | yes |
| Se 3d | AlAgSe2 | Se1 | 4 | Ag2Se | -0.36 ± 0.11 | -0.68 | yes |
| Ag 3d | F1-1 | Ag1 | 1 | Ag2Se | -0.74 ± 0.01 | -0.51 | yes |
| Ag 3d | F1-1 | Ag2 | 1 | Ag2Se | -0.69 ± <0.01 | -0.55 | yes |
| Ag 3d | F1-1 | Ag3 | 1 | Ag2Se | -0.58 ± <0.01 | -0.35 | no |
| Ag 3d | F1-1 | Ag4 | 1 | Ag2Se | -0.63 ± 0.01 | -0.35 | yes |
| Ag 3d | F1-1 | Ag5 | 1 | Ag2Se | -0.76 ± 0.01 | -0.52 | no |
| Ag 3d | F1-1 | Ag6 | 1 | Ag2Se | -0.82 ± 0.01 | -0.68 | yes |
| Ag 3d | F1-1 | Ag7 | 1 | Ag2Se | -0.47 ± 0.04 | -0.07 | yes |
| Ag 3d | F1-1 | Ag8 | 1 | Ag2Se | -0.73 ± 0.02 | -0.65 | yes |
| Ag 3d | F1-1 | Ag9 | 1 | Ag2Se | -0.55 ± 0.01 | -0.32 | yes |
| Ag 3d | F1-1 | Ag10 | 1 | Ag2Se | -0.26 ± 0.02 | +0.06 | yes |
| Ag 3d | Ag2Se | Ag1 | 4 | Ag2Se | +0.01 ± 0.01 | -0.01 | yes |
| Ag 3d | Ag2Se | Ag2 | 4 | Ag2Se | -0.01 ± 0.01 | +0.01 | yes |
| Ag 3d | AlAgSe2 | Ag1 | 2 | Ag2Se | -1.17 ± 0.02 | -1.14 | yes |
| Ag 3d | AlAgS2 | Ag1 | 2 | Ag2Se | -1.36 ± 0.08 | -1.39 | yes |

The spacing of two elements' lines needs no valence top, and no correction for images while both holes stay compact, so its change from a competing phase is the surer mark. Its error bar is how much the same change, taken from the depths alone, differs in LAK.

| Lines | Phase | Competing phase | Difference of the mean sums (eV) | The same in the competing phase (eV) | Change (eV) |
| --- | --- | --- | --- | --- | --- |
| S 2p − B 1s | F1-1 | B2S3 | -39.487 | -39.576 | +0.09 ± 0.07 |
| S 2p − Al 2p | F1-1 | AlAgS2 | -57.698 | -58.428 | +0.73 ± 0.12 |
| Se 3d − Al 2p | F1-1 | AlAgSe2 | -44.681 | -44.570 | -0.11 ± 0.07 |
| Ag 3d − Al 2p | F1-1 | AlAgSe2 | -422.344 | -422.865 | +0.52 ± 0.01 |
| Ag 3d − Al 2p | F1-1 | AlAgS2 | -422.344 | -422.871 | +0.53 ± 0.12 |
| Ag 3d − S 2p | F1-1 | AlAgS2 | -364.646 | -364.443 | -0.20 ± <0.01 |
| Ag 3d − Se 3d | F1-1 | Ag2Se | -377.663 | -377.481 | -0.18 ± 0.06 |
| Ag 3d − Se 3d | F1-1 | AlAgSe2 | -377.663 | -378.295 | +0.63 ± 0.07 |

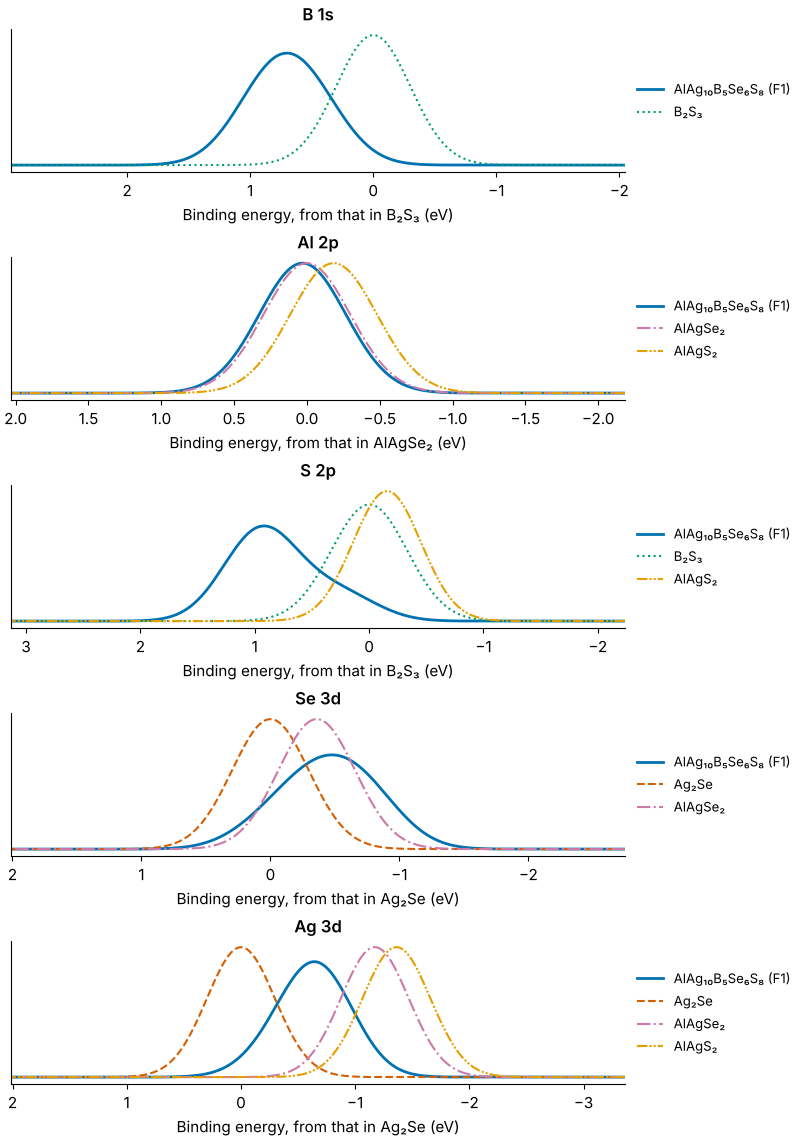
The core-level photoemission lines of AlAg10B5Se6S8 (F1) and of its competing phases, with a core hole, in r²SCAN. Each crystal's energies are counted from its own valence top, or Fermi level if it has no gap, so unless both are metals, an offset between two crystals' lines includes the difference between those zeros. Each panel's zero is the mean line of the phase that its axis names. Lines are drawn 0.7 eV wide, without spin–orbit partners or satellites.

### Wall times

Each is the whole time from the start to the converged result. Like runs can differ several times over from one machine to another.

```
VASP, r²SCAN, core levels, AlAg10B5Se6S8 (F1-1), 30 atoms, 500 eV, 3×3×3 k-points: 7.8 min on 16 virtual CPU cores (Intel(R) Xeon(R) Processor @ 2.80GHz)
VASP, LAK, core levels, AlAg10B5Se6S8 (F1-1), 30 atoms, 500 eV, 3×3×3 k-points: 6.5 min on 16 virtual CPU cores (Intel(R) Xeon(R) Processor)
VASP, r²SCAN, permittivity, AlAg10B5Se6S8 (F1-1), 30 atoms, 450 eV, 4×4×3 k-points: 15.5 min on 16 virtual CPU cores (Intel(R) Xeon(R) Processor)
VASP, r²SCAN, ground state, a hole in B1's 1s and its K edge, AlAg10B5Se6S8 (F1-1), 60 atoms, 450 eV, 3×2×2 k-points, then 880 bands on 3×3×2: 25.9 min on 16 virtual CPU cores (AMD EPYC)
VASP, r²SCAN, ground state, a hole in B2's 1s and its K edge, AlAg10B5Se6S8 (F1-1), 60 atoms, 450 eV, 3×2×2 k-points, then 880 bands on 3×3×2: 29.3 min on 16 virtual CPU cores (AMD EPYC)
VASP, r²SCAN, ground state, a hole in B3's 1s and its K edge, AlAg10B5Se6S8 (F1-1), 60 atoms, 450 eV, 3×2×2 k-points, then 880 bands on 3×3×2: 23.3 min on 16 virtual CPU cores (AMD EPYC)
VASP, r²SCAN, ground state, a hole in B4's 1s and its K edge, AlAg10B5Se6S8 (F1-1), 60 atoms, 450 eV, 3×2×2 k-points, then 880 bands on 3×3×2: 25.6 min on 16 virtual CPU cores (AMD EPYC)
VASP, r²SCAN, ground state, a hole in B5's 1s and its K edge, AlAg10B5Se6S8 (F1-1), 60 atoms, 450 eV, 3×2×2 k-points, then 880 bands on 3×3×2: 27.8 min on 16 virtual CPU cores (AMD EPYC)
VASP, r²SCAN, ground state and a hole in Al1's 2p, AlAg10B5Se6S8 (F1-1), 60 atoms, 450 eV, 3×2×2 k-points: 10.6 min on 16 virtual CPU cores (AMD EPYC)
VASP, r²SCAN, ground state and a hole in S1's 2p, AlAg10B5Se6S8 (F1-1), 60 atoms, 450 eV, 3×2×2 k-points: 5.8 min on 16 virtual CPU cores (AMD EPYC)
VASP, r²SCAN, ground state and a hole in S2's 2p, AlAg10B5Se6S8 (F1-1), 60 atoms, 450 eV, 3×2×2 k-points: 8.2 min on 16 virtual CPU cores (Intel(R) Xeon(R) Processor)
VASP, r²SCAN, ground state and a hole in S3's 2p, AlAg10B5Se6S8 (F1-1), 60 atoms, 450 eV, 3×2×2 k-points: 9.5 min on 16 virtual CPU cores (Intel(R) Xeon(R) Processor)
VASP, r²SCAN, ground state and a hole in S4's 2p, AlAg10B5Se6S8 (F1-1), 60 atoms, 450 eV, 3×2×2 k-points: 13.7 min on 16 virtual CPU cores (Intel(R) Xeon(R) Processor @ 2.80GHz)
VASP, r²SCAN, ground state and a hole in Se2's 3d, AlAg10B5Se6S8 (F1-1), 60 atoms, 450 eV, 3×2×2 k-points: 10.1 min on 16 virtual CPU cores (AMD EPYC)
VASP, r²SCAN, ground state and a hole in Se3's 3d, AlAg10B5Se6S8 (F1-1), 60 atoms, 450 eV, 3×2×2 k-points: 8.8 min on 16 virtual CPU cores (Intel(R) Xeon(R) Processor)
VASP, r²SCAN, ground state and a hole in Se4's 3d, AlAg10B5Se6S8 (F1-1), 60 atoms, 450 eV, 3×2×2 k-points: 11.3 min on 16 virtual CPU cores (Intel(R) Xeon(R) Processor @ 2.80GHz)
VASP, r²SCAN, ground state and a hole in Se5's 3d, AlAg10B5Se6S8 (F1-1), 60 atoms, 450 eV, 3×2×2 k-points: 10.9 min on 16 virtual CPU cores (AMD EPYC)
VASP, r²SCAN, ground state and a hole in Se6's 3d, AlAg10B5Se6S8 (F1-1), 60 atoms, 450 eV, 3×2×2 k-points: 9.7 min on 16 virtual CPU cores (AMD EPYC)
VASP, r²SCAN, ground state and a hole in Ag1's 3d, AlAg10B5Se6S8 (F1-1), 60 atoms, 450 eV, 3×2×2 k-points: 12.4 min on 16 virtual CPU cores (AMD EPYC)
VASP, r²SCAN, ground state and a hole in Ag2's 3d, AlAg10B5Se6S8 (F1-1), 60 atoms, 450 eV, 3×2×2 k-points: 10.1 min on 16 virtual CPU cores (AMD EPYC)
VASP, r²SCAN, ground state and a hole in Ag4's 3d, AlAg10B5Se6S8 (F1-1), 60 atoms, 450 eV, 3×2×2 k-points: 12.1 min on 16 virtual CPU cores (AMD EPYC)
VASP, r²SCAN, ground state and a hole in Ag6's 3d, AlAg10B5Se6S8 (F1-1), 60 atoms, 450 eV, 3×2×2 k-points: 11.5 min on 16 virtual CPU cores (AMD EPYC)
VASP, r²SCAN, ground state and a hole in Ag7's 3d, AlAg10B5Se6S8 (F1-1), 60 atoms, 450 eV, 3×2×2 k-points: 12.6 min on 16 virtual CPU cores (Intel(R) Xeon(R) Processor @ 2.80GHz)
VASP, r²SCAN, ground state and a hole in Ag8's 3d, AlAg10B5Se6S8 (F1-1), 60 atoms, 450 eV, 3×2×2 k-points: 12.0 min on 16 virtual CPU cores (Intel(R) Xeon(R) Processor @ 2.80GHz)
VASP, r²SCAN, ground state and a hole in Ag9's 3d, AlAg10B5Se6S8 (F1-1), 60 atoms, 450 eV, 3×2×2 k-points: 10.9 min on 16 virtual CPU cores (Intel(R) Xeon(R) Processor)
VASP, r²SCAN, ground state and a hole in Ag10's 3d, AlAg10B5Se6S8 (F1-1), 60 atoms, 450 eV, 3×2×2 k-points: 10.7 min on 16 virtual CPU cores (Intel(R) Xeon(R) Processor)
VASP, r²SCAN, core levels, Ag2Se, 12 atoms, 500 eV, 8×5×5 k-points: 2.0 min on 16 virtual CPU cores (AMD EPYC)
VASP, LAK, core levels, Ag2Se, 12 atoms, 500 eV, 8×5×5 k-points: 4.4 min on 16 virtual CPU cores (Intel(R) Xeon(R) Processor @ 2.80GHz)
VASP, r²SCAN, ground state and a hole in Se1's 3d, Ag2Se, 48 atoms, 450 eV, 4×4×4 k-points: 15.1 min on 16 virtual CPU cores (AMD EPYC)
VASP, r²SCAN, ground state and a hole in Ag1's 3d, Ag2Se, 48 atoms, 450 eV, 4×4×4 k-points: 25.3 min on 16 virtual CPU cores (AMD EPYC)
VASP, r²SCAN, ground state and a hole in Ag2's 3d, Ag2Se, 48 atoms, 450 eV, 4×4×4 k-points: 45.3 min on 16 virtual CPU cores (AMD EPYC)
VASP, r²SCAN, core levels, B2S3, 40 atoms, 500 eV, 6×2×2 k-points: 2.6 min on 16 virtual CPU cores (AMD EPYC)
VASP, LAK, core levels, B2S3, 40 atoms, 500 eV, 6×2×2 k-points: 5.7 min on 16 virtual CPU cores (AMD EPYC)
VASP, r²SCAN, permittivity, B2S3, 40 atoms, 450 eV, 7×3×2 k-points: 6.7 min on 60 virtual CPU cores (AMD EPYC)
VASP, r²SCAN, ground state, a hole in B1's 1s and its K edge, B2S3, 120 atoms, 450 eV, 2×2×1 k-points, then 1620 bands on 3×3×2: 19.3 min on 60 virtual CPU cores (AMD EPYC)
VASP, r²SCAN, ground state and a hole in S1's 2p, B2S3, 120 atoms, 450 eV, 2×2×1 k-points: 23.4 min on 16 virtual CPU cores (AMD EPYC)
VASP, r²SCAN, ground state and a hole in S4's 2p, B2S3, 120 atoms, 450 eV, 2×2×1 k-points: 13.9 min on 16 virtual CPU cores (AMD EPYC)
VASP, r²SCAN, ground state and a hole in S6's 2p, B2S3, 120 atoms, 450 eV, 2×2×1 k-points: 16.1 min on 16 virtual CPU cores (AMD EPYC)
VASP, r²SCAN, core levels, AlAgSe2, 8 atoms, 500 eV, 5×5×4 k-points: 1.0 min on 16 virtual CPU cores (AMD EPYC)
VASP, LAK, core levels, AlAgSe2, 8 atoms, 500 eV, 5×5×4 k-points: 2.4 min on 16 virtual CPU cores (AMD EPYC)
VASP, r²SCAN, permittivity, AlAgSe2, 8 atoms, 450 eV, 5×5×5 k-points: 1.1 min on 16 virtual CPU cores (Intel(R) Xeon(R) Processor)
VASP, r²SCAN, ground state and a hole in Al1's 2p, AlAgSe2, 40 atoms, 450 eV, 3×3×3 k-points: 4.5 min on 16 virtual CPU cores (AMD EPYC)
VASP, r²SCAN, ground state and a hole in Se1's 3d, AlAgSe2, 40 atoms, 450 eV, 3×3×3 k-points: 14.2 min on 16 virtual CPU cores (Intel(R) Xeon(R) Processor @ 2.80GHz)
VASP, r²SCAN, ground state and a hole in Ag1's 3d, AlAgSe2, 40 atoms, 450 eV, 3×3×3 k-points: 13.8 min on 16 virtual CPU cores (Intel(R) Xeon(R) Processor @ 2.80GHz)
VASP, r²SCAN, core levels, AlAgS2, 8 atoms, 500 eV, 5×5×5 k-points: 1.1 min on 16 virtual CPU cores (Intel(R) Xeon(R) Processor)
VASP, LAK, core levels, AlAgS2, 8 atoms, 500 eV, 5×5×5 k-points: 0.97 min on 16 virtual CPU cores (Intel(R) Xeon(R) Processor)
VASP, r²SCAN, permittivity, AlAgS2, 8 atoms, 450 eV, 6×6×5 k-points: 1.1 min on 16 virtual CPU cores (Intel(R) Xeon(R) Processor)
VASP, r²SCAN, ground state and a hole in Al1's 2p, AlAgS2, 40 atoms, 450 eV, 2×2×2 k-points: 3.3 min on 16 virtual CPU cores (AMD EPYC)
VASP, r²SCAN, ground state and a hole in S1's 2p, AlAgS2, 40 atoms, 450 eV, 2×2×2 k-points: 4.1 min on 16 virtual CPU cores (AMD EPYC)
VASP, r²SCAN, ground state and a hole in Ag1's 3d, AlAgS2, 40 atoms, 450 eV, 2×2×2 k-points: 3.5 min on 16 virtual CPU cores (AMD EPYC)
```

## Valence photoemission of AlAg10B5Se6S8, polymorph F1

An X-ray ejects a valence electron from close to a nucleus, where its orbital is much as in the free atom. So the spectrum is the density of filled states, with each element's s, p, d and f parts weighted by that atomic shell's cross-section: I(E) = Σ (σ/s) × D(E), with s the share that is explained below. The weights fall at different rates as the photons harden, so two photon energies tell the orbitals apart.

The states are from r²SCAN, at a cutoff of 500 eV, on the structure that r²SCAN+rVV10 relaxed, and are repeated in LAK, a meta-GGA of another design, for an error bar. Their energies are Kohn–Sham levels, which put localised bands at too small a binding energy. Spin–orbit splitting, satellites, lifetimes and the angle of emission are left out. Spectra are broadened to 0.6 eV at half height.

A cross-section is for a whole electron, while D(E) counts only the part of each state that lies inside the atoms' spheres. So each cross-section is divided by the share of the free atom's orbital that lies inside the same sphere. That is rough where the share is small, as for a cation's empty outer shells.

Nothing bound by more than 34 eV is shown.

Ordering of polymorph F1: F1-1, P1, 30 atoms, standing for orderings with 94% of the polymorph's weight at 300 K. Taken as metals: Ag2Se.

For reference, Ag2Se, B2S3, AlAgSe2 and AlAgS2 are relaxed in the same way and put through the same calculation. They made up the lowest mixture of competing phases at 0 K in the learned potential of the structure search. DFT may favour another mixture, so a sample that split could hold other phases, with other spectra.

The cross-sections are calculated for free atoms in their ground configurations, in the Hartree–Fock–Slater model, without relativity. For each electron of a shell l they are σ = (4π²αω/3)[l R(l − 1)² + (l + 1) R(l + 1)²]/(2l + 1), with R the radial dipole integral to the continuum. Each orbital is given the cross-section of the element's outermost shell of that kind. Where the filled s or p shell beneath is in the valence too, states within 6 eV of that deep band's peak are given the deep shell's cross-section instead. A d or f part with no such shell in the valence is mostly the neighbours' tails, and gets no weight.

| Shell | Level in the free atom (eV) | Barns per electron at 1.5 keV | Barns per electron at 6 keV | Radius set for the sphere (Å) | Share inside it |
| --- | --- | --- | --- | --- | --- |
| B 2s | -12.6 | 146 | 2.13 | 0.85 | 0.422 |
| B 2p | -6.7 | 2.68 | 0.00998 | 0.85 | 0.358 |
| Al 3s | -10.1 | 357 | 10.2 | 1.21 | 0.498 |
| Al 3p | -4.9 | 43.9 | 0.338 | 1.21 | 0.254 |
| S 3s | -20.8 | 975 | 33.4 | 1.1 | 0.783 |
| S 3p | -10.3 | 255 | 2.46 | 1.1 | 0.62 |
| Se 4s | -20.4 | 1070 | 63.6 | 1.2 | 0.805 |
| Se 4p | -9.6 | 695 | 18 | 1.2 | 0.602 |
| Ag 5s | -6.4 | 271 | 18.3 | 1.45 | 0.375 |
| Ag 5p | -3.3 | 85 | 3.48 | 1.45 | 0.101 |
| Ag 4d | -12.7 | 2100 | 24.3 | 1.45 | 0.969 |

### AlAg10B5Se6S8, polymorph F1, ordering F1-1

In r²SCAN, on a 4×4×3 mesh, the highest filled level is at 4.1111 eV. The settings and the last cycles are below, and then, as a sample of VASP's projections, those of the highest filled band at the first k-point. The atoms are 5 B, 1 Al, 8 S, 6 Se, 10 Ag, in that order.

```
ENCUT = 500
ISMEAR = 0
SIGMA = 0.03
METAGGA = R2SCAN
LORBIT = 1
RWIGS = 0.85 1.21 1.1 1.2 1.45

       N       E                     dE             d eps       ncg     rms          rms(c)
DAV:   6    -0.395257770124E+03   -0.72703E-04   -0.17723E-03 14208   0.269E-01    0.754E-02
DAV:   7    -0.395257774805E+03   -0.46814E-05   -0.13705E-04  8952   0.732E-02
   1 F= -.39525777E+03 E0= -.39525777E+03  d E =-.189795E-16

band   146 # energy    3.98998722 # occ.  2.00000000
ion      s     py     pz     px    dxy    dyz    dz2    dxz  x2-y2  fy3x2   fxyz   fyz2    fz3   fxz2   fzx2    fx3    tot
    1  0.000  0.001  0.000  0.002  0.000  0.000  0.000  0.000  0.000  0.000  0.000  0.000  0.000  0.000  0.000  0.000  0.003
    2  0.000  0.000  0.000  0.001  0.000  0.000  0.000  0.000  0.000  0.000  0.000  0.000  0.000  0.000  0.000  0.000  0.001
    3  0.000  0.000  0.000  0.000  0.000  0.000  0.000  0.000  0.000  0.000  0.000  0.000  0.000  0.000  0.000  0.000  0.001
    4  0.000  0.004  0.001  0.000  0.000  0.000  0.000  0.000  0.000  0.000  0.000  0.000  0.000  0.000  0.000  0.000  0.005
    5  0.001  0.000  0.000  0.001  0.000  0.000  0.000  0.000  0.000  0.000  0.000  0.000  0.000  0.000  0.000  0.000  0.002
    6  0.001  0.000  0.000  0.001  0.000  0.000  0.000  0.000  0.000  0.000  0.000  0.000  0.000  0.000  0.000  0.000  0.002
    7  0.001  0.000  0.001  0.002  0.000  0.000  0.000  0.000  0.000  0.000  0.000  0.000  0.000  0.000  0.000  0.000  0.004
    8  0.000  0.000  0.000  0.000  0.000  0.000  0.000  0.000  0.000  0.000  0.000  0.000  0.000  0.000  0.000  0.000  0.001
    9  0.000  0.001  0.000  0.001  0.000  0.000  0.000  0.000  0.000  0.000  0.000  0.000  0.000  0.000  0.000  0.000  0.003
   10  0.000  0.008  0.001  0.001  0.000  0.000  0.000  0.000  0.000  0.000  0.000  0.000  0.000  0.000  0.000  0.000  0.010
   11  0.000  0.001  0.002  0.015  0.000  0.000  0.000  0.000  0.000  0.000  0.000  0.000  0.000  0.000  0.000  0.000  0.018
   12  0.000  0.005  0.003  0.004  0.000  0.000  0.000  0.000  0.000  0.000  0.000  0.000  0.000  0.000  0.000  0.000  0.013
   13  0.000  0.002  0.000  0.000  0.000  0.000  0.000  0.000  0.000  0.000  0.000  0.000  0.000  0.000  0.000  0.000  0.002
   14  0.001  0.000  0.025  0.030  0.000  0.000  0.000  0.000  0.000  0.000  0.000  0.000  0.000  0.000  0.000  0.000  0.057
   15  0.000  0.019  0.001  0.010  0.000  0.000  0.000  0.000  0.000  0.000  0.000  0.000  0.000  0.000  0.000  0.000  0.030
   16  0.001  0.058  0.005  0.042  0.000  0.000  0.000  0.000  0.000  0.000  0.000  0.000  0.000  0.000  0.000  0.000  0.106
   17  0.000  0.001  0.000  0.000  0.000  0.000  0.000  0.000  0.000  0.000  0.000  0.000  0.000  0.000  0.000  0.000  0.002
   18  0.001  0.034  0.002  0.005  0.000  0.001  0.000  0.000  0.000  0.000  0.000  0.000  0.000  0.000  0.000  0.000  0.043
   19  0.000  0.000  0.002  0.001  0.000  0.000  0.000  0.000  0.000  0.000  0.000  0.000  0.000  0.000  0.000  0.000  0.003
   20  0.001  0.059  0.003  0.033  0.000  0.000  0.000  0.000  0.000  0.000  0.000  0.000  0.000  0.000  0.000  0.000  0.096
   21  0.000  0.003  0.002  0.000  0.017  0.008  0.001  0.000  0.002  0.000  0.000  0.000  0.000  0.000  0.000  0.000  0.036
   22  0.000  0.000  0.001  0.000  0.000  0.004  0.000  0.000  0.000  0.000  0.000  0.000  0.000  0.000  0.000  0.000  0.005
   23  0.012  0.001  0.000  0.011  0.026  0.015  0.007  0.000  0.012  0.000  0.000  0.000  0.000  0.000  0.000  0.000  0.085
   24  0.002  0.001  0.000  0.001  0.017  0.016  0.000  0.025  0.000  0.000  0.000  0.000  0.000  0.000  0.000  0.000  0.062
   25  0.002  0.000  0.001  0.000  0.000  0.000  0.011  0.002  0.000  0.000  0.000  0.000  0.000  0.000  0.000  0.000  0.017
   26  0.000  0.000  0.001  0.000  0.006  0.000  0.001  0.000  0.000  0.000  0.000  0.000  0.000  0.000  0.000  0.000  0.008
   27  0.000  0.002  0.000  0.000  0.007  0.017  0.003  0.002  0.012  0.000  0.000  0.000  0.000  0.000  0.000  0.000  0.043
   28  0.001  0.000  0.000  0.000  0.002  0.000  0.005  0.001  0.002  0.000  0.000  0.000  0.000  0.000  0.000  0.000  0.012
   29  0.000  0.004  0.001  0.000  0.008  0.011  0.000  0.000  0.005  0.000  0.000  0.000  0.000  0.000  0.000  0.000  0.029
   30  0.001  0.000  0.000  0.001  0.003  0.002  0.004  0.001  0.002  0.000  0.000  0.000  0.000  0.000  0.000  0.000  0.014
tot    0.027  0.202  0.055  0.161  0.086  0.075  0.032  0.031  0.038  0.000  0.000  0.000  0.001  0.000  0.001  0.001  0.712
```

In LAK, on a 4×4×3 mesh, the highest filled level is at 4.2803 eV. The settings and the last cycles are below, and then, as a sample of VASP's projections, those of the highest filled band at the first k-point. The atoms are 5 B, 1 Al, 8 S, 6 Se, 10 Ag, in that order.

```
ENCUT = 500
ISMEAR = 0
SIGMA = 0.03
METAGGA = LAK
LORBIT = 1
RWIGS = 0.85 1.21 1.1 1.2 1.45

       N       E                     dE             d eps       ncg     rms          rms(c)
DAV:   7     0.317408684042E+03   -0.34416E-04   -0.48915E-04 12336   0.169E-01    0.439E-02
DAV:   8     0.317408688156E+03    0.41141E-05   -0.35503E-05  6160   0.595E-02
   1 F= 0.31740869E+03 E0= 0.31740869E+03  d E =-.415257E-54

band   146 # energy    4.16308121 # occ.  2.00000000
ion      s     py     pz     px    dxy    dyz    dz2    dxz  x2-y2  fy3x2   fxyz   fyz2    fz3   fxz2   fzx2    fx3    tot
    1  0.000  0.001  0.000  0.002  0.000  0.000  0.000  0.000  0.000  0.000  0.000  0.000  0.000  0.000  0.000  0.000  0.003
    2  0.000  0.000  0.000  0.001  0.000  0.000  0.000  0.000  0.000  0.000  0.000  0.000  0.000  0.000  0.000  0.000  0.001
    3  0.000  0.000  0.000  0.000  0.000  0.000  0.000  0.000  0.000  0.000  0.000  0.000  0.000  0.000  0.000  0.000  0.001
    4  0.000  0.004  0.001  0.000  0.000  0.000  0.000  0.000  0.000  0.000  0.000  0.000  0.000  0.000  0.000  0.000  0.005
    5  0.001  0.000  0.000  0.001  0.000  0.000  0.000  0.000  0.000  0.000  0.000  0.000  0.000  0.000  0.000  0.000  0.003
    6  0.001  0.000  0.000  0.001  0.000  0.000  0.000  0.000  0.000  0.000  0.000  0.000  0.000  0.000  0.000  0.000  0.002
    7  0.000  0.000  0.001  0.002  0.000  0.000  0.000  0.000  0.000  0.000  0.000  0.000  0.000  0.000  0.000  0.000  0.003
    8  0.000  0.000  0.000  0.000  0.000  0.000  0.000  0.000  0.000  0.000  0.000  0.000  0.000  0.000  0.000  0.000  0.001
    9  0.000  0.001  0.000  0.001  0.000  0.000  0.000  0.000  0.000  0.000  0.000  0.000  0.000  0.000  0.000  0.000  0.003
   10  0.000  0.007  0.000  0.001  0.000  0.000  0.000  0.000  0.000  0.000  0.000  0.000  0.000  0.000  0.000  0.000  0.009
   11  0.000  0.001  0.002  0.015  0.000  0.000  0.000  0.000  0.000  0.000  0.000  0.000  0.000  0.000  0.000  0.000  0.017
   12  0.000  0.005  0.003  0.004  0.000  0.000  0.000  0.000  0.000  0.000  0.000  0.000  0.000  0.000  0.000  0.000  0.012
   13  0.000  0.002  0.000  0.000  0.000  0.000  0.000  0.000  0.000  0.000  0.000  0.000  0.000  0.000  0.000  0.000  0.002
   14  0.001  0.000  0.023  0.027  0.000  0.000  0.000  0.000  0.000  0.000  0.000  0.000  0.000  0.000  0.000  0.000  0.051
   15  0.000  0.021  0.001  0.011  0.000  0.000  0.000  0.000  0.000  0.000  0.000  0.000  0.000  0.000  0.000  0.000  0.033
   16  0.000  0.056  0.007  0.045  0.000  0.000  0.000  0.000  0.000  0.000  0.000  0.000  0.000  0.000  0.000  0.000  0.108
   17  0.000  0.001  0.000  0.000  0.000  0.000  0.000  0.000  0.000  0.000  0.000  0.000  0.000  0.000  0.000  0.000  0.002
   18  0.001  0.034  0.003  0.005  0.000  0.001  0.000  0.000  0.000  0.000  0.000  0.000  0.000  0.000  0.000  0.000  0.043
   19  0.000  0.000  0.003  0.001  0.000  0.000  0.000  0.000  0.000  0.000  0.000  0.000  0.000  0.000  0.000  0.000  0.005
   20  0.001  0.058  0.004  0.033  0.000  0.000  0.000  0.000  0.000  0.000  0.000  0.000  0.000  0.000  0.000  0.000  0.096
   21  0.000  0.003  0.002  0.000  0.018  0.009  0.001  0.000  0.003  0.000  0.000  0.000  0.000  0.000  0.000  0.000  0.037
   22  0.000  0.000  0.001  0.000  0.000  0.004  0.000  0.000  0.000  0.000  0.000  0.000  0.000  0.000  0.000  0.000  0.005
   23  0.011  0.001  0.000  0.010  0.026  0.015  0.008  0.000  0.013  0.000  0.000  0.000  0.000  0.000  0.000  0.000  0.085
   24  0.002  0.001  0.000  0.001  0.016  0.015  0.000  0.026  0.001  0.000  0.000  0.000  0.000  0.000  0.000  0.000  0.063
   25  0.002  0.000  0.000  0.000  0.000  0.000  0.009  0.002  0.000  0.000  0.000  0.000  0.000  0.000  0.000  0.000  0.015
   26  0.000  0.000  0.001  0.000  0.006  0.000  0.001  0.000  0.000  0.000  0.000  0.000  0.000  0.000  0.000  0.000  0.008
   27  0.000  0.002  0.000  0.000  0.006  0.017  0.004  0.002  0.012  0.000  0.000  0.000  0.000  0.000  0.000  0.000  0.044
   28  0.001  0.000  0.000  0.000  0.002  0.000  0.004  0.001  0.002  0.000  0.000  0.000  0.000  0.000  0.000  0.000  0.011
   29  0.000  0.003  0.001  0.000  0.007  0.012  0.000  0.000  0.005  0.000  0.000  0.000  0.000  0.000  0.000  0.000  0.030
   30  0.001  0.000  0.000  0.001  0.002  0.002  0.004  0.001  0.002  0.000  0.000  0.000  0.000  0.000  0.000  0.000  0.013
tot    0.024  0.200  0.055  0.161  0.086  0.076  0.032  0.032  0.039  0.000  0.000  0.000  0.001  0.001  0.001  0.001  0.710
```

The filled states of r²SCAN, per eV and atom, summed from VASP's projections with a Gaussian of standard deviation 0.15 eV, and the two spectra in barns per eV and atom, are below. Rows with next to no filled states are left out.

| Binding energy (eV) | B s | B p | Al s | Al p | S s | S p | Se s | Se p | Ag s | Ag p | Ag d | At 1.5 keV | At 6 keV |
| --- | --- | --- | --- | --- | --- | --- | --- | --- | --- | --- | --- | --- | --- |
| -0.2 | 0.000 | 0.000 | 0.000 | 0.000 | 0.000 | 0.001 | 0.000 | 0.004 | 0.000 | 0.000 | 0.003 | 49.7 | 0.915 |
| 0.0 | 0.000 | 0.001 | 0.000 | 0.000 | 0.000 | 0.008 | 0.000 | 0.032 | 0.003 | 0.003 | 0.027 | 141 | 2.59 |
| 0.2 | 0.000 | 0.002 | 0.000 | 0.000 | 0.001 | 0.025 | 0.001 | 0.088 | 0.007 | 0.009 | 0.077 | 268 | 4.91 |
| 0.4 | 0.000 | 0.003 | 0.000 | 0.001 | 0.001 | 0.042 | 0.001 | 0.119 | 0.009 | 0.014 | 0.111 | 373 | 6.75 |
| 0.6 | 0.000 | 0.003 | 0.000 | 0.001 | 0.001 | 0.055 | 0.002 | 0.111 | 0.009 | 0.015 | 0.118 | 431 | 7.67 |
| 0.8 | 0.000 | 0.004 | 0.000 | 0.001 | 0.002 | 0.072 | 0.002 | 0.109 | 0.009 | 0.018 | 0.129 | 468 | 8.19 |
| 1.0 | 0.001 | 0.006 | 0.000 | 0.002 | 0.002 | 0.088 | 0.002 | 0.111 | 0.011 | 0.021 | 0.145 | 509 | 8.76 |
| 1.2 | 0.001 | 0.007 | 0.000 | 0.003 | 0.003 | 0.099 | 0.002 | 0.109 | 0.013 | 0.022 | 0.165 | 548 | 9.29 |
| 1.4 | 0.001 | 0.008 | 0.001 | 0.003 | 0.003 | 0.105 | 0.003 | 0.103 | 0.014 | 0.022 | 0.179 | 572 | 9.56 |
| 1.6 | 0.001 | 0.009 | 0.001 | 0.003 | 0.004 | 0.102 | 0.003 | 0.091 | 0.015 | 0.020 | 0.181 | 578 | 9.51 |
| 1.8 | 0.001 | 0.010 | 0.001 | 0.004 | 0.004 | 0.098 | 0.003 | 0.083 | 0.015 | 0.019 | 0.186 | 580 | 9.37 |
| 2.0 | 0.001 | 0.011 | 0.001 | 0.004 | 0.005 | 0.084 | 0.003 | 0.072 | 0.014 | 0.016 | 0.187 | 609 | 9.54 |
| 2.2 | 0.001 | 0.014 | 0.001 | 0.004 | 0.006 | 0.088 | 0.003 | 0.066 | 0.015 | 0.014 | 0.235 | 706 | 10.6 |
| 2.4 | 0.002 | 0.018 | 0.001 | 0.004 | 0.006 | 0.099 | 0.004 | 0.060 | 0.016 | 0.014 | 0.320 | 896 | 12.7 |
| 2.6 | 0.002 | 0.019 | 0.002 | 0.003 | 0.006 | 0.101 | 0.005 | 0.053 | 0.017 | 0.013 | 0.450 | 1200 | 16.1 |
| 2.8 | 0.002 | 0.018 | 0.002 | 0.002 | 0.006 | 0.088 | 0.005 | 0.044 | 0.016 | 0.011 | 0.647 | 1660 | 21.3 |
| 3.0 | 0.002 | 0.015 | 0.002 | 0.002 | 0.005 | 0.071 | 0.004 | 0.036 | 0.014 | 0.009 | 0.999 | 2280 | 28.2 |
| 3.2 | 0.002 | 0.014 | 0.001 | 0.002 | 0.004 | 0.064 | 0.004 | 0.036 | 0.013 | 0.009 | 1.385 | 2830 | 34.5 |
| 3.4 | 0.003 | 0.015 | 0.001 | 0.002 | 0.004 | 0.068 | 0.004 | 0.041 | 0.013 | 0.009 | 1.462 | 3090 | 37.5 |
| 3.6 | 0.003 | 0.017 | 0.001 | 0.003 | 0.004 | 0.081 | 0.003 | 0.047 | 0.014 | 0.010 | 1.363 | 3030 | 37 |
| 3.8 | 0.002 | 0.020 | 0.001 | 0.003 | 0.004 | 0.095 | 0.003 | 0.054 | 0.015 | 0.011 | 1.260 | 2840 | 34.8 |
| 4.0 | 0.002 | 0.021 | 0.001 | 0.003 | 0.003 | 0.104 | 0.003 | 0.062 | 0.017 | 0.012 | 1.123 | 2590 | 32.2 |
| 4.2 | 0.002 | 0.021 | 0.001 | 0.003 | 0.003 | 0.106 | 0.003 | 0.071 | 0.018 | 0.013 | 0.999 | 2340 | 29.5 |
| 4.4 | 0.002 | 0.021 | 0.001 | 0.003 | 0.004 | 0.111 | 0.003 | 0.084 | 0.021 | 0.013 | 0.890 | 2100 | 27 |
| 4.6 | 0.002 | 0.020 | 0.001 | 0.004 | 0.004 | 0.113 | 0.003 | 0.098 | 0.022 | 0.012 | 0.784 | 1830 | 24.1 |
| 4.8 | 0.002 | 0.022 | 0.001 | 0.004 | 0.005 | 0.112 | 0.002 | 0.097 | 0.024 | 0.011 | 0.613 | 1500 | 20.2 |
| 5.0 | 0.002 | 0.023 | 0.001 | 0.003 | 0.005 | 0.102 | 0.002 | 0.083 | 0.025 | 0.009 | 0.424 | 1120 | 15.7 |
| 5.2 | 0.002 | 0.022 | 0.001 | 0.002 | 0.004 | 0.092 | 0.001 | 0.066 | 0.025 | 0.007 | 0.270 | 794 | 11.7 |
| 5.4 | 0.002 | 0.024 | 0.003 | 0.001 | 0.005 | 0.090 | 0.001 | 0.056 | 0.023 | 0.006 | 0.166 | 557 | 8.69 |
| 5.6 | 0.003 | 0.028 | 0.007 | 0.001 | 0.006 | 0.096 | 0.002 | 0.054 | 0.020 | 0.006 | 0.120 | 404 | 6.69 |
| 5.8 | 0.003 | 0.023 | 0.008 | 0.000 | 0.006 | 0.079 | 0.002 | 0.044 | 0.015 | 0.005 | 0.081 | 289 | 5 |
| 6.0 | 0.002 | 0.016 | 0.006 | 0.000 | 0.003 | 0.051 | 0.002 | 0.025 | 0.008 | 0.003 | 0.041 | 196 | 3.49 |
| 6.2 | 0.002 | 0.017 | 0.005 | 0.000 | 0.003 | 0.054 | 0.002 | 0.019 | 0.006 | 0.002 | 0.030 | 143 | 2.58 |
| 6.4 | 0.005 | 0.019 | 0.005 | 0.000 | 0.006 | 0.069 | 0.002 | 0.013 | 0.005 | 0.002 | 0.025 | 124 | 2.27 |
| 6.6 | 0.011 | 0.020 | 0.003 | 0.000 | 0.011 | 0.083 | 0.002 | 0.012 | 0.005 | 0.003 | 0.023 | 117 | 2.2 |
| 6.8 | 0.013 | 0.016 | 0.003 | 0.000 | 0.011 | 0.072 | 0.002 | 0.012 | 0.005 | 0.002 | 0.018 | 103 | 1.99 |
| 7.0 | 0.011 | 0.008 | 0.002 | 0.000 | 0.009 | 0.041 | 0.002 | 0.008 | 0.003 | 0.001 | 0.012 | 82.1 | 1.64 |
| 7.2 | 0.012 | 0.006 | 0.001 | 0.000 | 0.009 | 0.032 | 0.002 | 0.006 | 0.002 | 0.001 | 0.010 | 65.3 | 1.34 |
| 7.4 | 0.012 | 0.004 | 0.000 | 0.000 | 0.008 | 0.027 | 0.002 | 0.004 | 0.001 | 0.001 | 0.007 | 57.3 | 1.21 |
| 7.6 | 0.020 | 0.004 | 0.000 | 0.000 | 0.011 | 0.037 | 0.002 | 0.005 | 0.001 | 0.001 | 0.006 | 53.5 | 1.17 |
| 7.8 | 0.020 | 0.004 | 0.000 | 0.000 | 0.011 | 0.036 | 0.002 | 0.004 | 0.001 | 0.001 | 0.005 | 42.3 | 0.935 |
| 8.0 | 0.004 | 0.001 | 0.000 | 0.000 | 0.002 | 0.007 | 0.000 | 0.001 | 0.000 | 0.000 | 0.001 | 24.2 | 0.537 |
| 8.2 | 0.001 | 0.000 | 0.000 | 0.000 | 0.001 | 0.003 | 0.000 | 0.000 | 0.000 | 0.000 | 0.000 | 18 | 0.395 |
| 8.4 | 0.013 | 0.003 | 0.000 | 0.000 | 0.005 | 0.026 | 0.002 | 0.002 | 0.001 | 0.000 | 0.002 | 28.3 | 0.615 |
| 8.6 | 0.024 | 0.006 | 0.000 | 0.000 | 0.009 | 0.047 | 0.003 | 0.003 | 0.001 | 0.001 | 0.003 | 37.6 | 0.813 |
| 8.8 | 0.014 | 0.003 | 0.000 | 0.000 | 0.005 | 0.025 | 0.002 | 0.001 | 0.000 | 0.000 | 0.002 | 36.4 | 0.773 |
| 9.0 | 0.018 | 0.003 | 0.000 | 0.000 | 0.005 | 0.031 | 0.002 | 0.001 | 0.000 | 0.000 | 0.002 | 32.9 | 0.686 |
| 9.2 | 0.020 | 0.004 | 0.000 | 0.000 | 0.005 | 0.034 | 0.002 | 0.001 | 0.001 | 0.000 | 0.002 | 27.7 | 0.575 |
| 9.4 | 0.008 | 0.002 | 0.000 | 0.000 | 0.002 | 0.014 | 0.001 | 0.001 | 0.000 | 0.000 | 0.001 | 17 | 0.352 |
| 9.6 | 0.001 | 0.000 | 0.000 | 0.000 | 0.000 | 0.002 | 0.000 | 0.000 | 0.000 | 0.000 | 0.000 | 6.47 | 0.134 |
| 12.4 | 0.000 | 0.000 | 0.000 | 0.000 | 0.000 | 0.000 | 0.011 | 0.000 | 0.000 | 0.000 | 0.000 | 58.7 | 3.31 |
| 12.6 | 0.000 | 0.000 | 0.000 | 0.001 | 0.002 | 0.000 | 0.096 | 0.000 | 0.001 | 0.002 | 0.003 | 148 | 8.31 |
| 12.8 | 0.000 | 0.001 | 0.001 | 0.002 | 0.005 | 0.000 | 0.195 | 0.001 | 0.003 | 0.004 | 0.006 | 249 | 13.9 |
| 13.0 | 0.000 | 0.002 | 0.001 | 0.002 | 0.015 | 0.000 | 0.203 | 0.001 | 0.003 | 0.004 | 0.006 | 336 | 18.4 |
| 13.2 | 0.001 | 0.007 | 0.002 | 0.001 | 0.047 | 0.001 | 0.277 | 0.001 | 0.005 | 0.005 | 0.008 | 398 | 21.1 |
| 13.4 | 0.001 | 0.010 | 0.002 | 0.001 | 0.083 | 0.002 | 0.239 | 0.001 | 0.005 | 0.005 | 0.007 | 401 | 20.1 |
| 13.6 | 0.001 | 0.011 | 0.002 | 0.000 | 0.141 | 0.002 | 0.094 | 0.000 | 0.003 | 0.002 | 0.003 | 356 | 16.1 |
| 13.8 | 0.001 | 0.016 | 0.002 | 0.000 | 0.215 | 0.003 | 0.041 | 0.000 | 0.002 | 0.002 | 0.003 | 303 | 12.3 |
| 14.0 | 0.002 | 0.013 | 0.001 | 0.000 | 0.166 | 0.003 | 0.020 | 0.000 | 0.002 | 0.001 | 0.002 | 237 | 8.95 |
| 14.2 | 0.004 | 0.006 | 0.000 | 0.000 | 0.092 | 0.002 | 0.012 | 0.000 | 0.001 | 0.001 | 0.001 | 166 | 6.1 |
| 14.4 | 0.006 | 0.004 | 0.000 | 0.000 | 0.075 | 0.003 | 0.011 | 0.000 | 0.001 | 0.001 | 0.001 | 115 | 4.2 |
| 14.6 | 0.004 | 0.002 | 0.000 | 0.000 | 0.038 | 0.001 | 0.005 | 0.000 | 0.000 | 0.000 | 0.001 | 97.5 | 3.5 |
| 14.8 | 0.009 | 0.002 | 0.000 | 0.000 | 0.067 | 0.003 | 0.006 | 0.000 | 0.000 | 0.001 | 0.001 | 122 | 4.33 |
| 15.0 | 0.020 | 0.005 | 0.000 | 0.000 | 0.152 | 0.006 | 0.015 | 0.001 | 0.001 | 0.001 | 0.002 | 149 | 5.28 |
| 15.2 | 0.012 | 0.003 | 0.000 | 0.000 | 0.088 | 0.004 | 0.010 | 0.000 | 0.001 | 0.001 | 0.001 | 123 | 4.37 |
| 15.4 | 0.003 | 0.001 | 0.000 | 0.000 | 0.021 | 0.001 | 0.002 | 0.000 | 0.000 | 0.000 | 0.000 | 78 | 2.74 |
| 15.6 | 0.008 | 0.001 | 0.000 | 0.000 | 0.043 | 0.002 | 0.002 | 0.000 | 0.000 | 0.000 | 0.000 | 66.2 | 2.28 |
| 15.8 | 0.011 | 0.001 | 0.000 | 0.000 | 0.060 | 0.003 | 0.003 | 0.000 | 0.000 | 0.000 | 0.000 | 76.8 | 2.62 |
| 16.0 | 0.011 | 0.001 | 0.000 | 0.000 | 0.058 | 0.003 | 0.003 | 0.000 | 0.000 | 0.000 | 0.000 | 86.4 | 2.95 |
| 16.2 | 0.014 | 0.001 | 0.000 | 0.000 | 0.073 | 0.003 | 0.004 | 0.000 | 0.001 | 0.000 | 0.000 | 86.1 | 2.94 |
| 16.4 | 0.011 | 0.000 | 0.000 | 0.000 | 0.056 | 0.002 | 0.003 | 0.000 | 0.001 | 0.000 | 0.000 | 65.4 | 2.24 |
| 16.6 | 0.002 | 0.000 | 0.000 | 0.000 | 0.012 | 0.000 | 0.001 | 0.000 | 0.000 | 0.000 | 0.000 | 32.5 | 1.11 |
| 16.8 | 0.000 | 0.000 | 0.000 | 0.000 | 0.001 | 0.000 | 0.000 | 0.000 | 0.000 | 0.000 | 0.000 | 9.6 | 0.329 |

The peaks at 1.5 keV are below. A peak's place in LAK is the energy that has the same share of the electrons above it.

| Phase | Binding energy (eV) | In LAK (eV) | Height (b/eV per atom) | Made of |
| --- | --- | --- | --- | --- |
| F1-1 | 3.5 ± <0.1 | 3.5 | 3090 | Ag d 96% |
| F1-1 | 13.3 ± <0.1 | 13.3 | 408 | Se s 72%, S s 21% |

### Ag2Se, a competing phase

In r²SCAN, on a 8×6×5 mesh, the Fermi level is at 5.2973 eV. The settings and the last cycles are below, and then, as a sample of VASP's projections, those of the highest filled band at the first k-point. The atoms are 4 Se, 8 Ag, in that order.

```
ENCUT = 500
ISMEAR = 0
SIGMA = 0.1
METAGGA = R2SCAN
LORBIT = 1
RWIGS = 1.2 1.45

       N       E                     dE             d eps       ncg     rms          rms(c)
DAV:   6    -0.212802093545E+03   -0.10096E-04   -0.23521E-04 16168   0.739E-02    0.196E-02
DAV:   7    -0.212802097842E+03   -0.42968E-05   -0.11704E-05  7277   0.483E-02
   1 F= -.21280210E+03 E0= -.21280161E+03  d E =-.973599E-03

band    89 # energy    5.27102191 # occ.  1.29023412
ion      s     py     pz     px    dxy    dyz    dz2    dxz  x2-y2  fy3x2   fxyz   fyz2    fz3   fxz2   fzx2    fx3    tot
    1  0.001  0.000  0.009  0.084  0.000  0.000  0.000  0.000  0.000  0.000  0.000  0.000  0.000  0.000  0.000  0.000  0.094
    2  0.001  0.000  0.009  0.084  0.000  0.000  0.000  0.000  0.000  0.000  0.000  0.000  0.000  0.000  0.000  0.000  0.094
    3  0.001  0.000  0.009  0.084  0.000  0.000  0.000  0.000  0.000  0.000  0.000  0.000  0.000  0.000  0.000  0.000  0.094
    4  0.001  0.000  0.009  0.084  0.000  0.000  0.000  0.000  0.000  0.000  0.000  0.000  0.000  0.000  0.000  0.000  0.094
    5  0.000  0.000  0.000  0.000  0.033  0.001  0.000  0.000  0.005  0.000  0.000  0.000  0.000  0.000  0.000  0.000  0.041
    6  0.004  0.002  0.001  0.000  0.002  0.003  0.012  0.029  0.000  0.000  0.000  0.000  0.000  0.000  0.000  0.000  0.053
    7  0.000  0.000  0.000  0.000  0.033  0.001  0.000  0.000  0.005  0.000  0.000  0.000  0.000  0.000  0.000  0.000  0.041
    8  0.004  0.002  0.001  0.000  0.002  0.003  0.012  0.029  0.000  0.000  0.000  0.000  0.000  0.000  0.000  0.000  0.053
    9  0.004  0.002  0.001  0.000  0.002  0.003  0.012  0.029  0.000  0.000  0.000  0.000  0.000  0.000  0.000  0.000  0.053
   10  0.000  0.000  0.000  0.000  0.033  0.001  0.000  0.000  0.005  0.000  0.000  0.000  0.000  0.000  0.000  0.000  0.041
   11  0.004  0.002  0.001  0.000  0.002  0.003  0.012  0.029  0.000  0.000  0.000  0.000  0.000  0.000  0.000  0.000  0.053
   12  0.000  0.000  0.000  0.000  0.033  0.001  0.000  0.000  0.005  0.000  0.000  0.000  0.000  0.000  0.000  0.000  0.041
tot    0.022  0.009  0.040  0.336  0.140  0.018  0.046  0.118  0.019  0.000  0.002  0.002  0.000  0.001  0.001  0.001  0.754
```

In LAK, on a 8×6×5 mesh, the Fermi level is at 5.5684 eV. The settings and the last cycles are below, and then, as a sample of VASP's projections, those of the highest filled band at the first k-point. The atoms are 4 Se, 8 Ag, in that order.

```
ENCUT = 500
ISMEAR = 0
SIGMA = 0.1
METAGGA = LAK
LORBIT = 1
RWIGS = 1.2 1.45

       N       E                     dE             d eps       ncg     rms          rms(c)
DAV:   6     0.292486894003E+03   -0.29276E-03   -0.13929E-03 19880   0.259E-01    0.393E-02
DAV:   7     0.292486894401E+03    0.39742E-06   -0.24729E-05  9136   0.548E-02
   1 F= 0.29248689E+03 E0= 0.29248736E+03  d E =-.925258E-03

band    89 # energy    5.55230466 # occ.  1.17992064
ion      s     py     pz     px    dxy    dyz    dz2    dxz  x2-y2  fy3x2   fxyz   fyz2    fz3   fxz2   fzx2    fx3    tot
    1  0.005  0.000  0.011  0.073  0.000  0.000  0.000  0.000  0.000  0.000  0.000  0.000  0.000  0.000  0.000  0.000  0.090
    2  0.005  0.000  0.011  0.073  0.000  0.000  0.000  0.000  0.000  0.000  0.000  0.000  0.000  0.000  0.000  0.000  0.090
    3  0.005  0.000  0.011  0.073  0.000  0.000  0.000  0.000  0.000  0.000  0.000  0.000  0.000  0.000  0.000  0.000  0.090
    4  0.005  0.000  0.011  0.073  0.000  0.000  0.000  0.000  0.000  0.000  0.000  0.000  0.000  0.000  0.000  0.000  0.090
    5  0.001  0.000  0.000  0.000  0.038  0.001  0.000  0.000  0.004  0.000  0.000  0.001  0.000  0.000  0.000  0.000  0.046
    6  0.012  0.001  0.001  0.000  0.001  0.004  0.010  0.019  0.000  0.000  0.000  0.000  0.000  0.000  0.000  0.000  0.049
    7  0.001  0.000  0.000  0.000  0.038  0.001  0.000  0.000  0.004  0.000  0.000  0.001  0.000  0.000  0.000  0.000  0.046
    8  0.012  0.001  0.001  0.000  0.001  0.004  0.010  0.019  0.000  0.000  0.000  0.000  0.000  0.000  0.000  0.000  0.049
    9  0.012  0.001  0.001  0.000  0.001  0.004  0.010  0.019  0.000  0.000  0.000  0.000  0.000  0.000  0.000  0.000  0.049
   10  0.001  0.000  0.000  0.000  0.038  0.001  0.000  0.000  0.004  0.000  0.000  0.001  0.000  0.000  0.000  0.000  0.046
   11  0.012  0.001  0.001  0.000  0.001  0.004  0.010  0.019  0.000  0.000  0.000  0.000  0.000  0.000  0.000  0.000  0.049
   12  0.001  0.000  0.000  0.000  0.038  0.001  0.000  0.000  0.004  0.000  0.000  0.001  0.000  0.000  0.000  0.000  0.046
tot    0.073  0.007  0.048  0.294  0.158  0.018  0.041  0.076  0.018  0.001  0.001  0.002  0.000  0.001  0.001  0.001  0.738
```

The filled states of r²SCAN, per eV and atom, summed from VASP's projections with a Gaussian of standard deviation 0.15 eV, and the two spectra in barns per eV and atom, are below. Rows with next to no filled states are left out.

| Binding energy (eV) | Se s | Se p | Se d | Ag s | Ag p | Ag d | Ag f | At 1.5 keV | At 6 keV |
| --- | --- | --- | --- | --- | --- | --- | --- | --- | --- |
| -0.2 | 0.000 | 0.001 | 0.000 | 0.000 | 0.000 | 0.001 | 0.000 | 27.9 | 0.515 |
| 0.0 | 0.000 | 0.014 | 0.000 | 0.001 | 0.001 | 0.012 | 0.000 | 109 | 2.02 |
| 0.2 | 0.000 | 0.068 | 0.000 | 0.004 | 0.008 | 0.059 | 0.001 | 292 | 5.41 |
| 0.4 | 0.002 | 0.176 | 0.001 | 0.012 | 0.023 | 0.163 | 0.003 | 549 | 10.2 |
| 0.6 | 0.003 | 0.249 | 0.001 | 0.021 | 0.035 | 0.248 | 0.004 | 753 | 13.9 |
| 0.8 | 0.004 | 0.235 | 0.001 | 0.024 | 0.036 | 0.252 | 0.004 | 816 | 15.1 |
| 1.0 | 0.004 | 0.194 | 0.001 | 0.025 | 0.034 | 0.227 | 0.003 | 783 | 14.5 |
| 1.2 | 0.004 | 0.168 | 0.001 | 0.026 | 0.034 | 0.215 | 0.003 | 745 | 13.7 |
| 1.4 | 0.006 | 0.162 | 0.001 | 0.026 | 0.036 | 0.226 | 0.003 | 742 | 13.6 |
| 1.6 | 0.007 | 0.155 | 0.001 | 0.025 | 0.038 | 0.244 | 0.003 | 755 | 13.6 |
| 1.8 | 0.008 | 0.134 | 0.001 | 0.028 | 0.036 | 0.254 | 0.002 | 755 | 13.3 |
| 2.0 | 0.008 | 0.111 | 0.001 | 0.028 | 0.031 | 0.262 | 0.002 | 726 | 12.5 |
| 2.2 | 0.007 | 0.082 | 0.001 | 0.024 | 0.024 | 0.238 | 0.001 | 693 | 11.6 |
| 2.4 | 0.007 | 0.054 | 0.001 | 0.022 | 0.017 | 0.218 | 0.001 | 780 | 12.3 |
| 2.6 | 0.011 | 0.066 | 0.001 | 0.035 | 0.021 | 0.396 | 0.001 | 1110 | 16.5 |
| 2.8 | 0.012 | 0.082 | 0.002 | 0.044 | 0.027 | 0.685 | 0.001 | 1680 | 23.4 |
| 3.0 | 0.009 | 0.067 | 0.001 | 0.033 | 0.024 | 0.947 | 0.001 | 2510 | 32.6 |
| 3.2 | 0.009 | 0.042 | 0.002 | 0.020 | 0.018 | 1.600 | 0.001 | 3670 | 45.3 |
| 3.4 | 0.011 | 0.032 | 0.003 | 0.016 | 0.017 | 2.416 | 0.001 | 4840 | 58.4 |
| 3.6 | 0.009 | 0.034 | 0.005 | 0.017 | 0.020 | 2.644 | 0.001 | 5550 | 66.6 |
| 3.8 | 0.006 | 0.044 | 0.005 | 0.022 | 0.025 | 2.628 | 0.001 | 5790 | 69.7 |
| 4.0 | 0.006 | 0.053 | 0.006 | 0.025 | 0.029 | 2.726 | 0.002 | 5780 | 69.7 |
| 4.2 | 0.004 | 0.055 | 0.005 | 0.026 | 0.029 | 2.515 | 0.002 | 5530 | 66.9 |
| 4.4 | 0.004 | 0.057 | 0.005 | 0.030 | 0.028 | 2.314 | 0.002 | 5120 | 62.4 |
| 4.6 | 0.004 | 0.068 | 0.005 | 0.033 | 0.028 | 2.131 | 0.001 | 4610 | 56.9 |
| 4.8 | 0.003 | 0.110 | 0.004 | 0.032 | 0.029 | 1.761 | 0.002 | 3970 | 50 |
| 5.0 | 0.002 | 0.165 | 0.003 | 0.033 | 0.031 | 1.378 | 0.002 | 3270 | 42.5 |
| 5.2 | 0.001 | 0.181 | 0.002 | 0.033 | 0.028 | 1.002 | 0.002 | 2690 | 36.6 |
| 5.4 | 0.001 | 0.218 | 0.002 | 0.045 | 0.031 | 0.962 | 0.001 | 2310 | 33 |
| 5.6 | 0.002 | 0.216 | 0.001 | 0.070 | 0.026 | 0.779 | 0.001 | 1970 | 29.9 |
| 5.8 | 0.002 | 0.211 | 0.001 | 0.108 | 0.021 | 0.561 | 0.001 | 1530 | 25.2 |
| 6.0 | 0.002 | 0.176 | 0.000 | 0.110 | 0.015 | 0.369 | 0.001 | 1020 | 18.1 |
| 6.2 | 0.001 | 0.060 | 0.000 | 0.041 | 0.005 | 0.112 | 0.000 | 510 | 9.49 |
| 6.4 | 0.000 | 0.005 | 0.000 | 0.004 | 0.000 | 0.009 | 0.000 | 169 | 3.23 |
| 12.8 | 0.004 | 0.000 | 0.000 | 0.000 | 0.000 | 0.000 | 0.000 | 88.1 | 4.9 |
| 13.0 | 0.097 | 0.000 | 0.000 | 0.001 | 0.003 | 0.005 | 0.000 | 312 | 17.4 |
| 13.2 | 0.516 | 0.000 | 0.000 | 0.008 | 0.015 | 0.025 | 0.002 | 650 | 36.3 |
| 13.4 | 0.784 | 0.000 | 0.000 | 0.017 | 0.024 | 0.033 | 0.003 | 824 | 46.3 |
| 13.6 | 0.487 | 0.000 | 0.000 | 0.018 | 0.014 | 0.017 | 0.002 | 669 | 37.8 |
| 13.8 | 0.190 | 0.000 | 0.000 | 0.012 | 0.004 | 0.005 | 0.001 | 368 | 20.9 |
| 14.0 | 0.050 | 0.000 | 0.000 | 0.004 | 0.001 | 0.001 | 0.000 | 145 | 8.31 |
| 14.2 | 0.005 | 0.000 | 0.000 | 0.001 | 0.000 | 0.000 | 0.000 | 40.9 | 2.36 |

The peaks at 1.5 keV are below. A peak's place in LAK is the energy that has the same share of the electrons above it.

| Phase | Binding energy (eV) | In LAK (eV) | Height (b/eV per atom) | Made of |
| --- | --- | --- | --- | --- |
| Ag2Se | 3.9 ± <0.1 | 3.9 | 5820 | Ag d 98% |
| Ag2Se | 13.4 ± 0.1 | 13.3 | 824 | Se s 91% |

### B2S3, a competing phase

In r²SCAN, on a 7×3×2 mesh, the highest filled level is at 1.6150 eV. The settings and the last cycles are below, and then, as a sample of VASP's projections, those of the highest filled band at the first k-point. The atoms are 16 B, 24 S, in that order.

```
ENCUT = 500
ISMEAR = 0
SIGMA = 0.03
METAGGA = R2SCAN
LORBIT = 1
RWIGS = 0.85 1.1

       N       E                     dE             d eps       ncg     rms          rms(c)
DAV:   6    -0.329206517750E+03   -0.29187E-04   -0.42746E-04  5384   0.694E-02    0.762E-02
DAV:   7    -0.329206556025E+03   -0.38274E-04   -0.12153E-04  4152   0.333E-02
   1 F= -.32920656E+03 E0= -.32920656E+03  d E =-.640092E-18

band    96 # energy    1.61501847 # occ.  2.00000000
ion      s     py     pz     px    dxy    dyz    dz2    dxz  x2-y2    tot
    1  0.000  0.000  0.000  0.000  0.000  0.000  0.000  0.000  0.000  0.000
    2  0.000  0.000  0.000  0.000  0.001  0.000  0.000  0.000  0.000  0.001
    3  0.000  0.000  0.000  0.000  0.000  0.000  0.000  0.000  0.000  0.000
    4  0.000  0.000  0.000  0.000  0.001  0.000  0.000  0.000  0.000  0.001
    5  0.000  0.000  0.000  0.000  0.001  0.000  0.000  0.000  0.000  0.001
    6  0.000  0.000  0.000  0.000  0.000  0.000  0.000  0.000  0.000  0.000
    7  0.000  0.000  0.000  0.000  0.000  0.000  0.000  0.000  0.000  0.001
    8  0.000  0.000  0.000  0.000  0.000  0.000  0.000  0.000  0.000  0.001
    9  0.000  0.000  0.000  0.000  0.001  0.000  0.000  0.000  0.000  0.001
   10  0.000  0.000  0.000  0.000  0.000  0.000  0.000  0.000  0.000  0.001
   11  0.000  0.000  0.000  0.000  0.000  0.000  0.000  0.000  0.000  0.000
   12  0.000  0.000  0.000  0.000  0.000  0.000  0.000  0.000  0.000  0.000
   13  0.000  0.000  0.000  0.000  0.000  0.000  0.000  0.000  0.000  0.000
   14  0.000  0.000  0.000  0.000  0.000  0.000  0.000  0.000  0.000  0.000
   15  0.000  0.000  0.000  0.000  0.000  0.000  0.000  0.000  0.000  0.000
   16  0.000  0.000  0.000  0.000  0.000  0.000  0.000  0.000  0.000  0.001
   17  0.000  0.000  0.000  0.001  0.000  0.000  0.000  0.000  0.000  0.002
   18  0.000  0.000  0.008  0.066  0.000  0.000  0.000  0.000  0.000  0.074
   19  0.000  0.000  0.001  0.005  0.000  0.000  0.000  0.000  0.000  0.006
   20  0.000  0.000  0.000  0.001  0.000  0.000  0.000  0.000  0.000  0.002
   21  0.000  0.000  0.001  0.005  0.000  0.000  0.000  0.000  0.000  0.006
   22  0.000  0.000  0.002  0.007  0.000  0.000  0.000  0.000  0.000  0.010
   23  0.000  0.000  0.001  0.005  0.000  0.000  0.000  0.000  0.000  0.006
   24  0.000  0.001  0.008  0.041  0.000  0.000  0.000  0.000  0.000  0.050
   25  0.000  0.000  0.002  0.007  0.000  0.000  0.000  0.000  0.000  0.010
   26  0.000  0.001  0.008  0.041  0.000  0.000  0.000  0.000  0.000  0.050
   27  0.000  0.000  0.002  0.007  0.000  0.000  0.000  0.000  0.000  0.010
   28  0.000  0.000  0.000  0.001  0.000  0.000  0.000  0.000  0.000  0.002
   29  0.000  0.000  0.008  0.066  0.000  0.000  0.000  0.000  0.000  0.074
   30  0.000  0.001  0.008  0.041  0.000  0.000  0.000  0.000  0.000  0.050
   31  0.000  0.000  0.001  0.001  0.000  0.000  0.000  0.000  0.000  0.002
   32  0.000  0.000  0.001  0.001  0.000  0.000  0.000  0.000  0.000  0.002
   33  0.000  0.000  0.001  0.001  0.000  0.000  0.000  0.000  0.000  0.002
   34  0.000  0.000  0.008  0.066  0.000  0.000  0.000  0.000  0.000  0.074
   35  0.000  0.000  0.001  0.001  0.000  0.000  0.000  0.000  0.000  0.002
   36  0.000  0.000  0.008  0.066  0.000  0.000  0.000  0.000  0.000  0.074
   37  0.000  0.000  0.001  0.005  0.000  0.000  0.000  0.000  0.000  0.006
   38  0.000  0.000  0.002  0.007  0.000  0.000  0.000  0.000  0.000  0.010
   39  0.000  0.000  0.000  0.001  0.000  0.000  0.000  0.000  0.000  0.002
   40  0.000  0.001  0.008  0.041  0.000  0.000  0.000  0.000  0.000  0.050
tot    0.001  0.004  0.086  0.488  0.004  0.001  0.001  0.001  0.000  0.587
```

In LAK, on a 7×3×2 mesh, the highest filled level is at 1.5686 eV. The settings and the last cycles are below, and then, as a sample of VASP's projections, those of the highest filled band at the first k-point. The atoms are 16 B, 24 S, in that order.

```
ENCUT = 500
ISMEAR = 0
SIGMA = 0.03
METAGGA = LAK
LORBIT = 1
RWIGS = 0.85 1.1

       N       E                     dE             d eps       ncg     rms          rms(c)
DAV:   8    -0.184686416979E+03    0.55832E-04   -0.92165E-05  3744   0.349E-02    0.529E-02
DAV:   9    -0.184686410490E+03    0.64890E-05   -0.32455E-05  2864   0.234E-02
   1 F= -.18468641E+03 E0= -.18468641E+03  d E =-.173952E-16

band    96 # energy    1.56857388 # occ.  2.00000000
ion      s     py     pz     px    dxy    dyz    dz2    dxz  x2-y2    tot
    1  0.000  0.000  0.000  0.000  0.000  0.000  0.000  0.000  0.000  0.000
    2  0.000  0.000  0.000  0.000  0.001  0.000  0.000  0.000  0.000  0.001
    3  0.000  0.000  0.000  0.000  0.000  0.000  0.000  0.000  0.000  0.000
    4  0.000  0.000  0.000  0.000  0.001  0.000  0.000  0.000  0.000  0.001
    5  0.000  0.000  0.000  0.000  0.001  0.000  0.000  0.000  0.000  0.001
    6  0.000  0.000  0.000  0.000  0.000  0.000  0.000  0.000  0.000  0.000
    7  0.000  0.000  0.000  0.000  0.000  0.000  0.000  0.000  0.000  0.001
    8  0.000  0.000  0.000  0.000  0.000  0.000  0.000  0.000  0.000  0.001
    9  0.000  0.000  0.000  0.000  0.001  0.000  0.000  0.000  0.000  0.001
   10  0.000  0.000  0.000  0.000  0.000  0.000  0.000  0.000  0.000  0.001
   11  0.000  0.000  0.000  0.000  0.000  0.000  0.000  0.000  0.000  0.000
   12  0.000  0.000  0.000  0.000  0.000  0.000  0.000  0.000  0.000  0.000
   13  0.000  0.000  0.000  0.000  0.000  0.000  0.000  0.000  0.000  0.000
   14  0.000  0.000  0.000  0.000  0.000  0.000  0.000  0.000  0.000  0.000
   15  0.000  0.000  0.000  0.000  0.000  0.000  0.000  0.000  0.000  0.000
   16  0.000  0.000  0.000  0.000  0.000  0.000  0.000  0.000  0.000  0.001
   17  0.000  0.000  0.000  0.001  0.000  0.000  0.000  0.000  0.000  0.002
   18  0.000  0.000  0.008  0.066  0.000  0.000  0.000  0.000  0.000  0.074
   19  0.000  0.000  0.001  0.005  0.000  0.000  0.000  0.000  0.000  0.006
   20  0.000  0.000  0.000  0.001  0.000  0.000  0.000  0.000  0.000  0.002
   21  0.000  0.000  0.001  0.005  0.000  0.000  0.000  0.000  0.000  0.006
   22  0.000  0.000  0.002  0.007  0.000  0.000  0.000  0.000  0.000  0.010
   23  0.000  0.000  0.001  0.005  0.000  0.000  0.000  0.000  0.000  0.006
   24  0.000  0.001  0.008  0.041  0.000  0.000  0.000  0.000  0.000  0.050
   25  0.000  0.000  0.002  0.007  0.000  0.000  0.000  0.000  0.000  0.010
   26  0.000  0.001  0.008  0.041  0.000  0.000  0.000  0.000  0.000  0.050
   27  0.000  0.000  0.002  0.007  0.000  0.000  0.000  0.000  0.000  0.010
   28  0.000  0.000  0.000  0.001  0.000  0.000  0.000  0.000  0.000  0.002
   29  0.000  0.000  0.008  0.066  0.000  0.000  0.000  0.000  0.000  0.074
   30  0.000  0.001  0.008  0.041  0.000  0.000  0.000  0.000  0.000  0.050
   31  0.000  0.000  0.002  0.001  0.000  0.000  0.000  0.000  0.000  0.002
   32  0.000  0.000  0.002  0.001  0.000  0.000  0.000  0.000  0.000  0.002
   33  0.000  0.000  0.002  0.001  0.000  0.000  0.000  0.000  0.000  0.002
   34  0.000  0.000  0.008  0.066  0.000  0.000  0.000  0.000  0.000  0.074
   35  0.000  0.000  0.002  0.001  0.000  0.000  0.000  0.000  0.000  0.002
   36  0.000  0.000  0.008  0.066  0.000  0.000  0.000  0.000  0.000  0.074
   37  0.000  0.000  0.001  0.005  0.000  0.000  0.000  0.000  0.000  0.006
   38  0.000  0.000  0.002  0.007  0.000  0.000  0.000  0.000  0.000  0.010
   39  0.000  0.000  0.000  0.001  0.000  0.000  0.000  0.000  0.000  0.002
   40  0.000  0.001  0.008  0.041  0.000  0.000  0.000  0.000  0.000  0.050
tot    0.001  0.004  0.087  0.487  0.004  0.001  0.001  0.001  0.000  0.586
```

The filled states of r²SCAN, per eV and atom, summed from VASP's projections with a Gaussian of standard deviation 0.15 eV, and the two spectra in barns per eV and atom, are below. Rows with next to no filled states are left out.

| Binding energy (eV) | B s | B p | B d | S s | S p | S d | At 1.5 keV | At 6 keV |
| --- | --- | --- | --- | --- | --- | --- | --- | --- |
| -0.2 | 0.000 | 0.000 | 0.000 | 0.000 | 0.009 | 0.000 | 16.1 | 0.157 |
| 0.0 | 0.000 | 0.001 | 0.001 | 0.000 | 0.084 | 0.000 | 43.9 | 0.432 |
| 0.2 | 0.000 | 0.002 | 0.002 | 0.001 | 0.224 | 0.000 | 78.1 | 0.772 |
| 0.4 | 0.000 | 0.003 | 0.002 | 0.001 | 0.263 | 0.001 | 102 | 1.03 |
| 0.6 | 0.000 | 0.007 | 0.002 | 0.002 | 0.250 | 0.001 | 118 | 1.25 |
| 0.8 | 0.002 | 0.025 | 0.003 | 0.007 | 0.315 | 0.003 | 141 | 1.58 |
| 1.0 | 0.003 | 0.045 | 0.004 | 0.013 | 0.393 | 0.005 | 161 | 1.9 |
| 1.2 | 0.003 | 0.051 | 0.004 | 0.015 | 0.365 | 0.005 | 167 | 2.04 |
| 1.4 | 0.004 | 0.051 | 0.003 | 0.015 | 0.329 | 0.005 | 166 | 2.1 |
| 1.6 | 0.005 | 0.060 | 0.003 | 0.019 | 0.353 | 0.006 | 170 | 2.2 |
| 1.8 | 0.006 | 0.068 | 0.003 | 0.020 | 0.382 | 0.008 | 174 | 2.26 |
| 2.0 | 0.006 | 0.067 | 0.002 | 0.018 | 0.353 | 0.008 | 169 | 2.2 |
| 2.2 | 0.006 | 0.064 | 0.002 | 0.018 | 0.326 | 0.007 | 154 | 2.01 |
| 2.4 | 0.005 | 0.057 | 0.001 | 0.015 | 0.281 | 0.006 | 131 | 1.69 |
| 2.6 | 0.003 | 0.045 | 0.001 | 0.008 | 0.209 | 0.005 | 107 | 1.33 |
| 2.8 | 0.003 | 0.045 | 0.001 | 0.005 | 0.175 | 0.005 | 92.8 | 1.13 |
| 3.0 | 0.005 | 0.061 | 0.001 | 0.008 | 0.203 | 0.007 | 92.3 | 1.15 |
| 3.2 | 0.008 | 0.064 | 0.001 | 0.011 | 0.202 | 0.008 | 91.3 | 1.19 |
| 3.4 | 0.008 | 0.053 | 0.001 | 0.010 | 0.161 | 0.007 | 82.4 | 1.11 |
| 3.6 | 0.007 | 0.039 | 0.001 | 0.008 | 0.118 | 0.005 | 76.9 | 1.1 |
| 3.8 | 0.011 | 0.046 | 0.001 | 0.014 | 0.146 | 0.006 | 86 | 1.33 |
| 4.0 | 0.016 | 0.054 | 0.001 | 0.024 | 0.182 | 0.008 | 101 | 1.68 |
| 4.2 | 0.017 | 0.045 | 0.001 | 0.028 | 0.173 | 0.006 | 108 | 1.92 |
| 4.4 | 0.018 | 0.027 | 0.001 | 0.033 | 0.140 | 0.004 | 106 | 2 |
| 4.6 | 0.018 | 0.026 | 0.001 | 0.035 | 0.134 | 0.003 | 97.9 | 1.89 |
| 4.8 | 0.013 | 0.033 | 0.001 | 0.024 | 0.119 | 0.004 | 87 | 1.66 |
| 5.0 | 0.011 | 0.031 | 0.000 | 0.018 | 0.096 | 0.004 | 83.9 | 1.6 |
| 5.2 | 0.022 | 0.034 | 0.001 | 0.033 | 0.127 | 0.005 | 92.1 | 1.77 |
| 5.4 | 0.027 | 0.042 | 0.001 | 0.034 | 0.150 | 0.006 | 91.6 | 1.72 |
| 5.6 | 0.015 | 0.033 | 0.000 | 0.014 | 0.099 | 0.004 | 75.3 | 1.31 |
| 5.8 | 0.011 | 0.038 | 0.000 | 0.008 | 0.099 | 0.004 | 61.7 | 0.977 |
| 6.0 | 0.015 | 0.035 | 0.000 | 0.010 | 0.098 | 0.004 | 57.9 | 0.908 |
| 6.2 | 0.023 | 0.029 | 0.000 | 0.014 | 0.097 | 0.004 | 52.6 | 0.867 |
| 6.4 | 0.013 | 0.013 | 0.000 | 0.008 | 0.046 | 0.002 | 39.8 | 0.694 |
| 6.6 | 0.009 | 0.006 | 0.000 | 0.006 | 0.024 | 0.001 | 31 | 0.567 |
| 6.8 | 0.015 | 0.008 | 0.000 | 0.008 | 0.035 | 0.002 | 35.7 | 0.664 |
| 7.0 | 0.028 | 0.013 | 0.000 | 0.014 | 0.062 | 0.003 | 48.3 | 0.89 |
| 7.2 | 0.039 | 0.014 | 0.000 | 0.016 | 0.076 | 0.004 | 55.8 | 1.01 |
| 7.4 | 0.041 | 0.012 | 0.000 | 0.014 | 0.072 | 0.004 | 49.3 | 0.877 |
| 7.6 | 0.016 | 0.004 | 0.000 | 0.005 | 0.027 | 0.002 | 35.9 | 0.619 |
| 7.8 | 0.012 | 0.003 | 0.000 | 0.003 | 0.021 | 0.001 | 36.6 | 0.597 |
| 8.0 | 0.047 | 0.013 | 0.000 | 0.010 | 0.084 | 0.004 | 54.3 | 0.856 |
| 8.2 | 0.066 | 0.017 | 0.000 | 0.013 | 0.114 | 0.006 | 63.4 | 0.984 |
| 8.4 | 0.042 | 0.010 | 0.000 | 0.007 | 0.071 | 0.003 | 48.8 | 0.748 |
| 8.6 | 0.013 | 0.003 | 0.000 | 0.002 | 0.021 | 0.001 | 24.6 | 0.372 |
| 8.8 | 0.001 | 0.000 | 0.000 | 0.000 | 0.002 | 0.000 | 7.99 | 0.12 |
| 11.8 | 0.000 | 0.001 | 0.000 | 0.006 | 0.000 | 0.000 | 40.8 | 1.39 |
| 12.0 | 0.000 | 0.007 | 0.001 | 0.077 | 0.001 | 0.000 | 109 | 3.71 |
| 12.2 | 0.000 | 0.015 | 0.001 | 0.177 | 0.003 | 0.000 | 193 | 6.58 |
| 12.4 | 0.001 | 0.018 | 0.001 | 0.182 | 0.005 | 0.000 | 282 | 9.59 |
| 12.6 | 0.002 | 0.036 | 0.002 | 0.351 | 0.011 | 0.000 | 365 | 12.4 |
| 12.8 | 0.003 | 0.035 | 0.001 | 0.337 | 0.010 | 0.001 | 384 | 13 |
| 13.0 | 0.005 | 0.027 | 0.001 | 0.274 | 0.007 | 0.001 | 332 | 11.2 |
| 13.2 | 0.006 | 0.015 | 0.001 | 0.167 | 0.004 | 0.001 | 272 | 9.19 |
| 13.4 | 0.016 | 0.015 | 0.001 | 0.196 | 0.007 | 0.001 | 255 | 8.56 |
| 13.6 | 0.021 | 0.016 | 0.001 | 0.221 | 0.009 | 0.001 | 255 | 8.53 |
| 13.8 | 0.019 | 0.010 | 0.000 | 0.162 | 0.008 | 0.001 | 249 | 8.29 |
| 14.0 | 0.029 | 0.011 | 0.001 | 0.207 | 0.010 | 0.001 | 245 | 8.14 |
| 14.2 | 0.029 | 0.009 | 0.001 | 0.199 | 0.009 | 0.001 | 216 | 7.16 |
| 14.4 | 0.014 | 0.003 | 0.000 | 0.084 | 0.004 | 0.001 | 167 | 5.51 |
| 14.6 | 0.019 | 0.002 | 0.000 | 0.086 | 0.006 | 0.001 | 165 | 5.41 |
| 14.8 | 0.041 | 0.004 | 0.001 | 0.176 | 0.012 | 0.001 | 215 | 6.99 |
| 15.0 | 0.053 | 0.003 | 0.001 | 0.223 | 0.014 | 0.001 | 239 | 7.79 |
| 15.2 | 0.039 | 0.001 | 0.001 | 0.162 | 0.009 | 0.001 | 191 | 6.22 |
| 15.4 | 0.013 | 0.000 | 0.000 | 0.054 | 0.003 | 0.000 | 103 | 3.34 |
| 15.6 | 0.001 | 0.000 | 0.000 | 0.006 | 0.000 | 0.000 | 35.6 | 1.16 |

The peaks at 1.5 keV are below. A peak's place in LAK is the energy that has the same share of the electrons above it.

| Phase | Binding energy (eV) | In LAK (eV) | Height (b/eV per atom) | Made of |
| --- | --- | --- | --- | --- |
| B2S3 | 1.8 ± <0.1 | 1.8 | 174 | S p 85%, S s 13% |
| B2S3 | 4.2 ± <0.1 | 4.2 | 108 | S p 62%, S s 32% |
| B2S3 | 5.3 ± <0.1 | 5.3 | 94.2 | S p 55%, S s 37% |
| B2S3 | 7.2 ± 0.1 | 7.3 | 55.8 | S p 48%, S s 30%, B s 21% |
| B2S3 | 8.2 ± 0.1 | 8.3 | 63.4 | S p 55%, B s 27%, S s 19% |
| B2S3 | 12.7 ± 0.1 | 12.8 | 385 | S s 99% |
| B2S3 | 15.0 ± 0.2 | 15.2 | 239 | S s 92% |

### AlAgSe2, a competing phase

In r²SCAN, on a 5×5×5 mesh, the highest filled level is at 2.8642 eV. The settings and the last cycles are below, and then, as a sample of VASP's projections, those of the highest filled band at the first k-point. The atoms are 2 Al, 4 Se, 2 Ag, in that order.

```
ENCUT = 500
ISMEAR = 0
SIGMA = 0.03
METAGGA = R2SCAN
LORBIT = 1
RWIGS = 1.21 1.2 1.45

       N       E                     dE             d eps       ncg     rms          rms(c)
DAV:   9    -0.115160506708E+03   -0.86157E-05   -0.65469E-05  1748   0.104E-01    0.101E-02
DAV:  10    -0.115160504176E+03    0.25317E-05   -0.80461E-06  1004   0.558E-02
   1 F= -.11516050E+03 E0= -.11516050E+03  d E =-.370002E-39

band    34 # energy    2.86422204 # occ.  2.00000000
ion      s     py     pz     px    dxy    dyz    dz2    dxz  x2-y2  fy3x2   fxyz   fyz2    fz3   fxz2   fzx2    fx3    tot
    1  0.000  0.000  0.001  0.000  0.010  0.000  0.000  0.000  0.001  0.000  0.000  0.000  0.001  0.000  0.000  0.000  0.013
    2  0.000  0.000  0.001  0.000  0.010  0.000  0.000  0.000  0.001  0.000  0.000  0.000  0.001  0.000  0.000  0.000  0.013
    3  0.000  0.002  0.096  0.000  0.000  0.000  0.000  0.001  0.000  0.000  0.000  0.000  0.000  0.000  0.000  0.000  0.099
    4  0.000  0.000  0.096  0.002  0.000  0.001  0.000  0.000  0.000  0.000  0.000  0.000  0.000  0.000  0.000  0.000  0.099
    5  0.000  0.002  0.096  0.000  0.000  0.000  0.000  0.001  0.000  0.000  0.000  0.000  0.000  0.000  0.000  0.000  0.099
    6  0.000  0.000  0.096  0.002  0.000  0.001  0.000  0.000  0.000  0.000  0.000  0.000  0.000  0.000  0.000  0.000  0.099
    7  0.000  0.000  0.004  0.000  0.114  0.000  0.000  0.000  0.016  0.000  0.000  0.000  0.000  0.000  0.000  0.000  0.134
    8  0.000  0.000  0.004  0.000  0.114  0.000  0.000  0.000  0.016  0.000  0.000  0.000  0.000  0.000  0.000  0.000  0.134
tot    0.000  0.003  0.393  0.003  0.247  0.002  0.000  0.002  0.035  0.000  0.000  0.000  0.002  0.000  0.000  0.000  0.688
```

In LAK, on a 5×5×5 mesh, the highest filled level is at 3.0310 eV. The settings and the last cycles are below, and then, as a sample of VASP's projections, those of the highest filled band at the first k-point. The atoms are 2 Al, 4 Se, 2 Ag, in that order.

```
ENCUT = 500
ISMEAR = 0
SIGMA = 0.03
METAGGA = LAK
LORBIT = 1
RWIGS = 1.21 1.2 1.45

       N       E                     dE             d eps       ncg     rms          rms(c)
DAV:   9     0.106787817202E+03    0.96747E-05   -0.25580E-05  1672   0.103E-01    0.102E-02
DAV:  10     0.106787817898E+03    0.69561E-06   -0.13715E-05  1036   0.302E-02
   1 F= 0.10678782E+03 E0= 0.10678782E+03  d E =-.896055E-15

band    34 # energy    3.03101563 # occ.  2.00000000
ion      s     py     pz     px    dxy    dyz    dz2    dxz  x2-y2  fy3x2   fxyz   fyz2    fz3   fxz2   fzx2    fx3    tot
    1  0.000  0.000  0.001  0.000  0.010  0.000  0.000  0.000  0.001  0.000  0.000  0.000  0.001  0.000  0.000  0.000  0.013
    2  0.000  0.000  0.001  0.000  0.010  0.000  0.000  0.000  0.001  0.000  0.000  0.000  0.001  0.000  0.000  0.000  0.013
    3  0.000  0.002  0.093  0.000  0.000  0.000  0.000  0.001  0.000  0.000  0.000  0.000  0.000  0.000  0.000  0.000  0.097
    4  0.000  0.000  0.093  0.002  0.000  0.001  0.000  0.000  0.000  0.000  0.000  0.000  0.000  0.000  0.000  0.000  0.097
    5  0.000  0.002  0.093  0.000  0.000  0.000  0.000  0.001  0.000  0.000  0.000  0.000  0.000  0.000  0.000  0.000  0.097
    6  0.000  0.000  0.093  0.002  0.000  0.001  0.000  0.000  0.000  0.000  0.000  0.000  0.000  0.000  0.000  0.000  0.097
    7  0.000  0.000  0.004  0.000  0.116  0.000  0.000  0.000  0.017  0.000  0.000  0.000  0.001  0.000  0.000  0.000  0.137
    8  0.000  0.000  0.004  0.000  0.116  0.000  0.000  0.000  0.017  0.000  0.000  0.000  0.001  0.000  0.000  0.000  0.137
tot    0.000  0.004  0.383  0.004  0.252  0.002  0.000  0.002  0.037  0.000  0.000  0.000  0.002  0.000  0.000  0.000  0.687
```

The filled states of r²SCAN, per eV and atom, summed from VASP's projections with a Gaussian of standard deviation 0.15 eV, and the two spectra in barns per eV and atom, are below. Rows with next to no filled states are left out.

| Binding energy (eV) | Al s | Al p | Al d | Se s | Se p | Se d | Ag s | Ag p | Ag d | At 1.5 keV | At 6 keV |
| --- | --- | --- | --- | --- | --- | --- | --- | --- | --- | --- | --- |
| -0.2 | 0.000 | 0.000 | 0.000 | 0.000 | 0.009 | 0.000 | 0.000 | 0.001 | 0.007 | 110 | 2.01 |
| 0.0 | 0.000 | 0.001 | 0.003 | 0.001 | 0.083 | 0.001 | 0.000 | 0.005 | 0.063 | 307 | 5.59 |
| 0.2 | 0.001 | 0.005 | 0.007 | 0.002 | 0.222 | 0.002 | 0.001 | 0.016 | 0.170 | 553 | 10.1 |
| 0.4 | 0.002 | 0.008 | 0.008 | 0.005 | 0.276 | 0.003 | 0.003 | 0.022 | 0.217 | 708 | 13 |
| 0.6 | 0.002 | 0.009 | 0.007 | 0.006 | 0.237 | 0.002 | 0.003 | 0.021 | 0.195 | 739 | 13.5 |
| 0.8 | 0.003 | 0.010 | 0.006 | 0.006 | 0.209 | 0.002 | 0.005 | 0.020 | 0.188 | 759 | 13.8 |
| 1.0 | 0.004 | 0.015 | 0.007 | 0.008 | 0.245 | 0.003 | 0.006 | 0.024 | 0.245 | 828 | 14.8 |
| 1.2 | 0.005 | 0.019 | 0.006 | 0.010 | 0.239 | 0.003 | 0.006 | 0.024 | 0.280 | 898 | 15.7 |
| 1.4 | 0.007 | 0.019 | 0.006 | 0.011 | 0.217 | 0.003 | 0.005 | 0.023 | 0.295 | 918 | 15.7 |
| 1.6 | 0.010 | 0.017 | 0.006 | 0.011 | 0.201 | 0.003 | 0.004 | 0.024 | 0.311 | 865 | 14.5 |
| 1.8 | 0.006 | 0.012 | 0.004 | 0.008 | 0.135 | 0.002 | 0.004 | 0.017 | 0.243 | 760 | 12.3 |
| 2.0 | 0.002 | 0.011 | 0.003 | 0.003 | 0.083 | 0.002 | 0.005 | 0.008 | 0.190 | 770 | 11.8 |
| 2.2 | 0.002 | 0.026 | 0.005 | 0.002 | 0.137 | 0.003 | 0.014 | 0.004 | 0.351 | 1060 | 15.3 |
| 2.4 | 0.004 | 0.035 | 0.007 | 0.003 | 0.176 | 0.005 | 0.020 | 0.004 | 0.609 | 1550 | 21.4 |
| 2.6 | 0.006 | 0.032 | 0.006 | 0.004 | 0.151 | 0.005 | 0.016 | 0.004 | 0.904 | 2000 | 26.7 |
| 2.8 | 0.005 | 0.021 | 0.004 | 0.003 | 0.115 | 0.005 | 0.013 | 0.003 | 1.067 | 2220 | 29.2 |
| 3.0 | 0.004 | 0.026 | 0.006 | 0.003 | 0.179 | 0.004 | 0.016 | 0.005 | 0.846 | 2220 | 30.2 |
| 3.2 | 0.005 | 0.037 | 0.009 | 0.003 | 0.302 | 0.004 | 0.030 | 0.009 | 0.818 | 2290 | 32.7 |
| 3.4 | 0.005 | 0.038 | 0.009 | 0.004 | 0.365 | 0.005 | 0.037 | 0.012 | 0.922 | 2510 | 36.6 |
| 3.6 | 0.006 | 0.034 | 0.008 | 0.004 | 0.398 | 0.005 | 0.031 | 0.012 | 1.148 | 2650 | 38.6 |
| 3.8 | 0.005 | 0.034 | 0.007 | 0.003 | 0.383 | 0.004 | 0.025 | 0.011 | 1.025 | 2380 | 35 |
| 4.0 | 0.004 | 0.033 | 0.005 | 0.002 | 0.297 | 0.002 | 0.022 | 0.010 | 0.553 | 1770 | 27 |
| 4.2 | 0.003 | 0.036 | 0.003 | 0.002 | 0.268 | 0.001 | 0.025 | 0.008 | 0.336 | 1200 | 19.6 |
| 4.4 | 0.004 | 0.040 | 0.002 | 0.003 | 0.248 | 0.001 | 0.026 | 0.006 | 0.232 | 783 | 13.7 |
| 4.6 | 0.003 | 0.021 | 0.001 | 0.001 | 0.122 | 0.000 | 0.015 | 0.002 | 0.095 | 441 | 8.18 |
| 4.8 | 0.006 | 0.004 | 0.000 | 0.001 | 0.030 | 0.000 | 0.004 | 0.000 | 0.016 | 210 | 4.22 |
| 5.0 | 0.015 | 0.003 | 0.000 | 0.003 | 0.036 | 0.000 | 0.005 | 0.000 | 0.013 | 146 | 3.35 |
| 5.2 | 0.036 | 0.006 | 0.001 | 0.008 | 0.077 | 0.001 | 0.005 | 0.001 | 0.033 | 186 | 4.45 |
| 5.4 | 0.053 | 0.007 | 0.001 | 0.012 | 0.104 | 0.001 | 0.004 | 0.002 | 0.042 | 225 | 5.48 |
| 5.6 | 0.050 | 0.005 | 0.001 | 0.010 | 0.088 | 0.001 | 0.002 | 0.002 | 0.026 | 229 | 5.75 |
| 5.8 | 0.070 | 0.005 | 0.001 | 0.009 | 0.101 | 0.002 | 0.001 | 0.002 | 0.016 | 227 | 5.9 |
| 6.0 | 0.099 | 0.005 | 0.001 | 0.010 | 0.128 | 0.003 | 0.001 | 0.002 | 0.014 | 212 | 5.63 |
| 6.2 | 0.067 | 0.002 | 0.000 | 0.005 | 0.080 | 0.002 | 0.000 | 0.001 | 0.008 | 154 | 4.11 |
| 6.4 | 0.021 | 0.000 | 0.000 | 0.001 | 0.024 | 0.001 | 0.000 | 0.000 | 0.002 | 77.1 | 2.04 |
| 6.6 | 0.003 | 0.000 | 0.000 | 0.000 | 0.003 | 0.000 | 0.000 | 0.000 | 0.000 | 25.2 | 0.666 |
| 12.4 | 0.000 | 0.000 | 0.000 | 0.010 | 0.000 | 0.000 | 0.000 | 0.000 | 0.000 | 145 | 8.43 |
| 12.6 | 0.000 | 0.005 | 0.002 | 0.196 | 0.000 | 0.000 | 0.001 | 0.002 | 0.003 | 462 | 26.8 |
| 12.8 | 0.002 | 0.022 | 0.007 | 0.835 | 0.001 | 0.000 | 0.006 | 0.008 | 0.011 | 850 | 49.3 |
| 13.0 | 0.008 | 0.022 | 0.007 | 0.883 | 0.001 | 0.000 | 0.008 | 0.008 | 0.011 | 959 | 55.5 |
| 13.2 | 0.015 | 0.009 | 0.003 | 0.471 | 0.002 | 0.000 | 0.003 | 0.004 | 0.006 | 760 | 43.9 |
| 13.4 | 0.020 | 0.004 | 0.001 | 0.334 | 0.002 | 0.000 | 0.002 | 0.003 | 0.004 | 534 | 30.7 |
| 13.6 | 0.022 | 0.002 | 0.001 | 0.289 | 0.002 | 0.000 | 0.003 | 0.002 | 0.003 | 374 | 21.4 |
| 13.8 | 0.012 | 0.001 | 0.000 | 0.147 | 0.001 | 0.000 | 0.002 | 0.001 | 0.001 | 225 | 12.9 |
| 14.0 | 0.003 | 0.000 | 0.000 | 0.036 | 0.000 | 0.000 | 0.001 | 0.000 | 0.000 | 98.7 | 5.67 |
| 14.2 | 0.000 | 0.000 | 0.000 | 0.003 | 0.000 | 0.000 | 0.000 | 0.000 | 0.000 | 28.9 | 1.66 |

The peaks at 1.5 keV are below. A peak's place in LAK is the energy that has the same share of the electrons above it.

| Phase | Binding energy (eV) | In LAK (eV) | Height (b/eV per atom) | Made of |
| --- | --- | --- | --- | --- |
| AlAgSe2 | 1.4 ± <0.1 | 1.4 | 918 | Ag d 68%, Se p 27% |
| AlAgSe2 | 3.6 ± <0.1 | 3.6 | 2650 | Ag d 82%, Se p 16% |
| AlAgSe2 | 13.0 ± <0.1 | 13.0 | 959 | Se s 96% |

### AlAgS2, a competing phase

In r²SCAN, on a 6×6×5 mesh, the highest filled level is at 3.9752 eV. The settings and the last cycles are below, and then, as a sample of VASP's projections, those of the highest filled band at the first k-point. The atoms are 2 Al, 4 S, 2 Ag, in that order.

```
ENCUT = 500
ISMEAR = 0
SIGMA = 0.03
METAGGA = R2SCAN
LORBIT = 1
RWIGS = 1.21 1.1 1.45

       N       E                     dE             d eps       ncg     rms          rms(c)
DAV:   7    -0.913141232053E+02   -0.30404E-04   -0.82291E-05  6268   0.111E-01    0.117E-02
DAV:   8    -0.913141251547E+02   -0.19494E-05   -0.12429E-05  3704   0.460E-02
   1 F= -.91314125E+02 E0= -.91314125E+02  d E =-.131552E-76

band    34 # energy    3.97515638 # occ.  2.00000000
ion      s     py     pz     px    dxy    dyz    dz2    dxz  x2-y2  fy3x2   fxyz   fyz2    fz3   fxz2   fzx2    fx3    tot
    1  0.000  0.000  0.000  0.000  0.010  0.000  0.000  0.000  0.002  0.000  0.000  0.000  0.001  0.000  0.000  0.000  0.013
    2  0.000  0.000  0.000  0.000  0.010  0.000  0.000  0.000  0.002  0.000  0.000  0.000  0.001  0.000  0.000  0.000  0.013
    3  0.000  0.000  0.087  0.002  0.000  0.001  0.000  0.000  0.000  0.000  0.000  0.000  0.000  0.000  0.000  0.000  0.090
    4  0.000  0.002  0.087  0.000  0.000  0.000  0.000  0.001  0.000  0.000  0.000  0.000  0.000  0.000  0.000  0.000  0.090
    5  0.000  0.000  0.087  0.002  0.000  0.001  0.000  0.000  0.000  0.000  0.000  0.000  0.000  0.000  0.000  0.000  0.090
    6  0.000  0.002  0.087  0.000  0.000  0.000  0.000  0.001  0.000  0.000  0.000  0.000  0.000  0.000  0.000  0.000  0.090
    7 -0.000  0.000  0.003  0.000  0.134  0.000  0.000  0.000  0.028  0.000  0.000  0.000  0.000  0.000  0.000  0.000  0.166
    8 -0.000  0.000  0.003  0.000  0.134  0.000  0.000  0.000  0.028  0.000  0.000  0.000  0.000  0.000  0.000  0.000  0.166
tot    0.000  0.004  0.355  0.004  0.289  0.003  0.000  0.003  0.060  0.000  0.000  0.000  0.003  0.000  0.000  0.000  0.720
```

In LAK, on a 6×6×5 mesh, the highest filled level is at 4.0738 eV. The settings and the last cycles are below, and then, as a sample of VASP's projections, those of the highest filled band at the first k-point. The atoms are 2 Al, 4 S, 2 Ag, in that order.

```
ENCUT = 500
ISMEAR = 0
SIGMA = 0.03
METAGGA = LAK
LORBIT = 1
RWIGS = 1.21 1.1 1.45

       N       E                     dE             d eps       ncg     rms          rms(c)
DAV:   7     0.367369600213E+02   -0.68845E-04   -0.81498E-04  7174   0.286E-01    0.395E-02
DAV:   8     0.367369621274E+02    0.21061E-05   -0.14884E-05  3824   0.657E-02
   1 F= 0.36736962E+02 E0= 0.36736962E+02  d E =-.612863E-36

band    34 # energy    4.07384493 # occ.  2.00000000
ion      s     py     pz     px    dxy    dyz    dz2    dxz  x2-y2  fy3x2   fxyz   fyz2    fz3   fxz2   fzx2    fx3    tot
    1  0.000  0.000  0.000  0.000  0.010  0.000  0.000  0.000  0.002  0.000  0.000  0.000  0.001  0.000  0.000  0.000  0.013
    2  0.000  0.000  0.000  0.000  0.010  0.000  0.000  0.000  0.002  0.000  0.000  0.000  0.001  0.000  0.000  0.000  0.013
    3  0.000  0.000  0.083  0.003  0.000  0.001  0.000  0.000  0.000  0.000  0.000  0.000  0.000  0.000  0.000  0.000  0.087
    4  0.000  0.003  0.083  0.000  0.000  0.000  0.000  0.001  0.000  0.000  0.000  0.000  0.000  0.000  0.000  0.000  0.087
    5  0.000  0.000  0.083  0.003  0.000  0.001  0.000  0.000  0.000  0.000  0.000  0.000  0.000  0.000  0.000  0.000  0.087
    6  0.000  0.003  0.083  0.000  0.000  0.000  0.000  0.001  0.000  0.000  0.000  0.000  0.000  0.000  0.000  0.000  0.087
    7  0.000  0.000  0.004  0.000  0.141  0.000  0.000  0.000  0.030  0.000  0.000  0.000  0.001  0.000  0.000  0.000  0.174
    8  0.000  0.000  0.004  0.000  0.141  0.000  0.000  0.000  0.030  0.000  0.000  0.000  0.001  0.000  0.000  0.000  0.174
tot    0.000  0.005  0.341  0.005  0.301  0.003  0.000  0.003  0.063  0.000  0.000  0.000  0.003  0.000  0.000  0.000  0.724
```

The filled states of r²SCAN, per eV and atom, summed from VASP's projections with a Gaussian of standard deviation 0.15 eV, and the two spectra in barns per eV and atom, are below. Rows with next to no filled states are left out.

| Binding energy (eV) | Al s | Al p | Al d | S s | S p | S d | Ag s | Ag p | Ag d | At 1.5 keV | At 6 keV |
| --- | --- | --- | --- | --- | --- | --- | --- | --- | --- | --- | --- |
| -0.4 | 0.000 | 0.000 | 0.000 | 0.000 | 0.001 | 0.000 | 0.000 | 0.000 | 0.001 | 42.1 | 0.506 |
| -0.2 | 0.000 | 0.000 | 0.001 | 0.000 | 0.024 | 0.000 | 0.000 | 0.001 | 0.024 | 160 | 1.93 |
| 0.0 | 0.001 | 0.003 | 0.005 | 0.001 | 0.135 | 0.002 | 0.001 | 0.008 | 0.139 | 376 | 4.58 |
| 0.2 | 0.002 | 0.006 | 0.009 | 0.005 | 0.252 | 0.003 | 0.002 | 0.018 | 0.266 | 589 | 7.23 |
| 0.4 | 0.002 | 0.008 | 0.009 | 0.007 | 0.260 | 0.003 | 0.002 | 0.021 | 0.283 | 687 | 8.51 |
| 0.6 | 0.002 | 0.008 | 0.007 | 0.006 | 0.200 | 0.002 | 0.003 | 0.018 | 0.238 | 719 | 8.99 |
| 0.8 | 0.004 | 0.012 | 0.007 | 0.008 | 0.226 | 0.003 | 0.005 | 0.022 | 0.304 | 787 | 9.91 |
| 1.0 | 0.005 | 0.015 | 0.007 | 0.011 | 0.228 | 0.004 | 0.005 | 0.024 | 0.364 | 865 | 10.9 |
| 1.2 | 0.006 | 0.014 | 0.007 | 0.011 | 0.200 | 0.004 | 0.004 | 0.023 | 0.359 | 886 | 11.2 |
| 1.4 | 0.007 | 0.012 | 0.007 | 0.009 | 0.187 | 0.004 | 0.003 | 0.024 | 0.352 | 847 | 10.7 |
| 1.6 | 0.005 | 0.009 | 0.006 | 0.007 | 0.147 | 0.003 | 0.004 | 0.020 | 0.316 | 781 | 9.78 |
| 1.8 | 0.002 | 0.008 | 0.003 | 0.004 | 0.086 | 0.002 | 0.005 | 0.011 | 0.248 | 817 | 10.1 |
| 2.0 | 0.002 | 0.016 | 0.005 | 0.002 | 0.100 | 0.003 | 0.011 | 0.005 | 0.395 | 1150 | 13.9 |
| 2.2 | 0.004 | 0.028 | 0.007 | 0.002 | 0.142 | 0.005 | 0.016 | 0.004 | 0.791 | 1730 | 20.6 |
| 2.4 | 0.005 | 0.024 | 0.005 | 0.003 | 0.110 | 0.007 | 0.010 | 0.003 | 1.159 | 2130 | 25.1 |
| 2.6 | 0.004 | 0.013 | 0.003 | 0.002 | 0.061 | 0.006 | 0.005 | 0.002 | 1.064 | 1970 | 23.2 |
| 2.8 | 0.002 | 0.011 | 0.004 | 0.001 | 0.084 | 0.003 | 0.005 | 0.003 | 0.466 | 1490 | 17.6 |
| 3.0 | 0.003 | 0.027 | 0.010 | 0.002 | 0.233 | 0.003 | 0.014 | 0.009 | 0.427 | 1280 | 15.6 |
| 3.2 | 0.003 | 0.041 | 0.014 | 0.003 | 0.370 | 0.005 | 0.031 | 0.013 | 0.571 | 1480 | 18.4 |
| 3.4 | 0.004 | 0.045 | 0.015 | 0.004 | 0.454 | 0.005 | 0.039 | 0.016 | 0.752 | 1810 | 22.4 |
| 3.6 | 0.005 | 0.040 | 0.013 | 0.004 | 0.465 | 0.006 | 0.032 | 0.015 | 0.944 | 1940 | 23.9 |
| 3.8 | 0.005 | 0.035 | 0.010 | 0.003 | 0.392 | 0.004 | 0.026 | 0.011 | 0.760 | 1680 | 20.7 |
| 4.0 | 0.005 | 0.033 | 0.007 | 0.003 | 0.298 | 0.002 | 0.020 | 0.010 | 0.407 | 1200 | 14.9 |
| 4.2 | 0.004 | 0.035 | 0.005 | 0.003 | 0.260 | 0.001 | 0.019 | 0.009 | 0.248 | 814 | 10.4 |
| 4.4 | 0.005 | 0.043 | 0.004 | 0.003 | 0.273 | 0.001 | 0.023 | 0.008 | 0.215 | 599 | 7.9 |
| 4.6 | 0.005 | 0.042 | 0.003 | 0.003 | 0.239 | 0.001 | 0.024 | 0.006 | 0.153 | 427 | 5.81 |
| 4.8 | 0.005 | 0.019 | 0.001 | 0.002 | 0.107 | 0.000 | 0.012 | 0.002 | 0.059 | 251 | 3.56 |
| 5.0 | 0.009 | 0.005 | 0.000 | 0.002 | 0.040 | 0.000 | 0.005 | 0.001 | 0.015 | 142 | 2.2 |
| 5.2 | 0.024 | 0.007 | 0.001 | 0.006 | 0.069 | 0.001 | 0.006 | 0.001 | 0.027 | 130 | 2.18 |
| 5.4 | 0.043 | 0.010 | 0.001 | 0.010 | 0.110 | 0.001 | 0.005 | 0.002 | 0.043 | 154 | 2.63 |
| 5.6 | 0.044 | 0.008 | 0.001 | 0.010 | 0.100 | 0.001 | 0.003 | 0.003 | 0.032 | 157 | 2.77 |
| 5.8 | 0.051 | 0.006 | 0.001 | 0.009 | 0.093 | 0.001 | 0.002 | 0.003 | 0.017 | 149 | 2.77 |
| 6.0 | 0.085 | 0.007 | 0.001 | 0.010 | 0.132 | 0.002 | 0.001 | 0.003 | 0.016 | 144 | 2.78 |
| 6.2 | 0.079 | 0.004 | 0.001 | 0.007 | 0.111 | 0.002 | 0.001 | 0.002 | 0.012 | 118 | 2.32 |
| 6.4 | 0.036 | 0.001 | 0.000 | 0.002 | 0.047 | 0.001 | 0.000 | 0.000 | 0.004 | 69.7 | 1.38 |
| 6.6 | 0.008 | 0.000 | 0.000 | 0.000 | 0.009 | 0.000 | 0.000 | 0.000 | 0.001 | 27.8 | 0.552 |
| 6.8 | 0.000 | 0.000 | 0.000 | 0.000 | 0.001 | 0.000 | 0.000 | 0.000 | 0.000 | 7.26 | 0.144 |
| 12.2 | 0.000 | 0.000 | 0.000 | 0.005 | 0.000 | 0.000 | 0.000 | 0.000 | 0.000 | 104 | 3.48 |
| 12.4 | 0.000 | 0.005 | 0.002 | 0.133 | 0.000 | 0.000 | 0.001 | 0.002 | 0.003 | 353 | 11.9 |
| 12.6 | 0.002 | 0.026 | 0.009 | 0.683 | 0.001 | 0.000 | 0.006 | 0.008 | 0.012 | 689 | 23.2 |
| 12.8 | 0.006 | 0.031 | 0.010 | 0.832 | 0.001 | 0.000 | 0.009 | 0.009 | 0.014 | 816 | 27.5 |
| 13.0 | 0.014 | 0.014 | 0.004 | 0.444 | 0.002 | 0.000 | 0.005 | 0.005 | 0.007 | 659 | 22.2 |
| 13.2 | 0.018 | 0.006 | 0.002 | 0.281 | 0.002 | 0.000 | 0.002 | 0.003 | 0.005 | 464 | 15.6 |
| 13.4 | 0.024 | 0.003 | 0.001 | 0.259 | 0.002 | 0.000 | 0.002 | 0.003 | 0.004 | 359 | 12 |
| 13.6 | 0.025 | 0.002 | 0.001 | 0.238 | 0.002 | 0.000 | 0.003 | 0.002 | 0.003 | 283 | 9.52 |
| 13.8 | 0.015 | 0.001 | 0.000 | 0.128 | 0.001 | 0.000 | 0.003 | 0.001 | 0.001 | 182 | 6.17 |
| 14.0 | 0.005 | 0.000 | 0.000 | 0.038 | 0.000 | 0.000 | 0.001 | 0.000 | 0.000 | 85.2 | 2.9 |
| 14.2 | 0.001 | 0.000 | 0.000 | 0.004 | 0.000 | 0.000 | 0.000 | 0.000 | 0.000 | 27.1 | 0.925 |

The peaks at 1.5 keV are below. A peak's place in LAK is the energy that has the same share of the electrons above it.

| Phase | Binding energy (eV) | In LAK (eV) | Height (b/eV per atom) | Made of |
| --- | --- | --- | --- | --- |
| AlAgS2 | 2.4 ± 0.1 | 2.3 | 2130 | Ag d 97% |
| AlAgS2 | 3.6 ± 0.1 | 3.5 | 1940 | Ag d 88% |
| AlAgS2 | 12.8 ± 0.2 | 13.0 | 816 | S s 95% |

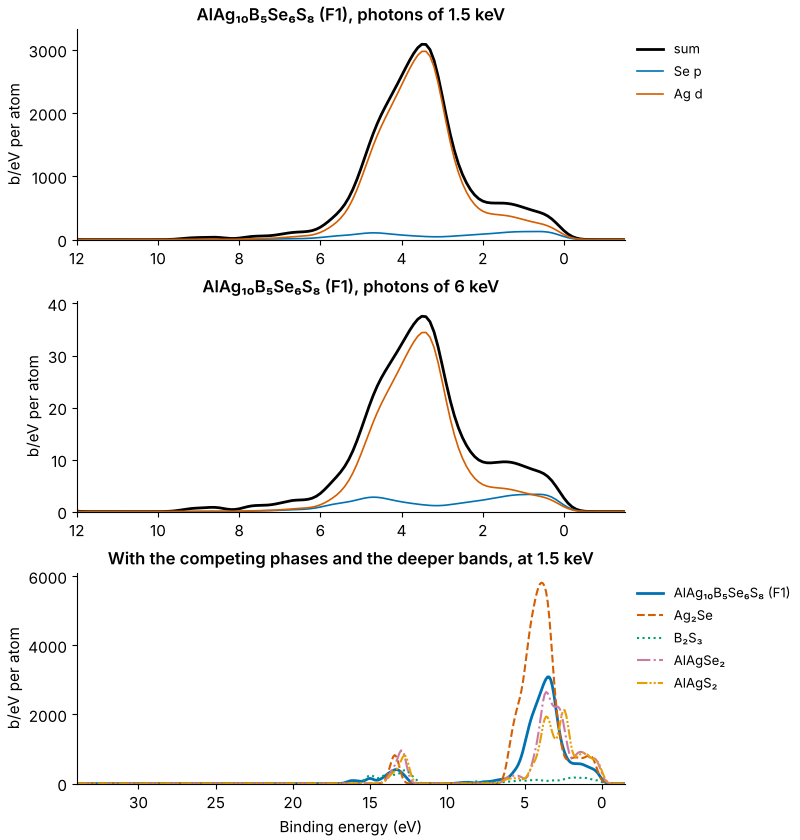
The valence photoemission of AlAg10B5Se6S8 (F1) in r²SCAN without spin–orbit coupling, by orbital at two photon energies, and beside its competing phases. Each crystal's energies are counted from its own valence top, or Fermi level if it has no gap, and lines are drawn 0.6 eV wide. The first two panels are scaled to the upper band, so a deeper peak may run off them.

### Wall times

Each is the whole time from the start to the converged result. Like runs can differ several times over from one machine to another.

```
VASP, r²SCAN, valence states, AlAg10B5Se6S8 (F1-1), 30 atoms, 500 eV, 4×4×3 k-points: 16.1 min on 16 virtual CPU cores (Intel(R) Xeon(R) Processor @ 2.80GHz)
VASP, LAK, valence states, AlAg10B5Se6S8 (F1-1), 30 atoms, 500 eV, 4×4×3 k-points: 16.0 min on 16 virtual CPU cores (Intel(R) Xeon(R) Processor)
VASP, r²SCAN, valence states, Ag2Se, 12 atoms, 500 eV, 8×6×5 k-points: 2.2 min on 16 virtual CPU cores (AMD EPYC)
VASP, LAK, valence states, Ag2Se, 12 atoms, 500 eV, 8×6×5 k-points: 7.1 min on 16 virtual CPU cores (Intel(R) Xeon(R) Processor)
VASP, r²SCAN, valence states, B2S3, 40 atoms, 500 eV, 7×3×2 k-points: 4.5 min on 16 virtual CPU cores (AMD EPYC)
VASP, LAK, valence states, B2S3, 40 atoms, 500 eV, 7×3×2 k-points: 5.0 min on 16 virtual CPU cores (AMD EPYC)
VASP, r²SCAN, valence states, AlAgSe2, 8 atoms, 500 eV, 5×5×5 k-points: 0.98 min on 16 virtual CPU cores (AMD EPYC)
VASP, LAK, valence states, AlAgSe2, 8 atoms, 500 eV, 5×5×5 k-points: 0.97 min on 16 virtual CPU cores (AMD EPYC)
VASP, r²SCAN, valence states, AlAgS2, 8 atoms, 500 eV, 6×6×5 k-points: 1.5 min on 16 virtual CPU cores (AMD EPYC)
VASP, LAK, valence states, AlAgS2, 8 atoms, 500 eV, 6×6×5 k-points: 2.0 min on 16 virtual CPU cores (AMD EPYC)
```

## X-ray absorption at the K edges of AlAg10B5Se6S8, polymorph F1

At a K edge an X-ray lifts a 1s electron into the empty states that have p character at the same atom. The edge's place follows the atom's charge, and its shape the neighbours' arrangement, so it is a fingerprint of the site that needs no long-range order. An electron-loss spectrum at small angles has the same shape.

The hole pulls those states down, so it is put in. For each absorbing site a supercell is converged in r²SCAN at a cutoff of 450 eV, with the atoms held and one electron taken from that atom's 1s shell. With that density held, many more bands are found on a mesh at least as fine, and VASP sums the dipole transitions into the imaginary permittivity ε₂. It prints that multiplied by the factor CH_AMPLIFICATION, and the cross-section is σ = ωε₂V/c, with V the supercell's volume.

A transition's energy is the cost of making the hole, plus the empty level's own energy, which in a metal is counted from the Fermi level. That holds a constant of the absorber's PAW file, so only differences between crystals have meaning. The absorbing atom can have a fuller PAW file than the others, with its hole or without, so one supercell's energy and count of electrons can differ from one absorbing element to the next. The holes are made on sites that are picked to differ in the ground state's core levels and in neighbours, and each stands for the sites that are most like it in both. Quadrupole transitions, spin–orbit coupling, vibrations, multiplets and the hole's lifetime are left out.

Ordering of polymorph F1: F1-1, P1, 30 atoms, standing for orderings with 94% of the polymorph's weight at 300 K. Taken as metals: Ag2Se.

For reference, Ag2Se, B2S3, AlAgSe2 and AlAgS2 are relaxed in the same way and put through the same calculation. They made up the lowest mixture of competing phases at 0 K in the learned potential of the structure search. DFT may favour another mixture, so a sample that split could hold other phases, with other spectra.

### AlAg10B5Se6S8, polymorph F1, ordering F1-1

Within 0.02 Å its space group is P1, and its cell of 30 atoms has these vectors in Å, which fix x, y and z: a₁ = (7.4527, -0.0004, 0.0287); a₂ = (1.8937, 8.0390, -0.0013); a₃ = (1.5132, 3.7510, 9.8828). Each atom's number in VASP's tables for this cell (a supercell has its own), its site and its fractional coordinates are:

(This output is printed above, under “Field gradients at the nuclei of AlAg10B5Se6S8, polymorph F1”.)

(This table is printed above, under “NMR shieldings of AlAg10B5Se6S8, polymorph F1”.)

Its holes are made in a supercell of 60 atoms, in which a hole's images lie at least 9.8 Å away. The electron leaves the cell, whose charge a uniform background cancels.

With this electronic permittivity, from r²SCAN for independent particles, the images' energy is 0.251 eV.

```
  frequency dependent      REAL DIELECTRIC FUNCTION (independent particle, no local field effects) density-density
     E(ev)        X           Y           Z
  ------------------------------------------------
    0.000000    7.353597    7.662835    7.950224
```

Only the diagonal is shown and used.

A hole in B1's 1s shell, on a 3×2×2 mesh. The settings with the hole are below, and then the last cycles without it and with it.

(This output is printed above, under “Core-level photoemission of AlAg10B5Se6S8, polymorph F1”.)

The transitions use 880 bands on a 3×3×2 mesh, and are amplified 1000 times. These are VASP's rows round the strongest, with the energy in eV on its own scale and ε₂ along xx, yy and zz, cut of the off-diagonal columns, which aren't used:

```
    190.030273416298      1.041757398096      0.288732309516      0.540842376770
    190.047652328514      1.059211935229      0.279475471523      0.579342138752
    190.065031240730      1.146898444812      0.341118586386      0.700912553023
    190.082410152947      1.249303024975      0.424016314799      0.857588378102
    190.099789065163      1.327334885016      0.496854928183      0.981202018231
    190.117167977379      1.370246678974      0.572438257606      1.008868275403
    190.134546889596      1.370265575506      0.684340778807      0.920820752522
    190.151925801812      1.308313018779      0.828018335781      0.761570700928
    190.169304714028      1.174159409390      0.936191021578      0.604166752798
    190.186683626245      0.989759936292      0.932384050591      0.488147490869
    190.204062538461      0.803485280558      0.811460188297      0.404828416117
    190.221441450678      0.665815699162      0.653389018937      0.337171913812
    190.238820362894      0.605434704537      0.552159365239      0.290107353151
```

In the strongest row the mean of xx, yy and zz is 0.992, so before any further broadening σ = 190.1 eV × (0.992/1000) × 1184 Å³/(ħc = 1973.3 eV Å) = 11.3 Mb, as 1 Å² is 100 Mb. The table's scale differs from the bands' by a constant, and on theirs that row is at 7.38 eV.

With the PAW file's arbitrary constant, the hole changes the energy by (-856.597) − (-832.847) = -23.750 eV, and the lowest empty level is at 5.548 eV. So on the scale with that constant, which isn't the photon's energy, the transitions begin at -18.202 eV. This site stands for B1.

A hole in B2's 1s shell, on a 3×2×2 mesh. The settings with the hole are below, and then the last cycles without it and with it.

(This output is printed above, under “Core-level photoemission of AlAg10B5Se6S8, polymorph F1”.)

The transitions use 880 bands on a 3×3×2 mesh, and are amplified 1000 times. These are VASP's rows round the strongest, with the energy in eV on its own scale and ε₂ along xx, yy and zz, cut of the off-diagonal columns, which aren't used:

```
    187.506059998263      0.613141923564      0.004394418378      0.099048111473
    187.523448810605      1.632639988613      0.012103813260      0.263825636688
    187.540837622946      3.572281967345      0.027328379309      0.577682864964
    187.558226435287      6.452339884866      0.050664261581      1.044823749456
    187.575615247629      9.668622781716      0.077309643163      1.569052901524
    187.593004059970     12.096136840349      0.097529897008      1.969340036430
    187.610392872312     12.736450174116      0.102446844457      2.082618403972
    187.627781684653     11.381292316267      0.090408106118      1.870885067637
    187.645170496994      8.679591662386      0.067580166206      1.434983212465
    187.662559309336      5.647160591069      0.042954125573      0.938846598433
    187.679948121677      3.112713251424      0.023150889102      0.520030461661
    187.697336934018      1.436992294077      0.010489738337      0.241041073597
    187.714725746360      0.548747758634      0.003950132470      0.092343352815
```

In the strongest row the mean of xx, yy and zz is 4.97, so before any further broadening σ = 187.6 eV × (4.97/1000) × 1184 Å³/(ħc = 1973.3 eV Å) = 56 Mb, as 1 Å² is 100 Mb. The table's scale differs from the bands' by a constant, and on theirs that row is at 4.85 eV.

With the PAW file's arbitrary constant, the hole changes the energy by (-856.810) − (-832.850) = -23.960 eV, and the lowest empty level is at 4.812 eV. So on the scale with that constant, which isn't the photon's energy, the transitions begin at -19.148 eV. This site stands for B2.

A hole in B3's 1s shell, on a 3×2×2 mesh. The settings with the hole are below, and then the last cycles without it and with it.

(This output is printed above, under “Core-level photoemission of AlAg10B5Se6S8, polymorph F1”.)

The transitions use 880 bands on a 3×3×2 mesh, and are amplified 1000 times. These are VASP's rows round the strongest, with the energy in eV on its own scale and ε₂ along xx, yy and zz, cut of the off-diagonal columns, which aren't used:

```
    187.261702501181      0.924229280421      0.013324271670      0.040942817400
    187.279117203049      2.263471167393      0.032397905527      0.098974583787
    187.296531904917      4.583627293876      0.065086564562      0.197534556784
    187.313946606784      7.773719328468      0.109511201428      0.330273358637
    187.331361308652     11.137460140834      0.155820012705      0.467733267713
    187.348776010520     13.499959528231      0.187934534022      0.562968333755
    187.366190712387     13.763513999461      0.191073388883      0.572809305233
    187.383605414255     11.679453651707      0.162011547949      0.487153083795
    187.401020116123      8.154030850156      0.113186035020      0.341824165514
    187.418434817990      4.635522228849      0.064455467451      0.195605963535
    187.435849519858      2.128443577995      0.029666485805      0.090463982369
    187.453264221726      0.784553865529      0.010967009110      0.033590816899
    187.470678923593      0.231123688962      0.003241484207      0.009967169017
```

In the strongest row the mean of xx, yy and zz is 4.84, so before any further broadening σ = 187.4 eV × (4.84/1000) × 1184 Å³/(ħc = 1973.3 eV Å) = 54.4 Mb, as 1 Å² is 100 Mb. The table's scale differs from the bands' by a constant, and on theirs that row is at 4.61 eV.

With the PAW file's arbitrary constant, the hole changes the energy by (-856.584) − (-832.851) = -23.734 eV, and the lowest empty level is at 4.566 eV. So on the scale with that constant, which isn't the photon's energy, the transitions begin at -19.168 eV. This site stands for B3.

A hole in B4's 1s shell, on a 3×2×2 mesh. The settings with the hole are below, and then the last cycles without it and with it.

(This output is printed above, under “Core-level photoemission of AlAg10B5Se6S8, polymorph F1”.)

The transitions use 880 bands on a 3×3×2 mesh, and are amplified 1000 times. These are VASP's rows round the strongest, with the energy in eV on its own scale and ε₂ along xx, yy and zz, cut of the off-diagonal columns, which aren't used:

```
    187.543012729304      0.099100951212      0.608495118883      0.040240242381
    187.560273013938      0.242225469128      1.498508179063      0.100409178399
    187.577533298572      0.493291172643      3.080021855562      0.209528819810
    187.594793583206      0.842904213392      5.317736239055      0.367502725990
    187.612053867840      1.214480237964      7.743208722370      0.543052560257
    187.629314152474      1.480993887691      9.535035596114      0.676903058838
    187.646574437109      1.535445235081      9.966926494462      0.713696836263
    187.663834721743      1.363458483583      8.905564022786      0.640695023374
    187.681095006377      1.047629920956      6.871322501695      0.494814224647
    187.698355291011      0.702895713572      4.621739867491      0.332167032208
    187.715615575645      0.412403438984      2.715498199487      0.194476390864
    187.732875860279      0.209459200854      1.380494458757      0.098495940757
    187.750136144913      0.090362115528      0.596068014682      0.042394280047
```

In the strongest row the mean of xx, yy and zz is 4.07, so before any further broadening σ = 187.6 eV × (4.07/1000) × 1184 Å³/(ħc = 1973.3 eV Å) = 45.8 Mb, as 1 Å² is 100 Mb. The table's scale differs from the bands' by a constant, and on theirs that row is at 4.89 eV.

With the PAW file's arbitrary constant, the hole changes the energy by (-856.910) − (-832.852) = -24.058 eV, and the lowest empty level is at 4.843 eV. So on the scale with that constant, which isn't the photon's energy, the transitions begin at -19.215 eV. This site stands for B4.

A hole in B5's 1s shell, on a 3×2×2 mesh. The settings with the hole are below, and then the last cycles without it and with it.

(This output is printed above, under “Core-level photoemission of AlAg10B5Se6S8, polymorph F1”.)

The transitions use 880 bands on a 3×3×2 mesh, and are amplified 1000 times. These are VASP's rows round the strongest, with the energy in eV on its own scale and ε₂ along xx, yy and zz, cut of the off-diagonal columns, which aren't used:

```
    189.710108035452      1.490515003350      0.431120254843      1.461581142920
    189.727457991145      1.502479945241      0.461469725816      1.404126893049
    189.744807946837      1.530242657695      0.508177348885      1.468424620954
    189.762157902530      1.554888004662      0.572386194316      1.579125187876
    189.779507858223      1.563031070241      0.650745610970      1.658487042377
    189.796857813916      1.567379108973      0.731253725827      1.677167079947
    189.814207769608      1.576951963829      0.785535097266      1.629504969510
    189.831557725301      1.567271665757      0.778401077143      1.499297772367
    189.848907680994      1.503813249521      0.699694003241      1.289853706893
    189.866257636686      1.396641306075      0.584256532732      1.067695776132
    189.883607592379      1.303343297395      0.491731591138      0.929642054749
    189.900957548072      1.264412413858      0.465669005065      0.917846322573
    189.918307503764      1.263270097120      0.510592890685      0.986308872842
```

In the strongest row the mean of xx, yy and zz is 1.33, so before any further broadening σ = 189.8 eV × (1.33/1000) × 1184 Å³/(ħc = 1973.3 eV Å) = 15.2 Mb, as 1 Å² is 100 Mb. The table's scale differs from the bands' by a constant, and on theirs that row is at 7.06 eV.

With the PAW file's arbitrary constant, the hole changes the energy by (-856.409) − (-832.847) = -23.562 eV, and the lowest empty level is at 5.570 eV. So on the scale with that constant, which isn't the photon's energy, the transitions begin at -17.992 eV. This site stands for B5.

A hole in Al1's 1s shell, on a 3×2×2 mesh. The settings with the hole are below, and then the last cycles without it and with it.

```
ENCUT = 450
LREAL = Auto
NBANDS = 225
ISMEAR = 0
SIGMA = 0.03
NELECT = 432.0
METAGGA = R2SCAN
ICORELEVEL = 2
CLNT = 2
CLN = 1
CLL = 0
CLZ = 1

       N       E                     dE             d eps       ncg     rms          rms(c)
DAV:   7    -0.832839688431E+03   -0.15174E-03   -0.12408E-03  4528   0.673E-02    0.606E-02
DAV:   8    -0.832839677792E+03    0.10640E-04   -0.34623E-04  3064   0.439E-02
   1 F= -.83283968E+03 E0= -.83283968E+03  d E =-.296039E-63
the core state eigenenergies are
  11-  1s  -1526.3183

       N       E                     dE             d eps       ncg     rms          rms(c)
DAV:  26    -0.122265136178E+04   -0.20431E-03   -0.13938E-03  2200   0.394E-02    0.173E+00
DAV:  27    -0.122265137097E+04   -0.91958E-05   -0.34677E-04  2360   0.235E-02
   1 F= -.12226514E+04 E0= -.12226514E+04  d E =-.200894E-16
```

The transitions use 880 bands on a 3×3×2 mesh, and are amplified 90000 times. These are VASP's rows round the strongest, with the energy in eV on its own scale and ε₂ along xx, yy and zz, cut of the off-diagonal columns, which aren't used:

```
   1518.054348466795      0.315567042969      0.400308151214      0.980895559517
   1518.089573133286      0.367120320976      0.318845854040      0.840307701941
   1518.124797799776      0.347938439304      0.277769346095      0.621981385875
   1518.160022466267      0.292357616816      0.308557715789      0.533168649757
   1518.195247132758      0.331084216445      0.294158355881      0.521337895097
   1518.230471799248      0.433526098980      0.336298777945      0.688109570587
   1518.265696465739      0.547547534684      0.382486880776      0.795746723312
   1518.300921132230      0.597616135906      0.307835857037      0.671059508520
   1518.336145798720      0.523662965082      0.201066675058      0.617937335562
   1518.371370465211      0.447040057250      0.208742184318      0.688076338587
   1518.406595131702      0.460048355854      0.300983784217      0.696579539091
   1518.441819798192      0.525108020101      0.406443936135      0.647351783519
   1518.477044464683      0.489125295823      0.517298239981      0.497702071349
```

In the strongest row the mean of xx, yy and zz is 0.575, so before any further broadening σ = 1518.3 eV × (0.575/90000) × 1184 Å³/(ħc = 1973.3 eV Å) = 0.582 Mb, as 1 Å² is 100 Mb. The table's scale differs from the bands' by a constant, and on theirs that row is at 6.72 eV.

With the PAW file's arbitrary constant, the hole changes the energy by (-1222.651) − (-832.840) = -389.812 eV, and the lowest empty level is at 5.396 eV. So on the scale with that constant, which isn't the photon's energy, the transitions begin at -384.416 eV. This site stands for Al1.

A hole in S1's 1s shell, on a 3×2×2 mesh. The settings with the hole are below, and then the last cycles without it and with it.

```
ENCUT = 450
LREAL = Auto
NBANDS = 221
ISMEAR = 0
SIGMA = 0.03
METAGGA = R2SCAN
ICORELEVEL = 2
CLNT = 3
CLN = 1
CLL = 0
CLZ = 1
NELECT = 424.0

       N       E                     dE             d eps       ncg     rms          rms(c)
DAV:   7    -0.832850520174E+03    0.34058E-04   -0.80557E-04  3936   0.628E-02    0.507E-02
DAV:   8    -0.832850520137E+03    0.36482E-07   -0.12710E-04  2088   0.285E-02
   1 F= -.83285052E+03 E0= -.83285052E+03  d E =-.367012E-11
the core state eigenenergies are
  13-  1s  -2427.0646  2s   -211.1841  2p   -155.7944

       N       E                     dE             d eps       ncg     rms          rms(c)
DAV:  14    -0.786176737610E+03   -0.10895E-02   -0.11123E-02  4168   0.166E-01    0.377E-01
DAV:  15    -0.786176730686E+03    0.69243E-05   -0.41638E-04  2952   0.349E-02
   1 F= -.78617673E+03 E0= -.78617673E+03  d E =-.201685E-13
```

The transitions use 880 bands on a 3×3×2 mesh, and are amplified 200000 times. These are VASP's rows round the strongest, with the energy in eV on its own scale and ε₂ along xx, yy and zz, cut of the off-diagonal columns, which aren't used:

```
   2413.646800114849      0.189968004999      0.275403003969      0.399722035163
   2413.669191816639      0.186213210509      0.301889110918      0.335642943293
   2413.691583518429      0.201993352403      0.412499442998      0.302048587609
   2413.713975220219      0.229498837803      0.591783957742      0.368759194779
   2413.736366922009      0.253383128478      0.838592026663      0.520488747226
   2413.758758623800      0.269080690724      1.100365096573      0.657766332388
   2413.781150325590      0.282781857121      1.247839871853      0.675553347021
   2413.803542027380      0.310399774491      1.211262433730      0.587195418947
   2413.825933729171      0.358835068136      1.074393795081      0.508119050355
   2413.848325430961      0.398441177474      0.963867731919      0.497066620176
   2413.870717132751      0.384029329292      0.904660506788      0.501213541423
   2413.893108834541      0.315789956794      0.864575906194      0.463638051849
   2413.915500536331      0.249624483165      0.878957108902      0.402374003988
```

In the strongest row the mean of xx, yy and zz is 0.735, so before any further broadening σ = 2413.8 eV × (0.735/200000) × 1184 Å³/(ħc = 1973.3 eV Å) = 0.533 Mb, as 1 Å² is 100 Mb. The table's scale differs from the bands' by a constant, and on theirs that row is at 7.92 eV.

With the PAW file's arbitrary constant, the hole changes the energy by (-786.177) − (-832.851) = 46.674 eV, and the lowest empty level is at 5.532 eV. So on the scale with that constant, which isn't the photon's energy, the transitions begin at 52.206 eV. This site stands for S1, S7, S8.

A hole in S2's 1s shell, on a 3×2×2 mesh. The settings with the hole are below, and then the last cycles without it and with it.

```
ENCUT = 450
LREAL = Auto
NBANDS = 221
ISMEAR = 0
SIGMA = 0.03
METAGGA = R2SCAN
ICORELEVEL = 2
CLNT = 3
CLN = 1
CLL = 0
CLZ = 1
NELECT = 424.0

       N       E                     dE             d eps       ncg     rms          rms(c)
DAV:   7    -0.832842938511E+03    0.30728E-04   -0.80117E-04  3936   0.636E-02    0.488E-02
DAV:   8    -0.832842938527E+03   -0.15651E-07   -0.12422E-04  2088   0.283E-02
   1 F= -.83284294E+03 E0= -.83284294E+03  d E =-.338812E-11
the core state eigenenergies are
  13-  1s  -2426.7366  2s   -210.8900  2p   -155.4974

       N       E                     dE             d eps       ncg     rms          rms(c)
DAV:  13    -0.786233313233E+03   -0.18855E-03   -0.21063E-03  3736   0.949E-02    0.102E-01
DAV:  14    -0.786233351320E+03   -0.38087E-04   -0.13836E-04  2424   0.271E-02
   1 F= -.78623335E+03 E0= -.78623335E+03  d E =-.153170E-20
```

The transitions use 880 bands on a 3×3×2 mesh, and are amplified 200000 times. These are VASP's rows round the strongest, with the energy in eV on its own scale and ε₂ along xx, yy and zz, cut of the off-diagonal columns, which aren't used:

```
   2413.735556176800      0.404036568321      0.279572390078      0.323753629568
   2413.757972047634      0.497456308860      0.334620363933      0.293837983129
   2413.780387918467      0.691742823363      0.390387452417      0.266242829173
   2413.802803789301      0.905327480973      0.439100056030      0.262424252507
   2413.825219660134      1.076923084391      0.497520433789      0.302985402893
   2413.847635530968      1.200766959407      0.568478150947      0.375525978456
   2413.870051401801      1.251780207240      0.601843201019      0.438088885101
   2413.892467272635      1.205898741338      0.557776712099      0.471012230825
   2413.914883143469      1.081679712963      0.465594192861      0.491360850711
   2413.937299014302      0.906223480156      0.373291257114      0.510014836910
   2413.959714885136      0.716396990787      0.300265645540      0.511228690953
   2413.982130755970      0.561621915414      0.248700622472      0.482382612671
   2414.004546626803      0.472659083437      0.215562380024      0.436308566008
```

In the strongest row the mean of xx, yy and zz is 0.764, so before any further broadening σ = 2413.9 eV × (0.764/200000) × 1184 Å³/(ħc = 1973.3 eV Å) = 0.553 Mb, as 1 Å² is 100 Mb. The table's scale differs from the bands' by a constant, and on theirs that row is at 8.01 eV.

With the PAW file's arbitrary constant, the hole changes the energy by (-786.233) − (-832.843) = 46.610 eV, and the lowest empty level is at 5.549 eV. So on the scale with that constant, which isn't the photon's energy, the transitions begin at 52.158 eV. This site stands for S2, S5, S6.

A hole in S3's 1s shell, on a 3×2×2 mesh. The settings with the hole are below, and then the last cycles without it and with it.

```
ENCUT = 450
LREAL = Auto
NBANDS = 221
ISMEAR = 0
SIGMA = 0.03
METAGGA = R2SCAN
ICORELEVEL = 2
CLNT = 3
CLN = 1
CLL = 0
CLZ = 1
NELECT = 424.0

       N       E                     dE             d eps       ncg     rms          rms(c)
DAV:   7    -0.832851868306E+03    0.20629E-04   -0.71531E-04  3864   0.625E-02    0.499E-02
DAV:   8    -0.832851867098E+03    0.12084E-05   -0.11511E-04  2064   0.271E-02
   1 F= -.83285187E+03 E0= -.83285187E+03  d E =-.524616E-11
the core state eigenenergies are
  13-  1s  -2426.3170  2s   -210.4809  2p   -155.0873

       N       E                     dE             d eps       ncg     rms          rms(c)
DAV:  17    -0.786844566150E+03    0.16794E-04   -0.98079E-04  3672   0.499E-02    0.764E-02
DAV:  18    -0.786844603871E+03   -0.37721E-04   -0.10761E-04  2328   0.262E-02
   1 F= -.78684460E+03 E0= -.78684460E+03  d E =-.170931E-17
```

The transitions use 880 bands on a 3×3×2 mesh, and are amplified 200000 times. These are VASP's rows round the strongest, with the energy in eV on its own scale and ε₂ along xx, yy and zz, cut of the off-diagonal columns, which aren't used:

```
   2414.117963816670      0.173806520370      0.360357472535      0.379941755149
   2414.140315376893      0.161662794912      0.385836568613      0.368770285546
   2414.162666937116      0.155734692725      0.403941956764      0.388113510211
   2414.185018497339      0.172679810919      0.442343042307      0.481638331712
   2414.207370057562      0.222076114520      0.514342466864      0.654981578400
   2414.229721617784      0.276816656826      0.570801413111      0.812809607476
   2414.252073178007      0.294937221121      0.542282723299      0.844440884092
   2414.274424738229      0.270622477577      0.442127056759      0.756157574749
   2414.296776298452      0.234544854552      0.363064067407      0.653449841295
   2414.319127858675      0.214478839831      0.350409901263      0.616615357968
   2414.341479418898      0.219488933301      0.355979546242      0.649292555917
   2414.363830979120      0.241758023188      0.326268030093      0.709484572120
   2414.386182539343      0.261467585417      0.267599995877      0.744250585810
```

In the strongest row the mean of xx, yy and zz is 0.561, so before any further broadening σ = 2414.3 eV × (0.561/200000) × 1184 Å³/(ħc = 1973.3 eV Å) = 0.406 Mb, as 1 Å² is 100 Mb. The table's scale differs from the bands' by a constant, and on theirs that row is at 8.39 eV.

With the PAW file's arbitrary constant, the hole changes the energy by (-786.845) − (-832.852) = 46.007 eV, and the lowest empty level is at 5.548 eV. So on the scale with that constant, which isn't the photon's energy, the transitions begin at 51.555 eV. This site stands for S3.

A hole in S4's 1s shell, on a 3×2×2 mesh. The settings with the hole are below, and then the last cycles without it and with it.

```
ENCUT = 450
LREAL = Auto
NBANDS = 221
ISMEAR = 0
SIGMA = 0.03
METAGGA = R2SCAN
ICORELEVEL = 2
CLNT = 3
CLN = 1
CLL = 0
CLZ = 1
NELECT = 424.0

       N       E                     dE             d eps       ncg     rms          rms(c)
DAV:   7    -0.832848269661E+03    0.31978E-04   -0.74371E-04  3896   0.613E-02    0.497E-02
DAV:   8    -0.832848270517E+03   -0.85541E-06   -0.11644E-04  2080   0.274E-02
   1 F= -.83284827E+03 E0= -.83284827E+03  d E =-.323799E-11
the core state eigenenergies are
  13-  1s  -2426.3935  2s   -210.4830  2p   -155.0959

       N       E                     dE             d eps       ncg     rms          rms(c)
DAV:  14    -0.787084660384E+03   -0.22772E-03   -0.13732E-03  3568   0.698E-02    0.331E-01
DAV:  15    -0.787084653675E+03    0.67096E-05   -0.15179E-04  2552   0.457E-02
   1 F= -.78708465E+03 E0= -.78708465E+03  d E =-.634176E-14
```

The transitions use 880 bands on a 3×3×2 mesh, and are amplified 200000 times. These are VASP's rows round the strongest, with the energy in eV on its own scale and ε₂ along xx, yy and zz, cut of the off-diagonal columns, which aren't used:

```
   2411.237952067318      0.000995982733      0.179706508480      0.035754946724
   2411.260245179637      0.006203807728      0.209562689718      0.038067495265
   2411.282538291955      0.028479237660      0.430324366777      0.066713964737
   2411.304831404274      0.091213183448      1.204134634287      0.177768653861
   2411.327124516592      0.203090350939      2.698138233119      0.397756783947
   2411.349417628910      0.315196643220      4.290599698880      0.635484642759
   2411.371710741229      0.342125375571      4.780381437466      0.711308150612
   2411.394003853547      0.260703409881      3.736699979331      0.557998014330
   2411.416296965866      0.140139902790      2.057638015050      0.307920498694
   2411.438590078184      0.053633863464      0.803260075091      0.120212875070
   2411.460883190503      0.015865782028      0.227794606068      0.033682767337
   2411.483176302821      0.008463923534      0.064594148992      0.007989889535
   2411.505469415140      0.016433043026      0.063994364958      0.004845566620
```

In the strongest row the mean of xx, yy and zz is 1.94, so before any further broadening σ = 2411.4 eV × (1.94/200000) × 1184 Å³/(ħc = 1973.3 eV Å) = 1.41 Mb, as 1 Å² is 100 Mb. The table's scale differs from the bands' by a constant, and on theirs that row is at 5.51 eV.

With the PAW file's arbitrary constant, the hole changes the energy by (-787.085) − (-832.848) = 45.764 eV, and the lowest empty level is at 5.372 eV. So on the scale with that constant, which isn't the photon's energy, the transitions begin at 51.135 eV. This site stands for S4.

A hole in Se2's 1s shell, on a 3×2×2 mesh. The settings with the hole are below, and then the last cycles without it and with it.

```
ENCUT = 450
LREAL = Auto
NBANDS = 221
ISMEAR = 0
SIGMA = 0.03
METAGGA = R2SCAN
ICORELEVEL = 2
CLNT = 4
CLN = 1
CLL = 0
CLZ = 1
NELECT = 424.0

       N       E                     dE             d eps       ncg     rms          rms(c)
DAV:   7    -0.832867701840E+03    0.27551E-04   -0.76910E-04  3904   0.639E-02    0.505E-02
DAV:   8    -0.832867701589E+03    0.25122E-06   -0.12223E-04  2080   0.282E-02
   1 F= -.83286770E+03 E0= -.83286770E+03  d E =-.442708E-11
the core state eigenenergies are
  29-  1s -12567.8744  2s  -1621.8961  2p  -1429.7939  3s   -213.9296  3p   -152.6191
       3d    -50.8735

       N       E                     dE             d eps       ncg     rms          rms(c)
DAV:  12    -0.530542801462E+03   -0.17188E-04   -0.14775E-03  4744   0.999E-02    0.642E-02
DAV:  13    -0.530542818875E+03   -0.17413E-04   -0.47684E-04  3648   0.525E-02
   1 F= -.53054282E+03 E0= -.53054282E+03  d E =-.244587E-20
```

The transitions use 880 bands on a 3×3×2 mesh, and are amplified 6e+06 times. These are VASP's rows round the strongest, with the energy in eV on its own scale and ε₂ along xx, yy and zz, cut of the off-diagonal columns, which aren't used:

```
  12511.422572790863      0.231717987791      0.241258820718      0.310828157451
  12511.446796173337      0.231941257116      0.209940035740      0.352890052414
  12511.471019555811      0.244792126848      0.197332846529      0.386671275494
  12511.495242938285      0.274567377885      0.205988715399      0.440274612527
  12511.519466320759      0.324652909188      0.218892133415      0.547333327483
  12511.543689703232      0.359355540033      0.228245242857      0.647804575365
  12511.567913085706      0.328787881241      0.250304321731      0.656725431606
  12511.592136468180      0.247826895186      0.292238782773      0.596091263561
  12511.616359850654      0.174058221721      0.326743960055      0.534729504328
  12511.640583233127      0.134617959233      0.320345012063      0.483415495149
  12511.664806615601      0.129563256850      0.282568874902      0.431046348978
  12511.689029998075      0.146556077288      0.249847695857      0.383694400971
  12511.713253380549      0.163453854377      0.238020650327      0.351140198077
```

In the strongest row the mean of xx, yy and zz is 0.412, so before any further broadening σ = 12511.6 eV × (0.412/6e+06) × 1184 Å³/(ħc = 1973.3 eV Å) = 0.0515 Mb, as 1 Å² is 100 Mb. The table's scale differs from the bands' by a constant, and on theirs that row is at 8.03 eV.

With the PAW file's arbitrary constant, the hole changes the energy by (-530.543) − (-832.868) = 302.325 eV, and the lowest empty level is at 5.441 eV. So on the scale with that constant, which isn't the photon's energy, the transitions begin at 307.766 eV. This site stands for Se2.

A hole in Se3's 1s shell, on a 3×2×2 mesh. The settings with the hole are below, and then the last cycles without it and with it.

```
ENCUT = 450
LREAL = Auto
NBANDS = 221
ISMEAR = 0
SIGMA = 0.03
METAGGA = R2SCAN
ICORELEVEL = 2
CLNT = 4
CLN = 1
CLL = 0
CLZ = 1
NELECT = 424.0

       N       E                     dE             d eps       ncg     rms          rms(c)
DAV:   7    -0.832865614295E+03    0.26214E-04   -0.74219E-04  3872   0.633E-02    0.504E-02
DAV:   8    -0.832865614097E+03    0.19785E-06   -0.11815E-04  2056   0.277E-02
   1 F= -.83286561E+03 E0= -.83286561E+03  d E =-.433519E-11
the core state eigenenergies are
  29-  1s -12567.7121  2s  -1621.7304  2p  -1429.6295  3s   -213.7311  3p   -152.4197
       3d    -50.6728

       N       E                     dE             d eps       ncg     rms          rms(c)
DAV:  12    -0.530757493148E+03   -0.17516E-03   -0.24431E-03  4040   0.116E-01    0.973E-02
DAV:  13    -0.530757481705E+03    0.11443E-04   -0.32173E-04  3248   0.731E-02
   1 F= -.53075748E+03 E0= -.53075748E+03  d E =-.195214E-21
```

The transitions use 880 bands on a 3×3×2 mesh, and are amplified 6e+06 times. These are VASP's rows round the strongest, with the energy in eV on its own scale and ε₂ along xx, yy and zz, cut of the off-diagonal columns, which aren't used:

```
  12510.030711808169      0.298625159921      0.432759190072      0.229101304474
  12510.054923310448      0.404619144410      0.455758361101      0.250168400474
  12510.079134812728      0.512145566744      0.386448577614      0.220757145369
  12510.103346315009      0.587526490174      0.321645556826      0.190311333096
  12510.127557817288      0.612185096867      0.316561759099      0.201920673617
  12510.151769319567      0.599160846597      0.336961094744      0.255073757417
  12510.175980821847      0.548836808810      0.341387120454      0.319203965029
  12510.200192324128      0.451077361274      0.325988113455      0.364962239005
  12510.224403826407      0.334095404768      0.293287628268      0.372827738282
  12510.248615328686      0.254358782232      0.244335999805      0.335712677121
  12510.272826830967      0.236621100172      0.205678329330      0.277568020237
  12510.297038333247      0.255847903409      0.208689547579      0.235253033879
  12510.321249835526      0.265654187066      0.237610656674      0.214172421794
```

In the strongest row the mean of xx, yy and zz is 0.403, so before any further broadening σ = 12510.2 eV × (0.403/6e+06) × 1184 Å³/(ħc = 1973.3 eV Å) = 0.0504 Mb, as 1 Å² is 100 Mb. The table's scale differs from the bands' by a constant, and on theirs that row is at 6.63 eV.

With the PAW file's arbitrary constant, the hole changes the energy by (-530.757) − (-832.866) = 302.108 eV, and the lowest empty level is at 5.427 eV. So on the scale with that constant, which isn't the photon's energy, the transitions begin at 307.535 eV. This site stands for Se1, Se3.

A hole in Se4's 1s shell, on a 3×2×2 mesh. The settings with the hole are below, and then the last cycles without it and with it.

```
ENCUT = 450
LREAL = Auto
NBANDS = 221
ISMEAR = 0
SIGMA = 0.03
METAGGA = R2SCAN
ICORELEVEL = 2
CLNT = 4
CLN = 1
CLL = 0
CLZ = 1
NELECT = 424.0

       N       E                     dE             d eps       ncg     rms          rms(c)
DAV:   7    -0.832867324185E+03    0.24446E-04   -0.74878E-04  3888   0.634E-02    0.509E-02
DAV:   8    -0.832867323315E+03    0.86966E-06   -0.11898E-04  2064   0.280E-02
   1 F= -.83286732E+03 E0= -.83286732E+03  d E =-.425117E-11
the core state eigenenergies are
  29-  1s -12568.5073  2s  -1622.5106  2p  -1430.4110  3s   -214.5112  3p   -153.1994
       3d    -51.4496

       N       E                     dE             d eps       ncg     rms          rms(c)
DAV:  13    -0.529970520186E+03    0.61932E-04   -0.61433E-04  3864   0.677E-02    0.109E-01
DAV:  14    -0.529970520593E+03   -0.40712E-06   -0.39461E-04  3048   0.291E-02
   1 F= -.52997052E+03 E0= -.52997052E+03  d E =-.856419E-11
```

The transitions use 880 bands on a 3×3×2 mesh, and are amplified 6e+06 times. These are VASP's rows round the strongest, with the energy in eV on its own scale and ε₂ along xx, yy and zz, cut of the off-diagonal columns, which aren't used:

```
  12509.286612376318      0.576998819905      1.040608639062      0.312893905864
  12509.310841282737      0.483199582703      0.792540574220      0.206517760163
  12509.335070189154      0.306699544942      0.455728775662      0.139319237457
  12509.359299095571      0.195900621666      0.231144073642      0.204940060257
  12509.383528001990      0.240524754481      0.209675382465      0.469593447454
  12509.407756908407      0.384514535127      0.322561056168      0.868502113242
  12509.431985814825      0.476635506769      0.411994936803      1.169343204544
  12509.456214721242      0.421349566746      0.370546960536      1.146963770305
  12509.480443627661      0.266896694596      0.234721138885      0.819942050446
  12509.504672534078      0.122278315004      0.110396556005      0.438621006327
  12509.528901440495      0.043479842569      0.057497589796      0.236557976077
  12509.553130346914      0.021819830796      0.071984641740      0.265996647541
  12509.577359253331      0.031867738851      0.117432117073      0.428963660866
```

In the strongest row the mean of xx, yy and zz is 0.686, so before any further broadening σ = 12509.4 eV × (0.686/6e+06) × 1184 Å³/(ħc = 1973.3 eV Å) = 0.0858 Mb, as 1 Å² is 100 Mb. The table's scale differs from the bands' by a constant, and on theirs that row is at 5.89 eV.

With the PAW file's arbitrary constant, the hole changes the energy by (-529.971) − (-832.867) = 302.897 eV, and the lowest empty level is at 5.346 eV. So on the scale with that constant, which isn't the photon's energy, the transitions begin at 308.243 eV. This site stands for Se4.

A hole in Se5's 1s shell, on a 3×2×2 mesh. The settings with the hole are below, and then the last cycles without it and with it.

```
ENCUT = 450
LREAL = Auto
NBANDS = 221
ISMEAR = 0
SIGMA = 0.03
METAGGA = R2SCAN
ICORELEVEL = 2
CLNT = 4
CLN = 1
CLL = 0
CLZ = 1
NELECT = 424.0

       N       E                     dE             d eps       ncg     rms          rms(c)
DAV:   7    -0.832866262798E+03    0.26903E-04   -0.73370E-04  3872   0.628E-02    0.507E-02
DAV:   8    -0.832866263026E+03   -0.22791E-06   -0.11679E-04  2056   0.276E-02
   1 F= -.83286626E+03 E0= -.83286626E+03  d E =-.607516E-11
the core state eigenenergies are
  29-  1s -12568.1549  2s  -1622.1601  2p  -1430.0608  3s   -214.1400  3p   -152.8276
       3d    -51.0776

       N       E                     dE             d eps       ncg     rms          rms(c)
DAV:  12    -0.530319956669E+03    0.40086E-04   -0.26952E-03  4496   0.142E-01    0.918E-02
DAV:  13    -0.530320002722E+03   -0.46053E-04   -0.47856E-04  3488   0.651E-02
   1 F= -.53032000E+03 E0= -.53032000E+03  d E =-.994657E-11
```

The transitions use 880 bands on a 3×3×2 mesh, and are amplified 6e+06 times. These are VASP's rows round the strongest, with the energy in eV on its own scale and ε₂ along xx, yy and zz, cut of the off-diagonal columns, which aren't used:

```
  12512.066622741300      0.249415181248      0.266480552031      0.194421465618
  12512.090840805704      0.274287514897      0.233200440029      0.173925107450
  12512.115058870108      0.323788875534      0.285341952921      0.182007189812
  12512.139276934513      0.369952126688      0.356946821287      0.213680270649
  12512.163494998917      0.435765658498      0.407506362138      0.266177878085
  12512.187713063320      0.551688003317      0.443912479203      0.318644068909
  12512.211931127724      0.662522965379      0.455230137820      0.334263891693
  12512.236149192127      0.685450524634      0.435015597194      0.308846881094
  12512.260367256531      0.604496413156      0.399959332008      0.269542574976
  12512.284585320936      0.477865868261      0.364983941472      0.230070057917
  12512.308803385340      0.384869928045      0.344877039625      0.193184907348
  12512.333021449744      0.348446756690      0.335371397142      0.165385472591
  12512.357239514147      0.353257458824      0.328159030980      0.157814846899
```

In the strongest row the mean of xx, yy and zz is 0.484, so before any further broadening σ = 12512.2 eV × (0.484/6e+06) × 1184 Å³/(ħc = 1973.3 eV Å) = 0.0606 Mb, as 1 Å² is 100 Mb. The table's scale differs from the bands' by a constant, and on theirs that row is at 8.67 eV.

With the PAW file's arbitrary constant, the hole changes the energy by (-530.320) − (-832.866) = 302.546 eV, and the lowest empty level is at 5.377 eV. So on the scale with that constant, which isn't the photon's energy, the transitions begin at 307.923 eV. This site stands for Se5.

A hole in Se6's 1s shell, on a 3×2×2 mesh. The settings with the hole are below, and then the last cycles without it and with it.

```
ENCUT = 450
LREAL = Auto
NBANDS = 221
ISMEAR = 0
SIGMA = 0.03
METAGGA = R2SCAN
ICORELEVEL = 2
CLNT = 4
CLN = 1
CLL = 0
CLZ = 1
NELECT = 424.0

       N       E                     dE             d eps       ncg     rms          rms(c)
DAV:   7    -0.832867286646E+03    0.26385E-04   -0.74404E-04  3880   0.629E-02    0.507E-02
DAV:   8    -0.832867286386E+03    0.26049E-06   -0.11849E-04  2064   0.276E-02
   1 F= -.83286729E+03 E0= -.83286729E+03  d E =-.382172E-11
the core state eigenenergies are
  29-  1s -12568.1102  2s  -1622.1218  2p  -1430.0210  3s   -214.1333  3p   -152.8218
       3d    -51.0734

       N       E                     dE             d eps       ncg     rms          rms(c)
DAV:  11    -0.530310738657E+03    0.81131E-04   -0.70883E-04  3824   0.686E-02    0.167E-01
DAV:  12    -0.530310704188E+03    0.34469E-04   -0.46619E-04  3704   0.567E-02
   1 F= -.53031070E+03 E0= -.53031070E+03  d E =-.321435E-14
```

The transitions use 880 bands on a 3×3×2 mesh, and are amplified 6e+06 times. These are VASP's rows round the strongest, with the energy in eV on its own scale and ε₂ along xx, yy and zz, cut of the off-diagonal columns, which aren't used:

```
  12510.287701623529      0.350474485160      0.133930710283      0.308603819201
  12510.311926476297      0.391743544303      0.132024433601      0.254852601080
  12510.336151329064      0.437623028832      0.118997324459      0.215762151457
  12510.360376181832      0.522646562413      0.118224261541      0.207572381280
  12510.384601034599      0.668396054924      0.164289881116      0.270247132311
  12510.408825887367      0.787334463133      0.239723468824      0.384147384855
  12510.433050740134      0.746914518726      0.271572598483      0.434101684309
  12510.457275592902      0.565172880512      0.226863186742      0.354858031823
  12510.481500445669      0.402033723107      0.163130828456      0.235826918777
  12510.505725298437      0.323618174092      0.138326998448      0.190704219624
  12510.529950151204      0.276318254768      0.144771948806      0.222498121709
  12510.554175003972      0.244776174849      0.164963708951      0.272540415535
  12510.578399856739      0.267759477543      0.206091190700      0.313110997816
```

In the strongest row the mean of xx, yy and zz is 0.484, so before any further broadening σ = 12510.4 eV × (0.484/6e+06) × 1184 Å³/(ħc = 1973.3 eV Å) = 0.0606 Mb, as 1 Å² is 100 Mb. The table's scale differs from the bands' by a constant, and on theirs that row is at 6.89 eV.

With the PAW file's arbitrary constant, the hole changes the energy by (-530.311) − (-832.867) = 302.557 eV, and the lowest empty level is at 5.523 eV. So on the scale with that constant, which isn't the photon's energy, the transitions begin at 308.080 eV. This site stands for Se6.

A hole in Ag1's 1s shell, on a 3×2×2 mesh. The settings with the hole are below, and then the last cycles without it and with it.

```
ENCUT = 450
LREAL = Auto
NBANDS = 225
ISMEAR = 0
SIGMA = 0.03
NELECT = 432.0
METAGGA = R2SCAN
ICORELEVEL = 2
CLNT = 5
CLN = 1
CLL = 0
CLZ = 1

       N       E                     dE             d eps       ncg     rms          rms(c)
DAV:   7    -0.830737629811E+03   -0.39375E-04   -0.20699E-03  6582   0.351E-01    0.811E-02
DAV:   8    -0.830737593350E+03    0.36461E-04   -0.22571E-04  3072   0.178E-01
   1 F= -.83073759E+03 E0= -.83073759E+03  d E =-.149041E-15
the core state eigenenergies are
  41-  1s -25426.8150  2s  -3760.3005  2p  -3377.9642  3s   -693.0887  3p   -566.2568
       3d   -366.1928

       N       E                     dE             d eps       ncg     rms          rms(c)
DAV:  12    -0.821100560827E+03   -0.16899E-03   -0.14622E-03  4352   0.111E-01    0.172E-01
DAV:  13    -0.821100567357E+03   -0.65299E-05   -0.12184E-04  2112   0.369E-02
   1 F= -.82110057E+03 E0= -.82110057E+03  d E =-.350495E-12
```

The transitions use 880 bands on a 3×3×2 mesh, and are amplified 2e+07 times. These are VASP's rows round the strongest, with the energy in eV on its own scale and ε₂ along xx, yy and zz, cut of the off-diagonal columns, which aren't used:

```
  25328.399404192936      0.024188769145      0.030518431381      0.315216551564
  25328.424948008804      0.020344236496      0.044878533239      0.353894012928
  25328.450491824668      0.016907868349      0.058029605548      0.345065432285
  25328.476035640531      0.015661286329      0.068492936579      0.365662475486
  25328.501579456399      0.016274602232      0.080385888034      0.447768442910
  25328.527123272263      0.016465302050      0.091440180047      0.540719960091
  25328.552667088130      0.014360157426      0.090092055320      0.557908227090
  25328.578210903994      0.010489305289      0.077637608357      0.479833517660
  25328.603754719858      0.007402032948      0.068055249574      0.400456099983
  25328.629298535725      0.006397961105      0.062147823671      0.374388385294
  25328.654842351589      0.007418255969      0.055853888421      0.380852664495
  25328.680386167453      0.010763289162      0.053899180057      0.413804882168
  25328.705929983320      0.014669071876      0.054967206509      0.441608754169
```

In the strongest row the mean of xx, yy and zz is 0.221, so before any further broadening σ = 25328.6 eV × (0.221/2e+07) × 1184 Å³/(ħc = 1973.3 eV Å) = 0.0168 Mb, as 1 Å² is 100 Mb. The table's scale differs from the bands' by a constant, and on theirs that row is at 6.83 eV.

With the PAW file's arbitrary constant, the hole changes the energy by (-821.101) − (-830.738) = 9.637 eV, and the lowest empty level is at 5.524 eV. So on the scale with that constant, which isn't the photon's energy, the transitions begin at 15.161 eV. This site stands for Ag1, Ag3, Ag5.

A hole in Ag2's 1s shell, on a 3×2×2 mesh. The settings with the hole are below, and then the last cycles without it and with it.

```
ENCUT = 450
LREAL = Auto
NBANDS = 225
ISMEAR = 0
SIGMA = 0.03
NELECT = 432.0
METAGGA = R2SCAN
ICORELEVEL = 2
CLNT = 5
CLN = 1
CLL = 0
CLZ = 1

       N       E                     dE             d eps       ncg     rms          rms(c)
DAV:   7    -0.830738985801E+03    0.20501E-04   -0.13545E-03  6408   0.318E-01    0.738E-02
DAV:   8    -0.830738978015E+03    0.77853E-05   -0.14294E-04  2432   0.107E-01
   1 F= -.83073898E+03 E0= -.83073898E+03  d E =-.316131E-61
the core state eigenenergies are
  41-  1s -25426.7979  2s  -3760.2663  2p  -3377.9310  3s   -693.0525  3p   -566.2205
       3d   -366.1559

       N       E                     dE             d eps       ncg     rms          rms(c)
DAV:  13    -0.821025151992E+03    0.83334E-04   -0.17323E-04  2432   0.377E-02    0.208E-01
DAV:  14    -0.821025095831E+03    0.56161E-04   -0.18654E-04  2456   0.446E-02
   1 F= -.82102510E+03 E0= -.82102510E+03  d E =-.426981E-70
```

The transitions use 880 bands on a 3×3×2 mesh, and are amplified 2e+07 times. These are VASP's rows round the strongest, with the energy in eV on its own scale and ε₂ along xx, yy and zz, cut of the off-diagonal columns, which aren't used:

```
  25328.123750509196      0.035001504600      0.019752438599      0.194745898706
  25328.149294121646      0.028513522854      0.018698645420      0.191534285939
  25328.174837734099      0.020535793188      0.014331857784      0.205353751499
  25328.200381346553      0.013506807735      0.010528475645      0.299177899033
  25328.225924959006      0.009248558272      0.011135833735      0.506506370642
  25328.251468571460      0.007818960571      0.015207549590      0.708503960189
  25328.277012183913      0.008121899568      0.018911489676      0.731198600441
  25328.302555796363      0.009606245732      0.020398227584      0.592306072280
  25328.328099408816      0.011283820225      0.019261905271      0.420286403971
  25328.353643021270      0.012067719813      0.016486022665      0.271531422529
  25328.379186633723      0.012541802573      0.014998080013      0.176317146784
  25328.404730246177      0.013399436185      0.016366322657      0.151803960859
  25328.430273858627      0.014099907530      0.019681496270      0.164885707892
```

In the strongest row the mean of xx, yy and zz is 0.253, so before any further broadening σ = 25328.3 eV × (0.253/2e+07) × 1184 Å³/(ħc = 1973.3 eV Å) = 0.0192 Mb, as 1 Å² is 100 Mb. The table's scale differs from the bands' by a constant, and on theirs that row is at 6.56 eV.

With the PAW file's arbitrary constant, the hole changes the energy by (-821.025) − (-830.739) = 9.714 eV, and the lowest empty level is at 5.396 eV. So on the scale with that constant, which isn't the photon's energy, the transitions begin at 15.110 eV. This site stands for Ag2.

A hole in Ag4's 1s shell, on a 3×2×2 mesh. The settings with the hole are below, and then the last cycles without it and with it.

```
ENCUT = 450
LREAL = Auto
NBANDS = 225
ISMEAR = 0
SIGMA = 0.03
NELECT = 432.0
METAGGA = R2SCAN
ICORELEVEL = 2
CLNT = 5
CLN = 1
CLL = 0
CLZ = 1

       N       E                     dE             d eps       ncg     rms          rms(c)
DAV:   7    -0.830736234451E+03   -0.10549E-03   -0.25517E-03  6614   0.309E-01    0.845E-02
DAV:   8    -0.830736175959E+03    0.58492E-04   -0.22449E-04  3088   0.210E-01
   1 F= -.83073618E+03 E0= -.83073618E+03  d E =-.158910E-57
the core state eigenenergies are
  41-  1s -25426.9577  2s  -3760.4547  2p  -3378.1177  3s   -693.2462  3p   -566.4144
       3d   -366.3506

       N       E                     dE             d eps       ncg     rms          rms(c)
DAV:  13    -0.821004574748E+03   -0.42885E-04   -0.84558E-04  4712   0.790E-02    0.219E-01
DAV:  14    -0.821004576304E+03   -0.15555E-05   -0.55724E-05  2048   0.191E-02
   1 F= -.82100458E+03 E0= -.82100458E+03  d E =-.152912E-14
```

The transitions use 880 bands on a 3×3×2 mesh, and are amplified 2e+07 times. These are VASP's rows round the strongest, with the energy in eV on its own scale and ε₂ along xx, yy and zz, cut of the off-diagonal columns, which aren't used:

```
  25335.154231945227      0.139301801404      0.116666130185      0.203188744419
  25335.179776643072      0.145122655221      0.107912165700      0.186750287022
  25335.205321340913      0.149299322387      0.118469179628      0.167943637354
  25335.230866038757      0.165386426090      0.145995940813      0.162370155406
  25335.256410736602      0.190431091927      0.174156802469      0.193192426811
  25335.281955434446      0.203938078448      0.190009535304      0.248951590466
  25335.307500132290      0.195608284205      0.199744289221      0.289632123113
  25335.333044830131      0.171387162080      0.206711867233      0.286291271302
  25335.358589527976      0.153916966720      0.204073419583      0.250554929390
  25335.384134225820      0.162317977905      0.199819825826      0.212628746749
  25335.409678923665      0.178678958695      0.202199859664      0.178337281129
  25335.435223621509      0.174149166589      0.197291145593      0.143249056218
  25335.460768319350      0.154685991370      0.172577364193      0.116193355324
```

In the strongest row the mean of xx, yy and zz is 0.228, so before any further broadening σ = 25335.3 eV × (0.228/2e+07) × 1184 Å³/(ħc = 1973.3 eV Å) = 0.0174 Mb, as 1 Å² is 100 Mb. The table's scale differs from the bands' by a constant, and on theirs that row is at 13.59 eV.

With the PAW file's arbitrary constant, the hole changes the energy by (-821.005) − (-830.736) = 9.732 eV, and the lowest empty level is at 5.484 eV. So on the scale with that constant, which isn't the photon's energy, the transitions begin at 15.216 eV. This site stands for Ag4.

A hole in Ag6's 1s shell, on a 3×2×2 mesh. The settings with the hole are below, and then the last cycles without it and with it.

```
ENCUT = 450
LREAL = Auto
NBANDS = 225
ISMEAR = 0
SIGMA = 0.03
NELECT = 432.0
METAGGA = R2SCAN
ICORELEVEL = 2
CLNT = 5
CLN = 1
CLL = 0
CLZ = 1

       N       E                     dE             d eps       ncg     rms          rms(c)
DAV:   7    -0.830739834594E+03    0.99224E-05   -0.12447E-03  6288   0.303E-01    0.680E-02
DAV:   8    -0.830739822482E+03    0.12112E-04   -0.12674E-04  2288   0.107E-01
   1 F= -.83073982E+03 E0= -.83073982E+03  d E =-.287034E-63
the core state eigenenergies are
  41-  1s -25426.6742  2s  -3760.1328  2p  -3377.7978  3s   -692.9216  3p   -566.0896
       3d   -366.0242

       N       E                     dE             d eps       ncg     rms          rms(c)
DAV:  12    -0.821152501899E+03    0.80075E-04   -0.68241E-04  3848   0.682E-02    0.291E-01
DAV:  13    -0.821152474004E+03    0.27895E-04   -0.51540E-05  2048   0.350E-02
   1 F= -.82115247E+03 E0= -.82115247E+03  d E =-.769241E-69
```

The transitions use 880 bands on a 3×3×2 mesh, and are amplified 2e+07 times. These are VASP's rows round the strongest, with the energy in eV on its own scale and ε₂ along xx, yy and zz, cut of the off-diagonal columns, which aren't used:

```
  25335.392183257580      0.181649728249      0.184623866325      0.182729570540
  25335.417727779874      0.178657558363      0.170091177367      0.170802344926
  25335.443272302171      0.187315374047      0.156683622093      0.159685632900
  25335.468816824465      0.213432110983      0.137130572459      0.160407820522
  25335.494361346762      0.272888397398      0.124362830996      0.148489807446
  25335.519905869056      0.360830856566      0.135271012832      0.117991713151
  25335.545450391353      0.402431506493      0.154349719845      0.090172070129
  25335.570994913647      0.353605451516      0.155388145419      0.079575170959
  25335.596539435945      0.281055083733      0.149509271409      0.094785365142
  25335.622083958238      0.243059489840      0.161987595439      0.135064224515
  25335.647628480532      0.207859471003      0.178682982243      0.174495302484
  25335.673173002830      0.154418406527      0.182312844225      0.189799588217
  25335.698717525123      0.116928585169      0.183728506668      0.195311482764
```

In the strongest row the mean of xx, yy and zz is 0.216, so before any further broadening σ = 25335.5 eV × (0.216/2e+07) × 1184 Å³/(ħc = 1973.3 eV Å) = 0.0164 Mb, as 1 Å² is 100 Mb. The table's scale differs from the bands' by a constant, and on theirs that row is at 13.82 eV.

With the PAW file's arbitrary constant, the hole changes the energy by (-821.152) − (-830.740) = 9.587 eV, and the lowest empty level is at 5.437 eV. So on the scale with that constant, which isn't the photon's energy, the transitions begin at 15.024 eV. This site stands for Ag6.

A hole in Ag7's 1s shell, on a 3×2×2 mesh. The settings with the hole are below, and then the last cycles without it and with it.

```
ENCUT = 450
LREAL = Auto
NBANDS = 225
ISMEAR = 0
SIGMA = 0.03
NELECT = 432.0
METAGGA = R2SCAN
ICORELEVEL = 2
CLNT = 5
CLN = 1
CLL = 0
CLZ = 1

       N       E                     dE             d eps       ncg     rms          rms(c)
DAV:   6    -0.830734188394E+03    0.13713E-03   -0.46840E-03  5480   0.252E-01    0.122E-01
DAV:   7    -0.830734164255E+03    0.24139E-04   -0.39755E-04  3408   0.197E-01
   1 F= -.83073416E+03 E0= -.83073416E+03  d E =-.287943E-55
the core state eigenenergies are
  41-  1s -25427.2233  2s  -3760.7350  2p  -3378.3971  3s   -693.5270  3p   -566.6953
       3d   -366.6322

       N       E                     dE             d eps       ncg     rms          rms(c)
DAV:  12    -0.820851851289E+03    0.35619E-04   -0.17665E-03  4680   0.181E-01    0.174E-01
DAV:  13    -0.820851877723E+03   -0.26434E-04   -0.47702E-04  3784   0.666E-02
   1 F= -.82085188E+03 E0= -.82085188E+03  d E =-.119673E-10
```

The transitions use 880 bands on a 3×3×2 mesh, and are amplified 2e+07 times. These are VASP's rows round the strongest, with the energy in eV on its own scale and ε₂ along xx, yy and zz, cut of the off-diagonal columns, which aren't used:

```
  25333.767098021806      0.160222640824      0.139830108782      0.222271136327
  25333.792643411583      0.152635191824      0.156244363564      0.197467325564
  25333.818188801361      0.143845988137      0.154626242095      0.178696667854
  25333.843734191141      0.149434142322      0.141650949195      0.186918680924
  25333.869279580918      0.181605314496      0.137919911974      0.244095259227
  25333.894824970695      0.214027799014      0.148307140278      0.321539342464
  25333.920370360473      0.213270653620      0.156624901147      0.353181335193
  25333.945915750250      0.192133099658      0.147030390667      0.309373326339
  25333.971461140027      0.178745976130      0.125936368307      0.236499320511
  25333.997006529804      0.174557429092      0.110700053131      0.199436753146
  25334.022551919585      0.163058639502      0.103541057012      0.203969915548
  25334.048097309362      0.141361819064      0.099919316879      0.209659746608
  25334.073642699139      0.124996052690      0.098726662704      0.198878277661
```

In the strongest row the mean of xx, yy and zz is 0.241, so before any further broadening σ = 25333.9 eV × (0.241/2e+07) × 1184 Å³/(ħc = 1973.3 eV Å) = 0.0183 Mb, as 1 Å² is 100 Mb. The table's scale differs from the bands' by a constant, and on theirs that row is at 12.20 eV.

With the PAW file's arbitrary constant, the hole changes the energy by (-820.852) − (-830.734) = 9.882 eV, and the lowest empty level is at 5.466 eV. So on the scale with that constant, which isn't the photon's energy, the transitions begin at 15.349 eV. This site stands for Ag7.

A hole in Ag8's 1s shell, on a 3×2×2 mesh. The settings with the hole are below, and then the last cycles without it and with it.

```
ENCUT = 450
LREAL = Auto
NBANDS = 225
ISMEAR = 0
SIGMA = 0.03
NELECT = 432.0
METAGGA = R2SCAN
ICORELEVEL = 2
CLNT = 5
CLN = 1
CLL = 0
CLZ = 1

       N       E                     dE             d eps       ncg     rms          rms(c)
DAV:   7    -0.830740496386E+03    0.15329E-04   -0.96326E-04  5216   0.268E-01    0.729E-02
DAV:   8    -0.830740488084E+03    0.83020E-05   -0.35477E-04  3200   0.155E-01
   1 F= -.83074049E+03 E0= -.83074049E+03  d E =-.715350E-60
the core state eigenenergies are
  41-  1s -25426.7025  2s  -3760.1632  2p  -3377.8286  3s   -692.9449  3p   -566.1129
       3d   -366.0483

       N       E                     dE             d eps       ncg     rms          rms(c)
DAV:  12    -0.821065236258E+03    0.79565E-04   -0.21475E-04  2632   0.478E-02    0.225E-01
DAV:  13    -0.821065204957E+03    0.31301E-04   -0.72300E-05  2044   0.296E-02
   1 F= -.82106520E+03 E0= -.82106520E+03  d E =-.520130E-68
```

The transitions use 880 bands on a 3×3×2 mesh, and are amplified 2e+07 times. These are VASP's rows round the strongest, with the energy in eV on its own scale and ε₂ along xx, yy and zz, cut of the off-diagonal columns, which aren't used:

```
  25332.868753189970      0.240657264517      0.234749969593      0.135542287344
  25332.894299050171      0.206489663947      0.221514617030      0.112805943435
  25332.919844910368      0.180084086594      0.216497278733      0.091275740199
  25332.945390770565      0.190356253295      0.232657712409      0.087117742804
  25332.970936630765      0.218268277922      0.275530140539      0.109279401425
  25332.996482490962      0.242045617798      0.308201959362      0.155300285071
  25333.022028351159      0.252333211243      0.283407900541      0.191780023184
  25333.047574211359      0.232734542871      0.213809718312      0.189207624215
  25333.073120071556      0.184998560866      0.153033505786      0.169604898461
  25333.098665931753      0.149227732451      0.127361197833      0.161711768592
  25333.124211791954      0.149188482322      0.131466688866      0.159115597833
  25333.149757652151      0.171062210244      0.147034192851      0.150779269419
  25333.175303512347      0.199305388130      0.147489133350      0.138653890781
```

In the strongest row the mean of xx, yy and zz is 0.243, so before any further broadening σ = 25333.0 eV × (0.243/2e+07) × 1184 Å³/(ħc = 1973.3 eV Å) = 0.0184 Mb, as 1 Å² is 100 Mb. The table's scale differs from the bands' by a constant, and on theirs that row is at 11.30 eV.

With the PAW file's arbitrary constant, the hole changes the energy by (-821.065) − (-830.740) = 9.675 eV, and the lowest empty level is at 5.341 eV. So on the scale with that constant, which isn't the photon's energy, the transitions begin at 15.016 eV. This site stands for Ag8.

A hole in Ag9's 1s shell, on a 3×2×2 mesh. The settings with the hole are below, and then the last cycles without it and with it.

```
ENCUT = 450
LREAL = Auto
NBANDS = 225
ISMEAR = 0
SIGMA = 0.03
NELECT = 432.0
METAGGA = R2SCAN
ICORELEVEL = 2
CLNT = 5
CLN = 1
CLL = 0
CLZ = 1

       N       E                     dE             d eps       ncg     rms          rms(c)
DAV:   8    -0.830736960943E+03   -0.37544E-04   -0.11708E-03  5656   0.233E-01    0.444E-02
DAV:   9    -0.830736936026E+03    0.24916E-04   -0.10964E-04  2240   0.172E-01
   1 F= -.83073694E+03 E0= -.83073694E+03  d E =-.861739E-11
the core state eigenenergies are
  41-  1s -25427.0298  2s  -3760.5045  2p  -3378.1688  3s   -693.2907  3p   -566.4588
       3d   -366.3945

       N       E                     dE             d eps       ncg     rms          rms(c)
DAV:  11    -0.820893595979E+03   -0.23378E-03   -0.23759E-03  4376   0.149E-01    0.172E-01
DAV:  12    -0.820893577005E+03    0.18974E-04   -0.27321E-04  2904   0.486E-02
   1 F= -.82089358E+03 E0= -.82089358E+03  d E =-.427267E-12
```

The transitions use 880 bands on a 3×3×2 mesh, and are amplified 2e+07 times. These are VASP's rows round the strongest, with the energy in eV on its own scale and ε₂ along xx, yy and zz, cut of the off-diagonal columns, which aren't used:

```
  25329.480482950137      0.099948735808      0.078916798087      0.080455414687
  25329.506028647233      0.108198340487      0.084493709436      0.088032112191
  25329.531574344332      0.109719925518      0.081338068292      0.095010331351
  25329.557120041427      0.117665796459      0.094425322202      0.111859364999
  25329.582665738522      0.153648622088      0.138137178650      0.138706679325
  25329.608211435621      0.213008392259      0.194292976084      0.156614011915
  25329.633757132717      0.248693564315      0.241825678936      0.144442639106
  25329.659302829812      0.229500434494      0.270423485379      0.111164412083
  25329.684848526911      0.187968109975      0.265126712664      0.082667730929
  25329.710394224006      0.168862318988      0.231397116684      0.065914190169
  25329.735939921102      0.172619679856      0.201639520823      0.059942736246
  25329.761485618201      0.170233668924      0.176048005331      0.071895640690
  25329.787031315296      0.160555536670      0.135907379758      0.110071605731
```

In the strongest row the mean of xx, yy and zz is 0.212, so before any further broadening σ = 25329.6 eV × (0.212/2e+07) × 1184 Å³/(ħc = 1973.3 eV Å) = 0.0161 Mb, as 1 Å² is 100 Mb. The table's scale differs from the bands' by a constant, and on theirs that row is at 7.91 eV.

With the PAW file's arbitrary constant, the hole changes the energy by (-820.894) − (-830.737) = 9.843 eV, and the lowest empty level is at 5.350 eV. So on the scale with that constant, which isn't the photon's energy, the transitions begin at 15.194 eV. This site stands for Ag9.

A hole in Ag10's 1s shell, on a 3×2×2 mesh. The settings with the hole are below, and then the last cycles without it and with it.

```
ENCUT = 450
LREAL = Auto
NBANDS = 225
ISMEAR = 0
SIGMA = 0.03
NELECT = 432.0
METAGGA = R2SCAN
ICORELEVEL = 2
CLNT = 5
CLN = 1
CLL = 0
CLZ = 1

       N       E                     dE             d eps       ncg     rms          rms(c)
DAV:   7    -0.830735467775E+03   -0.13484E-03   -0.25969E-03  6240   0.243E-01    0.909E-02
DAV:   8    -0.830735416553E+03    0.51221E-04   -0.12408E-04  2336   0.170E-01
   1 F= -.83073542E+03 E0= -.83073542E+03  d E =-.614037E-62
the core state eigenenergies are
  41-  1s -25427.3846  2s  -3760.8765  2p  -3378.5402  3s   -693.6579  3p   -566.8261
       3d   -366.7632

       N       E                     dE             d eps       ncg     rms          rms(c)
DAV:  12    -0.820613778155E+03   -0.10094E-03   -0.84112E-04  4168   0.853E-02    0.106E-01
DAV:  13    -0.820613767497E+03    0.10658E-04   -0.81548E-05  2048   0.297E-02
   1 F= -.82061377E+03 E0= -.82061377E+03  d E =-.675529E-78
```

The transitions use 880 bands on a 3×3×2 mesh, and are amplified 2e+07 times. These are VASP's rows round the strongest, with the energy in eV on its own scale and ε₂ along xx, yy and zz, cut of the off-diagonal columns, which aren't used:

```
  25327.178505662294      0.000193220582      0.002762918481      0.000462482695
  25327.204054416867      0.000163103227      0.003704672916      0.000688264288
  25327.229603171440      0.000830810623      0.023103803738      0.004259656897
  25327.255151926012      0.003299543343      0.104639615130      0.018619146161
  25327.280700680585      0.008139569698      0.305046179694      0.051882247427
  25327.306249435158      0.012736257831      0.580105992728      0.093959336409
  25327.331798189731      0.013062320964      0.723030139437      0.112121852624
  25327.357346944304      0.009024559943      0.585641105615      0.088082226389
  25327.382895698876      0.004225541960      0.303304031818      0.044928948239
  25327.408444453449      0.001344490005      0.099759188998      0.014769234588
  25327.433993208022      0.000433459369      0.026013603446      0.003987881386
  25327.459541962595      0.000550553945      0.021108317879      0.003493238126
  25327.485090717168      0.000937728516      0.033599833058      0.005624786440
```

In the strongest row the mean of xx, yy and zz is 0.283, so before any further broadening σ = 25327.3 eV × (0.283/2e+07) × 1184 Å³/(ħc = 1973.3 eV Å) = 0.0215 Mb, as 1 Å² is 100 Mb. The table's scale differs from the bands' by a constant, and on theirs that row is at 5.61 eV.

With the PAW file's arbitrary constant, the hole changes the energy by (-820.614) − (-830.735) = 10.122 eV, and the lowest empty level is at 5.393 eV. So on the scale with that constant, which isn't the photon's energy, the transitions begin at 15.515 eV. This site stands for Ag10.

### Ag2Se, a competing phase

Within 0.02 Å its space group is P212121, and its cell of 12 atoms has these vectors in Å, which fix x, y and z: a₁ = (4.4556, 0.0000, 0.0000); a₂ = (0.0000, 7.0375, 0.0000); a₃ = (0.0000, 0.0000, 7.5235). Each atom's number in VASP's tables for this cell (a supercell has its own), its site and its fractional coordinates are:

(This output is printed above, under “Field gradients at the nuclei of AlAg10B5Se6S8, polymorph F1”.)

(This table is printed above, under “Field gradients at the nuclei of AlAg10B5Se6S8, polymorph F1”.)

Its holes are made in a supercell of 48 atoms, in which a hole's images lie at least 10.3 Å away. It has no gap, so the electron stays in the cell, at the Fermi level.

A hole in Se1's 1s shell, on a 4×4×4 mesh. The settings with the hole are below, and then the last cycles without it and with it.

```
ENCUT = 450
LREAL = Auto
NBANDS = 246
ISMEAR = 0
SIGMA = 0.1
METAGGA = R2SCAN
ICORELEVEL = 2
CLNT = 1
CLN = 1
CLL = 0
CLZ = 1
NELECT = 449.0

       N       E                     dE             d eps       ncg     rms          rms(c)
DAV:   6    -0.918525853587E+03    0.33216E-03   -0.37239E-03 19300   0.830E-02    0.397E-02
DAV:   7    -0.918525875947E+03   -0.22361E-04   -0.79139E-05 11500   0.219E-02
   1 F= -.91852588E+03 E0= -.91852405E+03  d E =-.366053E-02
the core state eigenenergies are
   1-  1s -12566.8084  2s  -1620.8013  2p  -1428.7035  3s   -212.7691  3p   -151.4564
       3d    -49.7039

       N       E                     dE             d eps       ncg     rms          rms(c)
DAV:  10    -0.611122411740E+03   -0.17764E-03   -0.17703E-03 18770   0.155E-01    0.410E-02
DAV:  11    -0.611122409120E+03    0.26202E-05   -0.11163E-04 12770   0.258E-02
   1 F= -.61112241E+03 E0= -.61111847E+03  d E =-.788690E-02
```

The transitions use 780 bands on a 4×4×4 mesh, and are amplified 6e+06 times. These are VASP's rows round the strongest, with the energy in eV on its own scale and ε₂ along xx, yy and zz, cut of the off-diagonal columns, which aren't used:

```
  12512.095197662171      0.169442953253      0.261793093350      0.239674556481
  12512.119424665629      0.257086239080      0.274839485329      0.227130986210
  12512.143651669086      0.423409181293      0.363077476222      0.260125453550
  12512.167878672546      0.583625070017      0.475377423511      0.333138931825
  12512.192105676004      0.700318911478      0.566200947290      0.408823371364
  12512.216332679462      0.816725273229      0.626209484758      0.458058400542
  12512.240559682919      0.920534662509      0.627032018076      0.464377133616
  12512.264786686379      0.931569076735      0.561838933630      0.426016274210
  12512.289013689837      0.855591383106      0.510473027751      0.376746499248
  12512.313240693295      0.784759007912      0.550570790739      0.358466523434
  12512.337467696752      0.743038436004      0.645205713526      0.365317316474
  12512.361694700212      0.682074904193      0.688710417882      0.361877862240
  12512.385921703670      0.608110566805      0.636267240619      0.342826192014
```

In the strongest row the mean of xx, yy and zz is 0.671, so before any further broadening σ = 12512.2 eV × (0.671/6e+06) × 944 Å³/(ħc = 1973.3 eV Å) = 0.0669 Mb, as 1 Å² is 100 Mb. The table's scale differs from the bands' by a constant, and on theirs that row is at 8.70 eV.

With the PAW file's arbitrary constant, the hole changes the energy by (-611.118) − (-918.524) = 307.406 eV, and the lowest empty level is at 6.973 eV, with the Fermi level at 6.927. So on the scale with that constant, which isn't the photon's energy, the transitions begin at 307.452 eV. This site stands for Se1.

A hole in Ag1's 1s shell, on a 4×4×4 mesh. The settings with the hole are below, and then the last cycles without it and with it.

```
ENCUT = 450
LREAL = Auto
NBANDS = 250
ISMEAR = 0
SIGMA = 0.1
NELECT = 457.0
METAGGA = R2SCAN
ICORELEVEL = 2
CLNT = 2
CLN = 1
CLL = 0
CLZ = 1

       N       E                     dE             d eps       ncg     rms          rms(c)
DAV:   8    -0.916394406448E+03    0.60810E-04   -0.18719E-04 15670   0.228E-01    0.291E-02
DAV:   9    -0.916394400498E+03    0.59505E-05   -0.88766E-05 11020   0.898E-02
   1 F= -.91639440E+03 E0= -.91639257E+03  d E =-.366005E-02
the core state eigenenergies are
  17-  1s -25425.6434  2s  -3759.1263  2p  -3376.7904  3s   -691.9097  3p   -565.0778
       3d   -365.0142

       N       E                     dE             d eps       ncg     rms          rms(c)
DAV:  10    -0.901477926896E+03   -0.51621E-05   -0.86645E-04 21620   0.756E-02    0.585E-02
DAV:  11    -0.901477929022E+03   -0.21262E-05   -0.98879E-05 12060   0.303E-02
   1 F= -.90147793E+03 E0= -.90147333E+03  d E =-.920011E-02
```

The transitions use 780 bands on a 4×4×4 mesh, and are amplified 2e+07 times. These are VASP's rows round the strongest, with the energy in eV on its own scale and ε₂ along xx, yy and zz, cut of the off-diagonal columns, which aren't used:

```
  25334.650590568133      0.141514201780      0.126515277521      0.097953693712
  25334.676145341844      0.125593592439      0.124593291962      0.071522222124
  25334.701700115555      0.147312712057      0.149474952909      0.069483812412
  25334.727254889262      0.194644690220      0.205138867801      0.094241121138
  25334.752809662972      0.242238811433      0.295955358199      0.137994887113
  25334.778364436683      0.274558591757      0.390888935794      0.179853275684
  25334.803919210393      0.287111576023      0.423640486333      0.200046080235
  25334.829473984100      0.278872552176      0.379307775821      0.208524966150
  25334.855028757811      0.255844506224      0.308670125022      0.220327099488
  25334.880583531522      0.228943055560      0.247799547973      0.221180943358
  25334.906138305232      0.206754618415      0.197723357838      0.196708069018
  25334.931693078939      0.181565217473      0.158349467019      0.153584776537
  25334.957247852650      0.145648498564      0.135504121291      0.110485707420
```

In the strongest row the mean of xx, yy and zz is 0.304, so before any further broadening σ = 25334.8 eV × (0.304/2e+07) × 944 Å³/(ħc = 1973.3 eV Å) = 0.0184 Mb, as 1 Å² is 100 Mb. The table's scale differs from the bands' by a constant, and on theirs that row is at 13.08 eV.

With the PAW file's arbitrary constant, the hole changes the energy by (-901.473) − (-916.393) = 14.919 eV, and the lowest empty level is at 7.004 eV, with the Fermi level at 6.957. So on the scale with that constant, which isn't the photon's energy, the transitions begin at 14.967 eV. This site stands for Ag1.

A hole in Ag2's 1s shell, on a 4×4×4 mesh. The settings with the hole are below, and then the last cycles without it and with it.

```
ENCUT = 450
LREAL = Auto
NBANDS = 250
ISMEAR = 0
SIGMA = 0.1
NELECT = 457.0
METAGGA = R2SCAN
ICORELEVEL = 2
CLNT = 2
CLN = 1
CLL = 0
CLZ = 1

       N       E                     dE             d eps       ncg     rms          rms(c)
DAV:   8    -0.916394507912E+03    0.75729E-04   -0.25703E-04 18840   0.247E-01    0.341E-02
DAV:   9    -0.916394500410E+03    0.75025E-05   -0.10714E-04 11810   0.102E-01
   1 F= -.91639450E+03 E0= -.91639267E+03  d E =-.365897E-02
the core state eigenenergies are
  17-  1s -25425.6527  2s  -3759.1408  2p  -3376.8046  3s   -691.9248  3p   -565.0929
       3d   -365.0295

       N       E                     dE             d eps       ncg     rms          rms(c)
DAV:  10    -0.901490664213E+03   -0.24429E-04   -0.75237E-04 21570   0.698E-02    0.558E-02
DAV:  11    -0.901490665850E+03   -0.16376E-05   -0.85833E-05 11870   0.288E-02
   1 F= -.90149067E+03 E0= -.90148637E+03  d E =-.858660E-02
```

The transitions use 780 bands on a 4×4×4 mesh, and are amplified 2e+07 times. These are VASP's rows round the strongest, with the energy in eV on its own scale and ε₂ along xx, yy and zz, cut of the off-diagonal columns, which aren't used:

```
  25335.136150152168      0.215363294195      0.210861482674      0.145447626471
  25335.161704669528      0.180313024503      0.195971607904      0.162806339545
  25335.187259186892      0.160896719532      0.183719054503      0.180034701562
  25335.212813704253      0.157246591653      0.186431460105      0.188472013988
  25335.238368221613      0.174514410565      0.225596167579      0.201197662217
  25335.263922738974      0.210973742839      0.293752739751      0.222678359570
  25335.289477256338      0.243022837436      0.344382532976      0.236995533569
  25335.315031773698      0.250718308416      0.335006601989      0.235309065379
  25335.340586291059      0.241985936724      0.271672896033      0.219833254268
  25335.366140808419      0.239168404338      0.197724961180      0.197732945863
  25335.391695325779      0.249680185924      0.155771629592      0.189224574180
  25335.417249843144      0.262301513508      0.162275913055      0.214755491015
  25335.442804360504      0.269083069291      0.202832881736      0.267009614178
```

In the strongest row the mean of xx, yy and zz is 0.275, so before any further broadening σ = 25335.3 eV × (0.275/2e+07) × 944 Å³/(ħc = 1973.3 eV Å) = 0.0166 Mb, as 1 Å² is 100 Mb. The table's scale differs from the bands' by a constant, and on theirs that row is at 13.57 eV.

With the PAW file's arbitrary constant, the hole changes the energy by (-901.486) − (-916.393) = 14.906 eV, and the lowest empty level is at 7.018 eV, with the Fermi level at 6.971. So on the scale with that constant, which isn't the photon's energy, the transitions begin at 14.953 eV. This site stands for Ag2.

### B2S3, a competing phase

Within 0.02 Å its space group is P21/c, and its cell of 40 atoms has these vectors in Å, which fix x, y and z: a₁ = (3.9951, 0.0000, -0.0226); a₂ = (0.0000, 10.7210, 0.0000); a₃ = (1.4478, 0.0000, 18.4431). Each atom's number in VASP's tables for this cell (a supercell has its own), its site and its fractional coordinates are:

(This output is printed above, under “NMR shieldings of AlAg10B5Se6S8, polymorph F1”.)

(This table is printed above, under “NMR shieldings of AlAg10B5Se6S8, polymorph F1”.)

Its holes are made in a supercell of 120 atoms, in which a hole's images lie at least 11.4 Å away. The electron leaves the cell, whose charge a uniform background cancels.

With this electronic permittivity, from r²SCAN for independent particles, the images' energy is 0.286 eV.

(This output is printed above, under “Core-level photoemission of AlAg10B5Se6S8, polymorph F1”.)

A hole in B1's 1s shell, on a 2×2×1 mesh. The settings with the hole are below, and then the last cycles without it and with it.

(This output is printed above, under “Core-level photoemission of AlAg10B5Se6S8, polymorph F1”.)

The transitions use 1620 bands on a 3×3×2 mesh, and are amplified 1000 times. These are VASP's rows round the strongest, with the energy in eV on its own scale and ε₂ along xx, yy and zz, cut of the off-diagonal columns, which aren't used:

```
    184.719488636523      0.082768113781      0.001614262686      0.016178813909
    184.736978883868      0.330401490876      0.006440530667      0.064583726935
    184.754469131213      1.034159390577      0.020148065096      0.202146048804
    184.771959378558      2.538106688877      0.049421964291      0.496116305580
    184.789449625903      4.884485974503      0.095058657795      0.954745272495
    184.806939873248      7.370948719230      0.143369802680      1.440742052606
    184.824430120594      8.722310495319      0.169561221257      1.704856199028
    184.841920367939      8.093763777936      0.157255499507      1.581973800035
    184.859410615284      5.889610425260      0.114367406139      1.151137174113
    184.876900862629      3.360817065706      0.065226108015      0.656865344161
    184.894391109974      1.503936674209      0.029172119490      0.293934952538
    184.911881357319      0.527768621405      0.010231639928      0.103146554484
    184.929371604664      0.145240823682      0.002814203464      0.028384983463
```

In the strongest row the mean of xx, yy and zz is 3.53, so before any further broadening σ = 184.8 eV × (3.53/1000) × 2371 Å³/(ħc = 1973.3 eV Å) = 78.4 Mb, as 1 Å² is 100 Mb. The table's scale differs from the bands' by a constant, and on theirs that row is at 2.07 eV.

With the PAW file's arbitrary constant, the hole changes the energy by (-1010.942) − (-989.465) = -21.477 eV, and the lowest empty level is at 2.064 eV. So on the scale with that constant, which isn't the photon's energy, the transitions begin at -19.413 eV. This site stands for B1, B2, B3, B4.

A hole in S1's 1s shell, on a 2×2×1 mesh. The settings with the hole are below, and then the last cycles without it and with it.

```
ENCUT = 450
LREAL = Auto
NBANDS = 306
ISMEAR = 0
SIGMA = 0.03
METAGGA = R2SCAN
ICORELEVEL = 2
CLNT = 2
CLN = 1
CLL = 0
CLZ = 1
NELECT = 576.0

       N       E                     dE             d eps       ncg     rms          rms(c)
DAV:   6    -0.989455270370E+03   -0.16041E-03   -0.56516E-04  2310   0.402E-02    0.665E-02
DAV:   7    -0.989455317626E+03   -0.47256E-04   -0.10326E-04  1440   0.188E-02
   1 F= -.98945532E+03 E0= -.98945532E+03  d E =-.191681E-14
the core state eigenenergies are
  49-  1s  -2428.6245  2s   -212.8114  2p   -157.4161

       N       E                     dE             d eps       ncg     rms          rms(c)
DAV:  19    -0.940574338935E+03   -0.15177E-04   -0.12133E-03  2640   0.589E-02    0.362E-01
DAV:  20    -0.940574252333E+03    0.86601E-04   -0.50943E-05  1440   0.311E-02
   1 F= -.94057425E+03 E0= -.94057425E+03  d E =-.106507E-19
```

The transitions use 1620 bands on a 3×3×2 mesh, and are amplified 200000 times. These are VASP's rows round the strongest, with the energy in eV on its own scale and ε₂ along xx, yy and zz, cut of the off-diagonal columns, which aren't used:

```
   2411.157387709008      0.135912434593      0.975921830645      0.307787705616
   2411.179842443607      0.205582394603      0.770898196179      0.551497825532
   2411.202297178205      0.296220621414      0.591874617083      0.947514855020
   2411.224751912803      0.391832262354      0.486259549835      1.478756352434
   2411.247206647402      0.466976147715      0.434019547920      2.062324407940
   2411.269661382000      0.500180267611      0.383077412175      2.585538538724
   2411.292116116598      0.483654211573      0.311946443973      2.880972254221
   2411.314570851197      0.426082957888      0.237673799470      2.797499625277
   2411.337025585795      0.351391110226      0.179083038486      2.372307787047
   2411.359480320393      0.274726552794      0.132821013170      1.771638591711
   2411.381935054992      0.193631572910      0.088402858230      1.138763225534
   2411.404389789590      0.115101831395      0.049197287778      0.603742239357
   2411.426844524188      0.058615481563      0.025556185919      0.266471253908
```

In the strongest row the mean of xx, yy and zz is 1.23, so before any further broadening σ = 2411.3 eV × (1.23/200000) × 2371 Å³/(ħc = 1973.3 eV Å) = 1.78 Mb, as 1 Å² is 100 Mb. The table's scale differs from the bands' by a constant, and on theirs that row is at 5.43 eV.

With the PAW file's arbitrary constant, the hole changes the energy by (-940.574) − (-989.455) = 48.881 eV, and the lowest empty level is at 3.250 eV. So on the scale with that constant, which isn't the photon's energy, the transitions begin at 52.131 eV. This site stands for S1.

A hole in S4's 1s shell, on a 2×2×1 mesh. The settings with the hole are below, and then the last cycles without it and with it.

```
ENCUT = 450
LREAL = Auto
NBANDS = 306
ISMEAR = 0
SIGMA = 0.03
METAGGA = R2SCAN
ICORELEVEL = 2
CLNT = 2
CLN = 1
CLL = 0
CLZ = 1
NELECT = 576.0

       N       E                     dE             d eps       ncg     rms          rms(c)
DAV:   6    -0.989455871848E+03   -0.16133E-03   -0.57104E-04  2325   0.405E-02    0.655E-02
DAV:   7    -0.989455918948E+03   -0.47099E-04   -0.10301E-04  1440   0.188E-02
   1 F= -.98945592E+03 E0= -.98945592E+03  d E =-.327526E-14
the core state eigenenergies are
  49-  1s  -2428.5228  2s   -212.7097  2p   -157.3145

       N       E                     dE             d eps       ncg     rms          rms(c)
DAV:  18    -0.940727076279E+03   -0.38595E-03   -0.54338E-03  2655   0.115E-01    0.316E-01
DAV:  19    -0.940727086330E+03   -0.10052E-04   -0.20635E-04  1695   0.285E-02
   1 F= -.94072709E+03 E0= -.94072709E+03  d E =-.148506E-20
```

The transitions use 1620 bands on a 3×3×2 mesh, and are amplified 200000 times. These are VASP's rows round the strongest, with the energy in eV on its own scale and ε₂ along xx, yy and zz, cut of the off-diagonal columns, which aren't used:

```
   2411.202587582748      0.105692850192      0.695027552874      0.239128413547
   2411.225032097097      0.103749427049      0.978244793115      0.336912433111
   2411.247476611447      0.126100597132      1.298654364618      0.513208659570
   2411.269921125796      0.192337423583      1.712750231281      0.829159839428
   2411.292365640145      0.291992120041      2.169920164041      1.289536812855
   2411.314810154495      0.376280696066      2.453264859467      1.733702265616
   2411.337254668844      0.401571404240      2.377406753151      1.918299434653
   2411.359699183193      0.364226830630      1.975589121631      1.750063531708
   2411.382143697543      0.291181211456      1.447290008114      1.371881025690
   2411.404588211892      0.214069196477      0.980194287271      0.989150642737
   2411.427032726242      0.149162675079      0.637863584341      0.677324484616
   2411.449477240591      0.099191792670      0.394259980003      0.421675450874
   2411.471921754940      0.065652815410      0.221977235469      0.231989994468
```

In the strongest row the mean of xx, yy and zz is 1.57, so before any further broadening σ = 2411.3 eV × (1.57/200000) × 2371 Å³/(ħc = 1973.3 eV Å) = 2.27 Mb, as 1 Å² is 100 Mb. The table's scale differs from the bands' by a constant, and on theirs that row is at 5.47 eV.

With the PAW file's arbitrary constant, the hole changes the energy by (-940.727) − (-989.456) = 48.729 eV, and the lowest empty level is at 3.305 eV. So on the scale with that constant, which isn't the photon's energy, the transitions begin at 52.034 eV. This site stands for S2, S3, S4, S5.

A hole in S6's 1s shell, on a 2×2×1 mesh. The settings with the hole are below, and then the last cycles without it and with it.

```
ENCUT = 450
LREAL = Auto
NBANDS = 306
ISMEAR = 0
SIGMA = 0.03
METAGGA = R2SCAN
ICORELEVEL = 2
CLNT = 2
CLN = 1
CLL = 0
CLZ = 1
NELECT = 576.0

       N       E                     dE             d eps       ncg     rms          rms(c)
DAV:   6    -0.989453369309E+03   -0.15947E-03   -0.58466E-04  2340   0.409E-02    0.645E-02
DAV:   7    -0.989453416999E+03   -0.47690E-04   -0.10537E-04  1440   0.190E-02
   1 F= -.98945342E+03 E0= -.98945342E+03  d E =-.536343E-14
the core state eigenenergies are
  49-  1s  -2428.1217  2s   -212.2953  2p   -156.9013

       N       E                     dE             d eps       ncg     rms          rms(c)
DAV:  21    -0.941055835042E+03    0.25596E-03   -0.87727E-04  2640   0.678E-02    0.187E-01
DAV:  22    -0.941055810860E+03    0.24183E-04   -0.35494E-04  2040   0.352E-02
   1 F= -.94105581E+03 E0= -.94105581E+03  d E =-.145000E-11
```

The transitions use 1620 bands on a 3×3×2 mesh, and are amplified 200000 times. These are VASP's rows round the strongest, with the energy in eV on its own scale and ε₂ along xx, yy and zz, cut of the off-diagonal columns, which aren't used:

```
   2410.592357594257      0.189926287349      0.112297189274      0.033750102207
   2410.614803775403      0.195642567591      0.218807739760      0.033564697839
   2410.637249956548      0.201804728159      0.566793882565      0.038027074711
   2410.659696137694      0.211165977616      1.507155000762      0.050157313225
   2410.682142318839      0.242880970501      3.224736563733      0.073721626179
   2410.704588499984      0.292502807374      5.031034253347      0.100065561969
   2410.727034681129      0.315797993864      5.576841536184      0.108352451043
   2410.749480862275      0.280966932895      4.402683499636      0.090600285400
   2410.771927043420      0.213032136528      2.533177259570      0.062979202605
   2410.794373224565      0.156401932150      1.127389536843      0.044837175312
   2410.816819405711      0.125823320184      0.447681569563      0.040178452250
   2410.839265586856      0.109304269588      0.206138718640      0.040329049412
   2410.861711768001      0.096804831018      0.126049255452      0.036883433201
```

In the strongest row the mean of xx, yy and zz is 2, so before any further broadening σ = 2410.7 eV × (2/200000) × 2371 Å³/(ħc = 1973.3 eV Å) = 2.9 Mb, as 1 Å² is 100 Mb. The table's scale differs from the bands' by a constant, and on theirs that row is at 4.86 eV.

With the PAW file's arbitrary constant, the hole changes the energy by (-941.056) − (-989.453) = 48.398 eV, and the lowest empty level is at 3.253 eV. So on the scale with that constant, which isn't the photon's energy, the transitions begin at 51.650 eV. This site stands for S6.

### AlAgSe2, a competing phase

Within 0.02 Å its space group is I-42d, and its cell of 8 atoms has these vectors in Å, which fix x, y and z: a₁ = (-5.9863, 0.0000, 0.0000); a₂ = (0.0000, 5.9863, 0.0000); a₃ = (2.9931, -2.9931, -5.4198). Each atom's number in VASP's tables for this cell (a supercell has its own), its site and its fractional coordinates are:

```
  1 Al1   0.00000 0.00000 0.00000
  2 Al1   0.75000 0.25000 0.50000
  3 Se1   0.08824 0.62500 0.75000
  4 Se1   0.37500 0.33824 0.25000
  5 Se1   0.66176 0.12500 0.75000
  6 Se1   0.87500 0.91176 0.25000
  7 Ag1   0.25000 0.75000 0.50000
  8 Ag1   0.50000 0.50000 0.00000
```

(This table is printed above, under “NMR shieldings of AlAg10B5Se6S8, polymorph F1”.)

Its holes are made in a supercell of 40 atoms, in which a hole's images lie at least 10.8 Å away. The electron leaves the cell, whose charge a uniform background cancels.

With this electronic permittivity, from r²SCAN for independent particles, the images' energy is 0.331 eV.

```
  frequency dependent      REAL DIELECTRIC FUNCTION (independent particle, no local field effects) density-density
     E(ev)        X           Y           Z
  ------------------------------------------------
    0.000000    6.440956    6.440956    6.139565
```

Only the diagonal is shown and used.

A hole in Al1's 1s shell, on a 3×3×3 mesh. The settings with the hole are below, and then the last cycles without it and with it.

```
ENCUT = 450
LREAL = Auto
NBANDS = 142
ISMEAR = 0
SIGMA = 0.03
NELECT = 268.0
METAGGA = R2SCAN
ICORELEVEL = 2
CLNT = 1
CLN = 1
CLL = 0
CLZ = 1

       N       E                     dE             d eps       ncg     rms          rms(c)
DAV:  11    -0.596737746491E+03   -0.10384E-03   -0.37208E-05  1176   0.269E-02    0.155E-02
DAV:  12    -0.596737759103E+03   -0.12612E-04   -0.15651E-05   984   0.273E-02
   1 F= -.59673776E+03 E0= -.59673776E+03  d E =-.325709E-12
the core state eigenenergies are
   1-  1s  -1527.4101

       N       E                     dE             d eps       ncg     rms          rms(c)
DAV:  16    -0.985451811342E+03    0.15464E-03   -0.12272E-04  1184   0.140E-02    0.795E-02
DAV:  17    -0.985451826276E+03   -0.14934E-04   -0.35194E-05  1200   0.381E-02
   1 F= -.98545183E+03 E0= -.98545183E+03  d E =-.699137E-17
```

The transitions use 688 bands on a 3×3×3 mesh, and are amplified 90000 times. These are VASP's rows round the strongest, with the energy in eV on its own scale and ε₂ along xx, yy and zz, cut of the off-diagonal columns, which aren't used:

```
   1517.465240304532      0.218883502621      0.218883502621      0.094272529568
   1517.500601965732      0.227554707338      0.227554707338      0.107164990479
   1517.535963626932      0.718941106226      0.718941106226      0.349059634547
   1517.571325288131      1.559314352343      1.559314352343      0.778212979580
   1517.606686949331      2.654332234785      2.654332234785      1.515172254083
   1517.642048610531      3.775714248560      3.775714248560      2.314965822362
   1517.677410271731      4.054874792344      4.054874792344      2.319276822972
   1517.712771932931      3.573286075826      3.573286075826      2.374796705919
   1517.748133594131      2.733104625734      2.733104625734      3.142755631398
   1517.783495255331      1.437214603793      1.437214603793      3.348114321584
   1517.818856916531      0.381712701710      0.381712701710      1.969940038611
   1517.854218577731      0.045861273253      0.045861273253      0.639448431677
   1517.889580238931      0.010074961804      0.010074961804      0.305314560987
```

In the strongest row the mean of xx, yy and zz is 3.48, so before any further broadening σ = 1517.7 eV × (3.48/90000) × 971 Å³/(ħc = 1973.3 eV Å) = 2.88 Mb, as 1 Å² is 100 Mb. The table's scale differs from the bands' by a constant, and on theirs that row is at 6.13 eV.

With the PAW file's arbitrary constant, the hole changes the energy by (-985.452) − (-596.738) = -388.714 eV, and the lowest empty level is at 4.557 eV. So on the scale with that constant, which isn't the photon's energy, the transitions begin at -384.157 eV. This site stands for Al1.

A hole in Se1's 1s shell, on a 3×3×3 mesh. The settings with the hole are below, and then the last cycles without it and with it.

```
ENCUT = 450
LREAL = Auto
NBANDS = 138
ISMEAR = 0
SIGMA = 0.03
METAGGA = R2SCAN
ICORELEVEL = 2
CLNT = 2
CLN = 1
CLL = 0
CLZ = 1
NELECT = 260.0

       N       E                     dE             d eps       ncg     rms          rms(c)
DAV:   9    -0.596765815830E+03    0.48573E-04   -0.18192E-05  2350   0.294E-02    0.159E-02
DAV:  10    -0.596765820281E+03   -0.44509E-05   -0.63710E-06  2336   0.890E-03
   1 F= -.59676582E+03 E0= -.59676582E+03  d E =-.369572E-17
the core state eigenenergies are
  11-  1s -12568.8927  2s  -1622.9318  2p  -1430.8278  3s   -214.9701  3p   -153.6596
       3d    -51.9172

       N       E                     dE             d eps       ncg     rms          rms(c)
DAV:  11    -0.293182007539E+03   -0.10691E-03   -0.80615E-04  4144   0.719E-02    0.723E-02
DAV:  12    -0.293182008075E+03   -0.53601E-06   -0.56034E-05  2584   0.295E-02
   1 F= -.29318201E+03 E0= -.29318201E+03  d E =-.100696E-15
```

The transitions use 688 bands on a 3×3×3 mesh, and are amplified 6e+06 times. These are VASP's rows round the strongest, with the energy in eV on its own scale and ε₂ along xx, yy and zz, cut of the off-diagonal columns, which aren't used:

```
  12509.754313565456      0.231599270940      0.439225012168      0.635161226712
  12509.778570677085      0.289314346707      0.458519149795      0.546491504922
  12509.802827788713      0.358121475515      0.552673778182      0.520681126392
  12509.827084900342      0.393868271461      0.661057485811      0.614037700977
  12509.851342011973      0.376261965976      0.716243085512      0.798785870067
  12509.875599123601      0.356329824943      0.744007306980      1.011733412352
  12509.899856235230      0.366376178774      0.740810037431      1.157933993246
  12509.924113346859      0.367434366413      0.672545694158      1.197017674702
  12509.948370458487      0.323391990886      0.580973872414      1.187303622104
  12509.972627570118      0.262019846513      0.509394629145      1.122243944675
  12509.996884681746      0.231831246829      0.443554540825      0.934483146852
  12510.021141793375      0.248931081851      0.388932281963      0.687164496719
  12510.045398905004      0.298946194861      0.365203903489      0.494074641277
```

In the strongest row the mean of xx, yy and zz is 0.755, so before any further broadening σ = 12509.9 eV × (0.755/6e+06) × 971 Å³/(ħc = 1973.3 eV Å) = 0.0775 Mb, as 1 Å² is 100 Mb. The table's scale differs from the bands' by a constant, and on theirs that row is at 6.36 eV.

With the PAW file's arbitrary constant, the hole changes the energy by (-293.182) − (-596.766) = 303.584 eV, and the lowest empty level is at 4.749 eV. So on the scale with that constant, which isn't the photon's energy, the transitions begin at 308.333 eV. This site stands for Se1.

A hole in Ag1's 1s shell, on a 3×3×3 mesh. The settings with the hole are below, and then the last cycles without it and with it.

```
ENCUT = 450
LREAL = Auto
NBANDS = 142
ISMEAR = 0
SIGMA = 0.03
NELECT = 268.0
METAGGA = R2SCAN
ICORELEVEL = 2
CLNT = 3
CLN = 1
CLL = 0
CLZ = 1

       N       E                     dE             d eps       ncg     rms          rms(c)
DAV:   8    -0.594635244258E+03    0.50673E-04   -0.62578E-05  1168   0.157E-01    0.461E-02
DAV:   9    -0.594635255098E+03   -0.10841E-04   -0.95467E-05  1276   0.151E-01
   1 F= -.59463526E+03 E0= -.59463526E+03  d E =-.253530E-37
the core state eigenenergies are
  31-  1s -25427.4203  2s  -3760.8986  2p  -3378.5623  3s   -693.6937  3p   -566.8618
       3d   -366.7967

       N       E                     dE             d eps       ncg     rms          rms(c)
DAV:  12    -0.584278064457E+03    0.55801E-05   -0.64671E-04  2042   0.821E-02    0.127E-01
DAV:  13    -0.584278077037E+03   -0.12580E-04   -0.36240E-05  1088   0.264E-02
   1 F= -.58427808E+03 E0= -.58427808E+03  d E =-.365325E-11
```

The transitions use 688 bands on a 3×3×3 mesh, and are amplified 2e+07 times. These are VASP's rows round the strongest, with the energy in eV on its own scale and ε₂ along xx, yy and zz, cut of the off-diagonal columns, which aren't used:

```
  25335.452022958081      0.155542248761      0.155542248761      0.286360248664
  25335.477580133287      0.163575058810      0.163575058810      0.227291529511
  25335.503137308489      0.188626508869      0.188626508869      0.170184300545
  25335.528694483695      0.239222825606      0.239222825606      0.172099760717
  25335.554251658901      0.329397062769      0.329397062769      0.237875824239
  25335.579808834107      0.438900705533      0.438900705533      0.322250716193
  25335.605366009313      0.474731531209      0.474731531209      0.354381291278
  25335.630923184515      0.397399111287      0.397399111287      0.301632063600
  25335.656480359721      0.298405276184      0.298405276184      0.211968383726
  25335.682037534927      0.238489809789      0.238489809789      0.136376085285
  25335.707594710133      0.199837796601      0.199837796601      0.083791119935
  25335.733151885335      0.177304571760      0.177304571760      0.059620669824
  25335.758709060541      0.158688238000      0.158688238000      0.058179189414
```

In the strongest row the mean of xx, yy and zz is 0.435, so before any further broadening σ = 25335.6 eV × (0.435/2e+07) × 971 Å³/(ħc = 1973.3 eV Å) = 0.0271 Mb, as 1 Å² is 100 Mb. The table's scale differs from the bands' by a constant, and on theirs that row is at 13.88 eV.

With the PAW file's arbitrary constant, the hole changes the energy by (-584.278) − (-594.635) = 10.357 eV, and the lowest empty level is at 4.795 eV. So on the scale with that constant, which isn't the photon's energy, the transitions begin at 15.152 eV. This site stands for Ag1.

### AlAgS2, a competing phase

Within 0.02 Å its space group is I-42d, and its cell of 8 atoms has these vectors in Å, which fix x, y and z: a₁ = (-5.7081, 0.0000, 0.0000); a₂ = (0.0000, 5.7081, 0.0000); a₃ = (2.8541, -2.8541, -5.1400). Each atom's number in VASP's tables for this cell (a supercell has its own), its site and its fractional coordinates are:

```
  1 Al1   0.25000 0.75000 0.50000
  2 Al1   0.50000 0.50000 0.00000
  3 S1    0.37500 0.83070 0.25000
  4 S1    0.16930 0.12500 0.75000
  5 S1    0.87500 0.41930 0.25000
  6 S1    0.58070 0.62500 0.75000
  7 Ag1   0.00000 0.00000 0.00000
  8 Ag1   0.75000 0.25000 0.50000
```

(This table is printed above, under “NMR shieldings of AlAg10B5Se6S8, polymorph F1”.)

Its holes are made in a supercell of 40 atoms, in which a hole's images lie at least 10.3 Å away. The electron leaves the cell, whose charge a uniform background cancels.

With this electronic permittivity, from r²SCAN for independent particles, the images' energy is 0.398 eV.

```
  frequency dependent      REAL DIELECTRIC FUNCTION (independent particle, no local field effects) density-density
     E(ev)        X           Y           Z
  ------------------------------------------------
    0.000000    5.640146    5.640146    5.328002
```

Only the diagonal is shown and used.

A hole in Al1's 1s shell, on a 2×2×2 mesh. The settings with the hole are below, and then the last cycles without it and with it.

```
ENCUT = 450
LREAL = Auto
NBANDS = 142
ISMEAR = 0
SIGMA = 0.03
NELECT = 268.0
METAGGA = R2SCAN
ICORELEVEL = 2
CLNT = 1
CLN = 1
CLL = 0
CLZ = 1

       N       E                     dE             d eps       ncg     rms          rms(c)
DAV:  14    -0.477640611524E+03    0.21120E-03   -0.36854E-05   784   0.270E-02    0.885E-02
DAV:  15    -0.477640602456E+03    0.90681E-05   -0.79574E-06   648   0.151E-02
   1 F= -.47764060E+03 E0= -.47764060E+03  d E =-.962425E-77
the core state eigenenergies are
   1-  1s  -1526.1937

       N       E                     dE             d eps       ncg     rms          rms(c)
DAV:  27    -0.867449514570E+03   -0.90631E-04   -0.58511E-05   832   0.182E-02    0.145E-01
DAV:  28    -0.867449531622E+03   -0.17052E-04   -0.20525E-05   744   0.124E-02
   1 F= -.86744953E+03 E0= -.86744953E+03  d E =-.171536E-61
```

The transitions use 608 bands on a 3×3×3 mesh, and are amplified 90000 times. These are VASP's rows round the strongest, with the energy in eV on its own scale and ε₂ along xx, yy and zz, cut of the off-diagonal columns, which aren't used:

```
   1518.875985543638      1.420768939406      1.420768939406      2.180115511590
   1518.911228426513      1.634120301570      1.634120301570      2.204383416800
   1518.946471309388      1.942890216524      1.942890216524      1.462231932863
   1518.981714192263      2.460307213093      2.460307213093      0.813995385023
   1519.016957075138      3.460314206733      3.460314206733      0.816981229730
   1519.052199958013      5.162550648871      5.162550648871      2.028714451441
   1519.087442840888      5.175724605444      5.175724605444      3.969876122326
   1519.122685723763      3.175786557175      3.175786557175      4.013767837960
   1519.157928606638      1.319030127352      1.319030127352      1.773301506201
   1519.193171489513      0.299662612693      0.299662612693      0.310790329222
   1519.228414372388      0.030069590324      0.030069590324      0.021132891136
   1519.263657255263      0.006636756001      0.006636756001      0.002700384797
   1519.298900138138      0.010859095470      0.010859095470      0.004757275563
```

In the strongest row the mean of xx, yy and zz is 4.77, so before any further broadening σ = 1519.1 eV × (4.77/90000) × 837 Å³/(ħc = 1973.3 eV Å) = 3.42 Mb, as 1 Å² is 100 Mb. The table's scale differs from the bands' by a constant, and on theirs that row is at 7.54 eV.

With the PAW file's arbitrary constant, the hole changes the energy by (-867.450) − (-477.641) = -389.809 eV, and the lowest empty level is at 6.133 eV. So on the scale with that constant, which isn't the photon's energy, the transitions begin at -383.676 eV. This site stands for Al1.

A hole in S1's 1s shell, on a 2×2×2 mesh. The settings with the hole are below, and then the last cycles without it and with it.

```
ENCUT = 450
LREAL = Auto
NBANDS = 138
ISMEAR = 0
SIGMA = 0.03
METAGGA = R2SCAN
ICORELEVEL = 2
CLNT = 2
CLN = 1
CLL = 0
CLZ = 1
NELECT = 260.0

       N       E                     dE             d eps       ncg     rms          rms(c)
DAV:   7    -0.477662467607E+03    0.33172E-04   -0.65285E-04  2368   0.563E-02    0.410E-02
DAV:   8    -0.477662479899E+03   -0.12292E-04   -0.52474E-05  1344   0.326E-02
   1 F= -.47766248E+03 E0= -.47766248E+03  d E =-.173893E-19
the core state eigenenergies are
  11-  1s  -2425.9101  2s   -210.0844  2p   -154.6896

       N       E                     dE             d eps       ncg     rms          rms(c)
DAV:  36    -0.432074125569E+03    0.46281E-04   -0.13555E-04  1640   0.298E-02    0.652E-01
DAV:  37    -0.432074122887E+03    0.26818E-05   -0.75289E-05  1424   0.333E-02
   1 F= -.43207412E+03 E0= -.43207412E+03  d E =-.530232E-23
```

The transitions use 608 bands on a 3×3×3 mesh, and are amplified 200000 times. These are VASP's rows round the strongest, with the energy in eV on its own scale and ε₂ along xx, yy and zz, cut of the off-diagonal columns, which aren't used:

```
   2413.663107109775      0.555004399120      0.367282055668      0.557742257131
   2413.685403794088      0.525998426081      0.354439397768      0.592136779788
   2413.707700478402      0.475276192883      0.361749542160      0.655466633234
   2413.729997162715      0.420917272568      0.405203985137      0.769166175634
   2413.752293847029      0.414576945451      0.490648312492      1.000530313201
   2413.774590531342      0.475994116476      0.595674429629      1.301659236538
   2413.796887215656      0.546215945458      0.668551174544      1.461729034425
   2413.819183899969      0.573626589360      0.686435645641      1.376582166448
   2413.841480584283      0.568001371655      0.678778704520      1.168747974345
   2413.863777268596      0.555024115501      0.670885228864      0.985795421391
   2413.886073952910      0.556752306474      0.650545072517      0.860452081614
   2413.908370637223      0.599186395922      0.619201628492      0.763492042305
   2413.930667321537      0.673185568437      0.633104670922      0.683157511182
```

In the strongest row the mean of xx, yy and zz is 0.892, so before any further broadening σ = 2413.8 eV × (0.892/200000) × 837 Å³/(ħc = 1973.3 eV Å) = 0.457 Mb, as 1 Å² is 100 Mb. The table's scale differs from the bands' by a constant, and on theirs that row is at 7.93 eV.

With the PAW file's arbitrary constant, the hole changes the energy by (-432.074) − (-477.662) = 45.588 eV, and the lowest empty level is at 6.337 eV. So on the scale with that constant, which isn't the photon's energy, the transitions begin at 51.925 eV. This site stands for S1.

A hole in Ag1's 1s shell, on a 2×2×2 mesh. The settings with the hole are below, and then the last cycles without it and with it.

```
ENCUT = 450
LREAL = Auto
NBANDS = 142
ISMEAR = 0
SIGMA = 0.03
NELECT = 268.0
METAGGA = R2SCAN
ICORELEVEL = 2
CLNT = 3
CLN = 1
CLL = 0
CLZ = 1

       N       E                     dE             d eps       ncg     rms          rms(c)
DAV:   6    -0.475543803260E+03    0.77850E-04   -0.10661E-03  1720   0.120E-01    0.720E-02
DAV:   7    -0.475543836187E+03   -0.32927E-04   -0.79967E-05   744   0.665E-02
   1 F= -.47554384E+03 E0= -.47554384E+03  d E =-.440672E-22
the core state eigenenergies are
  31-  1s -25426.3000  2s  -3759.7797  2p  -3377.4430  3s   -692.5790  3p   -565.7470
       3d   -365.6817

       N       E                     dE             d eps       ncg     rms          rms(c)
DAV:  17    -0.466305560379E+03   -0.40631E-04   -0.26036E-04  1288   0.581E-02    0.613E-01
DAV:  18    -0.466305532968E+03    0.27411E-04   -0.24289E-04  1152   0.601E-02
   1 F= -.46630553E+03 E0= -.46630553E+03  d E =-.217360E-89
```

The transitions use 608 bands on a 3×3×3 mesh, and are amplified 2e+07 times. These are VASP's rows round the strongest, with the energy in eV on its own scale and ε₂ along xx, yy and zz, cut of the off-diagonal columns, which aren't used:

```
  25332.678907505524      0.201669214900      0.201669214900      0.167174246084
  25332.704448893404      0.185435315994      0.185435315994      0.174554697527
  25332.729990281285      0.181462083906      0.181462083906      0.149324590680
  25332.755531669165      0.266853313399      0.266853313399      0.146897732027
  25332.781073057045      0.439086699674      0.439086699674      0.201462680863
  25332.806614444922      0.559609433146      0.559609433146      0.280703332254
  25332.832155832803      0.564694439904      0.564694439904      0.330328119198
  25332.857697220683      0.525951506913      0.525951506913      0.307132773838
  25332.883238608563      0.487771225267      0.487771225267      0.226156058200
  25332.908779996440      0.453304078324      0.453304078324      0.150552950197
  25332.934321384320      0.454599427055      0.454599427055      0.118400475024
  25332.959862772201      0.475235883838      0.475235883838      0.115043543784
  25332.985404160081      0.445182052028      0.445182052028      0.104959941051
```

In the strongest row the mean of xx, yy and zz is 0.487, so before any further broadening σ = 25332.8 eV × (0.487/2e+07) × 837 Å³/(ħc = 1973.3 eV Å) = 0.0262 Mb, as 1 Å² is 100 Mb. The table's scale differs from the bands' by a constant, and on theirs that row is at 11.11 eV.

With the PAW file's arbitrary constant, the hole changes the energy by (-466.306) − (-475.544) = 9.238 eV, and the lowest empty level is at 6.354 eV. So on the scale with that constant, which isn't the photon's energy, the transitions begin at 15.592 eV. This site stands for Ag1.

### The spectra

Each is the mean over directions and sites, broadened by a Gaussian of 0.7 eV and a Lorentzian of 0.4 eV. Energies are counted from where the reference's curve first reaches half its greatest height. Two crystals' maxima need not be the same features. So the reference's whole curve is moved, in steps of 0.01 eV up to 4 either way, and scaled, until it fits the other best by least squares, leaving out the last 4 eV. The misfit is the root mean square of what is left, as a share of the curve's own, and the shift is given only where that is under 15%. Transitions are kept up to 20 eV above the lowest empty level, or until bands run out, so an edge with weak low states ends soon after its main peak. A charged cell's images would raise a tightly bound final state by their energy and lower a free one by as much, so they aren't corrected for. The error bar is the largest of the difference between two crystals' image energies, the fit's own uncertainty, taken as half the range of shifts whose misfit is within a tenth of the best, and the spectra's step of 0.05 eV. In F1-1 these sites' edges stand in for their element's other sites: S1, S2, S3 and S4 (of 8 sites); Se2, Se3, Se4, Se5 and Se6 (of 6 sites); Ag1, Ag2, Ag4, Ag6, Ag7, Ag8, Ag9 and Ag10 (of 10 sites).

#### B

The curves' zero, the half height of B2S3's, lies at -19.75 eV on the scale with the file's constant. The cross-sections are in Mb per atom.

| Energy (eV) | AlAg10B5Se6S8 (F1) | B2S3 |
| --- | --- | --- |
| -2.65 | 0.0305 | 0.0536 |
| -2.40 | 0.0377 | 0.0643 |
| -2.15 | 0.0465 | 0.0813 |
| -1.90 | 0.0576 | 0.108 |
| -1.65 | 0.0715 | 0.141 |
| -1.40 | 0.0899 | 0.187 |
| -1.15 | 0.115 | 0.258 |
| -0.90 | 0.154 | 0.387 |
| -0.65 | 0.222 | 0.667 |
| -0.40 | 0.361 | 1.36 |
| -0.15 | 0.683 | 2.88 |
| +0.10 | 1.38 | 4.99 |
| +0.35 | 2.38 | 6.06 |
| +0.60 | 2.98 | 4.91 |
| +0.85 | 2.56 | 2.82 |
| +1.10 | 1.64 | 1.38 |
| +1.35 | 1.04 | 0.755 |
| +1.60 | 0.929 | 0.545 |
| +1.85 | 1.17 | 0.507 |
| +2.10 | 1.64 | 0.56 |
| +2.35 | 2.25 | 0.686 |
| +2.60 | 2.94 | 0.88 |
| +2.85 | 3.62 | 1.19 |
| +3.10 | 4.2 | 1.81 |
| +3.35 | 4.6 | 3.15 |
| +3.60 | 4.81 | 5.34 |
| +3.85 | 4.9 | 7.32 |
| +4.10 | 4.83 | 7.5 |
| +4.35 | 4.57 | 5.86 |
| +4.60 | 4.16 | 3.92 |
| +4.85 | 3.7 | 2.67 |
| +5.10 | 3.28 | 2.05 |
| +5.35 | 2.97 | 1.71 |
| +5.60 | 2.75 | 1.5 |
| +5.85 | 2.56 | 1.41 |
| +6.10 | 2.38 | 1.4 |
| +6.35 | 2.23 | 1.39 |
| +6.60 | 2.11 | 1.4 |
| +6.85 | 2.01 | 1.42 |
| +7.10 | 1.93 | 1.49 |
| +7.35 | 1.84 | 1.63 |
| +7.60 | 1.78 | 1.85 |
| +7.85 | 1.73 | 2.06 |
| +8.10 | 1.7 | 2.17 |
| +8.35 | 1.68 | 2.16 |
| +8.60 | 1.68 | 2.13 |
| +8.85 | 1.67 | 2.09 |
| +9.10 | 1.67 | 2.05 |
| +9.35 | 1.66 | 2 |
| +9.60 | 1.65 | 1.96 |
| +9.85 | 1.63 | 1.9 |
| +10.10 | 1.61 | 1.8 |
| +10.35 | 1.59 | 1.7 |
| +10.60 | 1.58 | 1.61 |
| +10.85 | 1.59 | 1.54 |
| +11.10 | 1.6 | 1.49 |
| +11.35 | 1.61 | 1.46 |
| +11.60 | 1.61 | 1.45 |
| +11.85 | 1.61 | 1.43 |
| +12.10 | 1.62 | 1.4 |
| +12.35 | 1.63 | 1.37 |
| +12.60 | 1.63 | 1.35 |
| +12.85 | 1.65 | 1.37 |
| +13.10 | 1.67 | 1.43 |
| +13.35 | 1.69 | 1.52 |
| +13.60 | 1.69 | 1.62 |
| +13.85 | 1.68 | 1.71 |
| +14.10 | 1.67 | 1.79 |
| +14.35 | 1.65 | 1.88 |
| +14.60 | 1.62 | 1.96 |
| +14.85 | 1.6 | 2.01 |
| +15.10 | 1.59 | 2.01 |
| +15.35 | 1.58 | 1.98 |
| +15.60 | 1.58 | 1.95 |
| +15.85 | 1.59 | 1.91 |
| +16.10 | 1.6 | 1.89 |
| +16.35 | 1.59 | 1.88 |
| +16.60 | 1.57 | 1.89 |
| +16.85 | 1.55 | 1.89 |
| +17.10 | 1.53 | 1.86 |
| +17.35 | 1.52 | 1.8 |
| +17.60 | 1.51 | 1.73 |
| +17.85 | 1.5 | 1.64 |
| +18.10 | 1.48 | 1.54 |
| +18.35 | 1.46 | 1.45 |
| +18.60 | 1.43 | 1.39 |
| +18.85 | 1.41 | 1.35 |
| +19.10 | 1.38 | 1.31 |
| +19.35 | 1.36 |  |

#### Al

The curves' zero, the half height of AlAgSe2's, lies at -383.04 eV on the scale with the file's constant. The cross-sections are in Mb per atom.

| Energy (eV) | AlAg10B5Se6S8 (F1) | AlAgSe2 | AlAgS2 |
| --- | --- | --- | --- |
| -4.40 | 0.00214 | 0.00213 | 0.00174 |
| -4.15 | 0.00252 | 0.00246 | 0.00205 |
| -3.90 | 0.00298 | 0.00283 | 0.0024 |
| -3.65 | 0.00351 | 0.0033 | 0.00276 |
| -3.40 | 0.00416 | 0.00385 | 0.00321 |
| -3.15 | 0.00494 | 0.00448 | 0.00374 |
| -2.90 | 0.00589 | 0.00522 | 0.00435 |
| -2.65 | 0.0071 | 0.00618 | 0.00508 |
| -2.40 | 0.00868 | 0.00733 | 0.00602 |
| -2.15 | 0.0109 | 0.0088 | 0.00717 |
| -1.90 | 0.0142 | 0.0107 | 0.0086 |
| -1.65 | 0.0198 | 0.0134 | 0.0105 |
| -1.40 | 0.0303 | 0.0172 | 0.0131 |
| -1.15 | 0.0512 | 0.0232 | 0.0168 |
| -0.90 | 0.0912 | 0.0333 | 0.0227 |
| -0.65 | 0.157 | 0.053 | 0.0327 |
| -0.40 | 0.239 | 0.098 | 0.0524 |
| -0.15 | 0.311 | 0.201 | 0.0975 |
| +0.10 | 0.346 | 0.379 | 0.2 |
| +0.35 | 0.343 | 0.547 | 0.376 |
| +0.60 | 0.318 | 0.569 | 0.541 |
| +0.85 | 0.286 | 0.454 | 0.557 |
| +1.10 | 0.26 | 0.338 | 0.435 |
| +1.35 | 0.249 | 0.276 | 0.316 |
| +1.60 | 0.251 | 0.244 | 0.259 |
| +1.85 | 0.255 | 0.227 | 0.235 |
| +2.10 | 0.255 | 0.224 | 0.221 |
| +2.35 | 0.251 | 0.225 | 0.217 |
| +2.60 | 0.243 | 0.218 | 0.216 |
| +2.85 | 0.229 | 0.21 | 0.214 |
| +3.10 | 0.212 | 0.207 | 0.212 |
| +3.35 | 0.196 | 0.196 | 0.211 |
| +3.60 | 0.185 | 0.176 | 0.2 |
| +3.85 | 0.176 | 0.158 | 0.177 |
| +4.10 | 0.168 | 0.144 | 0.157 |
| +4.35 | 0.161 | 0.131 | 0.142 |
| +4.60 | 0.157 | 0.119 | 0.128 |
| +4.85 | 0.156 | 0.11 | 0.114 |
| +5.10 | 0.156 | 0.104 | 0.104 |
| +5.35 | 0.155 | 0.0979 | 0.096 |
| +5.60 | 0.15 | 0.0946 | 0.0895 |
| +5.85 | 0.142 | 0.0956 | 0.0853 |
| +6.10 | 0.133 | 0.0967 | 0.0847 |
| +6.35 | 0.125 | 0.0967 | 0.0858 |
| +6.60 | 0.119 | 0.1 | 0.0869 |
| +6.85 | 0.115 | 0.11 | 0.0903 |
| +7.10 | 0.113 | 0.121 | 0.0993 |
| +7.35 | 0.111 | 0.129 | 0.11 |
| +7.60 | 0.109 | 0.135 | 0.119 |
| +7.85 | 0.108 | 0.138 | 0.128 |
| +8.10 | 0.108 | 0.136 | 0.14 |
| +8.35 | 0.109 | 0.131 | 0.151 |
| +8.60 | 0.111 | 0.13 | 0.153 |
| +8.85 | 0.112 | 0.138 | 0.145 |
| +9.10 | 0.112 | 0.152 | 0.136 |
| +9.35 | 0.111 | 0.165 | 0.133 |
| +9.60 | 0.107 | 0.17 | 0.137 |
| +9.85 | 0.104 | 0.164 | 0.143 |
| +10.10 | 0.103 | 0.154 | 0.147 |
| +10.35 | 0.104 | 0.144 | 0.148 |
| +10.60 | 0.107 | 0.135 | 0.143 |
| +10.85 | 0.109 | 0.125 | 0.137 |
| +11.10 | 0.11 | 0.115 | 0.134 |
| +11.35 | 0.112 | 0.108 | 0.131 |
| +11.60 | 0.114 | 0.103 | 0.125 |
| +11.85 | 0.117 | 0.099 | 0.114 |
| +12.10 | 0.119 | 0.0948 | 0.106 |
| +12.35 | 0.116 | 0.0915 | 0.104 |
| +12.60 | 0.111 | 0.0879 | 0.109 |
| +12.85 | 0.107 | 0.0836 | 0.114 |
| +13.10 | 0.104 | 0.0815 | 0.117 |
| +13.35 | 0.103 | 0.086 | 0.114 |
| +13.60 | 0.102 | 0.0951 | 0.109 |
| +13.85 | 0.101 | 0.101 | 0.105 |
| +14.10 | 0.0999 | 0.101 | 0.109 |
| +14.35 | 0.0989 | 0.0988 | 0.117 |
| +14.60 | 0.098 | 0.0983 | 0.124 |
| +14.85 | 0.0968 | 0.1 | 0.128 |
| +15.10 | 0.0959 | 0.1 | 0.127 |
| +15.35 | 0.095 | 0.0973 | 0.123 |
| +15.60 | 0.0926 | 0.0938 | 0.12 |
| +15.85 | 0.0891 | 0.0904 | 0.119 |
| +16.10 | 0.0864 | 0.0869 | 0.118 |
| +16.35 | 0.0855 | 0.0841 | 0.118 |
| +16.60 | 0.0857 | 0.0835 | 0.114 |
| +16.85 | 0.0866 | 0.0842 | 0.107 |
| +17.10 | 0.0881 | 0.0853 | 0.0991 |
| +17.35 | 0.089 | 0.0873 | 0.0927 |
| +17.60 |  | 0.0888 | 0.0905 |
| +17.85 |  |  | 0.0915 |
| +18.10 |  |  | 0.0907 |

#### S

The curves' zero, the half height of B2S3's, lies at 53.59 eV on the scale with the file's constant. The cross-sections are in Mb per atom.

| Energy (eV) | AlAg10B5Se6S8 (F1) | B2S3 | AlAgS2 |
| --- | --- | --- | --- |
| -5.45 | 0.000732 | 0.000677 | 0.000578 |
| -5.20 | 0.000934 | 0.00117 | 0.000767 |
| -4.95 | 0.00119 | 0.00146 | 0.000939 |
| -4.70 | 0.0015 | 0.00173 | 0.00113 |
| -4.45 | 0.00187 | 0.002 | 0.00135 |
| -4.20 | 0.00227 | 0.00235 | 0.00161 |
| -3.95 | 0.00277 | 0.00277 | 0.00187 |
| -3.70 | 0.00343 | 0.00328 | 0.00221 |
| -3.45 | 0.00442 | 0.00392 | 0.00261 |
| -3.20 | 0.00617 | 0.0048 | 0.0031 |
| -2.95 | 0.0097 | 0.00603 | 0.00367 |
| -2.70 | 0.0159 | 0.00795 | 0.0044 |
| -2.45 | 0.0233 | 0.0114 | 0.00533 |
| -2.20 | 0.0285 | 0.019 | 0.00661 |
| -1.95 | 0.033 | 0.0352 | 0.00849 |
| -1.70 | 0.0426 | 0.061 | 0.0116 |
| -1.45 | 0.0591 | 0.0834 | 0.0169 |
| -1.20 | 0.0767 | 0.0879 | 0.0261 |
| -0.95 | 0.0878 | 0.0842 | 0.0422 |
| -0.70 | 0.0945 | 0.092 | 0.072 |
| -0.45 | 0.105 | 0.112 | 0.123 |
| -0.20 | 0.123 | 0.14 | 0.187 |
| +0.05 | 0.147 | 0.189 | 0.237 |
| +0.30 | 0.176 | 0.271 | 0.253 |
| +0.55 | 0.207 | 0.338 | 0.238 |
| +0.80 | 0.234 | 0.322 | 0.214 |
| +1.05 | 0.249 | 0.247 | 0.197 |
| +1.30 | 0.246 | 0.184 | 0.189 |
| +1.55 | 0.226 | 0.157 | 0.182 |
| +1.80 | 0.204 | 0.147 | 0.174 |
| +2.05 | 0.187 | 0.141 | 0.173 |
| +2.30 | 0.176 | 0.137 | 0.178 |
| +2.55 | 0.169 | 0.137 | 0.179 |
| +2.80 | 0.164 | 0.14 | 0.171 |
| +3.05 | 0.158 | 0.141 | 0.16 |
| +3.30 | 0.151 | 0.136 | 0.153 |
| +3.55 | 0.143 | 0.129 | 0.15 |
| +3.80 | 0.136 | 0.127 | 0.148 |
| +4.05 | 0.13 | 0.131 | 0.145 |
| +4.30 | 0.124 | 0.137 | 0.139 |
| +4.55 | 0.12 | 0.144 | 0.131 |
| +4.80 | 0.117 | 0.149 | 0.122 |
| +5.05 | 0.117 | 0.15 | 0.112 |
| +5.30 | 0.118 | 0.147 | 0.1 |
| +5.55 | 0.119 | 0.141 | 0.0914 |
| +5.80 | 0.118 | 0.136 | 0.0912 |
| +6.05 | 0.118 | 0.131 | 0.0951 |
| +6.30 | 0.117 | 0.126 | 0.096 |
| +6.55 | 0.115 | 0.121 | 0.0937 |
| +6.80 | 0.112 | 0.115 | 0.0931 |
| +7.05 | 0.108 | 0.109 | 0.0966 |
| +7.30 | 0.105 | 0.105 | 0.1 |
| +7.55 | 0.104 | 0.101 | 0.0977 |
| +7.80 | 0.104 | 0.0991 | 0.0897 |
| +8.05 | 0.106 | 0.0972 | 0.0819 |
| +8.30 | 0.108 | 0.095 | 0.0773 |
| +8.55 | 0.108 | 0.0927 | 0.0753 |
| +8.80 | 0.109 | 0.0907 | 0.076 |
| +9.05 | 0.109 | 0.0888 | 0.0793 |
| +9.30 | 0.11 | 0.0868 | 0.0841 |
| +9.55 | 0.11 | 0.0858 | 0.09 |
| +9.80 | 0.111 | 0.0857 | 0.0959 |
| +10.05 | 0.112 | 0.0861 | 0.101 |
| +10.30 | 0.112 | 0.0869 | 0.105 |
| +10.55 | 0.111 | 0.0881 | 0.108 |
| +10.80 | 0.11 | 0.0894 | 0.11 |
| +11.05 | 0.108 | 0.0909 | 0.109 |
| +11.30 | 0.106 | 0.0932 | 0.11 |
| +11.55 | 0.105 | 0.0962 | 0.112 |
| +11.80 | 0.105 | 0.0988 | 0.115 |
| +12.05 | 0.105 | 0.101 | 0.116 |
| +12.30 | 0.106 | 0.102 | 0.115 |
| +12.55 | 0.107 | 0.104 | 0.113 |
| +12.80 | 0.105 | 0.108 | 0.113 |
| +13.05 | 0.103 | 0.112 | 0.117 |
| +13.30 | 0.1 | 0.118 | 0.121 |
| +13.55 | 0.0985 | 0.124 | 0.122 |
| +13.80 | 0.0971 | 0.129 | 0.122 |
| +14.05 | 0.0958 | 0.133 | 0.119 |
| +14.30 | 0.0954 | 0.136 | 0.114 |
| +14.55 | 0.0965 | 0.137 | 0.111 |
| +14.80 | 0.0984 | 0.136 | 0.107 |
| +15.05 | 0.1 | 0.135 | 0.104 |
| +15.30 | 0.102 | 0.134 | 0.102 |
| +15.55 | 0.104 | 0.133 | 0.1 |
| +15.80 | 0.106 | 0.132 | 0.0968 |
| +16.05 | 0.107 | 0.131 | 0.0933 |
| +16.30 | 0.108 | 0.128 | 0.0916 |
| +16.55 |  | 0.125 | 0.0925 |
| +16.80 |  | 0.123 | 0.0945 |
| +17.05 |  |  | 0.0948 |

#### Se

The curves' zero, the half height of Ag2Se's, lies at 307.90 eV on the scale with the file's constant. The cross-sections are in Mb per atom.

| Energy (eV) | AlAg10B5Se6S8 (F1) | Ag2Se | AlAgSe2 |
| --- | --- | --- | --- |
| -3.45 | 0.000188 | 0.000355 | 0.0000869 |
| -3.20 | 0.00023 | 0.00042 | 0.000114 |
| -2.95 | 0.000279 | 0.000495 | 0.000148 |
| -2.70 | 0.000335 | 0.000585 | 0.00018 |
| -2.45 | 0.0004 | 0.000699 | 0.000214 |
| -2.20 | 0.000477 | 0.000859 | 0.000257 |
| -1.95 | 0.000569 | 0.00109 | 0.000307 |
| -1.70 | 0.000683 | 0.00147 | 0.000363 |
| -1.45 | 0.000834 | 0.00209 | 0.000427 |
| -1.20 | 0.00104 | 0.00304 | 0.000509 |
| -0.95 | 0.00136 | 0.0045 | 0.000612 |
| -0.70 | 0.0019 | 0.00691 | 0.000735 |
| -0.45 | 0.00291 | 0.0108 | 0.00089 |
| -0.20 | 0.00484 | 0.0163 | 0.0011 |
| +0.05 | 0.00815 | 0.0225 | 0.00141 |
| +0.30 | 0.0129 | 0.0281 | 0.0019 |
| +0.55 | 0.0182 | 0.0324 | 0.00277 |
| +0.80 | 0.023 | 0.036 | 0.00443 |
| +1.05 | 0.0263 | 0.0394 | 0.00739 |
| +1.30 | 0.0285 | 0.0416 | 0.0122 |
| +1.55 | 0.0303 | 0.0413 | 0.0195 |
| +1.80 | 0.0317 | 0.0389 | 0.0283 |
| +2.05 | 0.033 | 0.0359 | 0.0354 |
| +2.30 | 0.0344 | 0.0331 | 0.0383 |
| +2.55 | 0.0362 | 0.0306 | 0.0381 |
| +2.80 | 0.0374 | 0.0283 | 0.0366 |
| +3.05 | 0.0374 | 0.0259 | 0.0347 |
| +3.30 | 0.0362 | 0.0244 | 0.0334 |
| +3.55 | 0.0341 | 0.0243 | 0.0335 |
| +3.80 | 0.0318 | 0.0247 | 0.0339 |
| +4.05 | 0.0297 | 0.0242 | 0.034 |
| +4.30 | 0.0283 | 0.0229 | 0.0344 |
| +4.55 | 0.0275 | 0.0214 | 0.0356 |
| +4.80 | 0.0268 | 0.0201 | 0.0359 |
| +5.05 | 0.026 | 0.0189 | 0.0344 |
| +5.30 | 0.0253 | 0.0183 | 0.0321 |
| +5.55 | 0.0245 | 0.0186 | 0.0304 |
| +5.80 | 0.0237 | 0.0193 | 0.0296 |
| +6.05 | 0.0229 | 0.0198 | 0.0293 |
| +6.30 | 0.0225 | 0.0197 | 0.0293 |
| +6.55 | 0.0223 | 0.0192 | 0.0287 |
| +6.80 | 0.0222 | 0.0186 | 0.0275 |
| +7.05 | 0.0218 | 0.0184 | 0.0264 |
| +7.30 | 0.0212 | 0.0186 | 0.0252 |
| +7.55 | 0.0207 | 0.0187 | 0.0231 |
| +7.80 | 0.0204 | 0.0184 | 0.021 |
| +8.05 | 0.02 | 0.0181 | 0.0205 |
| +8.30 | 0.0196 | 0.0185 | 0.0212 |
| +8.55 | 0.0192 | 0.0195 | 0.0217 |
| +8.80 | 0.0189 | 0.0205 | 0.0214 |
| +9.05 | 0.0189 | 0.0208 | 0.0213 |
| +9.30 | 0.0191 | 0.0208 | 0.0215 |
| +9.55 | 0.0194 | 0.0206 | 0.0214 |
| +9.80 | 0.0196 | 0.0206 | 0.0201 |
| +10.05 | 0.0195 | 0.021 | 0.0185 |
| +10.30 | 0.0195 | 0.0218 | 0.0173 |
| +10.55 | 0.0195 | 0.023 | 0.0165 |
| +10.80 | 0.0197 | 0.0239 | 0.0161 |
| +11.05 | 0.0197 | 0.0241 | 0.0162 |
| +11.30 | 0.0197 | 0.0236 | 0.0164 |
| +11.55 | 0.0198 | 0.0224 | 0.0166 |
| +11.80 | 0.0201 | 0.0209 | 0.0171 |
| +12.05 | 0.0205 | 0.0197 | 0.0178 |
| +12.30 | 0.0209 | 0.0186 | 0.0184 |
| +12.55 | 0.0211 | 0.0178 | 0.0187 |
| +12.80 | 0.021 | 0.0175 | 0.0193 |
| +13.05 | 0.0208 | 0.0175 | 0.0199 |
| +13.30 | 0.0209 | 0.0173 | 0.0204 |
| +13.55 | 0.0211 | 0.0172 | 0.0209 |
| +13.80 | 0.0214 | 0.0173 | 0.021 |
| +14.05 | 0.0215 | 0.0174 | 0.0206 |
| +14.30 | 0.0213 | 0.0173 | 0.0201 |
| +14.55 | 0.0209 | 0.0171 | 0.0203 |
| +14.80 | 0.0206 | 0.0167 | 0.0215 |
| +15.05 | 0.0203 | 0.0164 | 0.0232 |
| +15.30 | 0.0202 | 0.0162 | 0.024 |
| +15.55 | 0.0202 | 0.0159 | 0.0239 |
| +15.80 | 0.0202 | 0.0156 | 0.0236 |
| +16.05 | 0.0201 | 0.0155 | 0.0235 |
| +16.30 | 0.0199 | 0.0155 | 0.0232 |
| +16.55 | 0.0197 | 0.0156 | 0.0224 |
| +16.80 | 0.0197 | 0.0157 | 0.0216 |
| +17.05 | 0.0198 | 0.0156 | 0.021 |
| +17.30 | 0.0198 | 0.0155 | 0.0207 |
| +17.55 | 0.0196 | 0.0156 | 0.0208 |
| +17.80 | 0.0194 | 0.0158 | 0.0213 |
| +18.05 | 0.0191 | 0.0159 | 0.022 |
| +18.30 | 0.0188 | 0.0159 | 0.0227 |
| +18.55 |  |  | 0.0231 |
| +18.80 |  |  | 0.0233 |
| +19.05 |  |  | 0.0228 |
| +19.30 |  |  | 0.0216 |

#### Ag

The curves' zero, the half height of Ag2Se's, lies at 16.26 eV on the scale with the file's constant. The cross-sections are in Mb per atom.

| Energy (eV) | AlAg10B5Se6S8 (F1) | Ag2Se | AlAgSe2 | AlAgS2 |
| --- | --- | --- | --- | --- |
| -4.30 | 0.000042 | 0.0000556 | 0.0000278 | 0.0000262 |
| -4.05 | 0.000051 | 0.0000669 | 0.0000328 | 0.0000316 |
| -3.80 | 0.0000613 | 0.0000794 | 0.0000399 | 0.0000379 |
| -3.55 | 0.0000734 | 0.000094 | 0.0000485 | 0.0000459 |
| -3.30 | 0.0000879 | 0.000112 | 0.0000591 | 0.0000553 |
| -3.05 | 0.000106 | 0.000136 | 0.0000727 | 0.0000671 |
| -2.80 | 0.000127 | 0.000169 | 0.0000896 | 0.0000818 |
| -2.55 | 0.000155 | 0.000214 | 0.000112 | 0.0001 |
| -2.30 | 0.000191 | 0.000281 | 0.000136 | 0.000123 |
| -2.05 | 0.000242 | 0.000385 | 0.000167 | 0.00015 |
| -1.80 | 0.000319 | 0.000559 | 0.000203 | 0.000184 |
| -1.55 | 0.000455 | 0.000885 | 0.00025 | 0.000225 |
| -1.30 | 0.000713 | 0.00151 | 0.000315 | 0.000279 |
| -1.05 | 0.00119 | 0.00254 | 0.000416 | 0.000353 |
| -0.80 | 0.00192 | 0.00377 | 0.000587 | 0.000472 |
| -0.55 | 0.00287 | 0.00482 | 0.000911 | 0.000682 |
| -0.30 | 0.00392 | 0.00554 | 0.00156 | 0.00109 |
| -0.05 | 0.00498 | 0.00609 | 0.00276 | 0.0019 |
| +0.20 | 0.00587 | 0.00649 | 0.00449 | 0.00331 |
| +0.45 | 0.00646 | 0.00664 | 0.00614 | 0.00523 |
| +0.70 | 0.00681 | 0.00659 | 0.00698 | 0.007 |
| +0.95 | 0.0071 | 0.00661 | 0.00693 | 0.00788 |
| +1.20 | 0.0074 | 0.00686 | 0.00652 | 0.00773 |
| +1.45 | 0.00769 | 0.00718 | 0.00621 | 0.00712 |
| +1.70 | 0.00789 | 0.00729 | 0.00631 | 0.00674 |
| +1.95 | 0.00807 | 0.00714 | 0.00702 | 0.00692 |
| +2.20 | 0.00829 | 0.00695 | 0.00827 | 0.00764 |
| +2.45 | 0.00859 | 0.00713 | 0.00983 | 0.00871 |
| +2.70 | 0.00893 | 0.00771 | 0.0116 | 0.01 |
| +2.95 | 0.00929 | 0.0083 | 0.0132 | 0.0116 |
| +3.20 | 0.00962 | 0.00867 | 0.0145 | 0.0131 |
| +3.45 | 0.00988 | 0.00897 | 0.015 | 0.0143 |
| +3.70 | 0.0101 | 0.00937 | 0.0147 | 0.0146 |
| +3.95 | 0.0102 | 0.0098 | 0.0139 | 0.0144 |
| +4.20 | 0.0103 | 0.0102 | 0.013 | 0.0135 |
| +4.45 | 0.0103 | 0.0107 | 0.0125 | 0.0124 |
| +4.70 | 0.0104 | 0.0113 | 0.0122 | 0.0115 |
| +4.95 | 0.0106 | 0.0119 | 0.0119 | 0.0111 |
| +5.20 | 0.0108 | 0.0122 | 0.0114 | 0.011 |
| +5.45 | 0.011 | 0.0121 | 0.011 | 0.0108 |
| +5.70 | 0.011 | 0.0116 | 0.0104 | 0.0105 |
| +5.95 | 0.0109 | 0.0112 | 0.00959 | 0.0101 |
| +6.20 | 0.0108 | 0.011 | 0.00873 | 0.00928 |
| +6.45 | 0.0108 | 0.011 | 0.00861 | 0.00856 |
| +6.70 | 0.0109 | 0.0108 | 0.00936 | 0.00842 |
| +6.95 | 0.0111 | 0.0104 | 0.0102 | 0.00903 |
| +7.20 | 0.0111 | 0.0101 | 0.0107 | 0.00992 |
| +7.45 | 0.0111 | 0.0101 | 0.011 | 0.0107 |
| +7.70 | 0.0109 | 0.0103 | 0.0113 | 0.0113 |
| +7.95 | 0.0106 | 0.0104 | 0.011 | 0.0121 |
| +8.20 | 0.0103 | 0.0104 | 0.00977 | 0.0124 |
| +8.45 | 0.00998 | 0.0103 | 0.00835 | 0.0118 |
| +8.70 | 0.00977 | 0.0101 | 0.0075 | 0.0102 |
| +8.95 | 0.00961 | 0.0101 | 0.00732 | 0.00874 |
| +9.20 | 0.00953 | 0.0103 | 0.00768 | 0.0078 |
| +9.45 | 0.00959 | 0.0105 | 0.00828 | 0.00739 |
| +9.70 | 0.00968 | 0.0106 | 0.00872 | 0.00742 |
| +9.95 | 0.00963 | 0.0106 | 0.00903 | 0.00778 |
| +10.20 | 0.00949 | 0.0104 | 0.00949 | 0.00825 |
| +10.45 | 0.00944 | 0.0103 | 0.00985 | 0.00869 |
| +10.70 | 0.00953 | 0.0101 | 0.00984 | 0.00906 |
| +10.95 | 0.00963 | 0.00985 | 0.00981 | 0.0092 |
| +11.20 | 0.00961 | 0.00966 | 0.0102 | 0.00907 |
| +11.45 | 0.0095 | 0.00955 | 0.0107 | 0.0088 |
| +11.70 | 0.00936 | 0.0096 | 0.0109 | 0.0086 |
| +11.95 | 0.00922 | 0.00981 | 0.0105 | 0.00855 |
| +12.20 | 0.00906 | 0.00996 | 0.00964 | 0.00864 |
| +12.45 | 0.00892 | 0.00988 | 0.00878 | 0.00875 |
| +12.70 | 0.00884 | 0.0097 | 0.00814 | 0.00878 |
| +12.95 | 0.00883 | 0.00951 | 0.00783 | 0.00864 |
| +13.20 | 0.00888 | 0.00923 | 0.00803 | 0.00826 |
| +13.45 | 0.00896 | 0.0089 | 0.00864 | 0.00769 |
| +13.70 | 0.00902 | 0.00866 | 0.00927 | 0.00715 |
| +13.95 | 0.00901 | 0.00856 | 0.00966 | 0.00692 |
| +14.20 | 0.009 | 0.00854 | 0.00985 | 0.00708 |
| +14.45 | 0.00903 | 0.00852 | 0.00978 | 0.00763 |
| +14.70 | 0.00904 | 0.00848 | 0.00933 | 0.00837 |
| +14.95 | 0.00897 | 0.00844 | 0.00865 | 0.00895 |
| +15.20 | 0.00888 | 0.00837 | 0.00808 | 0.00927 |
| +15.45 | 0.0088 | 0.00825 | 0.00774 | 0.00941 |
| +15.70 | 0.00872 | 0.00814 | 0.00758 | 0.0094 |
| +15.95 | 0.00862 | 0.00806 | 0.00765 | 0.00927 |
| +16.20 | 0.00855 | 0.00804 | 0.00806 | 0.00913 |
| +16.45 | 0.00858 | 0.0081 | 0.0086 | 0.00902 |
| +16.70 | 0.00868 | 0.00814 | 0.00893 | 0.00894 |
| +16.95 | 0.00873 | 0.00815 | 0.00909 | 0.00903 |
| +17.20 | 0.00863 | 0.0081 | 0.00929 | 0.0094 |
| +17.45 | 0.00845 | 0.00795 | 0.00934 | 0.00996 |
| +17.70 |  |  | 0.00913 | 0.0103 |
| +17.95 |  |  |  | 0.0102 |
| +18.20 |  |  |  | 0.00976 |

| Element | Phase | Fitted shift (eV) | The fit's uncertainty (eV) | Difference of image energies (eV) |
| --- | --- | --- | --- | --- |
| Al | AlAgS2 | +0.24 | 0.03 | 0.07 |
| Se | AlAg10B5Se6S8 (F1) | +0.97 | 0.23 | 0.25 |
| Ag | AlAg10B5Se6S8 (F1) | +0.22 | 0.29 | 0.25 |

| Element | Phase | Reference | Up to five most prominent maxima, in eV (height in Mb) | Misfit to the reference (%) | Shift that aligns them (eV) |
| --- | --- | --- | --- | --- | --- |
| B | AlAg10B5Se6S8 (F1) | B2S3 | +0.6 (2.98), +3.9 (4.9) | 43.9 | shapes differ |
| B | B2S3 | B2S3 | +0.3 (6.06), +4.0 (7.7), +8.2 (2.17), +15.0 (2.01) | the reference |  |
| Al | AlAg10B5Se6S8 (F1) | AlAgSe2 | +0.2 (0.349), +12.1 (0.119) | 27.4 | shapes differ |
| Al | AlAgSe2 | AlAgSe2 | +0.5 (0.582), +9.6 (0.17), +13.9 (0.102) | the reference |  |
| Al | AlAgS2 | AlAgSe2 | +0.8 (0.573), +8.5 (0.153), +14.9 (0.128) | 6.7 | +0.24 ± 0.07 |
| S | AlAg10B5Se6S8 (F1) | B2S3 | +1.1 (0.25), +10.3 (0.112) | 18.2 | shapes differ |
| S | B2S3 | B2S3 | +0.6 (0.342), +4.9 (0.15), +14.5 (0.137) | the reference |  |
| S | AlAgS2 | B2S3 | +0.3 (0.253), +2.4 (0.18), +7.3 (0.1), +13.6 (0.123) | 23.2 | shapes differ |
| Se | AlAg10B5Se6S8 (F1) | Ag2Se | +2.9 (0.0376), +14.0 (0.0215) | 13.3 | +0.97 ± 0.25 |
| Se | Ag2Se | Ag2Se | +1.4 (0.0418), +6.1 (0.0198), +11.0 (0.0241) | the reference |  |
| Se | AlAgSe2 | Ag2Se | +2.4 (0.0385), +4.8 (0.036), +8.5 (0.0217), +15.4 (0.0241), +18.8 (0.0233) | 18.8 | shapes differ |
| Ag | AlAg10B5Se6S8 (F1) | Ag2Se | +7.3 (0.0112) | 8.6 | +0.22 ± 0.29 |
| Ag | Ag2Se | Ag2Se | +5.2 (0.0122), +9.8 (0.0106), +12.2 (0.00996) | the reference |  |
| Ag | AlAgSe2 | Ag2Se | +0.8 (0.00704), +3.4 (0.015), +7.7 (0.0113), +11.6 (0.0109), +14.3 (0.00986) | 23.8 | shapes differ |
| Ag | AlAgS2 | Ag2Se | +1.0 (0.00792), +3.7 (0.0146), +8.2 (0.0124), +10.9 (0.0092), +17.7 (0.0103) | 24.1 | shapes differ |

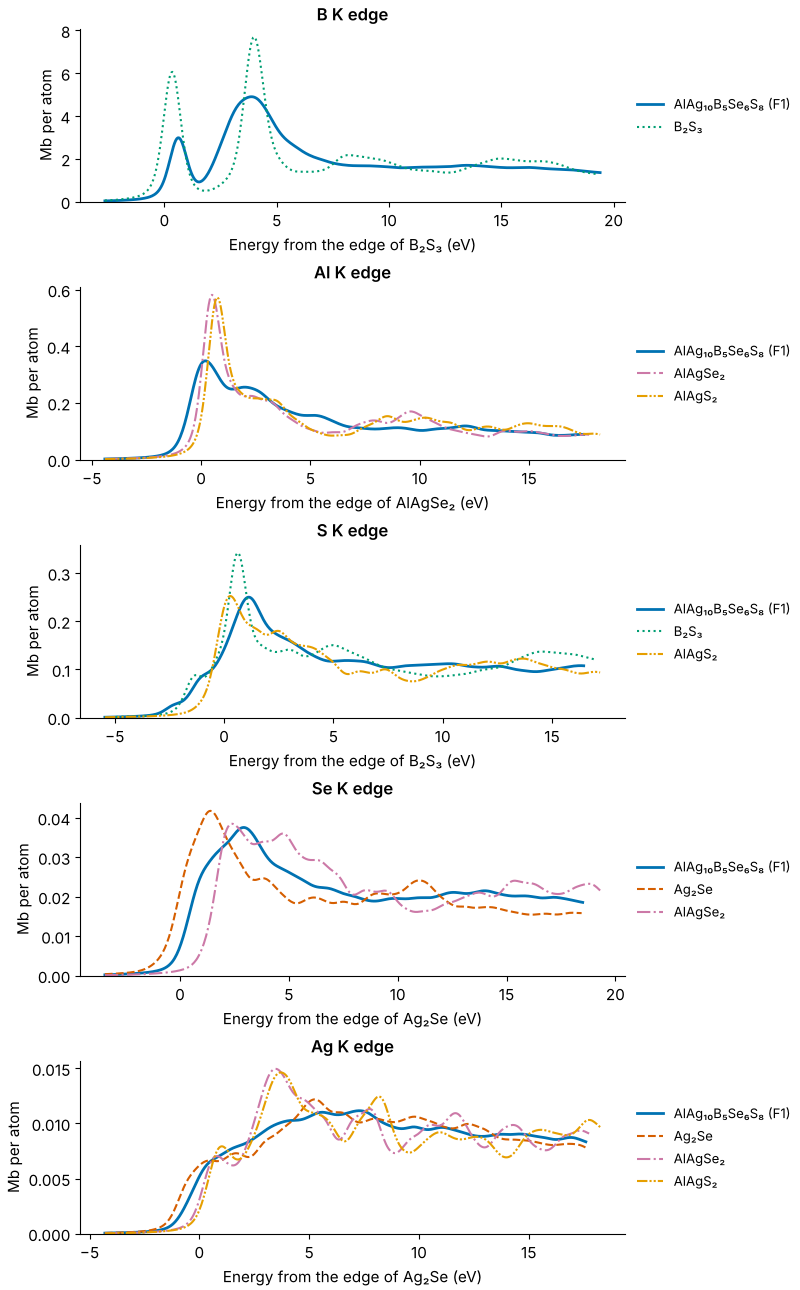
The K edges of a powder of AlAg10B5Se6S8 (F1) and of its competing phases, with a whole core hole, in r²SCAN. Lines are broadened by a Gaussian of 0.7 eV and a Lorentzian of 0.4 eV. The hole's lifetime isn't included, and would blur a heavy element's edge much more.

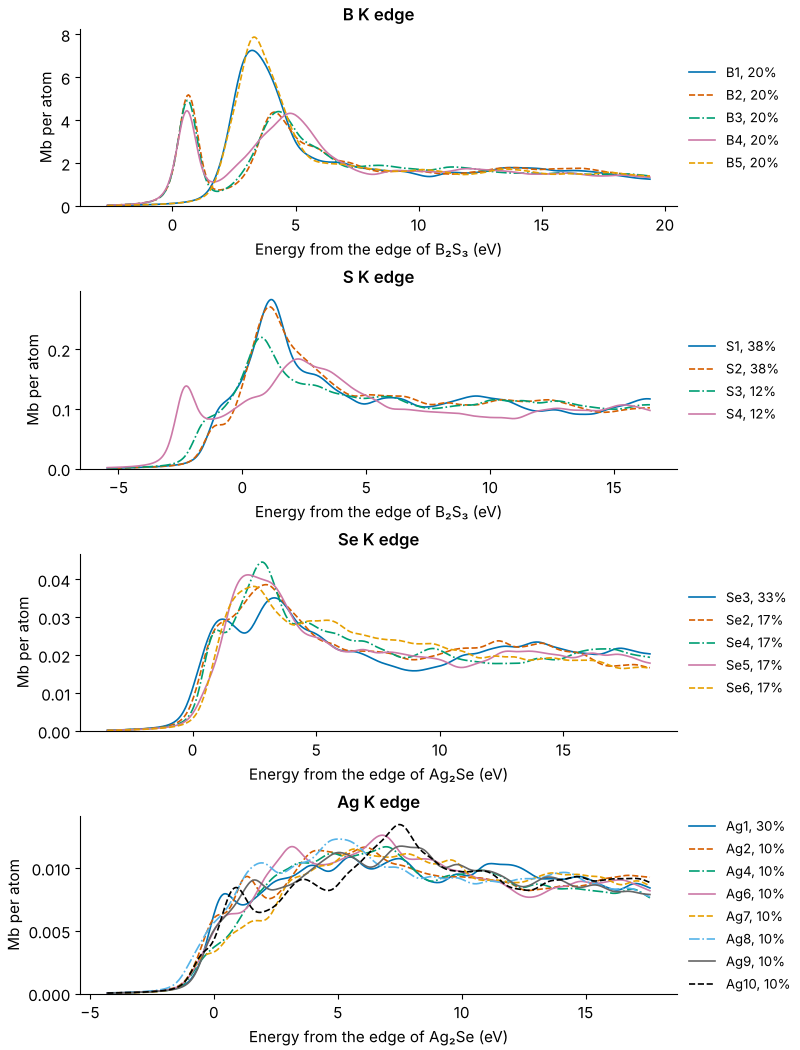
The K edges of single sites of AlAg10B5Se6S8 (F1-1), each with the share of the element's atoms that it stands for.

### Wall times

Each is the whole time from the start to the converged result. Like runs can differ several times over from one machine to another.

```
VASP, r²SCAN, ground state, a hole in B1's 1s and its K edge, AlAg10B5Se6S8 (F1-1), 60 atoms, 450 eV, 3×2×2 k-points, then 880 bands on 3×3×2: 25.9 min on 16 virtual CPU cores (AMD EPYC)
VASP, r²SCAN, ground state, a hole in B2's 1s and its K edge, AlAg10B5Se6S8 (F1-1), 60 atoms, 450 eV, 3×2×2 k-points, then 880 bands on 3×3×2: 29.3 min on 16 virtual CPU cores (AMD EPYC)
VASP, r²SCAN, ground state, a hole in B3's 1s and its K edge, AlAg10B5Se6S8 (F1-1), 60 atoms, 450 eV, 3×2×2 k-points, then 880 bands on 3×3×2: 23.3 min on 16 virtual CPU cores (AMD EPYC)
VASP, r²SCAN, ground state, a hole in B4's 1s and its K edge, AlAg10B5Se6S8 (F1-1), 60 atoms, 450 eV, 3×2×2 k-points, then 880 bands on 3×3×2: 25.6 min on 16 virtual CPU cores (AMD EPYC)
VASP, r²SCAN, ground state, a hole in B5's 1s and its K edge, AlAg10B5Se6S8 (F1-1), 60 atoms, 450 eV, 3×2×2 k-points, then 880 bands on 3×3×2: 27.8 min on 16 virtual CPU cores (AMD EPYC)
VASP, r²SCAN, ground state, a hole in Al1's 1s and its K edge, AlAg10B5Se6S8 (F1-1), 60 atoms, 450 eV, 3×2×2 k-points, then 880 bands on 3×3×2: 46.2 min on 16 virtual CPU cores (AMD EPYC)
VASP, r²SCAN, ground state, a hole in S1's 1s and its K edge, AlAg10B5Se6S8 (F1-1), 60 atoms, 450 eV, 3×2×2 k-points, then 880 bands on 3×3×2: 27.8 min on 16 virtual CPU cores (AMD EPYC)
VASP, r²SCAN, ground state, a hole in S2's 1s and its K edge, AlAg10B5Se6S8 (F1-1), 60 atoms, 450 eV, 3×2×2 k-points, then 880 bands on 3×3×2: 17.3 min on 16 virtual CPU cores (Intel(R) Xeon(R) Processor)
VASP, r²SCAN, ground state, a hole in S3's 1s and its K edge, AlAg10B5Se6S8 (F1-1), 60 atoms, 450 eV, 3×2×2 k-points, then 880 bands on 3×3×2: 25.6 min on 16 virtual CPU cores (AMD EPYC)
VASP, r²SCAN, ground state, a hole in S4's 1s and its K edge, AlAg10B5Se6S8 (F1-1), 60 atoms, 450 eV, 3×2×2 k-points, then 880 bands on 3×3×2: 24.4 min on 16 virtual CPU cores (AMD EPYC)
VASP, r²SCAN, ground state, a hole in Se2's 1s and its K edge, AlAg10B5Se6S8 (F1-1), 60 atoms, 450 eV, 3×2×2 k-points, then 880 bands on 3×3×2: 24.5 min on 16 virtual CPU cores (AMD EPYC)
VASP, r²SCAN, ground state, a hole in Se3's 1s and its K edge, AlAg10B5Se6S8 (F1-1), 60 atoms, 450 eV, 3×2×2 k-points, then 880 bands on 3×3×2: 53.2 min on 16 virtual CPU cores (Intel(R) Xeon(R) Processor)
VASP, r²SCAN, ground state, a hole in Se4's 1s and its K edge, AlAg10B5Se6S8 (F1-1), 60 atoms, 450 eV, 3×2×2 k-points, then 880 bands on 3×3×2: 37.0 min on 16 virtual CPU cores (Intel(R) Xeon(R) Processor @ 2.80GHz)
VASP, r²SCAN, ground state, a hole in Se5's 1s and its K edge, AlAg10B5Se6S8 (F1-1), 60 atoms, 450 eV, 3×2×2 k-points, then 880 bands on 3×3×2: 21.7 min on 16 virtual CPU cores (AMD EPYC)
VASP, r²SCAN, ground state, a hole in Se6's 1s and its K edge, AlAg10B5Se6S8 (F1-1), 60 atoms, 450 eV, 3×2×2 k-points, then 880 bands on 3×3×2: 13.2 min on 16 virtual CPU cores (AMD EPYC)
VASP, r²SCAN, ground state, a hole in Ag1's 1s and its K edge, AlAg10B5Se6S8 (F1-1), 60 atoms, 450 eV, 3×2×2 k-points, then 880 bands on 3×3×2: 31.1 min on 16 virtual CPU cores (AMD EPYC)
VASP, r²SCAN, ground state, a hole in Ag2's 1s and its K edge, AlAg10B5Se6S8 (F1-1), 60 atoms, 450 eV, 3×2×2 k-points, then 880 bands on 3×3×2: 30.7 min on 16 virtual CPU cores (AMD EPYC)
VASP, r²SCAN, ground state, a hole in Ag4's 1s and its K edge, AlAg10B5Se6S8 (F1-1), 60 atoms, 450 eV, 3×2×2 k-points, then 880 bands on 3×3×2: 30.4 min on 16 virtual CPU cores (AMD EPYC)
VASP, r²SCAN, ground state, a hole in Ag6's 1s and its K edge, AlAg10B5Se6S8 (F1-1), 60 atoms, 450 eV, 3×2×2 k-points, then 880 bands on 3×3×2: 29.7 min on 16 virtual CPU cores (AMD EPYC)
VASP, r²SCAN, ground state, a hole in Ag7's 1s and its K edge, AlAg10B5Se6S8 (F1-1), 60 atoms, 450 eV, 3×2×2 k-points, then 880 bands on 3×3×2: 27.5 min on 16 virtual CPU cores (AMD EPYC)
VASP, r²SCAN, ground state, a hole in Ag8's 1s and its K edge, AlAg10B5Se6S8 (F1-1), 60 atoms, 450 eV, 3×2×2 k-points, then 880 bands on 3×3×2: 30.5 min on 16 virtual CPU cores (AMD EPYC)
VASP, r²SCAN, ground state, a hole in Ag9's 1s and its K edge, AlAg10B5Se6S8 (F1-1), 60 atoms, 450 eV, 3×2×2 k-points, then 880 bands on 3×3×2: 37.8 min on 16 virtual CPU cores (AMD EPYC)
VASP, r²SCAN, ground state, a hole in Ag10's 1s and its K edge, AlAg10B5Se6S8 (F1-1), 60 atoms, 450 eV, 3×2×2 k-points, then 880 bands on 3×3×2: 15.2 min on 16 virtual CPU cores (AMD EPYC)
VASP, r²SCAN, ground state, a hole in Se1's 1s and its K edge, Ag2Se, 48 atoms, 450 eV, 4×4×4 k-points, then 780 bands on 4×4×4: 18.8 min on 60 virtual CPU cores (AMD EPYC)
VASP, r²SCAN, ground state, a hole in Ag1's 1s and its K edge, Ag2Se, 48 atoms, 450 eV, 4×4×4 k-points, then 780 bands on 4×4×4: 36.2 min on 60 virtual CPU cores (AMD EPYC)
VASP, r²SCAN, ground state, a hole in Ag2's 1s and its K edge, Ag2Se, 48 atoms, 450 eV, 4×4×4 k-points, then 780 bands on 4×4×4: 43.2 min on 60 virtual CPU cores (Intel(R) Xeon(R) Processor)
VASP, r²SCAN, ground state, a hole in B1's 1s and its K edge, B2S3, 120 atoms, 450 eV, 2×2×1 k-points, then 1620 bands on 3×3×2: 19.3 min on 60 virtual CPU cores (AMD EPYC)
VASP, r²SCAN, ground state, a hole in S1's 1s and its K edge, B2S3, 120 atoms, 450 eV, 2×2×1 k-points, then 1620 bands on 3×3×2: 22.5 min on 60 virtual CPU cores (Intel(R) Xeon(R) Processor)
VASP, r²SCAN, ground state, a hole in S4's 1s and its K edge, B2S3, 120 atoms, 450 eV, 2×2×1 k-points, then 1620 bands on 3×3×2: 22.0 min on 60 virtual CPU cores (AMD EPYC)
VASP, r²SCAN, ground state, a hole in S6's 1s and its K edge, B2S3, 120 atoms, 450 eV, 2×2×1 k-points, then 1620 bands on 3×3×2: 20.2 min on 60 virtual CPU cores (AMD EPYC)
VASP, r²SCAN, ground state, a hole in Al1's 1s and its K edge, AlAgSe2, 40 atoms, 450 eV, 3×3×3 k-points, then 688 bands on 3×3×3: 10.5 min on 16 virtual CPU cores (AMD EPYC)
VASP, r²SCAN, ground state, a hole in Se1's 1s and its K edge, AlAgSe2, 40 atoms, 450 eV, 3×3×3 k-points, then 688 bands on 3×3×3: 21.1 min on 16 virtual CPU cores (AMD EPYC)
VASP, r²SCAN, ground state, a hole in Ag1's 1s and its K edge, AlAgSe2, 40 atoms, 450 eV, 3×3×3 k-points, then 688 bands on 3×3×3: 12.0 min on 16 virtual CPU cores (Intel(R) Xeon(R) Processor)
VASP, r²SCAN, ground state, a hole in Al1's 1s and its K edge, AlAgS2, 40 atoms, 450 eV, 2×2×2 k-points, then 608 bands on 3×3×3: 8.2 min on 16 virtual CPU cores (Intel(R) Xeon(R) Processor)
VASP, r²SCAN, ground state, a hole in S1's 1s and its K edge, AlAgS2, 40 atoms, 450 eV, 2×2×2 k-points, then 608 bands on 3×3×3: 20.1 min on 16 virtual CPU cores (AMD EPYC)
VASP, r²SCAN, ground state, a hole in Ag1's 1s and its K edge, AlAgS2, 40 atoms, 450 eV, 2×2×2 k-points, then 608 bands on 3×3×3: 12.7 min on 16 virtual CPU cores (AMD EPYC)
```

## Adsorption of small molecules on AlAg₁₀B₅Se₆S₈, polymorph F1

### Set-up

The slabs are cut from F1-1, the ordering of polymorph F1 that stands for the most weight at 300 K, 94%. Its indices are those of the surface energies.

The adsorption energy is E = E_both − E_slab − E_molecule, which is negative where the molecule binds. It bears on how the crystal takes to air, and on its use as a sensor or a catalyst.

The face is (1 0 −1), on its best cut. It is the upper side of the (1 0 −1) slab, whose other side differs and isn't searched. It is in a slab of 60 atoms whose surface cell is 8.26 by 12.91 Å at 101.4°, with one molecule in it. The sites are searched in PET-MAD, an open machine-learned potential trained on r²SCAN, with the D3 dispersion correction added. In each try the molecule is turned at random, lowered at a random place until it touches, and relaxed together with 23 of the slab's atoms. Those over 4 Å under the top are held. Water is also started split, as OH and H. A molecule counts as split if its own bonds have changed. After each try the molecule is taken away and the face relaxed again. If that lies over 0.05 eV under the clean face, the molecule has also set off a change of the face, and E_slab is the changed face's energy. A try doesn't count if it gains over 6 eV, if it only swaps an H with the slab, or if the molecule or a piece of it ends over 4.5 Å from the slab.

### The search

PET-MAD returned −282.0642 eV for the clean slab, and the following for the molecules alone.

| Molecule | Energy (eV) | Bonds (Å) |
| --- | --- | --- |
| H₂O | −15.3019 | O–H 0.96, O–H 0.96 |
| CO₂ | −24.7570 | C–O 1.16, C–O 1.16 |
| CO | −16.0395 | O–C 1.13 |
| NH₃ | −20.7768 | N–H 1.01, N–H 1.01, N–H 1.01 |

#### H₂O

The contacts are the shortest distance from each of the molecule's elements to the slab, and name the molecule's atom first. The height is its mean above the face's outermost atom.

| Started | Ended | Energy (eV) | E_slab (eV) | Adsorption energy (eV) | Its bonds (Å) | Closest contacts (Å) | Height (Å) | Face's largest move (Å) | Counts |
| --- | --- | --- | --- | --- | --- | --- | --- | --- | --- |
| whole | whole | −298.7515 | −282.0642 | −1.385 | O–H 0.97, O–H 0.99 | O–Al 1.90, H–S 2.14 | −0.06 | 0.54 | yes |
| whole | whole | −298.7509 | −282.0642 | −1.385 | O–H 0.97, O–H 0.99 | O–Al 1.90, H–S 2.16 | −0.02 | 0.48 | yes |
| split | split | −298.5508 | −282.0642 | −1.185 | O–H 0.96 | H–S 1.35, O–Al 1.71 | 0.54 | 1.50 | yes |
| split | split | −297.7601 | −282.0642 | −0.394 | O–H 0.96 | H–Se 1.48, O–Al 1.73 | −0.93 | 1.34 | yes |
| split | split | −297.7561 | −282.0642 | −0.390 | O–H 0.96 | H–S 1.36, O–B 1.41 | 0.33 | 0.90 | yes |
| split | whole | −297.6784 | −282.0642 | −0.312 | O–H 0.96, O–H 0.96 | O–Ag 2.61, H–Ag 2.87 | 0.72 | 0.37 | yes |
| whole | whole | −297.6701 | −282.0642 | −0.304 | O–H 0.96, O–H 0.96 | O–Ag 2.65, H–Ag 2.85 | 0.75 | 0.32 | yes |
| whole | whole | −297.6386 | −282.0642 | −0.273 | O–H 0.96, O–H 0.96 | O–Ag 2.68, H–S 2.81 | 1.91 | 0.26 | yes |
| whole | whole | −297.6295 | −282.0642 | −0.263 | O–H 0.98, O–H 0.99 | H–Se 2.74, O–Al 3.29 | 1.07 | 0.29 | yes, though still falling |
| split | whole | −297.6215 | −282.0642 | −0.255 | O–H 0.96, O–H 0.96 | O–Ag 2.68, H–S 2.68 | 2.00 | 0.31 | yes |
| split | whole | −297.6108 | −282.0642 | −0.245 | O–H 0.96, O–H 0.97 | H–S 2.60, O–S 3.27 | 1.20 | 0.22 | yes |
| whole | whole | −297.5914 | −282.0642 | −0.225 | O–H 0.96, O–H 0.96 | H–Se 2.60, O–Se 3.51 | 1.54 | 0.15 | yes |
| whole | whole | −297.5268 | −282.0642 | −0.161 | O–H 0.96, O–H 0.96 | H–S 2.70, O–B 2.99 | 1.37 | 0.08 | yes |
| whole | whole | −297.5234 | −282.0642 | −0.157 | O–H 0.96, O–H 0.96 | H–Se 2.59, O–Se 3.55 | 2.39 | 0.13 | yes |
| whole | whole | −297.5222 | −282.0642 | −0.156 | O–H 0.96, O–H 0.96 | H–S 2.70, O–S 3.51 | 2.58 | 0.06 | yes |
| whole | whole | −297.5050 | −282.0642 | −0.139 | O–H 0.96, O–H 0.96 | O–B 2.93, H–B 3.10 | 1.56 | 0.07 | yes |
| whole | whole | −297.4943 | −282.0642 | −0.128 | O–H 0.96, O–H 0.96 | H–S 2.81, O–S 3.69 | 2.89 | 0.10 | yes |
| whole | whole | −297.4797 | −282.0642 | −0.114 | O–H 0.96, O–H 0.96 | H–S 2.81, O–S 3.53 | 1.33 | 0.04 | yes |
| whole | whole | −297.4772 | −282.0642 | −0.111 | O–H 0.96, O–H 0.96 | O–B 3.02, H–S 3.10 | 1.75 | 0.04 | yes |
| whole | whole | −297.4518 | −282.0642 | −0.086 | O–H 0.96, O–H 0.96 | H–S 2.58, O–S 3.54 | 2.13 | 0.14 | yes |
| split | split | −296.8853 | −282.0642 | 0.481 | O–H 0.96 | O–B 1.39, H–Ag 1.74 | −0.89 | 1.30 | yes |
| split | split | −296.0678 | −282.0642 | 1.298 | O–H 0.97 | H–B 1.20, O–S 1.66 | 0.52 | 0.86 | yes |
| split | split | −296.0592 | −282.0642 | 1.307 | O–H 0.98 | H–B 1.19, O–S 1.66 | −1.80 | 0.44 | yes |
| split | split | −295.5653 | −282.0642 | 1.801 | O–H 0.97 | H–Al 1.58, O–S 1.67 | 0.38 | 0.93 | yes |
| split | split | −295.4512 | −282.0642 | 1.915 | O–H 1.02 | O–S 1.62, H–Al 1.62 | −0.45 | 0.71 | yes |
| split | split | −295.0285 | −282.0642 | 2.338 | O–H 0.97 | O–S 1.68, H–Ag 1.77 | 0.02 | 0.50 | yes |
| split | split | −294.7898 | −282.0642 | 2.576 | O–H 0.97 | H–S 1.36, O–Se 1.88 | −0.37 | 1.38 | yes |
| split | split | −294.4040 | −282.0642 | 2.962 | O–H 0.98 | H–S 1.37, O–S 1.67 | 0.04 | 1.71 | yes |

#### CO₂

| Started | Ended | Energy (eV) | E_slab (eV) | Adsorption energy (eV) | Its bonds (Å) | Closest contacts (Å) | Height (Å) | Face's largest move (Å) | Counts |
| --- | --- | --- | --- | --- | --- | --- | --- | --- | --- |
| whole | whole | −307.3945 | −282.0642 | −0.573 | C–O 1.15, C–O 1.17 | O–Al 2.08, C–Al 3.10 | 0.92 | 0.37 | yes |
| whole | whole | −307.1591 | −282.0642 | −0.338 | C–O 1.16, C–O 1.16 | C–S 3.34, O–S 3.44 | 1.90 | 0.10 | yes |
| whole | whole | −307.1554 | −282.0642 | −0.334 | C–O 1.16, C–O 1.16 | C–Se 3.43, O–S 3.54 | 1.98 | 0.14 | yes |
| whole | whole | −307.1481 | −282.0642 | −0.327 | C–O 1.16, C–O 1.16 | O–B 3.26, C–S 3.52 | 1.99 | 0.08 | yes |
| whole | whole | −307.1363 | −282.0642 | −0.315 | C–O 1.16, C–O 1.16 | O–Ag 3.16, C–S 3.32 | 2.83 | 0.12 | yes |
| whole | whole | −307.1240 | −282.0642 | −0.303 | C–O 1.16, C–O 1.16 | O–B 3.29, C–S 3.56 | 2.10 | 0.11 | yes |
| whole | whole | −307.1238 | −282.0642 | −0.303 | C–O 1.16, C–O 1.16 | C–S 3.48, O–S 3.51 | 1.97 | 0.08 | yes |
| whole | whole | −307.1173 | −282.0642 | −0.296 | C–O 1.16, C–O 1.16 | C–S 3.43, O–S 3.60 | 3.02 | 0.13 | yes |
| whole | whole | −307.1153 | −282.0642 | −0.294 | C–O 1.16, C–O 1.16 | C–S 3.43, O–S 3.58 | 2.92 | 0.06 | yes |
| whole | whole | −307.1132 | −282.0642 | −0.292 | C–O 1.16, C–O 1.16 | C–S 3.36, O–S 3.50 | 2.43 | 0.07 | yes |
| whole | whole | −307.1123 | −282.0642 | −0.291 | C–O 1.16, C–O 1.16 | C–Se 3.47, O–Se 3.62 | 2.63 | 0.10 | yes |
| whole | whole | −307.1049 | −282.0642 | −0.284 | C–O 1.16, C–O 1.16 | O–S 3.48, C–S 3.49 | 2.85 | 0.07 | yes |
| whole | whole | −307.1030 | −282.0642 | −0.282 | C–O 1.16, C–O 1.16 | C–S 3.34, O–S 3.50 | 2.16 | 0.12 | yes |
| whole | whole | −307.1030 | −282.0642 | −0.282 | C–O 1.16, C–O 1.16 | O–S 3.53, C–B 3.60 | 2.17 | 0.13 | yes |

#### CO

| Started | Ended | Energy (eV) | E_slab (eV) | Adsorption energy (eV) | Its bonds (Å) | Closest contacts (Å) | Height (Å) | Face's largest move (Å) | Counts |
| --- | --- | --- | --- | --- | --- | --- | --- | --- | --- |
| whole | whole | −298.9224 | −282.0642 | −0.819 | O–C 1.12 | C–Al 2.07, O–Al 3.19 | 0.58 | 0.34 | yes |
| whole | whole | −298.2594 | −282.0642 | −0.156 | O–C 1.13 | C–S 3.51, O–S 3.70 | 1.61 | 0.15 | yes |
| whole | whole | −298.2428 | −282.0642 | −0.139 | O–C 1.13 | C–S 3.71, O–Se 3.76 | 1.97 | 0.09 | yes |
| whole | whole | −298.2367 | −282.0642 | −0.133 | O–C 1.13 | C–S 3.58, O–S 3.76 | 2.17 | 0.11 | yes |
| whole | whole | −298.2291 | −282.0642 | −0.125 | O–C 1.13 | C–S 3.64, O–S 3.72 | 2.01 | 0.06 | yes |
| whole | whole | −298.2281 | −282.0642 | −0.124 | O–C 1.13 | C–B 3.55, O–S 3.71 | 2.13 | 0.05 | yes |
| whole | whole | −298.2260 | −282.0642 | −0.122 | O–C 1.12 | C–S 3.47, O–S 3.67 | 2.63 | 0.07 | yes |
| whole | whole | −298.2242 | −282.0642 | −0.121 | O–C 1.13 | C–S 3.66, O–B 3.78 | 2.11 | 0.09 | yes |
| whole | whole | −298.2225 | −282.0642 | −0.119 | O–C 1.13 | O–S 3.62, C–S 3.65 | 2.89 | 0.10 | yes |
| whole | whole | −298.2185 | −282.0642 | −0.115 | O–C 1.13 | C–Se 3.56, O–Se 3.77 | 2.77 | 0.07 | yes |
| whole | whole | −298.2126 | −282.0642 | −0.109 | O–C 1.13 | O–B 3.66, C–B 3.77 | 2.22 | 0.04 | yes |
| whole | whole | −298.2098 | −282.0642 | −0.106 | O–C 1.13 | C–S 3.49, O–S 3.78 | 2.41 | 0.09 | yes |
| whole | whole | −298.2035 | −282.0642 | −0.100 | O–C 1.13 | C–S 3.60, O–S 3.81 | 3.29 | 0.12 | yes |
| whole | whole | −298.2032 | −282.0642 | −0.100 | O–C 1.13 | C–S 3.55, O–S 3.85 | 2.92 | 0.05 | yes |

#### NH₃

| Started | Ended | Energy (eV) | E_slab (eV) | Adsorption energy (eV) | Its bonds (Å) | Closest contacts (Å) | Height (Å) | Face's largest move (Å) | Counts |
| --- | --- | --- | --- | --- | --- | --- | --- | --- | --- |
| whole | whole | −304.6359 | −282.0642 | −1.795 | N–H 1.02, N–H 1.02, N–H 1.02 | N–Al 1.99, H–Al 2.50 | 0.06 | 0.51 | yes |
| whole | whole | −304.5897 | −282.0642 | −1.749 | N–H 1.02, N–H 1.02, N–H 1.02 | N–Al 2.01, H–Al 2.52 | 0.07 | 0.58 | yes |
| whole | whole | −304.0209 | −282.0642 | −1.180 | N–H 1.02, N–H 1.02, N–H 1.03 | N–B 1.60, H–B 2.15 | 0.60 | 0.89 | yes |
| whole | whole | −303.4950 | −282.0642 | −0.654 | N–H 1.01, N–H 1.01, N–H 1.01 | N–Ag 2.41, H–Ag 2.89 | 0.32 | 0.83 | yes |
| whole | whole | −303.2649 | −282.0642 | −0.424 | N–H 1.01, N–H 1.01, N–H 1.01 | N–Ag 2.44, H–Ag 2.90 | 2.15 | 0.57 | yes |
| whole | whole | −303.0445 | −282.0642 | −0.204 | N–H 1.01, N–H 1.01, N–H 1.01 | H–S 2.70, N–Se 3.59 | 1.87 | 0.14 | yes |
| whole | whole | −302.9874 | −282.0642 | −0.146 | N–H 1.01, N–H 1.01, N–H 1.01 | H–S 2.78, N–S 3.64 | 2.80 | 0.08 | yes |
| whole | whole | −302.9630 | −282.0642 | −0.122 | N–H 1.01, N–H 1.01, N–H 1.01 | H–Se 3.16, N–Se 3.70 | 2.79 | 0.12 | yes |
| whole | whole | −302.9484 | −282.0642 | −0.107 | N–H 1.01, N–H 1.01, N–H 1.01 | H–S 3.11, N–S 3.64 | 2.54 | 0.09 | yes |
| whole | whole | −302.9320 | −282.0642 | −0.091 | N–H 1.01, N–H 1.01, N–H 1.01 | H–S 3.08, N–S 3.80 | 3.42 | 0.11 | yes |
| whole | whole | −302.9031 | −282.0642 | −0.062 | N–H 1.01, N–H 1.01, N–H 1.01 | H–S 2.92, N–S 3.78 | 2.67 | 0.06 | yes |
| whole | whole | −302.8980 | −282.0642 | −0.057 | N–H 1.01, N–H 1.01, N–H 1.01 | H–S 3.00, N–B 3.71 | 2.01 | 0.06 | yes |
| whole | whole | −302.8965 | −282.0642 | −0.055 | N–H 1.01, N–H 1.01, N–H 1.01 | H–S 3.16, N–S 3.58 | 2.01 | 0.05 | yes |
| whole | whole | −302.8940 | −282.0642 | −0.053 | N–H 1.01, N–H 1.01, N–H 1.01 | H–S 3.16, N–B 3.67 | 1.94 | 0.05 | yes |

For the most strongly bound try, NH₃, E = −304.6359 − (−282.0642) − (−20.7768) = −1.795 eV. The whole search took 6 minutes on a machine with 60 CPU cores.

### The check in DFT

These lowest tries are run as they are in r²SCAN+rVV10, with a dipole correction, a 600 eV cutoff and a 3×2×1 mesh. Forces remain, since DFT relaxes nothing here and the held atoms never moved. For the clean slab VASP printed:

```
       N       E                     dE             d eps       ncg     rms          rms(c)
DAV:   1    -0.770037600582E+03   -0.77004E+03   -0.13624E+01  3632   0.120E+01    0.483E+00
DAV:   2    -0.769930061263E+03    0.10754E+00   -0.76172E-01  4440   0.509E+00    0.347E+00
DAV:   3    -0.769937294528E+03   -0.72333E-02   -0.32961E-01  4392   0.167E+00    0.883E-01
DAV:   4    -0.769932751696E+03    0.45428E-02   -0.93731E-02  4048   0.176E+00    0.514E-01
DAV:   5    -0.769932860490E+03   -0.10879E-03   -0.10255E-02  3968   0.525E-01    0.162E-01
DAV:   6    -0.769933357543E+03   -0.49705E-03   -0.13502E-03  4152   0.161E-01    0.977E-02
DAV:   7    -0.769933653197E+03   -0.29565E-03   -0.12863E-04  2232   0.886E-02    0.204E-02
DAV:   8    -0.769933792334E+03   -0.13914E-03   -0.14383E-04  2128   0.406E-02    0.124E-02
DAV:   9    -0.769933871361E+03   -0.79027E-04   -0.53562E-05  2000   0.423E-02    0.822E-03
DAV:  10    -0.769933965923E+03   -0.94562E-04   -0.33286E-05  1992   0.299E-02    0.631E-03
DAV:  11    -0.769934052890E+03   -0.86967E-04   -0.32178E-05  2024   0.260E-02    0.453E-03
DAV:  12    -0.769934109347E+03   -0.56457E-04   -0.27373E-05  1984   0.250E-02
   1 F= -.76993411E+03 E0= -.76993411E+03  d E =-.372412E-27

  FREE ENERGIE OF THE ION-ELECTRON SYSTEM (eV)
  ---------------------------------------------------
  free  energy   TOTEN  =      -769.93410935 eV

  energy  without entropy=     -769.93410935  energy(sigma->0) =     -769.93410935

 dipolmoment           0.000000      0.000000     -0.289718 electrons x Angstroem
```

With NH₃:

```
       N       E                     dE             d eps       ncg     rms          rms(c)
DAV:   1    -0.792029400464E+03   -0.79203E+03   -0.13165E+01  3688   0.118E+01    0.467E+00
DAV:   2    -0.791957454053E+03    0.71946E-01   -0.73377E-01  4584   0.440E+00    0.344E+00
DAV:   3    -0.791962975187E+03   -0.55211E-02   -0.31057E-01  4528   0.159E+00    0.733E-01
DAV:   4    -0.791956793332E+03    0.61819E-02   -0.92661E-02  4264   0.158E+00    0.522E-01
DAV:   5    -0.791957314869E+03   -0.52154E-03   -0.10279E-02  4312   0.383E-01    0.215E-01
DAV:   6    -0.791957649359E+03   -0.33449E-03   -0.15592E-03  4272   0.215E-01    0.104E-01
DAV:   7    -0.791957990175E+03   -0.34082E-03   -0.16258E-04  2304   0.996E-02    0.253E-02
DAV:   8    -0.791958140204E+03   -0.15003E-03   -0.22477E-04  2472   0.411E-02    0.130E-02
DAV:   9    -0.791958198182E+03   -0.57978E-04   -0.45049E-05  2032   0.404E-02
   1 F= -.79195820E+03 E0= -.79195820E+03  d E =-.182969E-28

  FREE ENERGIE OF THE ION-ELECTRON SYSTEM (eV)
  ---------------------------------------------------
  free  energy   TOTEN  =      -791.95819818 eV

  energy  without entropy=     -791.95819818  energy(sigma->0) =     -791.95819818

 dipolmoment           0.000000      0.000000     -0.727489 electrons x Angstroem

 POSITION                                       TOTAL-FORCE (eV/Angst)
 -----------------------------------------------------------------------------------
      1.10136      1.88302     18.70836        -0.040912      0.011245      0.012717
      1.97390      0.51915     18.35389         0.008276     -0.040370     -0.016188
      2.58261      1.66299     19.37607         0.048795     -0.022201      0.121898
      0.15000      5.26501     11.21158        -0.017128     -0.148293     -0.181068
      1.02122      8.11344     11.37491         0.053364      0.240756      0.132320
      3.06541      5.91953     12.08908        -0.396931     -0.171236     -0.422065
      5.32376      1.45709     12.21244         0.254118     -0.007504     -0.351650
      5.63795      4.24682     12.31958         0.310803      0.016452      0.174534
      1.65277      9.78881     17.10921         0.014838      0.090852     -0.085720
      2.54211     12.59469     17.05328        -0.036359     -0.030849     -0.025394
      4.61364     10.38583     17.31123        -0.080783      0.071759     -0.020316
      6.76070      5.84653     17.82109         0.204839      0.106902      0.000997
     -1.17892      8.65400     17.99789        -0.038328     -0.033090      0.000327
      2.03880      1.52378     18.52982         0.058661      0.090555     -0.112059
     -1.47304     10.55443     11.45703        -0.004893     -0.379152     -0.627853
      2.81029      2.54119     16.99941        -0.190482     -0.134565     -0.017633
      0.70364      9.85218     11.01260        -0.046529     -0.041237      0.053498
      1.96793      4.61386     11.24464         0.234097     -0.209573      0.116137
      2.78042      7.65540     11.27360         0.013787      0.026768      0.142170
      4.95139      5.78122     11.70883         0.112549     -0.119849     -0.101646
     -0.26091      6.98946     11.95138         0.007471      0.173763      0.152764
     -0.79730      3.97715     12.31934        -0.370783      0.061181      0.028781
      3.12724     12.57627     13.04336        -0.201489     -0.224532      0.348440
      4.79545      2.90539     13.24009        -0.074513     -0.017647     -0.164923
      4.88069      1.66145     16.58292         0.059523     -0.063363      0.055770
      3.41605      9.09119     17.49781         0.132822      0.015009      0.055667
      4.29827     12.11504     16.83771         0.030145     -0.062984     -0.026430
     -1.82171     10.30414     17.53970        -0.030630     -0.094028      0.042657
      1.31649     11.53441     17.81599        -0.032592      0.044267      0.021987
      0.62837      8.46563     18.11248         0.067143     -0.079889      0.068689
      7.23101      4.37797     18.65090         0.054675     -0.131428      0.010590
      6.05081      7.32227     18.67974        -0.023680      0.103098      0.047026
      4.24027      5.58819      7.55520        -0.008620      0.061458     -0.052463
      1.44231      1.22038      7.33474         0.021062     -0.065471      0.108267
     -0.52011      5.34654      9.25876         0.101191     -0.002291      0.179123
      5.23093     10.19882      9.69012         0.041769     -0.006952     -0.042687
      5.43778      1.46884     10.20452        -0.056319      0.153151      0.057718
      1.72981      0.19846     11.70057         0.004222      0.188535      0.162563
      5.69359      9.86335     13.46246         0.091328     -0.008635      0.410229
      2.87130      5.73435     14.11994        -0.001887     -0.041085      0.451135
      1.25153      9.83900     15.05452         0.050436     -0.025591     -0.023336
      1.17121      1.87082     15.36447         0.036455      0.094515      0.069340
      6.82511      5.97512     15.80781        -0.051791     -0.030478     -0.168055
      3.18393      4.60675     17.96074         0.035009      0.125246      0.020929
      2.95965      3.31032      7.56978        -0.027350      0.037167      0.139877
      4.58761      7.65109      9.10175        -0.034033     -0.057149     -0.057943
      0.21088      3.06179      8.48810         0.009300      0.052948      0.012829
      1.93199      5.73430      8.53863        -0.068032      0.031080     -0.098708
      8.09339      0.14416      9.10508         0.039986      0.092136      0.023734
      2.90948      1.13295      9.44656         0.037662      0.030929     -0.069557
      5.25097      3.86648      9.21159        -0.016030     -0.009107      0.002527
      3.17249     10.98309     11.06483         0.008631     -0.014494      0.031986
      7.73439      1.38638     11.99264         0.065947      0.039251     -0.075360
      2.19441      2.76271     13.05193        -0.041705      0.095960     -0.116049
      3.23431      9.09908     13.41516        -0.377044      0.137821      0.041034
      0.19273     12.03186     13.94496         0.214798     -0.131896      0.126109
      0.79415      7.22685     14.39630         0.052267      0.166154     -0.028151
      5.50173     12.32112     14.44321        -0.073523      0.110627     -0.141898
      0.46317      4.43002     14.82748         0.068213     -0.089116     -0.131657
      5.18076      7.18825     14.06006        -0.015180     -0.017384     -0.084648
     -1.24693      8.75290     15.44916        -0.048143      0.047724     -0.057168
      7.26748      2.81681     16.68765        -0.033013      0.006800     -0.062428
      1.00399      5.90370     17.60173        -0.077173     -0.053093      0.026621
      3.76986      6.71411     16.51359        -0.028303      0.040423     -0.087938
 -----------------------------------------------------------------------------------
    total drift:                               -0.049300     -0.053750      0.036336
```

For NH₃ alone:

```
  FREE ENERGIE OF THE ION-ELECTRON SYSTEM (eV)
  ---------------------------------------------------
  free  energy   TOTEN  =       -20.19720939 eV

  energy  without entropy=      -20.19720939  energy(sigma->0) =      -20.19720939
```

So E = −791.9582 − (−769.9341) − (−20.1972) = −1.827 eV, against PET-MAD's −1.795. The largest force on the molecule's atoms is 0.16 eV/Å.

With H₂O:

```
       N       E                     dE             d eps       ncg     rms          rms(c)
DAV:   1    -0.786467286374E+03   -0.78647E+03   -0.13183E+01  3712   0.118E+01    0.467E+00
DAV:   2    -0.786393920242E+03    0.73366E-01   -0.73582E-01  4544   0.445E+00    0.343E+00
DAV:   3    -0.786399789491E+03   -0.58692E-02   -0.31934E-01  4568   0.172E+00    0.768E-01
DAV:   4    -0.786393492922E+03    0.62966E-02   -0.93039E-02  4288   0.159E+00    0.507E-01
DAV:   5    -0.786394015392E+03   -0.52247E-03   -0.10341E-02  4296   0.392E-01    0.196E-01
DAV:   6    -0.786394396441E+03   -0.38105E-03   -0.13173E-03  4280   0.183E-01    0.987E-02
DAV:   7    -0.786394719475E+03   -0.32303E-03   -0.12335E-04  2256   0.840E-02    0.195E-02
DAV:   8    -0.786394846944E+03   -0.12747E-03   -0.13856E-04  2280   0.388E-02    0.110E-02
DAV:   9    -0.786394910958E+03   -0.64014E-04   -0.45231E-05  2032   0.396E-02    0.774E-03
DAV:  10    -0.786395010948E+03   -0.99990E-04   -0.30356E-05  2016   0.263E-02    0.489E-03
DAV:  11    -0.786395085735E+03   -0.74788E-04   -0.30001E-05  2080   0.256E-02    0.364E-03
DAV:  12    -0.786395136309E+03   -0.50574E-04   -0.25946E-05  2032   0.224E-02
   1 F= -.78639514E+03 E0= -.78639514E+03  d E =-.107802E-25

  FREE ENERGIE OF THE ION-ELECTRON SYSTEM (eV)
  ---------------------------------------------------
  free  energy   TOTEN  =      -786.39513631 eV

  energy  without entropy=     -786.39513631  energy(sigma->0) =     -786.39513631

 dipolmoment           0.000000      0.000000     -0.674236 electrons x Angstroem

 POSITION                                       TOTAL-FORCE (eV/Angst)
 -----------------------------------------------------------------------------------
      2.52563      1.59113     19.24760        -0.035460     -0.013213      0.104963
      2.45920      0.37718     18.23016        -0.004015     -0.071877      0.041433
      0.15000      5.26501     11.21158        -0.019651     -0.148388     -0.177680
      1.02122      8.11344     11.37491         0.046204      0.231720      0.136789
      3.06541      5.91953     12.08908        -0.365299     -0.181302     -0.457424
      5.32376      1.45709     12.21244         0.248749     -0.006230     -0.351756
      5.63795      4.24682     12.31958         0.292681      0.042135      0.163579
      1.64462      9.74887     17.14203         0.006610      0.081345     -0.104171
      2.56244     12.55891     17.06242        -0.058693     -0.038379     -0.041896
      4.60662     10.32854     17.32907        -0.062863      0.082808     -0.026387
      6.73705      5.81135     17.80648         0.206286      0.113794      0.006701
     -1.18802      8.61096     18.01353        -0.001088     -0.024094     -0.018884
      2.20300      1.32801     18.37474         0.071078      0.025502      0.000127
     -1.47304     10.55443     11.45703        -0.008090     -0.379285     -0.631843
      2.81735      2.47302     16.98784        -0.090465     -0.020872     -0.203629
      0.70364      9.85218     11.01260        -0.041986     -0.037587      0.058735
      1.96793      4.61386     11.24464         0.236448     -0.205818      0.128356
      2.78042      7.65540     11.27360         0.017083      0.023618      0.154519
      4.95139      5.78122     11.70883         0.118177     -0.130712     -0.077116
     -0.26091      6.98946     11.95138         0.001953      0.180458      0.161282
     -0.79730      3.97715     12.31934        -0.362166      0.053174      0.028621
      3.12724     12.57627     13.04336        -0.201406     -0.240418      0.342193
      4.79545      2.90539     13.24009        -0.070033     -0.017886     -0.170534
      4.89912      1.60400     16.53466         0.032352     -0.024473      0.040965
      3.40377      9.03783     17.52920         0.144529      0.032516      0.049826
      4.30009     12.04701     16.81998         0.021468     -0.014485     -0.033804
     -1.82863     10.26065     17.57052        -0.034341     -0.066528      0.021571
      1.36908     11.50113     17.90528        -0.027324      0.025742      0.004826
      0.62071      8.41921     18.13173         0.038013     -0.073229      0.060603
      7.18330      4.33613     18.62868         0.061076     -0.144102      0.018374
      6.03457      7.27934     18.68142        -0.036228      0.100842      0.064960
      4.24027      5.58819      7.55520        -0.010640      0.062202     -0.054050
      1.44231      1.22038      7.33474         0.020263     -0.065918      0.107157
     -0.52011      5.34654      9.25876         0.102851     -0.000852      0.178993
      5.23093     10.19882      9.69012         0.039837     -0.009601     -0.044558
      5.43778      1.46884     10.20452        -0.055549      0.151440      0.056561
      1.72981      0.19846     11.70057         0.005727      0.170669      0.143016
      5.69359      9.86335     13.46246         0.102101     -0.040934      0.438486
      2.87130      5.73435     14.11994        -0.029445     -0.029202      0.529188
      1.25266      9.84074     15.08717         0.052837      0.002309     -0.011601
      1.18929      1.84521     15.34200         0.075024      0.077535      0.110581
      6.83428      5.97769     15.79790        -0.076694     -0.037289     -0.150267
      3.15375      4.50094     18.03123         0.035205      0.081318      0.021396
      2.95965      3.31032      7.56978        -0.027556      0.036173      0.140655
      4.58761      7.65109      9.10175        -0.032524     -0.058865     -0.057254
      0.21088      3.06179      8.48810         0.009581      0.050953      0.013568
      1.93199      5.73430      8.53863        -0.067994      0.030896     -0.098419
      8.09339      0.14416      9.10508         0.040373      0.091066      0.022837
      2.90948      1.13295      9.44656         0.036328      0.028822     -0.068260
      5.25097      3.86648      9.21159        -0.017827     -0.006186      0.007599
      3.17249     10.98309     11.06483         0.010332     -0.013574      0.032603
      7.73439      1.38638     11.99264         0.061589      0.038550     -0.079496
      2.19441      2.76271     13.05193        -0.022750      0.121695     -0.151521
      3.23431      9.09908     13.41516        -0.415202      0.162722      0.047520
      0.19273     12.03186     13.94496         0.230234     -0.145911      0.150390
      0.79415      7.22685     14.39630         0.046422      0.196588     -0.032353
      5.50173     12.32112     14.44321        -0.087020      0.081120     -0.149155
      0.46317      4.43002     14.82748         0.077637     -0.138749     -0.133097
      5.14877      7.19629     14.11142        -0.011701     -0.036769     -0.075119
     -1.24687      8.75920     15.45969        -0.045243      0.041518     -0.081063
      7.34286      2.76213     16.71007        -0.037772     -0.003745     -0.052935
      0.98977      5.81404     17.63664        -0.107832     -0.019906      0.028521
      3.76313      6.61521     16.57954        -0.024190      0.027150     -0.083217
 -----------------------------------------------------------------------------------
    total drift:                               -0.007330     -0.009303      0.049750
```

For H₂O alone:

```
  FREE ENERGIE OF THE ION-ELECTRON SYSTEM (eV)
  ---------------------------------------------------
  free  energy   TOTEN  =       -15.06444121 eV

  energy  without entropy=      -15.06444121  energy(sigma->0) =      -15.06444121
```

So E = −786.3951 − (−769.9341) − (−15.0644) = −1.397 eV, against PET-MAD's −1.385. The largest force on the molecule's atoms is 0.11 eV/Å.

With H₂O, split:

```
       N       E                     dE             d eps       ncg     rms          rms(c)
DAV:   1    -0.786282316131E+03   -0.78628E+03   -0.13963E+01  3784   0.125E+01    0.491E+00
DAV:   2    -0.786146380301E+03    0.13594E+00   -0.83902E-01  4488   0.576E+00    0.344E+00
DAV:   3    -0.786152275802E+03   -0.58955E-02   -0.38384E-01  4528   0.187E+00    0.107E+00
DAV:   4    -0.786148133162E+03    0.41426E-02   -0.10503E-01  4192   0.201E+00    0.554E-01
DAV:   5    -0.786148168849E+03   -0.35687E-04   -0.12207E-02  4072   0.726E-01    0.181E-01
DAV:   6    -0.786148752232E+03   -0.58338E-03   -0.17986E-03  4312   0.180E-01    0.113E-01
DAV:   7    -0.786149056147E+03   -0.30392E-03   -0.33453E-04  2856   0.750E-02    0.348E-02
DAV:   8    -0.786149185057E+03   -0.12891E-03   -0.12272E-04  2256   0.571E-02    0.193E-02
DAV:   9    -0.786149352116E+03   -0.16706E-03   -0.10584E-04  2224   0.527E-02    0.975E-03
DAV:  10    -0.786149436251E+03   -0.84135E-04   -0.63308E-05  2088   0.400E-02    0.891E-03
DAV:  11    -0.786149493662E+03   -0.57411E-04   -0.40237E-05  1960   0.294E-02
   1 F= -.78614949E+03 E0= -.78614949E+03  d E =-.420734E-55

  FREE ENERGIE OF THE ION-ELECTRON SYSTEM (eV)
  ---------------------------------------------------
  free  energy   TOTEN  =      -786.14949366 eV

  energy  without entropy=     -786.14949366  energy(sigma->0) =     -786.14949366

 dipolmoment           0.000000      0.000000     -0.615503 electrons x Angstroem

 POSITION                                       TOTAL-FORCE (eV/Angst)
 -----------------------------------------------------------------------------------
      1.98008      1.72696     19.38825        -0.023226     -0.045980     -0.001783
      6.63827      4.60775     19.84734         0.000343      0.053750     -0.006896
      0.15000      5.26501     11.21158        -0.016659     -0.139595     -0.188087
      1.02122      8.11344     11.37491         0.091670      0.278714      0.120414
      3.06541      5.91953     12.08908        -0.405547     -0.159352     -0.421374
      5.32376      1.45709     12.21244         0.286556     -0.111244     -0.428212
      5.63795      4.24682     12.31958         0.365897      0.096555      0.109411
      1.56199      9.79285     17.15220         0.081924      0.038671     -0.106743
      2.37756     12.55598     17.07857         0.013349     -0.023307     -0.076798
      4.48806     10.37414     17.31471        -0.096267      0.014257     -0.019953
      6.55936      5.84538     17.80499         0.145194      0.242236     -0.108450
     -1.29045      8.66479     17.98529        -0.026281     -0.049559      0.019449
      1.82449      1.47045     18.47794         0.051328      0.033623      0.018067
     -1.47304     10.55443     11.45703         0.028171     -0.334381     -0.653932
      2.52600      2.41548     17.23631        -0.073307      0.025154     -0.045489
      0.70364      9.85218     11.01260        -0.043414     -0.069608      0.052518
      1.96793      4.61386     11.24464         0.255790     -0.229652      0.114659
      2.78042      7.65540     11.27360         0.000977      0.027005      0.128944
      4.95139      5.78122     11.70883         0.113502     -0.158304     -0.066955
     -0.26091      6.98946     11.95138        -0.021846      0.140098      0.198031
     -0.79730      3.97715     12.31934        -0.395861      0.097038     -0.006901
      3.12724     12.57627     13.04336        -0.256109     -0.201923      0.326473
      4.79545      2.90539     13.24009        -0.047788      0.000015     -0.050822
      4.66294      1.62623     16.63080        -0.007870     -0.062745      0.041861
      3.30724      9.07693     17.58053         0.146771     -0.013483      0.019803
      4.13433     12.07385     16.80418         0.035649     -0.009344     -0.016542
     -1.93624     10.29080     17.50652        -0.027292      0.023841      0.055972
      1.15581     11.50058     17.84142        -0.051907      0.084569      0.050035
      0.50821      8.45458     18.11159         0.014485     -0.054714      0.069656
      6.84091      4.26091     18.56294        -0.005270     -0.286986      0.073518
      5.95066      7.30828     18.69780        -0.017282      0.063476      0.056105
      4.24027      5.58819      7.55520        -0.005966      0.062112     -0.052431
      1.44231      1.22038      7.33474         0.019472     -0.058162      0.096106
     -0.52011      5.34654      9.25876         0.098169     -0.003584      0.186765
      5.23093     10.19882      9.69012         0.031561     -0.014737     -0.047110
      5.43778      1.46884     10.20452        -0.069573      0.175479      0.077509
      1.72981      0.19846     11.70057         0.001911      0.117526      0.074044
      5.69359      9.86335     13.46246         0.018450     -0.026611      0.382360
      2.87130      5.73435     14.11994         0.081290     -0.030312      0.417003
      1.23553      9.82069     15.06232         0.038479     -0.046460     -0.038851
      1.13653      1.86907     15.28139         0.024868      0.013570      0.121748
      6.76746      5.89490     15.83039        -0.086009     -0.071819     -0.054698
      2.92948      4.63319     17.94774         0.046547      0.003881      0.020567
      2.95965      3.31032      7.56978        -0.029343      0.032825      0.140690
      4.58761      7.65109      9.10175        -0.035886     -0.052639     -0.059599
      0.21088      3.06179      8.48810         0.011304      0.047903      0.013194
      1.93199      5.73430      8.53863        -0.066008      0.030495     -0.096854
      8.09339      0.14416      9.10508         0.047368      0.091349      0.029745
      2.90948      1.13295      9.44656         0.027112      0.023184     -0.057626
      5.25097      3.86648      9.21159        -0.017345     -0.010613      0.005218
      3.17249     10.98309     11.06483         0.005542     -0.021236      0.027332
      7.73439      1.38638     11.99264         0.058523      0.026881     -0.083923
      2.19441      2.76271     13.05193        -0.010347      0.140755     -0.145362
      3.23431      9.09908     13.41516        -0.445215      0.178679      0.062910
      0.19273     12.03186     13.94496         0.222596     -0.149866      0.184075
      0.79415      7.22685     14.39630         0.040363      0.248892     -0.070950
      5.50173     12.32112     14.44321        -0.109318      0.153417     -0.033278
      0.46317      4.43002     14.82748         0.092807     -0.170521     -0.065071
      5.15825      7.20975     14.08411        -0.003101     -0.017482     -0.056776
     -1.25284      8.78526     15.45206        -0.054814      0.005112     -0.087221
      6.84602      2.40526     15.66720         0.000380      0.000640     -0.035179
      0.93225      6.02392     17.28697        -0.003769      0.020352     -0.019012
      3.73189      6.71126     16.55635        -0.045734      0.032163     -0.091299
 -----------------------------------------------------------------------------------
    total drift:                               -0.043649     -0.036029      0.094454
```

So E = −786.1495 − (−769.9341) − (−15.0644) = −1.151 eV, against PET-MAD's −1.185. The largest force on the molecule's atoms is 0.06 eV/Å.

With CO₂:

```
       N       E                     dE             d eps       ncg     rms          rms(c)
DAV:   1    -0.795635480431E+03   -0.79564E+03   -0.13474E+01  3784   0.121E+01    0.469E+00
DAV:   2    -0.795549310138E+03    0.86170E-01   -0.75816E-01  4576   0.462E+00    0.343E+00
DAV:   3    -0.795555849993E+03   -0.65399E-02   -0.31049E-01  4616   0.161E+00    0.802E-01
DAV:   4    -0.795550919745E+03    0.49302E-02   -0.87915E-02  4336   0.158E+00    0.520E-01
DAV:   5    -0.795551179141E+03   -0.25940E-03   -0.94917E-03  4328   0.419E-01    0.198E-01
DAV:   6    -0.795551496401E+03   -0.31726E-03   -0.14725E-03  4320   0.192E-01    0.107E-01
DAV:   7    -0.795551775870E+03   -0.27947E-03   -0.15102E-04  2368   0.929E-02    0.204E-02
DAV:   8    -0.795551871275E+03   -0.95405E-04   -0.14087E-04  2304   0.402E-02    0.130E-02
DAV:   9    -0.795551927433E+03   -0.56158E-04   -0.48761E-05  2056   0.403E-02
   1 F= -.79555193E+03 E0= -.79555193E+03  d E =-.523341E-23

  FREE ENERGIE OF THE ION-ELECTRON SYSTEM (eV)
  ---------------------------------------------------
  free  energy   TOTEN  =      -795.55192743 eV

  energy  without entropy=     -795.55192743  energy(sigma->0) =     -795.55192743

 dipolmoment           0.000000      0.000000     -0.575443 electrons x Angstroem

 POSITION                                       TOTAL-FORCE (eV/Angst)
 -----------------------------------------------------------------------------------
      0.15000      5.26501     11.21158        -0.018933     -0.144050     -0.180900
      1.02122      8.11344     11.37491         0.047476      0.237722      0.133957
      3.06541      5.91953     12.08908        -0.393381     -0.168336     -0.421983
      5.32376      1.45709     12.21244         0.252212     -0.013120     -0.353071
      5.63795      4.24682     12.31958         0.308037      0.025525      0.176327
      1.60931      9.83842     17.10304         0.043587      0.090784     -0.078500
      2.50353     12.63967     17.03633         0.021374     -0.035311     -0.002355
      4.57066     10.42605     17.30186        -0.077329      0.089142     -0.054784
      6.73918      5.87394     17.80929         0.211889      0.077563      0.022156
     -1.23035      8.68919     17.97170        -0.033369     -0.019513     -0.003311
      2.24157      1.22897     19.59332        -0.019117      0.040661      0.074424
      2.38694      0.90533     20.68145         0.077829     -0.117556      0.254677
      2.04684      1.56594     18.48879         0.014260      0.105701     -0.330360
     -1.47304     10.55443     11.45703        -0.017021     -0.397110     -0.612574
      2.84177      2.65395     16.90751        -0.129933     -0.100202     -0.069143
      0.70364      9.85218     11.01260        -0.044706     -0.040062      0.049404
      1.96793      4.61386     11.24464         0.233296     -0.213735      0.120921
      2.78042      7.65540     11.27360         0.017279      0.021745      0.146007
      4.95139      5.78122     11.70883         0.115041     -0.124413     -0.102616
     -0.26091      6.98946     11.95138         0.010753      0.172882      0.148849
     -0.79730      3.97715     12.31934        -0.367955      0.055513      0.030096
      3.12724     12.57627     13.04336        -0.207387     -0.200641      0.349536
      4.79545      2.90539     13.24009        -0.068810     -0.025849     -0.165201
      4.90348      1.74161     16.65897         0.009111     -0.078684      0.043821
      3.36229      9.15008     17.53874         0.146591     -0.032270      0.042413
      4.25485     12.14725     16.80756         0.023549     -0.043981     -0.045704
     -1.86474     10.33636     17.50891        -0.032301     -0.049684      0.056855
      1.24101     11.59986     17.75063        -0.046750      0.032957     -0.010610
      0.57899      8.51641     18.10409         0.056402     -0.107311      0.086186
      7.22125      4.43114     18.67047         0.071473     -0.095679      0.000218
      5.99348      7.35219     18.63146        -0.025888      0.123259      0.067116
      4.24027      5.58819      7.55520        -0.008808      0.060191     -0.052396
      1.44231      1.22038      7.33474         0.021953     -0.066966      0.110688
     -0.52011      5.34654      9.25876         0.102909     -0.004589      0.178955
      5.23093     10.19882      9.69012         0.042376     -0.003001     -0.046463
      5.43778      1.46884     10.20452        -0.057690      0.152827      0.057255
      1.72981      0.19846     11.70057        -0.000296      0.211100      0.185020
      5.69359      9.86335     13.46246         0.063151      0.023296      0.338791
      2.87130      5.73435     14.11994         0.030002     -0.025067      0.487452
      1.24649      9.84553     15.03986         0.040974     -0.023409     -0.042154
      1.18718      1.87640     15.38115         0.057268      0.095359      0.088643
      6.82813      5.97609     15.79649        -0.079530     -0.027624     -0.181060
      3.16600      4.65832     17.97018         0.002806      0.116422      0.019277
      2.95965      3.31032      7.56978        -0.026843      0.037134      0.141561
      4.58761      7.65109      9.10175        -0.033971     -0.057468     -0.055960
      0.21088      3.06179      8.48810         0.009088      0.052956      0.014393
      1.93199      5.73430      8.53863        -0.068403      0.031017     -0.097762
      8.09339      0.14416      9.10508         0.039846      0.089745      0.025039
      2.90948      1.13295      9.44656         0.039186      0.032685     -0.071630
      5.25097      3.86648      9.21159        -0.015727     -0.009138      0.004283
      3.17249     10.98309     11.06483         0.007450     -0.017845      0.033261
      7.73439      1.38638     11.99264         0.066321      0.037702     -0.070231
      2.19441      2.76271     13.05193        -0.043753      0.088983     -0.117828
      3.23431      9.09908     13.41516        -0.363363      0.134782      0.048920
      0.19273     12.03186     13.94496         0.201779     -0.129442      0.108146
      0.79415      7.22685     14.39630         0.039122      0.174018     -0.004456
      5.50173     12.32112     14.44321        -0.080300      0.093160     -0.147268
      0.46317      4.43002     14.82748         0.060272     -0.086376     -0.142491
      5.18118      7.18773     14.06464        -0.012554     -0.025632     -0.080584
     -1.24609      8.76685     15.43861        -0.052539      0.016650     -0.034918
      7.34570      2.84214     16.75352        -0.017714     -0.017911     -0.033617
      0.98902      5.96075     17.60392        -0.095698     -0.045353      0.035070
      3.73277      6.79600     16.50537        -0.044592      0.025848     -0.069787
 -----------------------------------------------------------------------------------
    total drift:                               -0.062118     -0.010721     -0.022765
```

For CO₂ alone:

```
  FREE ENERGIE OF THE ION-ELECTRON SYSTEM (eV)
  ---------------------------------------------------
  free  energy   TOTEN  =       -25.19075556 eV

  energy  without entropy=      -25.19075556  energy(sigma->0) =      -25.19075556
```

So E = −795.5519 − (−769.9341) − (−25.1908) = −0.427 eV, against PET-MAD's −0.573. The largest force on the molecule's atoms is 0.35 eV/Å.

### Result

| Molecule | PET-MAD (eV) | DFT at that geometry, where checked (eV) | Closest contacts (Å) |
| --- | --- | --- | --- |
| NH₃ | −1.79 | −1.83 | N–Al 1.99, H–Al 2.50 |
| H₂O | −1.39 | −1.40 | O–Al 1.90, H–S 2.14 |
| H₂O, split | −1.18 | −1.15 | H–S 1.35, O–Al 1.71 |
| CO | −0.82 |  | C–Al 2.07, O–Al 3.19 |
| CO₂ | −0.57 | −0.43 | O–Al 2.08, C–Al 3.10 |

DFT differs from PET-MAD by −0.03, −0.01, +0.03 and +0.15 eV. The largest in size, 0.15 eV, is taken as PET-MAD's error bar for the molecules that were checked.

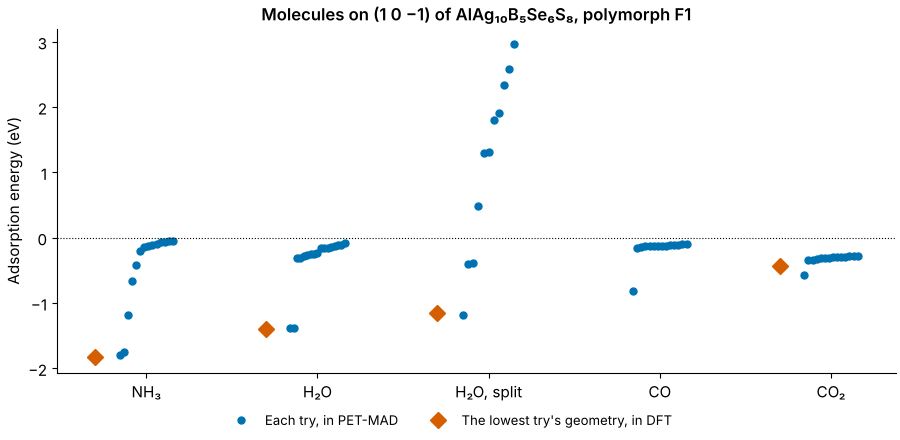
The adsorption energy at the end of each try that counts. Below zero the molecule is bound.

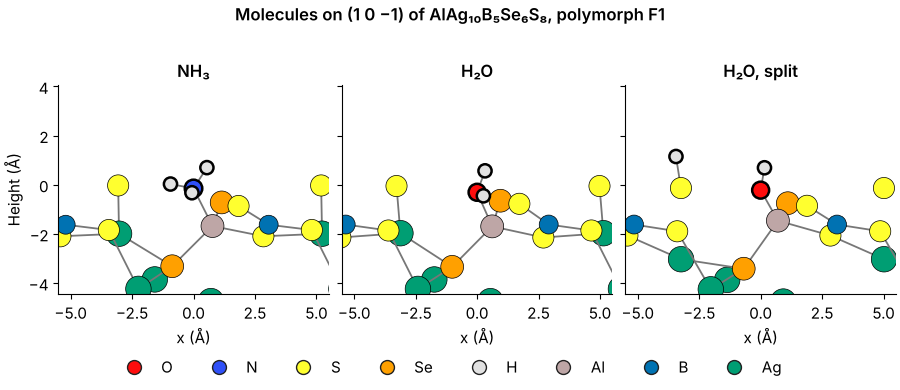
The geometries of the most strongly bound molecules in PET-MAD, seen along y, with a slice of the slab 7.2 Å deep. The molecule's atoms have heavy outlines and are drawn in front, and heights are from the face's outermost atom, which can lie outside the slice.

### Limits

These are static energies at 0 K for one molecule in each cell, with no zero-point energy or entropy. No barrier to splitting was calculated, and a search from random starts can miss the lowest site. Molecules with a spin, such as O₂, were left out, as PET-MAD has none. CO₂ was only started straight, and its lowest try stayed nearly so. Bent and bonded to the face, it might bind far more strongly. Under H₂O, split, an atom of the face moves 1.5 Å.

## Native point defects in polymorph F1 of AlAg₁₀B₅Se₆S₈

### The set-up

The host is state F1-1, which belongs to polymorph F1. Its space group is P1, with 30 atoms in its smallest cell. Only one of the polymorph's orderings was used, and it stands for orderings with 94% of the weight at 300 K.

Each defect is put in a supercell of 60 atoms, whose edges are 9.77, 10.68 and 12.33 Å and whose angles are 70.2°, 96.0° and 101.9°. A defect lies 9.77 Å from its nearest image. The supercell's vectors are the rows (−1, 1, 0), (0, 0, −1) and (−1, −1, 0) in the small cell's. The cell is held at the perfect crystal's size and shape, as suits a dilute defect, and all the atoms move, with no symmetry imposed.

The energies are from VASP in r²SCAN+rVV10, with plane waves to 420 eV and lighter PAW datasets than the crystal's own relaxation had, as is usual for supercells. The supercell has one k-point, (0.230, −0.230, 0.250), chosen so that the waves of the shortest lattice vectors are small there, which is meant to average a defect level's dispersion. A second point, (0.230, 0.145, −0.458), is used to measure the error of that choice. VASP's output for the small cell, with these settings, ended as follows.

```
       N       E                     dE             d eps       ncg     rms          rms(c)
DAV:   1    -0.410839541762E+03   -0.41084E+03   -0.67607E+00  4032   0.948E+00    0.685E+00
DAV:   2    -0.410576881903E+03    0.26266E+00   -0.10682E+00  4185   0.513E+00    0.259E+00
DAV:   3    -0.410582133181E+03   -0.52513E-02   -0.14704E-01  4455   0.104E+00    0.155E+00
DAV:   4    -0.410581727158E+03    0.40602E-03   -0.19845E-02  4311   0.700E-01    0.655E-01
DAV:   5    -0.410582180052E+03   -0.45289E-03   -0.93966E-03  4293   0.371E-01    0.194E-01
DAV:   6    -0.410581975536E+03    0.20452E-03   -0.80170E-04  4230   0.933E-02    0.908E-02
DAV:   7    -0.410581968936E+03    0.65996E-05   -0.12549E-04  4014   0.413E-02
   1 F= -.41058197E+03 E0= -.41058197E+03  d E =-.784736E-19

  free  energy   TOTEN  =      -410.58196894 eV
  energy  without entropy=     -410.58196894  energy(sigma->0) =     -410.58196894
```

The perfect supercell's runs took 7 min of wall time on 16 CPU cores. VASP's last iterations for it, and its energy in eV, were these.

```
       N       E                     dE             d eps       ncg     rms          rms(c)
...
DAV:   2    -0.821266459612E+03    0.24172E+00   -0.11230E+00   456   0.357E+00    0.182E+00
DAV:   3    -0.821243887626E+03    0.22572E-01   -0.33417E-01   496   0.134E+00    0.101E+00
DAV:   4    -0.821255259373E+03   -0.11372E-01   -0.94216E-02   520   0.628E-01    0.660E-01
DAV:   5    -0.821255909570E+03   -0.65020E-03   -0.74916E-03   480   0.264E-01    0.347E-01
DAV:   6    -0.821255686458E+03    0.22311E-03   -0.20182E-03   520   0.986E-02    0.208E-01
DAV:   7    -0.821255647979E+03    0.38479E-04   -0.77377E-04   368   0.554E-02
   1 F= -.82125565E+03 E0= -.82125565E+03  d E =-.104526E-24

  free  energy   TOTEN  =      -821.25564798 eV
  energy  without entropy=     -821.25564798  energy(sigma->0) =     -821.25564798
```

With the second sampling of k, which measures the error of the first, it gave this.

```
   1 F= -.82143696E+03 E0= -.82143696E+03  d E =-.198030E-16
```

Its levels round the gap, in eV, were these.

```
 k-point     1 :       0.2300   -0.2300    0.2500
  band No.  band energies     occupation
    207       3.7900      2.00000
    208       3.8039      2.00000
    209       3.8798      2.00000
    210       3.9797      2.00000
    211       4.0450      2.00000
    212       4.1527      2.00000
    213       5.9594      0.00000
    214       6.2039      0.00000
    215       6.2906      0.00000
    216       6.4456      0.00000
    217       6.4857      0.00000
    218       6.6187      0.00000
```

It printed this electrostatic potential at each atom, as an electron's energy in eV. Its atoms are B 1 to 10, Al 11 to 12, S 13 to 28, Se 29 to 40 and Ag 41 to 60.

```
       1 -30.4310       2 -30.5826       3 -30.7889       4 -30.4733       5 -30.6018
       6 -30.4309       7 -30.5822       8 -30.7887       9 -30.4731      10 -30.6016
      11 -79.2209      12 -79.2212      13 -90.7588      14 -90.5023      15 -90.1225
      16 -90.0374      17 -90.3655      18 -90.6067      19 -90.6564      20 -90.5678
      21 -90.7591      22 -90.5020      23 -90.1221      24 -90.0372      25 -90.3656
      26 -90.6071      27 -90.6556      28 -90.5662      29 -57.5881      30 -57.7675
      31 -57.5557      32 -58.2672      33 -57.9382      34 -58.0008      35 -57.5886
      36 -57.7682      37 -57.5556      38 -58.2673      39 -57.9387      40 -58.0010
      41 -78.7427      42 -78.6957      43 -78.8502      44 -78.8775      45 -78.7142
      46 -78.5927      47 -79.0740      48 -78.5942      49 -78.8792      50 -79.2402
      51 -78.7426      52 -78.6952      53 -78.8498      54 -78.8773      55 -78.7136
      56 -78.5928      57 -79.0746      58 -78.5941      59 -78.8788      60 -79.2403
```

With these settings the largest force in the small cell was 0.042 eV/Å, so its atoms were relaxed again, which left 0.036 eV/Å on a 3×3×3 mesh. All the work on the small cell took 5 min of wall time on 60 CPU cores. The perfect supercell's energy is −821.2556 eV, or −13.6876 eV per atom, against −410.5820/30 = −13.6861 from the small cell on that mesh. Defects are compared with the perfect supercell, and the second sampling shows how much of that difference cancels.

A defect's formation energy is

E_f = E_defect − E_perfect + E_corr − Σ n_i μ_i + q (E_v + E_F),

where n_i atoms of element i are added from a reservoir at the chemical potential μ_i, q is the defect's charge, E_v is the top of the valence band, E_F is the Fermi level above it, and E_corr removes what the charge owes to the cell's finite size. The sections that follow find each term.

### The band edges and the screening

These are the small cell's levels, in eV, at the k-points that hold the valence band's top and the conduction band's bottom.

```
 k-point     1 :       0.0000    0.0000   -0.5000
  band No.  band energies     occupation
    103       3.6381      2.00000
    104       3.8604      2.00000
    105       3.9557      2.00000
    106       4.3213      2.00000
    107       5.9287      0.00000
    108       6.2123      0.00000
    109       6.5003      0.00000

 k-point     1 :       0.0000    0.0000    0.0000
  band No.  band energies     occupation
    104       3.8677      2.00000
    105       3.9566      2.00000
    106       4.1659      2.00000
    107       5.5288      0.00000
    108       6.2312      0.00000
    109       6.6054      0.00000
    110       6.6696      0.00000
```

In the small cell the valence band's top is at 4.321 eV and the conduction band's bottom at 5.529 eV, from the cell's mean electrostatic potential. That is a gap of 1.21 eV, against 1.21 eV with the fuller PAW datasets and cutoff of the crystal's own relaxation.

A semilocal gap is too narrow, and it's mostly the edges that are wrong, while a localised level stays nearly put against the mean potential. So the edges were also calculated in HSE06, at the same geometry, and both functionals were given the same 2×2×2 mesh. Together the two took 17 min of wall time on 60 CPU cores.

r²SCAN+rVV10 gave these levels at the two edges.

```
 k-point     5 :       0.0000    0.0000    0.5000
  band No.  band energies     occupation
    103       3.6397      2.00000
    104       3.8627      2.00000
    105       3.9553      2.00000
    106       4.3240      2.00000
    107       5.9294      0.00000
    108       6.2133      0.00000
    109       6.5017      0.00000

 k-point     1 :       0.0000    0.0000    0.0000
  band No.  band energies     occupation
    104       3.8684      2.00000
    105       3.9586      2.00000
    106       4.1693      2.00000
    107       5.5291      0.00000
    108       6.2325      0.00000
    109       6.6064      0.00000
    110       6.6706      0.00000
```

HSE06 gave these levels at the two edges.

```
 k-point     5 :       0.0000    0.0000    0.5000
  band No.  band energies     occupation
    103       3.2057      2.00000
    104       3.4541      2.00000
    105       3.5536      2.00000
    106       3.9423      2.00000
    107       6.1324      0.00000
    108       6.4334      0.00000
    109       6.7499      0.00000

 k-point     1 :       0.0000    0.0000    0.0000
  band No.  band energies     occupation
    104       3.4440      2.00000
    105       3.5433      2.00000
    106       3.7757      2.00000
    107       5.7256      0.00000
    108       6.4590      0.00000
    109       6.8281      0.00000
    110       6.8954      0.00000
```

| Edge on that mesh | r²SCAN+rVV10 (eV) | HSE06 (eV) | Shift (eV) |
|---|---|---|---|
| Valence top | 4.324 | 3.942 | −0.382 |
| Conduction bottom | 5.529 | 5.726 | +0.197 |

With those shifts E_v = 4.321 + (−0.382) = 3.940 eV, and the gap is 5.529 + (0.197) − (3.940) = 1.79 eV. All Fermi levels and transition levels below are measured from this E_v. The defects' own energies stay those of r²SCAN+rVV10. Spin–orbit coupling is left out.

A charged defect is screened by both the electrons and the relaxed ions, so its correction needs the static permittivity.

The tensor is the one that DFT gave for this polymorph's dielectric response, and its principal values are 10.5, 13.7 and 15.5.

| Static permittivity | x | y | z |
|---|---|---|---|
| x | 10.86 | −0.31 | 1.26 |
| y | −0.31 | 13.73 | 0.47 |
| z | 1.26 | 0.47 | 15.05 |

### The chemical potentials

The potentials must add up to the crystal's energy, and mustn't be so high that another phase would grow instead. From the competing phases that the structure search had relaxed in its learned potential, those that bound this region were picked, with the pure elements, and calculated with the supercells' settings. Each takes the form that that potential puts lowest at 0 K, or a nearly equal one, so molecular elements are solids or lone molecules with no thermal energy. A phase whose cell had already been relaxed in DFT, for the crystal's stability, keeps that cell, and only its atoms move.

VASP's last line for each phase is this, with the cell that it's for.

```
Ag8Se4          1 F= -.22637625E+03 E0= -.22637622E+03  d E =-.480099E-04
B8S16           1 F= -.19535676E+03 E0= -.19535676E+03  d E =-.161561E-25
B16S24          1 F= -.32533680E+03 E0= -.32533680E+03  d E =-.237458E-19
Al2Se4Ag2       1 F= -.11776569E+03 E0= -.11776569E+03  d E =-.195226E-18
Al2S4Ag2        1 F= -.94050481E+02 E0= -.94050481E+02  d E =-.285577E-19
Se3             1 F= -.42476266E+02 E0= -.42476266E+02  d E =-.316101E-14
S32             1 F= -.25209725E+03 E0= -.25209725E+03  d E =-.267840E-29
Ag1             1 F= -.21035940E+02 E0= -.21035164E+02  d E =-.155172E-02
Al1             1 F= -.66687393E+01 E0= -.66677537E+01  d E =-.197128E-02
B12             1 F= -.87849406E+02 E0= -.87849406E+02  d E =-.232742E-17
B6S6            1 F= -.96992524E+02 E0= -.96992524E+02  d E =-.697628E-19
B8Se16          1 F= -.28922230E+03 E0= -.28922230E+03  d E =-.123258E-13
B6Se6           1 F= -.13170781E+03 E0= -.13170781E+03  d E =-.240991E-14
```

A phase's energy is its E0 over its atoms, and its formation energy is that less the pure elements' in the same proportions. For the crystal that is −13.6861 − (0.0333 × (−6.6678) + 0.3333 × (−21.0352) + 0.1667 × (−7.3208) + 0.2000 × (−14.1588) + 0.2667 × (−7.8780)) = −0.299 eV per atom.

| Phase | Space group | Energy (eV/atom) | Formation energy (eV/atom) | In the learned potential | Source |
|---|---|---|---|---|---|
| Ag₂Se | P2_12_12_1 | −18.8647 | −0.122 | −0.122 | DFT |
| BS₂ | P2_1/c | −8.1399 | −0.448 | −0.484 | DFT |
| B₂S₃ | P2_1/c | −8.1334 | −0.478 | −0.513 | DFT |
| AlAgSe₂ | I-42d | −14.7207 | −0.716 | −0.770 | DFT |
| AlAgS₂ | I-42d | −11.7563 | −0.892 | −0.941 | DFT |
| Se | P3_221 | −14.1588 | 0.000 | 0.000 | DFT |
| S | Fddd | −7.8780 | 0.000 | 0.000 | DFT |
| Ag | Fm-3m | −21.0352 | 0.000 | 0.000 | DFT |
| Al | Fm-3m | −6.6678 | 0.000 | 0.000 | DFT |
| B | R-3m | −7.3208 | 0.000 | 0.000 | DFT |
| BS | C2/m | −8.0827 | −0.483 | −0.533 | DFT |
| BSe₂ | P2_1/c | −12.0509 | −0.171 | −0.204 | DFT |
| BSe | C2/m | −10.9757 | −0.236 | −0.289 | DFT |
| AlAg₁₀B₅Se₆S₈ | P1 | −13.6861 | −0.299 |  | DFT |

With these settings the crystal lies 56 meV per atom above a mixture of Ag₂Se, B₂S₃, AlAgSe₂ and AlAgS₂, so no chemical potentials make it stable. A choice has to be made, and the one made here is to raise every other phase by those 56 meV per atom. The crystal then just touches that mixture, and the potentials can move only as far as the mixture's own can. This describes a metastable crystal that is kept from splitting, and a potential can exceed its pure element's by that much.

Writing Δμ for a potential less the pure element's, the crystal requires 0.0333 Δμ(Al) + 0.3333 Δμ(Ag) + 0.1667 Δμ(B) + 0.2000 Δμ(Se) + 0.2667 Δμ(S) = −0.299 eV. The region's corners are these, in eV.

| Δμ(Al) | Δμ(Ag) | Δμ(B) | Δμ(Se) | Δμ(S) | Phases that it touches |
|---|---|---|---|---|---|
| −2.62 | −0.13 | −0.61 | 0.06 | −0.30 | Ag₂Se, B₂S₃, AlAgSe₂, AlAgS₂, Se |
| −2.46 | −0.07 | −0.45 | −0.05 | −0.40 | Ag₂Se, B₂S₃, AlAgSe₂, AlAgS₂, BS |

Two conditions are followed in full, each the mean of the corners at one extreme. S-rich, where the crystal touches Ag₂Se, B₂S₃, AlAgSe₂, AlAgS₂ and Se, has Δμ = −2.62 eV for Al, −0.13 eV for Ag, −0.61 eV for B, 0.06 eV for Se and −0.30 eV for S. S-poor, where the crystal touches Ag₂Se, B₂S₃, AlAgSe₂, AlAgS₂ and BS, has Δμ = −2.46 eV for Al, −0.07 eV for Ag, −0.45 eV for B, −0.05 eV for Se and −0.40 eV for S.

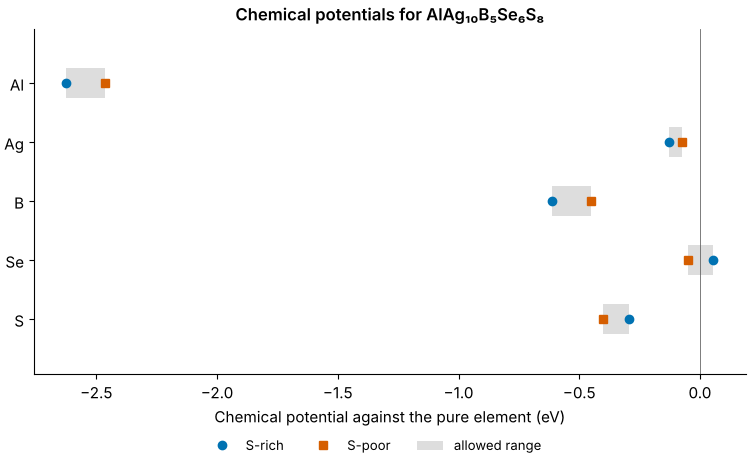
The range over which each element's chemical potential can vary, and its values under the two conditions that are used. The ranges aren't independent, since the potentials must add up to the crystal's own energy.

### Choosing each defect's site

The small cell has 30 distinct sites, and the widest corners of the atoms' Voronoi cells give 8 distinct voids. Its vectors are (7.453, 0.000, 0.029), (1.894, 8.039, −0.001) and (1.513, 3.751, 9.883) Å.

| Site | Fractional coordinates | In the small cell | Nearest atom (Å) |
|---|---|---|---|
| Al1 | 0.399 0.281 0.519 | 1 |  |
| Ag1 | 0.506 0.945 0.280 | 1 |  |
| Ag2 | 0.389 0.808 0.571 | 1 |  |
| Ag3 | 0.584 0.205 0.016 | 1 |  |
| Ag4 | 0.469 0.758 0.070 | 1 |  |
| Ag5 | 0.964 0.162 0.802 | 1 |  |
| Ag6 | 0.877 0.051 0.469 | 1 |  |
| Ag7 | 0.699 0.430 0.121 | 1 |  |
| Ag8 | 0.798 0.420 0.478 | 1 |  |
| Ag9 | 0.297 0.874 0.822 | 1 |  |
| Ag10 | 0.735 0.900 0.760 | 1 |  |
| B1 | 0.105 0.088 0.112 | 1 |  |
| B2 | 0.197 0.716 0.331 | 1 |  |
| B3 | 0.998 0.493 0.966 | 1 |  |
| B4 | 0.766 0.606 0.752 | 1 |  |
| B5 | 0.953 0.765 0.116 | 1 |  |
| Se1 | 0.572 0.201 0.337 | 1 |  |
| Se2 | 0.320 0.089 0.969 | 1 |  |
| Se3 | 0.608 0.236 0.685 | 1 |  |
| Se4 | 0.544 0.562 0.882 | 1 |  |
| Se5 | 0.157 0.107 0.588 | 1 |  |
| Se6 | 0.732 0.670 0.243 | 1 |  |
| S1 | 0.977 0.728 0.944 | 1 |  |
| S2 | 0.997 0.470 0.801 | 1 |  |
| S3 | 0.283 0.578 0.493 | 1 |  |
| S4 | 0.739 0.739 0.578 | 1 |  |
| S5 | 0.173 0.626 0.206 | 1 |  |
| S6 | 0.051 0.321 0.126 | 1 |  |
| S7 | 0.149 0.953 0.301 | 1 |  |
| S8 | 0.906 0.021 0.063 | 1 |  |
| void 1 | 0.348 0.469 0.747 | 1 | 2.6 |
| void 2 | 0.051 0.787 0.657 | 1 | 2.58 |
| void 3 | 0.218 0.275 0.334 | 1 | 2.57 |
| void 4 | 0.095 0.328 0.353 | 1 | 2.52 |
| void 5 | 0.838 0.871 0.333 | 1 | 2.51 |
| void 6 | 0.363 0.368 0.148 | 1 | 2.5 |
| void 7 | 0.255 0.616 0.779 | 1 | 2.43 |
| void 8 | 0.308 0.408 0.873 | 1 | 2.43 |

Every vacancy, interstitial and antisite was first relaxed, shaken and neutral, in the potential PET-MAD, with the far atoms held, and the lowest site of each kind went on to DFT. Cations and anions were put on one another's sites only where their electronegativities are close. Such a potential knows no charge states, so a charged defect may prefer another site. The table gives the energy that it returned for each, in eV, with a star where the relaxation hadn't ended. The perfect supercell's was −277.816.

| Defect | Sites | Chosen |
|---|---|---|
| Al vacancy | Al1 −269.610* | Al1 |
| Al interstitial | void 1 −281.110; void 2 −281.033; void 3 −281.381*; void 4 −281.307*; void 5 −281.055*; void 6 −280.847; void 7 −281.187*; void 8 −281.317 | void 3 |
| Al-on-Ag antisite | Ag1 −279.180*; Ag2 −278.680; Ag3 −278.848; Ag4 −279.308; Ag5 −278.778; Ag6 −279.160; Ag7 −279.359; Ag8 −278.952*; Ag9 −278.738; Ag10 −278.416* | Ag7 |
| Al-on-B antisite | B1 −276.131; B2 −275.498*; B3 −275.502; B4 −276.057; B5 −276.418 | B5 |
| Ag vacancy | Ag1 −274.401; Ag2 −274.207*; Ag3 −274.428; Ag4 −274.370; Ag5 −274.339; Ag6 −274.125; Ag7 −274.382; Ag8 −274.183; Ag9 −274.404; Ag10 −274.381 | Ag3 |
| Ag interstitial | void 1 −280.685; void 2 −280.467; void 3 −280.618; void 4 −280.620; void 5 −280.421; void 6 −280.550; void 7 −280.641; void 8 −280.681 | void 1 |
| Ag-on-Al antisite | Al1 −273.920 | Al1 |
| Ag-on-B antisite | B1 −271.531*; B2 −271.552*; B3 −271.676; B4 −272.279; B5 −271.581* | B4 |
| B vacancy | B1 −268.466*; B2 −268.527; B3 −268.898; B4 −269.056*; B5 −268.005* | B4 |
| B interstitial | void 1 −282.032*; void 2 −282.174; void 3 −282.242; void 4 −281.735*; void 5 −281.515*; void 6 −281.704; void 7 −281.264*; void 8 −282.348 | void 8 |
| B-on-Al antisite | Al1 −277.929 | Al1 |
| B-on-Ag antisite | Ag1 −279.299; Ag2 −279.055*; Ag3 −278.602; Ag4 −279.751*; Ag5 −278.687; Ag6 −279.446*; Ag7 −279.985; Ag8 −279.328*; Ag9 −278.858*; Ag10 −280.166* | Ag10 |
| B-on-Se antisite | Se1 −277.015*; Se2 −277.988; Se3 −277.070; Se4 −277.892; Se5 −276.582; Se6 −277.694 | Se2 |
| B-on-S antisite | S1 −277.207; S2 −277.145; S3 −275.573*; S4 −276.681*; S5 −277.165; S6 −277.346; S7 −277.008; S8 −277.506 | S8 |
| Se vacancy | Se1 −271.315; Se2 −272.472; Se3 −271.750; Se4 −271.316; Se5 −271.718*; Se6 −271.864 | Se2 |
| Se interstitial | void 1 −280.340; void 2 −280.899; void 3 −280.880; void 4 −280.882; void 5 −280.283*; void 6 −280.297; void 7 −280.164; void 8 −280.239 | void 2 |
| Se-on-B antisite | B1 −271.218; B2 −272.024; B3 −272.071; B4 −272.588; B5 −271.238 | B4 |
| Se-on-S antisite | S1 −276.691; S2 −276.615; S3 −276.739; S4 −276.879; S5 −276.613; S6 −276.584; S7 −276.619; S8 −276.671 | S4 |
| S vacancy | S1 −270.036; S2 −268.849*; S3 −269.934*; S4 −271.370*; S5 −271.415*; S6 −270.478; S7 −270.271*; S8 −270.702* | S5 |
| S interstitial | void 1 −281.168*; void 2 −281.632; void 3 −281.718; void 4 −281.720; void 5 −281.198; void 6 −280.998; void 7 −281.052; void 8 −280.976 | void 4 |
| S-on-B antisite | B1 −271.865*; B2 −272.573; B3 −272.552; B4 −273.117; B5 −271.907* | B4 |
| S-on-Se antisite | Se1 −278.663; Se2 −278.753; Se3 −278.563; Se4 −278.631; Se5 −278.526; Se6 −278.697 | Se2 |

Together these 140 relaxations took 5 min of wall time on 60 CPU cores.

### How a charged supercell is read

A charged supercell has a neutralising background, and its charge meets its own images. The correction is that of Kumagai and Oba: the energy of a point charge's lattice in the permittivity above is taken away, and so is q times the constant by which the potential at the far atoms differs from that point charge's. The scatter about that constant, to which strain, shifted layers and any carrier held far from the defect also add, goes into the error bar. One thing is added to their method. A host atom whose potential misses the far atoms' median by over 1.5 V, and five times their median miss, has usually changed its charge or its bonds. So it and its nearest neighbours aren't counted among the far atoms.

Each defect's orbitals are measured from the perfect supercell's highest filled level, 4.153 eV, after aligning the two cells' mean potentials. Those well inside its gap, which ends at 1.81 eV on this scale, are listed, with the last filled and first empty ones. That highest level isn't E_v, since the supercell's one k-point misses the true band edges. In the same functional those lie at 0.17 and 1.38 eV on this scale. Atoms are numbered as in each supercell.

An orbital spans 1/Σw² atoms, where w are its shares in the atoms' spheres. The perfect supercell's highest filled and lowest empty orbitals span 27.9 and 37.7. A carrier counts as gone to a band if its orbital spans over 40% as many atoms as that band's, and lies no more than 0.35 eV into the gap from it. If the orbital closely resembles the band's own, twice that depth is allowed. An orbital that spans at most 12 atoms, and is centred within 3.2 Å of the defect, always counts as the defect's own. So does one that is mostly on a single ion, or whose band's edge is itself a level of single ions.

### The defects, one by one

Each energy's error bar adds these in quadrature, in this order: its change with the second sampling of k, the charge times the scatter of the far atoms' potentials, and the energy that the optimiser still expected to gain, or that of the last three steps where a large force was left. The sum goes up to the next 0.01 eV, unless it's within 0.003 eV of the one below, and is never under 0.01 eV. In VASP's lines F is the free energy and E0 the energy without smearing, which is the one used, and the count of steps starts again whenever the program did. Each defect's first charges were guessed from its ions' nominal charges or valence electrons, and go up to three steps towards neutral or just past it. The cheaper defects at least got a further charge where the last had a half-filled level or lost a carrier to a band, and some a second start where two charges had relaxed to different structures. A transition level's error bar is found in the same way, from the difference of its two states' changes with k and from their other parts, over the change of charge.

The nominal charges, +3 for Al, +1 for Ag, +3 for B, −2 for Se and −2 for S, balance the formula and choose the charges and dopants that are tried. They needn't be the ions' real ones.

#### The Al vacancy, on site Al1

##### Charge +1

VASP printed this energy after each step of the relaxation, in eV, and then these last iterations.

```
   1 F= -.81260879E+03 E0= -.81260879E+03  d E =-.129116E-04  mag=     3.9952
   1 F= -.81359483E+03 E0= -.81359483E+03  d E =-.813595E+03  mag=     2.0005
   2 F= -.81386446E+03 E0= -.81386444E+03  d E =-.813864E+03  mag=     2.0007
   3 F= -.81404304E+03 E0= -.81404075E+03  d E =-.814043E+03  mag=     1.8155
   4 F= -.81427897E+03 E0= -.81427880E+03  d E =-.814279E+03  mag=     0.0035
   5 F= -.81441573E+03 E0= -.81441573E+03  d E =-.814416E+03  mag=    -0.0107
   6 F= -.81452955E+03 E0= -.81452955E+03  d E =-.814530E+03  mag=     0.0061
   7 F= -.81459281E+03 E0= -.81459281E+03  d E =-.814593E+03  mag=     0.0039
   8 F= -.81464680E+03 E0= -.81464680E+03  d E =-.814647E+03  mag=    -0.0012
   9 F= -.81468464E+03 E0= -.81468464E+03  d E =-.814685E+03  mag=    -0.0008
  10 F= -.81471453E+03 E0= -.81471453E+03  d E =-.814715E+03  mag=    -0.0009
  11 F= -.81472729E+03 E0= -.81472729E+03  d E =-.814727E+03  mag=    -0.0003
  12 F= -.81473617E+03 E0= -.81473617E+03  d E =-.814736E+03  mag=    -0.0007
  13 F= -.81474544E+03 E0= -.81474544E+03  d E =-.814745E+03  mag=     0.0004
  14 F= -.81475102E+03 E0= -.81475102E+03  d E =-.814751E+03  mag=     0.0029
  15 F= -.81475585E+03 E0= -.81475585E+03  d E =-.814756E+03  mag=     0.0007
  16 F= -.81476133E+03 E0= -.81476133E+03  d E =-.814761E+03  mag=    -0.0003
  17 F= -.81477207E+03 E0= -.81477207E+03  d E =-.814772E+03  mag=     0.0009
  18 F= -.81478364E+03 E0= -.81478364E+03  d E =-.814784E+03  mag=    -0.0009
  19 F= -.81479644E+03 E0= -.81479644E+03  d E =-.814796E+03  mag=    -0.0016
  20 F= -.81481542E+03 E0= -.81481542E+03  d E =-.814815E+03  mag=     0.0002
  21 F= -.81482340E+03 E0= -.81482340E+03  d E =-.814823E+03  mag=    -0.0003
  22 F= -.81482992E+03 E0= -.81482992E+03  d E =-.814830E+03  mag=    -0.0003
  23 F= -.81483389E+03 E0= -.81483389E+03  d E =-.814834E+03  mag=     0.0001
  24 F= -.81483806E+03 E0= -.81483806E+03  d E =-.814838E+03  mag=    -0.0001
  25 F= -.81484000E+03 E0= -.81484000E+03  d E =-.814840E+03  mag=     0.0007
  26 F= -.81484256E+03 E0= -.81484256E+03  d E =-.814843E+03  mag=     0.0000
   1 F= -.81484361E+03 E0= -.81484361E+03  d E =-.253771E-16  mag=    -0.0000

       N       E                     dE             d eps       ncg     rms          rms(c)
DAV:   1    -0.815069192804E+03   -0.81507E+03   -0.21167E+01   912   0.960E+00    0.520E+00
DAV:   2    -0.814855110237E+03    0.21408E+00   -0.91373E-01   912   0.408E+00    0.194E+00
DAV:   3    -0.814836944838E+03    0.18165E-01   -0.23995E-01   944   0.112E+00    0.893E-01
DAV:   4    -0.814842633511E+03   -0.56887E-02   -0.52442E-02  1040   0.526E-01    0.510E-01
DAV:   5    -0.814843500923E+03   -0.86741E-03   -0.48733E-03   960   0.240E-01    0.325E-01
DAV:   6    -0.814843613803E+03   -0.11288E-03   -0.10289E-03   976   0.942E-02
   1 F= -.81484361E+03 E0= -.81484361E+03  d E =-.253771E-16  mag=    -0.0000

  free  energy   TOTEN  =      -814.84361380 eV
  energy  without entropy=     -814.84361380  energy(sigma->0) =     -814.84361380
```

It started from the perfect crystal's positions, with the bonds round one or two ions bent to hold the extra charge, slightly shaken. In 28 steps F fell by 2.23 eV, E0 ended at −814.8436 eV, and the largest force ended at 0.036 eV/Å. The cell's moment is 0.00 μB. The relaxation and the second sampling of k took 38 min of wall time on 16 CPU cores.

Its atoms are B 1 to 10, Al 11, S 12 to 27, Se 28 to 39 and Ag 40 to 59. These are the relaxed atoms nearest to the defect, and any others that moved far or hold much spin, with the moments that VASP found in their spheres.

| Atom | From the defect (Å) | Offset x, y, z (Å) | Moved (Å) | Moment (μB) |
|---|---|---|---|---|
| Se34 | 2.00 | 0.84 −1.18 −1.38 | 0.39 | 0.00 |
| Se38 | 2.31 | −1.99 −1.01 0.60 | 0.22 | 0.00 |
| Ag57 | 2.46 | 2.15 1.13 −0.43 | 1.07 | 0.00 |
| S22 | 2.47 | −0.18 2.45 −0.14 | 0.29 | 0.00 |
| Ag41 | 3.07 | −0.45 −3.03 0.19 | 0.91 | 0.00 |
| Se36 | 3.12 | 2.45 0.14 1.93 | 0.77 | 0.00 |
| B7 | 3.47 | −0.95 2.89 −1.67 | 0.21 | 0.00 |
| Ag49 | 3.62 | 1.95 −2.31 2.00 | 0.51 | 0.00 |
| S24 | 3.63 | −1.60 1.62 −2.83 | 0.29 | 0.00 |
| Ag55 | 3.70 | 3.33 −1.51 −0.57 | 0.67 | 0.00 |
| Ag48 | 3.96 | −1.40 −2.48 2.76 | 0.56 | 0.00 |
| Ag56 | 4.07 | 1.30 −0.64 −3.81 | 0.66 | 0.00 |
| Ag44 | 4.12 | −2.96 −0.03 2.87 | 0.17 | 0.00 |
| Ag47 | 4.24 | −4.11 0.95 −0.37 | 0.18 | 0.00 |
| Ag40 | 4.33 | 0.37 −3.34 −2.73 | 0.79 | 0.00 |
| Se39 | 4.34 | 2.54 2.17 −2.78 | 0.35 | 0.00 |
| Se35 | 4.38 | −0.52 −0.13 4.34 | 0.41 | 0.00 |
| Ag45 | 4.58 | −4.09 −1.97 −0.60 | 0.35 | 0.00 |
| Ag52 | 4.58 | 1.49 1.34 4.12 | 1.04 | 0.00 |
| Ag51 | 4.65 | 1.20 4.48 0.39 | 0.34 | 0.00 |
| S15 | 4.71 | 1.61 −4.39 0.55 | 0.30 | 0.00 |
| Ag53 | 4.83 | 0.46 1.99 −4.37 | 0.38 | 0.00 |
| Ag50 | 5.51 | 1.67 4.63 −2.48 | 0.33 | 0.00 |
| S17 | 5.63 | 3.99 −1.14 −3.80 | 0.32 | 0.00 |

VASP's levels round the last filled one were these, in eV. The second spin's were the same.

```
 spin component 1
 k-point     1 :       0.2300   -0.2300    0.2500
  band No.  band energies     occupation
    205       3.5158      1.00000
    206       3.5656      1.00000
    207       3.6391      1.00000
    208       3.7463      1.00000
    209       3.8038      1.00000
    210       3.9271      1.00000
    211       4.2274      0.00000
    212       4.3317      0.00000
    213       5.8247      0.00000
    214       6.0042      0.00000
    215       6.1601      0.00000
    216       6.2836      0.00000
```

The mean potential at the atoms differs from the perfect cell's so that +0.265 eV is added to each, and the perfect cell's highest filled level, 4.153 eV, is taken away. The shares are from VASP's projections on the atoms.

| Band | Level (eV) | Filling | Atoms spanned | Largest shares |
|---|---|---|---|---|
| 210 | 0.04 | 1.00 | 23.9 | Se38 10%, Ag45 10%, Se34 7% |
| 211 | 0.34 | 0.00 | 19.3 | Se36 13%, Ag54 11%, Se32 7% |
| 212 | 0.44 | 0.00 | 23.4 | Se34 10%, Se38 8%, Se36 6% |

The orbital that holds the hole, or part of it, spans 19.3 atoms and lies near the valence band's edge, so the hole has gone to the band. From this start the defect doesn't localise that carrier, so this isn't counted as a charge state of its own. The carrier is taken as free, which leaves out any weaker binding.

##### Charge 0

VASP printed this energy after each step of the relaxation, in eV, and then these last iterations.

```
   1 F= -.80976944E+03 E0= -.80976944E+03  d E =-.130134E-06  mag=     0.9994
   1 F= -.81011847E+03 E0= -.81011847E+03  d E =-.810118E+03  mag=     1.0006
   2 F= -.81041936E+03 E0= -.81041936E+03  d E =-.810419E+03  mag=     1.0004
   3 F= -.81050600E+03 E0= -.81050600E+03  d E =-.810506E+03  mag=     1.0001
   4 F= -.81059786E+03 E0= -.81059786E+03  d E =-.810598E+03  mag=     1.0000
   5 F= -.81061848E+03 E0= -.81061848E+03  d E =-.810618E+03  mag=     1.0002
   6 F= -.81064707E+03 E0= -.81064707E+03  d E =-.810647E+03  mag=     1.0000
   7 F= -.81066149E+03 E0= -.81066149E+03  d E =-.810661E+03  mag=     0.9999
   8 F= -.81066976E+03 E0= -.81066976E+03  d E =-.810670E+03  mag=     1.0000
   9 F= -.81067452E+03 E0= -.81067452E+03  d E =-.810675E+03  mag=     1.0000
  10 F= -.81067661E+03 E0= -.81067661E+03  d E =-.810677E+03  mag=     1.0000
  11 F= -.81067790E+03 E0= -.81067790E+03  d E =-.810678E+03  mag=     1.0000
  12 F= -.81067908E+03 E0= -.81067908E+03  d E =-.810679E+03  mag=     1.0000
   1 F= -.81067980E+03 E0= -.81067980E+03  d E =-.745980E-11  mag=     1.0000

       N       E                     dE             d eps       ncg     rms          rms(c)
DAV:   1    -0.810789786383E+03   -0.81079E+03   -0.13358E+01   928   0.750E+00    0.397E+00
DAV:   2    -0.810687882966E+03    0.10190E+00   -0.48518E-01   912   0.232E+00    0.151E+00
DAV:   3    -0.810674933504E+03    0.12949E-01   -0.13877E-01   944   0.834E-01    0.699E-01
DAV:   4    -0.810679391407E+03   -0.44579E-02   -0.38360E-02  1072   0.395E-01    0.404E-01
DAV:   5    -0.810679754493E+03   -0.36309E-03   -0.32615E-03   960   0.158E-01    0.290E-01
DAV:   6    -0.810679798276E+03   -0.43783E-04   -0.71282E-04   752   0.691E-02
   1 F= -.81067980E+03 E0= -.81067980E+03  d E =-.745980E-11  mag=     1.0000

  free  energy   TOTEN  =      -810.67979828 eV
  energy  without entropy=     -810.67979828  energy(sigma->0) =     -810.67979828
```

It has 3 holes more than the nominal charges would give. It started from PET-MAD's structure, with the bonds round one or two ions bent to hold the extra charge, slightly shaken. In 14 steps F fell by 0.91 eV, E0 ended at −810.6798 eV, and the largest force ended at 0.025 eV/Å. The cell's moment is 1.00 μB. The relaxation and the second sampling of k took 20 min of wall time on 16 CPU cores.

Its atoms are B 1 to 10, Al 11, S 12 to 27, Se 28 to 39 and Ag 40 to 59. These are the relaxed atoms nearest to the defect, and any others that moved far or hold much spin, with the moments that VASP found in their spheres.

| Atom | From the defect (Å) | Offset x, y, z (Å) | Moved (Å) | Moment (μB) |
|---|---|---|---|---|
| Se34 | 2.00 | 0.80 −1.22 −1.37 | 0.42 | 0.02 |
| Se38 | 2.34 | −2.03 −1.04 0.53 | 0.21 | 0.01 |
| Ag57 | 2.44 | 2.10 1.12 −0.52 | 1.10 | 0.01 |
| S22 | 2.45 | −0.24 2.43 −0.17 | 0.24 | 0.01 |
| Se36 | 2.96 | 2.32 0.12 1.84 | 0.66 | 0.17 |
| Ag41 | 3.29 | −0.64 −3.23 0.22 | 0.65 | 0.00 |
| Ag49 | 3.42 | 1.79 −2.31 1.77 | 0.73 | 0.01 |
| B7 | 3.51 | −0.97 2.91 −1.72 | 0.21 | 0.00 |
| S24 | 3.68 | −1.57 1.64 −2.90 | 0.24 | 0.00 |
| Ag55 | 3.68 | 3.32 −1.47 −0.61 | 0.70 | 0.01 |
| Ag48 | 3.87 | −1.27 −2.32 2.81 | 0.34 | 0.00 |
| Ag56 | 4.04 | 1.27 −0.62 −3.78 | 0.67 | 0.01 |
| Ag44 | 4.07 | −3.01 −0.01 2.75 | 0.13 | 0.00 |
| Ag47 | 4.13 | −4.04 0.79 −0.41 | 0.27 | 0.00 |
| Se35 | 4.28 | −0.45 −0.01 4.26 | 0.31 | 0.01 |
| Ag40 | 4.30 | 0.22 −3.41 −2.61 | 0.57 | 0.01 |
| Se39 | 4.42 | 2.57 2.21 −2.84 | 0.32 | 0.02 |
| S15 | 4.76 | 1.51 −4.48 0.54 | 0.39 | 0.00 |
| Ag52 | 4.88 | 1.89 1.02 4.39 | 0.64 | 0.01 |
| Ag53 | 4.93 | 0.52 2.02 −4.47 | 0.31 | 0.01 |
| Ag54 | 5.55 | 4.71 0.09 2.93 | 0.37 | 0.11 |
| Ag58 | 6.37 | 0.56 5.60 2.98 | 0.39 | 0.00 |

VASP's levels round the last filled one were these, in eV.

```
 spin component 1
 k-point     1 :       0.2300   -0.2300    0.2500
  band No.  band energies     occupation
    206       3.5475      1.00000
    207       3.6149      1.00000
    208       3.6913      1.00000
    209       3.8047      1.00000
    210       3.8912      1.00000
    211       4.0677      1.00000
    212       4.2949      0.00000
    213       5.7808      0.00000
    214       5.9943      0.00000
    215       6.1573      0.00000
    216       6.2593      0.00000
    217       6.3241      0.00000
 spin component 2
 k-point     1 :       0.2300   -0.2300    0.2500
  band No.  band energies     occupation
    205       3.5459      1.00000
    206       3.5777      1.00000
    207       3.6452      1.00000
    208       3.7318      1.00000
    209       3.8440      1.00000
    210       3.9194      1.00000
    211       4.2842      0.00000
    212       4.3548      0.00000
    213       5.7956      0.00000
    214       6.0020      0.00000
    215       6.1637      0.00000
    216       6.2645      0.00000
```

The mean potential at the atoms differs from the perfect cell's so that +0.239 eV is added to each, and the perfect cell's highest filled level, 4.153 eV, is taken away. The shares are from VASP's projections on the atoms.

| Spin | Band | Level (eV) | Filling | Atoms spanned | Largest shares |
|---|---|---|---|---|---|
| up | 211 | 0.15 | 1.00 | 18.5 | Ag54 12%, Se36 11%, Se29 7% |
| up | 212 | 0.38 | 0.00 | 20.2 | Se34 11%, Se38 9%, Se36 7% |
| down | 210 | 0.01 | 1.00 | 26.8 | Se34 9%, Se38 9%, Ag45 7% |
| down | 211 | 0.37 | 0.00 | 19 | Se36 14%, Ag54 8%, Se34 7% |
| down | 212 | 0.44 | 0.00 | 21.4 | Se36 11%, Ag54 10%, Se34 7% |

E_defect − E_perfect = −810.6798 − (−821.2556) = 10.576 eV.

With the second sampling of k the same atoms gave this.

```
   1 F= -.81069094E+03 E0= -.81069094E+03  d E =-.302407E-13  mag=     1.0001
```

There the difference is −810.6909 − (−821.4370) = 10.746 eV. The error bar is √(0.170² + 0.002²), which is rounded to 0.17 eV.

Against the pure elements, with E_F = 0, E_f = 10.576 + (−6.668) = 3.91 ± 0.17 eV. It becomes 3.91 + (−2.62) = 1.28 eV when S-rich and 3.91 + (−2.46) = 1.44 eV when S-poor.

##### Charge −1

VASP printed this energy after each step of the relaxation, in eV, and then these last iterations.

```
   1 F= -.80493250E+03 E0= -.80493250E+03  d E =-.584470E-11  mag=     2.0000
   1 F= -.80568704E+03 E0= -.80568704E+03  d E =-.805687E+03  mag=     2.0012
   2 F= -.80584968E+03 E0= -.80584967E+03  d E =-.805850E+03  mag=     1.9985
   3 F= -.80600127E+03 E0= -.80600101E+03  d E =-.806001E+03  mag=     1.9874
   4 F= -.80613676E+03 E0= -.80613676E+03  d E =-.806137E+03  mag=     1.9989
   5 F= -.80622316E+03 E0= -.80622316E+03  d E =-.806223E+03  mag=     2.0007
   6 F= -.80625965E+03 E0= -.80625965E+03  d E =-.806260E+03  mag=     1.9993
   7 F= -.80626728E+03 E0= -.80626728E+03  d E =-.806267E+03  mag=     2.0001
   8 F= -.80629317E+03 E0= -.80629317E+03  d E =-.806293E+03  mag=     2.0008
   9 F= -.80630651E+03 E0= -.80630651E+03  d E =-.806307E+03  mag=     2.0005
  10 F= -.80632498E+03 E0= -.80632498E+03  d E =-.806325E+03  mag=     2.0003
  11 F= -.80633685E+03 E0= -.80633685E+03  d E =-.806337E+03  mag=     1.9999
  12 F= -.80635125E+03 E0= -.80635125E+03  d E =-.806351E+03  mag=     2.0002
  13 F= -.80636922E+03 E0= -.80636922E+03  d E =-.806369E+03  mag=     2.0006
  14 F= -.80638566E+03 E0= -.80638566E+03  d E =-.806386E+03  mag=     1.9999
  15 F= -.80640871E+03 E0= -.80640871E+03  d E =-.806409E+03  mag=     1.9997
  16 F= -.80641815E+03 E0= -.80641814E+03  d E =-.806418E+03  mag=     1.9994
  17 F= -.80642903E+03 E0= -.80642902E+03  d E =-.806429E+03  mag=     1.9996
  18 F= -.80642828E+03 E0= -.80642828E+03  d E =-.806428E+03  mag=     2.0002
  19 F= -.80643374E+03 E0= -.80643374E+03  d E =-.806434E+03  mag=     2.0002
  20 F= -.80643399E+03 E0= -.80643399E+03  d E =-.806434E+03  mag=     1.9999
  21 F= -.80643626E+03 E0= -.80643626E+03  d E =-.806436E+03  mag=     2.0001
  22 F= -.80643596E+03 E0= -.80643596E+03  d E =-.806436E+03  mag=     2.0000
   1 F= -.80643743E+03 E0= -.80643743E+03  d E =-.110662E-06  mag=     2.0000
   1 F= -.80641437E+03 E0= -.80641437E+03  d E =-.337592E-07  mag=     2.0000
   1 F= -.80643693E+03 E0= -.80643693E+03  d E =-.677942E-07  mag=     2.0000

       N       E                     dE             d eps       ncg     rms          rms(c)
...
DAV:   4    -0.806425856453E+03   -0.77547E-01   -0.66392E-01  1000   0.317E+00    0.198E+00
DAV:   5    -0.806437455869E+03   -0.11599E-01   -0.15911E-01   968   0.175E+00    0.106E+00
DAV:   6    -0.806438656280E+03   -0.12004E-02   -0.16994E-02   968   0.313E-01    0.754E-01
DAV:   7    -0.806436850336E+03    0.18059E-02   -0.71545E-03  1000   0.201E-01    0.295E-01
DAV:   8    -0.806436948415E+03   -0.98079E-04   -0.29616E-03   952   0.157E-01    0.129E-01
DAV:   9    -0.806436925385E+03    0.23030E-04   -0.16551E-04   496   0.436E-02
   1 F= -.80643693E+03 E0= -.80643693E+03  d E =-.677942E-07  mag=     2.0000

  free  energy   TOTEN  =      -806.43692539 eV
  energy  without entropy=     -806.43692532  energy(sigma->0) =     -806.43692535
```

It has 2 holes more than the nominal charges would give. It started from the perfect crystal's positions, with the bonds round one or two ions bent to hold the extra charge, slightly shaken. In 26 steps F fell by 1.50 eV, E0 ended at −806.4369 eV, and the largest force ended at 0.042 eV/Å. The cell's moment is 2.00 μB. The relaxation and the second sampling of k took 47 min of wall time on 16 CPU cores.

Its atoms are B 1 to 10, Al 11, S 12 to 27, Se 28 to 39 and Ag 40 to 59. These are the relaxed atoms nearest to the defect, and any others that moved far or hold much spin, with the moments that VASP found in their spheres.

| Atom | From the defect (Å) | Offset x, y, z (Å) | Moved (Å) | Moment (μB) |
|---|---|---|---|---|
| Se34 | 2.10 | 0.87 −1.24 −1.45 | 0.33 | 0.13 |
| Ag57 | 2.37 | 2.04 1.15 −0.40 | 1.19 | 0.05 |
| S22 | 2.40 | −0.33 2.37 −0.15 | 0.15 | 0.01 |
| Se38 | 2.50 | −2.17 −1.06 0.64 | 0.21 | 0.10 |
| Se36 | 3.06 | 2.35 0.16 1.95 | 0.69 | 0.25 |
| Ag41 | 3.07 | −0.53 −3.01 0.28 | 0.83 | 0.04 |
| B7 | 3.49 | −0.94 2.87 −1.74 | 0.16 | 0.00 |
| Ag49 | 3.50 | 1.91 −2.28 1.84 | 0.62 | 0.01 |
| Ag55 | 3.69 | 3.32 −1.48 −0.63 | 0.69 | 0.05 |
| S24 | 3.69 | −1.50 1.62 −2.96 | 0.17 | 0.01 |
| Ag48 | 3.88 | −1.25 −2.26 2.90 | 0.27 | 0.02 |
| Ag56 | 4.12 | 1.41 −0.55 −3.83 | 0.53 | 0.03 |
| Ag44 | 4.21 | −3.09 0.02 2.86 | 0.12 | 0.04 |
| Ag47 | 4.22 | −4.12 0.83 −0.40 | 0.16 | 0.01 |
| Ag40 | 4.30 | 0.20 −3.45 −2.55 | 0.49 | 0.03 |
| S15 | 4.69 | 1.51 −4.40 0.59 | 0.30 | 0.01 |
| Ag52 | 5.02 | 1.93 1.05 4.51 | 0.51 | 0.04 |
| Ag54 | 5.60 | 4.79 0.11 2.88 | 0.41 | 0.12 |
| Ag58 | 6.39 | 0.61 5.62 2.98 | 0.36 | 0.01 |

VASP's levels round the last filled one were these, in eV.

```
 spin component 1
 k-point     1 :       0.2300   -0.2300    0.2500
  band No.  band energies     occupation
    207       3.6193      1.00000
    208       3.7054      1.00000
    209       3.8066      1.00000
    210       3.9108      1.00000
    211       4.0532      1.00000
    212       4.2022      1.00000
    213       5.7764      0.00000
    214       5.9588      0.00000
    215       6.1087      0.00000
    216       6.2185      0.00000
    217       6.3009      0.00000
    218       6.4160      0.00000
 spin component 2
 k-point     1 :       0.2300   -0.2300    0.2500
  band No.  band energies     occupation
    205       3.5925      1.00000
    206       3.6252      1.00000
    207       3.6625      1.00000
    208       3.7981      1.00000
    209       3.8784      1.00000
    210       4.0012      1.00000
    211       4.3409      0.00000
    212       4.4126      0.00000
    213       5.8067      0.00000
    214       5.9720      0.00000
    215       6.1239      0.00000
    216       6.2318      0.00000
```

The mean potential at the atoms differs from the perfect cell's so that +0.219 eV is added to each, and the perfect cell's highest filled level, 4.153 eV, is taken away. The shares are from VASP's projections on the atoms.

| Spin | Band | Level (eV) | Filling | Atoms spanned | Largest shares |
|---|---|---|---|---|---|
| up | 211 | 0.12 | 1.00 | 19.6 | Se36 12%, Ag54 11%, Se29 7% |
| up | 212 | 0.27 | 1.00 | 21.5 | Se34 10%, Se38 8%, Se36 7% |
| up | 213 | 1.84 | 0.00 | 34.6 | B3 8%, Ag58 6%, Ag48 5% |
| down | 210 | 0.07 | 1.00 | 25.5 | Se38 10%, Se34 9%, Ag45 6% |
| down | 211 | 0.41 | 0.00 | 14 | Se36 17%, Ag54 15%, Se32 7% |
| down | 212 | 0.48 | 0.00 | 20 | Se36 11%, Se34 10%, Se38 8% |

VASP's potentials at the atoms were these, in eV.

```
       1 -30.6540       2 -30.6828       3 -30.9633       4 -30.7380       5 -30.7095
       6 -30.7114       7 -30.4392       8 -31.0535       9 -30.7831      10 -30.8789
      11 -79.3250      12 -90.8030      13 -90.6931      14 -89.9655      15 -90.2781
      16 -90.6052      17 -90.8289      18 -90.7110      19 -90.8536      20 -91.1005
      21 -90.7900      22 -89.5505      23 -90.2906      24 -90.4211      25 -90.8295
      26 -90.7056      27 -90.8537      28 -57.8703      29 -58.2459      30 -57.7406
      31 -58.5467      32 -58.2773      33 -58.1923      34 -57.7550      35 -58.1306
      36 -57.9965      37 -58.6697      38 -57.7607      39 -58.1274      40 -78.9478
      41 -79.0970      42 -79.2521      43 -79.0494      44 -79.0739      45 -78.7399
      46 -79.4163      47 -78.7190      48 -79.1291      49 -79.4385      50 -78.9738
      51 -78.8876      52 -79.2599      53 -79.1292      54 -79.3985      55 -78.9685
      56 -79.2446      57 -78.8065      58 -79.3049      59 -79.4933
```

The point-charge model gives +0.145 eV for the images. Beyond 4.89 Å the 38 far atoms' potentials differ from the model's by +0.202 V, with a scatter of 0.141 V. So E_corr = 0.145 − (−1)(0.202) = +0.347 eV.

E_defect − E_perfect = −806.4369 − (−821.2556) = 14.819 eV.

With the second sampling of k the same atoms gave this.

```
   1 F= -.80649619E+03 E0= -.80649619E+03  d E =-.535436E-24  mag=     2.0000
```

There the difference is −806.4962 − (−821.4370) = 14.941 eV. The error bar is √(0.122² + 0.141² + 0.002²), which is rounded to 0.19 eV.

Against the pure elements, with E_F = 0, E_f = 14.819 + (0.347) + (−6.668) + (−1)(3.940) = 4.56 ± 0.19 eV. It becomes 4.56 + (−2.62) = 1.93 eV when S-rich and 4.56 + (−2.46) = 2.09 eV when S-poor.

##### Charge −2

VASP printed this energy after each step of the relaxation, in eV, and then these last iterations.

```
   1 F= -.80092546E+03 E0= -.80092546E+03  d E =-.158017E-13  mag=     1.0000
   1 F= -.80164159E+03 E0= -.80164159E+03  d E =-.801642E+03  mag=     1.0004
   2 F= -.80181828E+03 E0= -.80181828E+03  d E =-.801818E+03  mag=     0.9997
   3 F= -.80193212E+03 E0= -.80193212E+03  d E =-.801932E+03  mag=     1.0002
   4 F= -.80201270E+03 E0= -.80201270E+03  d E =-.802013E+03  mag=     0.9999
   5 F= -.80205793E+03 E0= -.80205793E+03  d E =-.802058E+03  mag=     0.9996
   6 F= -.80207202E+03 E0= -.80207202E+03  d E =-.802072E+03  mag=     1.0007
   7 F= -.80209383E+03 E0= -.80209383E+03  d E =-.802094E+03  mag=     1.0001
   8 F= -.80210742E+03 E0= -.80210742E+03  d E =-.802107E+03  mag=     1.0000
   9 F= -.80212167E+03 E0= -.80212167E+03  d E =-.802122E+03  mag=     0.9999
  10 F= -.80213073E+03 E0= -.80213073E+03  d E =-.802131E+03  mag=     1.0001
  11 F= -.80213738E+03 E0= -.80213738E+03  d E =-.802137E+03  mag=     0.9999
  12 F= -.80214567E+03 E0= -.80214567E+03  d E =-.802146E+03  mag=     1.0001
  13 F= -.80215497E+03 E0= -.80215497E+03  d E =-.802155E+03  mag=     1.0000
  14 F= -.80215910E+03 E0= -.80215910E+03  d E =-.802159E+03  mag=     1.0002
  15 F= -.80217039E+03 E0= -.80217039E+03  d E =-.802170E+03  mag=     0.9999
  16 F= -.80217527E+03 E0= -.80217527E+03  d E =-.802175E+03  mag=     1.0000
  17 F= -.80218225E+03 E0= -.80218225E+03  d E =-.802182E+03  mag=     1.0001
  18 F= -.80216560E+03 E0= -.80216560E+03  d E =-.802166E+03  mag=     1.0000
  19 F= -.80218771E+03 E0= -.80218771E+03  d E =-.802188E+03  mag=     1.0000
  20 F= -.80218423E+03 E0= -.80218423E+03  d E =-.802184E+03  mag=     0.9999
  21 F= -.80219329E+03 E0= -.80219329E+03  d E =-.802193E+03  mag=     1.0000
  22 F= -.80218014E+03 E0= -.80218014E+03  d E =-.802180E+03  mag=     1.0000
  23 F= -.80219706E+03 E0= -.80219706E+03  d E =-.802197E+03  mag=     1.0000
   1 F= -.80219587E+03 E0= -.80219587E+03  d E =-.943703E-11  mag=     1.0000

       N       E                     dE             d eps       ncg     rms          rms(c)
...
DAV:   3    -0.802182837681E+03    0.31772E-01   -0.39296E-01   944   0.139E+00    0.123E+00
DAV:   4    -0.802194945671E+03   -0.12108E-01   -0.13730E-01  1072   0.781E-01    0.784E-01
DAV:   5    -0.802196574605E+03   -0.16289E-02   -0.15345E-02   960   0.276E-01    0.512E-01
DAV:   6    -0.802196064190E+03    0.51042E-03   -0.21617E-03  1008   0.977E-02    0.333E-01
DAV:   7    -0.802195885373E+03    0.17882E-03   -0.17941E-03  1016   0.830E-02    0.955E-02
DAV:   8    -0.802195865153E+03    0.20220E-04   -0.21196E-04   544   0.505E-02
   1 F= -.80219587E+03 E0= -.80219587E+03  d E =-.943703E-11  mag=     1.0000

  free  energy   TOTEN  =      -802.19586515 eV
  energy  without entropy=     -802.19586515  energy(sigma->0) =     -802.19586515
```

It has 1 hole more than the nominal charges would give. It started from the perfect crystal's positions, with the bonds round one or two ions bent to hold the extra charge, slightly shaken. In 25 steps F fell by 1.27 eV, E0 ended at −802.1959 eV, and the largest force ended at 0.053 eV/Å. The cell's moment is 1.00 μB. The relaxation and the second sampling of k took 32 min of wall time on 16 CPU cores.

Its atoms are B 1 to 10, Al 11, S 12 to 27, Se 28 to 39 and Ag 40 to 59. These are the relaxed atoms nearest to the defect, and any others that moved far or hold much spin, with the moments that VASP found in their spheres.

| Atom | From the defect (Å) | Offset x, y, z (Å) | Moved (Å) | Moment (μB) |
|---|---|---|---|---|
| Se34 | 2.13 | 0.83 −1.24 −1.52 | 0.27 | 0.11 |
| S22 | 2.40 | −0.29 2.38 −0.20 | 0.15 | 0.01 |
| Ag57 | 2.43 | 2.13 1.06 −0.49 | 1.08 | 0.06 |
| Se38 | 2.56 | −2.20 −1.14 0.65 | 0.20 | 0.06 |
| Se36 | 2.65 | 1.86 0.18 1.88 | 0.27 | 0.12 |
| Ag41 | 3.05 | −0.45 −3.00 0.29 | 0.86 | 0.02 |
| B7 | 3.50 | −0.91 2.88 −1.77 | 0.15 | 0.00 |
| Ag55 | 3.64 | 3.22 −1.60 −0.59 | 0.53 | 0.04 |
| S24 | 3.71 | −1.44 1.63 −3.00 | 0.13 | 0.01 |
| Ag49 | 3.71 | 2.02 −2.30 2.10 | 0.36 | 0.01 |
| Ag48 | 3.79 | −1.10 −2.18 2.90 | 0.13 | 0.01 |
| Ag56 | 4.15 | 1.41 −0.52 −3.87 | 0.52 | 0.02 |
| Ag47 | 4.16 | −4.07 0.76 −0.39 | 0.24 | 0.00 |
| Ag44 | 4.19 | −3.08 −0.02 2.83 | 0.15 | 0.03 |
| Ag40 | 4.34 | 0.18 −3.50 −2.56 | 0.46 | 0.02 |
| Ag52 | 5.04 | 1.99 1.03 4.51 | 0.51 | 0.04 |

VASP's levels round the last filled one were these, in eV.

```
 spin component 1
 k-point     1 :       0.2300   -0.2300    0.2500
  band No.  band energies     occupation
    207       3.6511      1.00000
    208       3.7426      1.00000
    209       3.8156      1.00000
    210       3.9322      1.00000
    211       4.0353      1.00000
    212       4.2538      1.00000
    213       5.7670      0.00000
    214       5.9220      0.00000
    215       6.0589      0.00000
    216       6.1966      0.00000
    217       6.2797      0.00000
    218       6.4443      0.00000
 spin component 2
 k-point     1 :       0.2300   -0.2300    0.2500
  band No.  band energies     occupation
    206       3.6290      1.00000
    207       3.6800      1.00000
    208       3.7802      1.00000
    209       3.8690      1.00000
    210       3.9793      1.00000
    211       4.0825      1.00000
    212       4.4367      0.00000
    213       5.7842      0.00000
    214       5.9286      0.00000
    215       6.0674      0.00000
    216       6.2046      0.00000
    217       6.2875      0.00000
```

The mean potential at the atoms differs from the perfect cell's so that +0.195 eV is added to each, and the perfect cell's highest filled level, 4.153 eV, is taken away. The shares are from VASP's projections on the atoms.

| Spin | Band | Level (eV) | Filling | Atoms spanned | Largest shares |
|---|---|---|---|---|---|
| up | 212 | 0.30 | 1.00 | 19.3 | Se34 11%, Se36 10%, Ag57 8% |
| up | 213 | 1.81 | 0.00 | 34.2 | B3 7%, Ag58 6%, Ag48 5% |
| down | 211 | 0.12 | 1.00 | 23.7 | Se36 10%, Se38 8%, Ag54 7% |
| down | 212 | 0.48 | 0.00 | 16.7 | Se36 12%, Se34 12%, Ag57 9% |

VASP's potentials at the atoms were these, in eV.

```
       1 -30.5903       2 -30.7227       3 -31.0354       4 -30.7363       5 -30.7454
       6 -30.7365       7 -30.4159       8 -31.0462       9 -30.7716      10 -30.9544
      11 -79.2937      12 -90.8751      13 -90.7360      14 -89.9725      15 -90.2775
      16 -90.6710      17 -90.8101      18 -90.7348      19 -90.9335      20 -91.0762
      21 -90.7870      22 -89.4937      23 -90.2578      24 -90.4392      25 -90.9002
      26 -90.7064      27 -90.6958      28 -57.8236      29 -58.0120      30 -57.6654
      31 -58.5888      32 -58.0837      33 -58.2286      34 -57.7078      35 -58.1867
      36 -57.6146      37 -58.6421      38 -57.6579      39 -58.1527      40 -78.9451
      41 -79.0112      42 -79.2121      43 -79.1906      44 -79.0362      45 -78.7497
      46 -79.4546      47 -78.7046      48 -79.1163      49 -79.4646      50 -78.9553
      51 -78.8096      52 -79.3045      53 -79.1614      54 -78.8056      55 -78.9441
      56 -79.2454      57 -78.8691      58 -79.2160      59 -79.5074
```

The point-charge model gives +0.580 eV for the images. Beyond 4.89 Å the 38 far atoms' potentials differ from the model's by +0.133 V, with a scatter of 0.128 V. So E_corr = 0.580 − (−2)(0.133) = +0.846 eV.

E_defect − E_perfect = −802.1959 − (−821.2556) = 19.060 eV.

With the second sampling of k the same atoms gave this.

```
   1 F= -.80231047E+03 E0= -.80231047E+03  d E =-.228184E-19  mag=     1.0000
```

There the difference is −802.3105 − (−821.4370) = 19.126 eV. The error bar is √(0.067² + 0.257² + 0.002²), which is rounded to 0.27 eV.

Against the pure elements, with E_F = 0, E_f = 19.060 + (0.846) + (−6.668) + (−2)(3.940) = 5.36 ± 0.27 eV. It becomes 5.36 + (−2.62) = 2.73 eV when S-rich and 5.36 + (−2.46) = 2.89 eV when S-poor.

##### Charge −3

VASP printed this energy after each step of the relaxation, in eV, and then these last iterations.

```
   1 F= -.79669294E+03 E0= -.79669294E+03  d E =-.217789E-18
   1 F= -.79734754E+03 E0= -.79734754E+03  d E =-.797348E+03
   2 F= -.79747789E+03 E0= -.79747789E+03  d E =-.797478E+03
   3 F= -.79756847E+03 E0= -.79756847E+03  d E =-.797568E+03
   4 F= -.79760952E+03 E0= -.79760952E+03  d E =-.797610E+03
   5 F= -.79764023E+03 E0= -.79764023E+03  d E =-.797640E+03
   6 F= -.79767423E+03 E0= -.79767423E+03  d E =-.797674E+03
   7 F= -.79769852E+03 E0= -.79769852E+03  d E =-.797699E+03
   8 F= -.79771196E+03 E0= -.79771196E+03  d E =-.797712E+03
   9 F= -.79773668E+03 E0= -.79773668E+03  d E =-.797737E+03
  10 F= -.79775216E+03 E0= -.79775216E+03  d E =-.797752E+03
  11 F= -.79777493E+03 E0= -.79777493E+03  d E =-.797775E+03
  12 F= -.79777450E+03 E0= -.79777450E+03  d E =-.797774E+03
  13 F= -.79779749E+03 E0= -.79779749E+03  d E =-.797797E+03
  14 F= -.79781277E+03 E0= -.79781277E+03  d E =-.797813E+03
  15 F= -.79784236E+03 E0= -.79784236E+03  d E =-.797842E+03
  16 F= -.79786174E+03 E0= -.79786174E+03  d E =-.797862E+03
  17 F= -.79789681E+03 E0= -.79789681E+03  d E =-.797897E+03
  18 F= -.79792378E+03 E0= -.79792378E+03  d E =-.797924E+03
  19 F= -.79795580E+03 E0= -.79795580E+03  d E =-.797956E+03
  20 F= -.79797805E+03 E0= -.79797805E+03  d E =-.797978E+03
  21 F= -.79800151E+03 E0= -.79800151E+03  d E =-.798002E+03
  22 F= -.79799437E+03 E0= -.79799437E+03  d E =-.797994E+03
  23 F= -.79803452E+03 E0= -.79803452E+03  d E =-.798035E+03
  24 F= -.79803518E+03 E0= -.79803518E+03  d E =-.798035E+03
  25 F= -.79805679E+03 E0= -.79805679E+03  d E =-.798057E+03
  26 F= -.79806542E+03 E0= -.79806542E+03  d E =-.798065E+03
  27 F= -.79808556E+03 E0= -.79808556E+03  d E =-.798086E+03
  28 F= -.79810891E+03 E0= -.79810891E+03  d E =-.798109E+03
  29 F= -.79811715E+03 E0= -.79811715E+03  d E =-.798117E+03
  30 F= -.79812043E+03 E0= -.79812043E+03  d E =-.798120E+03
  31 F= -.79813794E+03 E0= -.79813794E+03  d E =-.798138E+03
  32 F= -.79815961E+03 E0= -.79815961E+03  d E =-.798160E+03
  33 F= -.79818088E+03 E0= -.79818088E+03  d E =-.798181E+03
  34 F= -.79820898E+03 E0= -.79820898E+03  d E =-.798209E+03
  35 F= -.79822567E+03 E0= -.79822567E+03  d E =-.798226E+03
  36 F= -.79824474E+03 E0= -.79824474E+03  d E =-.798245E+03
  37 F= -.79826254E+03 E0= -.79826254E+03  d E =-.798263E+03
  38 F= -.79827850E+03 E0= -.79827850E+03  d E =-.798279E+03
  39 F= -.79828257E+03 E0= -.79828257E+03  d E =-.798283E+03
  40 F= -.79829045E+03 E0= -.79829045E+03  d E =-.798290E+03
  41 F= -.79830107E+03 E0= -.79830107E+03  d E =-.798301E+03
  42 F= -.79830797E+03 E0= -.79830797E+03  d E =-.798308E+03
  43 F= -.79830946E+03 E0= -.79830946E+03  d E =-.798309E+03
  44 F= -.79831212E+03 E0= -.79831212E+03  d E =-.798312E+03
  45 F= -.79831244E+03 E0= -.79831244E+03  d E =-.798312E+03
  46 F= -.79831509E+03 E0= -.79831509E+03  d E =-.798315E+03
  47 F= -.79830296E+03 E0= -.79830296E+03  d E =-.798303E+03
  48 F= -.79831630E+03 E0= -.79831630E+03  d E =-.798316E+03
  49 F= -.79831291E+03 E0= -.79831291E+03  d E =-.798313E+03
  50 F= -.79831650E+03 E0= -.79831650E+03  d E =-.798317E+03
  51 F= -.79831643E+03 E0= -.79831643E+03  d E =-.798316E+03
   1 F= -.79831787E+03 E0= -.79831787E+03  d E =-.177209E-11

       N       E                     dE             d eps       ncg     rms          rms(c)
DAV:   1    -0.798371153938E+03   -0.79837E+03   -0.54398E+00   464   0.487E+00    0.238E+00
DAV:   2    -0.798324868238E+03    0.46286E-01   -0.23905E-01   456   0.165E+00    0.921E-01
DAV:   3    -0.798316175223E+03    0.86930E-02   -0.61171E-02   480   0.633E-01    0.459E-01
DAV:   4    -0.798317740673E+03   -0.15655E-02   -0.25089E-02   528   0.350E-01    0.294E-01
DAV:   5    -0.798317957974E+03   -0.21730E-03   -0.25499E-03   480   0.118E-01    0.222E-01
DAV:   6    -0.798317871389E+03    0.86585E-04   -0.38683E-04   312   0.529E-02
   1 F= -.79831787E+03 E0= -.79831787E+03  d E =-.177209E-11

  free  energy   TOTEN  =      -798.31787139 eV
  energy  without entropy=     -798.31787139  energy(sigma->0) =     -798.31787139
```

At this charge every ion could keep its nominal one. It started from the perfect crystal's positions, slightly shaken. In 53 steps F fell by 1.62 eV, E0 ended at −798.3179 eV, and the largest force ended at 0.038 eV/Å. Its electrons are even in number, and this run had no unpaired spins. The relaxation and the second sampling of k took 26 min of wall time on 16 CPU cores.

Its atoms are B 1 to 10, Al 11, S 12 to 27, Se 28 to 39 and Ag 40 to 59. These are the relaxed atoms nearest to the defect, and any others that moved far.

| Atom | From the defect (Å) | Offset x, y, z (Å) | Moved (Å) |
|---|---|---|---|
| Ag57 | 0.63 | 0.00 0.21 −0.60 | 3.27 |
| Ag48 | 2.27 | −0.31 −0.64 2.16 | 1.89 |
| Se36 | 2.51 | 2.09 0.13 1.38 | 0.46 |
| S22 | 2.59 | −0.63 2.51 −0.10 | 0.38 |
| Se38 | 2.66 | −2.31 −1.21 0.52 | 0.37 |
| Se34 | 2.73 | 1.00 −1.72 −1.88 | 0.38 |
| Ag41 | 3.15 | −0.52 −3.05 0.58 | 0.75 |
| B7 | 3.59 | −0.97 2.96 −1.78 | 0.22 |
| Ag55 | 3.61 | 3.18 −1.65 −0.42 | 0.47 |
| S24 | 3.74 | −1.37 1.69 −3.04 | 0.17 |
| Ag49 | 3.93 | 2.16 −2.26 2.38 | 0.11 |
| Ag44 | 4.10 | −3.06 −0.07 2.72 | 0.16 |
| Ag47 | 4.15 | −4.03 0.86 −0.41 | 0.22 |
| Ag56 | 4.21 | 1.91 −0.15 −3.75 | 0.20 |
| Ag40 | 4.51 | −0.32 −3.92 −2.20 | 0.33 |
| Ag43 | 5.11 | 0.11 −2.23 4.60 | 0.95 |
| Ag52 | 5.13 | 0.57 −2.42 −4.48 | 0.43 |
| Ag42 | 7.60 | 2.41 5.55 −4.60 | 0.30 |

Ag57 has moved to within 0.63 Å of the emptied site, so the defect has ended as Ag on the Al site. Its own old place is the empty one.

VASP's levels round the last filled one were these, in eV.

```
 k-point     1 :       0.2300   -0.2300    0.2500
  band No.  band energies     occupation
    207       3.6815      2.00000
    208       3.8325      2.00000
    209       3.9192      2.00000
    210       4.0301      2.00000
    211       4.1866      2.00000
    212       4.3362      2.00000
    213       5.8119      0.00000
    214       6.0168      0.00000
    215       6.1051      0.00000
    216       6.2469      0.00000
    217       6.3112      0.00000
    218       6.5306      0.00000
```

The mean potential at the atoms differs from the perfect cell's so that +0.176 eV is added to each, and the perfect cell's highest filled level, 4.153 eV, is taken away. The shares are from VASP's projections on the atoms.

| Band | Level (eV) | Filling | Atoms spanned | Largest shares |
|---|---|---|---|---|
| 211 | 0.21 | 1.00 | 11.6 | Ag57 19%, Se34 15%, Se38 12% |
| 212 | 0.36 | 1.00 | 9.8 | Se36 20%, Ag55 20%, Se34 12% |
| 213 | 1.83 | 0.00 | 16.2 | B3 21%, S25 5%, Ag58 4% |

VASP's potentials at the atoms were these, in eV.

```
       1 -30.6141       2 -30.8059       3 -31.1163       4 -30.7453       5 -30.8161
       6 -30.8135       7 -30.5743       8 -30.9687       9 -30.7356      10 -30.8266
      11 -79.2853      12 -91.0125      13 -90.7632      14 -90.0358      15 -90.2871
      16 -90.5414      17 -90.8063      18 -90.9616      19 -90.9201      20 -90.8606
      21 -90.7382      22 -89.9383      23 -90.2150      24 -90.5241      25 -90.8623
      26 -90.7329      27 -90.7273      28 -57.9210      29 -58.0653      30 -57.6280
      31 -58.5028      32 -57.8747      33 -58.0728      34 -57.5165      35 -58.2217
      36 -57.3007      37 -58.3825      38 -57.8025      39 -58.0194      40 -79.0459
      41 -79.0002      42 -79.1588      43 -79.4045      44 -79.0437      45 -78.8930
      46 -79.2915      47 -78.7166      48 -79.1293      49 -79.4698      50 -79.1424
      51 -78.9056      52 -79.0111      53 -79.1838      54 -78.7573      55 -78.4050
      56 -79.1362      57 -78.4438      58 -79.1740      59 -79.4844
```

The point-charge model gives +1.305 eV for the images. Beyond 4.89 Å the 39 far atoms' potentials differ from the model's by +0.066 V, with a scatter of 0.147 V. So E_corr = 1.305 − (−3)(0.066) = +1.503 eV.

E_defect − E_perfect = −798.3179 − (−821.2556) = 22.938 eV.

With the second sampling of k the same atoms gave this.

```
   1 F= -.79827446E+03 E0= -.79827446E+03  d E =-.866112E-17
```

There the difference is −798.2745 − (−821.4370) = 23.163 eV. The error bar is √(0.225² + 0.442² + 0.003²), which is rounded to 0.50 eV.

Against the pure elements, with E_F = 0, E_f = 22.938 + (1.503) + (−6.668) + (−3)(3.940) = 5.95 ± 0.50 eV. It becomes 5.95 + (−2.62) = 3.33 eV when S-rich and 5.95 + (−2.46) = 3.49 eV when S-poor.

##### Its transition levels

Its lowest states cross where E_F = (4.56 − (3.91))/1 = 0.65 eV, from 0 to −1 and E_F = (5.95 − (4.56))/2 = 0.70 eV, from −1 to −3.

#### The Al interstitial, from void 3

##### Charge +3

VASP printed this energy after each step of the relaxation, in eV, and then these last iterations.

```
   1 F= -.84164854E+03 E0= -.84164854E+03  d E =-.196554E-11
   1 F= -.84202538E+03 E0= -.84202538E+03  d E =-.842025E+03
   2 F= -.84216156E+03 E0= -.84216156E+03  d E =-.842162E+03
   3 F= -.84222065E+03 E0= -.84222065E+03  d E =-.842221E+03
   4 F= -.84226852E+03 E0= -.84226852E+03  d E =-.842269E+03
   5 F= -.84230011E+03 E0= -.84230011E+03  d E =-.842300E+03
   6 F= -.84232569E+03 E0= -.84232569E+03  d E =-.842326E+03
   7 F= -.84234643E+03 E0= -.84234643E+03  d E =-.842346E+03
   8 F= -.84236083E+03 E0= -.84236083E+03  d E =-.842361E+03
   9 F= -.84237146E+03 E0= -.84237146E+03  d E =-.842371E+03
  10 F= -.84237778E+03 E0= -.84237778E+03  d E =-.842378E+03
  11 F= -.84238241E+03 E0= -.84238241E+03  d E =-.842382E+03
  12 F= -.84238738E+03 E0= -.84238738E+03  d E =-.842387E+03
  13 F= -.84238942E+03 E0= -.84238942E+03  d E =-.842389E+03
  14 F= -.84238989E+03 E0= -.84238989E+03  d E =-.842390E+03
  15 F= -.84240136E+03 E0= -.84240136E+03  d E =-.842401E+03
  16 F= -.84240547E+03 E0= -.84240547E+03  d E =-.842405E+03
  17 F= -.84241310E+03 E0= -.84241310E+03  d E =-.842413E+03
  18 F= -.84241710E+03 E0= -.84241710E+03  d E =-.842417E+03
  19 F= -.84242131E+03 E0= -.84242131E+03  d E =-.842421E+03
  20 F= -.84242470E+03 E0= -.84242470E+03  d E =-.842425E+03
  21 F= -.84242755E+03 E0= -.84242755E+03  d E =-.842428E+03
  22 F= -.84243010E+03 E0= -.84243010E+03  d E =-.842430E+03
  23 F= -.84243116E+03 E0= -.84243116E+03  d E =-.842431E+03
  24 F= -.84243453E+03 E0= -.84243453E+03  d E =-.842435E+03
  25 F= -.84243674E+03 E0= -.84243674E+03  d E =-.842437E+03
  26 F= -.84243975E+03 E0= -.84243975E+03  d E =-.842440E+03
  27 F= -.84241675E+03 E0= -.84241675E+03  d E =-.842417E+03
  28 F= -.84243982E+03 E0= -.84243982E+03  d E =-.842440E+03
  29 F= -.84244162E+03 E0= -.84244162E+03  d E =-.842442E+03
  30 F= -.84244276E+03 E0= -.84244276E+03  d E =-.842443E+03
   1 F= -.84244400E+03 E0= -.84244400E+03  d E =-.888438E-26

       N       E                     dE             d eps       ncg     rms          rms(c)
...
DAV:   2    -0.842443710470E+03    0.14416E+00   -0.68376E-01   456   0.230E+00    0.156E+00
DAV:   3    -0.842436087462E+03    0.76230E-02   -0.16141E-01   504   0.912E-01    0.816E-01
DAV:   4    -0.842443844112E+03   -0.77567E-02   -0.55821E-02   560   0.506E-01    0.444E-01
DAV:   5    -0.842444116385E+03   -0.27227E-03   -0.42155E-03   480   0.156E-01    0.347E-01
DAV:   6    -0.842444033225E+03    0.83159E-04   -0.15744E-03   496   0.809E-02    0.201E-01
DAV:   7    -0.842444001431E+03    0.31794E-04   -0.40643E-04   304   0.457E-02
   1 F= -.84244400E+03 E0= -.84244400E+03  d E =-.888438E-26

  free  energy   TOTEN  =      -842.44400143 eV
  energy  without entropy=     -842.44400143  energy(sigma->0) =     -842.44400143
```

At this charge every ion could keep its nominal one. It started from PET-MAD's structure, slightly shaken. In 32 steps F fell by 0.80 eV, E0 ended at −842.4440 eV, and the largest force ended at 0.035 eV/Å. Its electrons are even in number, and this run had no unpaired spins. The relaxation and the second sampling of k took 24 min of wall time on 16 CPU cores.

Its atoms are B 1 to 10, Al 11 to 13, S 14 to 29, Se 30 to 41 and Ag 42 to 61. These are the relaxed atoms nearest to the defect, and any others that moved far.

| Atom | From the defect (Å) | Offset x, y, z (Å) | Moved (Å) |
|---|---|---|---|
| Al13 (the defect's) | 0.00 | 0.00 0.00 0.00 |  |
| S27 | 2.37 | −1.49 −0.64 −1.72 | 0.17 |
| S26 | 2.37 | 0.36 2.18 −0.86 | 0.09 |
| Se36 | 2.38 | 2.29 −0.61 0.11 | 0.59 |
| Se40 | 2.48 | −0.32 −0.32 2.44 | 0.58 |
| Al12 | 3.02 | 1.96 0.62 2.22 | 0.17 |
| S20 | 3.08 | −0.85 −2.96 −0.13 | 0.22 |
| B7 | 3.50 | 0.91 3.35 0.45 | 0.14 |
| B6 | 3.52 | −1.40 −2.59 −1.93 | 0.13 |
| Ag47 | 3.54 | −2.61 −1.87 1.49 | 0.38 |
| B5 | 3.58 | −1.25 2.87 −1.74 | 0.09 |
| Ag49 | 3.61 | −2.42 1.73 2.04 | 0.41 |
| B3 | 3.69 | −1.59 0.24 −3.32 | 0.11 |
| Se35 | 3.77 | −2.85 2.41 −0.54 | 0.20 |
| Ag42 | 3.77 | 2.00 −3.19 0.12 | 0.43 |
| Ag54 | 4.62 | 2.35 −2.24 −3.28 | 0.64 |
| Se37 | 4.64 | −0.17 −2.98 −3.55 | 0.38 |
| Ag48 | 5.07 | −4.68 0.60 −1.86 | 0.97 |
| Se38 | 5.28 | 3.81 0.50 3.62 | 0.48 |
| Ag45 | 5.31 | 1.08 −4.70 −2.21 | 0.71 |
| Ag59 | 5.71 | 5.41 1.01 1.52 | 0.64 |
| Ag57 | 5.84 | 5.06 −1.85 2.26 | 0.60 |
| Ag50 | 5.85 | 0.68 −1.66 5.57 | 0.36 |
| Ag51 | 6.37 | 3.59 −1.68 4.98 | 0.51 |

These pairs are much closer than any of their kind in the perfect crystal: Al–Al at 3.02 Å.

VASP's levels round the last filled one were these, in eV.

```
 k-point     1 :       0.2300   -0.2300    0.2500
  band No.  band energies     occupation
    207       3.8765      2.00000
    208       3.9949      2.00000
    209       4.0920      2.00000
    210       4.1250      2.00000
    211       4.2293      2.00000
    212       4.3781      2.00000
    213       5.8909      0.00000
    214       6.0294      0.00000
    215       6.2557      0.00000
    216       6.4480      0.00000
    217       6.6193      0.00000
    218       6.6954      0.00000
```

The mean potential at the atoms differs from the perfect cell's so that −0.153 eV is added to each, and the perfect cell's highest filled level, 4.153 eV, is taken away. The shares are from VASP's projections on the atoms.

| Band | Level (eV) | Filling | Atoms spanned | Largest shares |
|---|---|---|---|---|
| 212 | 0.07 | 1.00 | 19.8 | Se31 11%, Se30 8%, Ag56 8% |
| 213 | 1.58 | 0.00 | 29.4 | B3 9%, Ag43 7%, Ag50 7% |

VASP's potentials at the atoms were these, in eV.

```
       1 -30.1644       2 -30.2916       3 -30.9826       4 -30.4368       5 -30.6072
       6 -30.5305       7 -30.6868       8 -30.4376       9 -30.0849      10 -30.2590
      11 -78.7852      12 -79.2343      13 -80.0580      14 -90.7527      15 -90.4306
      16 -89.7247      17 -89.9251      18 -89.9724      19 -90.3173      20 -90.5606
      21 -90.2738      22 -90.4882      23 -90.0968      24 -89.9754      25 -89.7301
      26 -91.1709      27 -91.2517      28 -90.3919      29 -90.3496      30 -57.2774
      31 -57.5736      32 -57.2270      33 -58.3200      34 -57.6079      35 -57.9406
      36 -57.9838      37 -57.9665      38 -57.5158      39 -57.9104      40 -58.1853
      41 -57.6096      42 -78.5443      43 -78.5094      44 -78.5347      45 -79.0822
      46 -78.5221      47 -78.3986      48 -78.6711      49 -78.3708      50 -78.9408
      51 -79.1087      52 -78.2867      53 -78.3410      54 -78.6832      55 -78.6051
      56 -78.3508      57 -78.4128      58 -78.9332      59 -78.2189      60 -78.5665
      61 -78.8705
```

The point-charge model gives +1.305 eV for the images. Beyond 4.89 Å the 36 far atoms' potentials differ from the model's by −0.102 V, with a scatter of 0.116 V. So E_corr = 1.305 − (+3)(−0.102) = +1.612 eV.

E_defect − E_perfect = −842.4440 − (−821.2556) = −21.188 eV.

With the second sampling of k the same atoms gave this.

```
   1 F= -.84259230E+03 E0= -.84259230E+03  d E =-.385342E-18
```

There the difference is −842.5923 − (−821.4370) = −21.155 eV. The error bar is √(0.033² + 0.347² + 0.003²), which is rounded to 0.35 eV.

Against the pure elements, with E_F = 0, E_f = −21.188 + (1.612) − (−6.668) + (+3)(3.940) = −1.09 ± 0.35 eV. It becomes −1.09 − (−2.62) = 1.53 eV when S-rich and −1.09 − (−2.46) = 1.37 eV when S-poor.

##### Charge +2

VASP printed this energy after each step of the relaxation, in eV, and then these last iterations.

```
   1 F= -.83673988E+03 E0= -.83673988E+03  d E =-.984507E-27  mag=     1.0000
   1 F= -.83694092E+03 E0= -.83694092E+03  d E =-.836941E+03  mag=     1.0000
   2 F= -.83726621E+03 E0= -.83726621E+03  d E =-.837266E+03  mag=     1.0000
   3 F= -.83730014E+03 E0= -.83730014E+03  d E =-.837300E+03  mag=     1.0000
   4 F= -.83732844E+03 E0= -.83732844E+03  d E =-.837328E+03  mag=     1.0000
   5 F= -.83733471E+03 E0= -.83733471E+03  d E =-.837335E+03  mag=     1.0000
   6 F= -.83734046E+03 E0= -.83734046E+03  d E =-.837340E+03  mag=     1.0000
   7 F= -.83734286E+03 E0= -.83734286E+03  d E =-.837343E+03  mag=     1.0000
   8 F= -.83734439E+03 E0= -.83734439E+03  d E =-.837344E+03  mag=     1.0000
   1 F= -.83734547E+03 E0= -.83734547E+03  d E =-.651885E-16  mag=     1.0000

       N       E                     dE             d eps       ncg     rms          rms(c)
DAV:   1    -0.837463294364E+03   -0.83746E+03   -0.15147E+01   960   0.787E+00    0.349E+00
DAV:   2    -0.837349499649E+03    0.11379E+00   -0.53088E-01   936   0.246E+00    0.142E+00
DAV:   3    -0.837339567447E+03    0.99322E-02   -0.14694E-01   992   0.883E-01    0.706E-01
DAV:   4    -0.837345251398E+03   -0.56840E-02   -0.42293E-02  1088   0.412E-01    0.463E-01
DAV:   5    -0.837345561024E+03   -0.30963E-03   -0.27283E-03   992   0.147E-01    0.271E-01
DAV:   6    -0.837345474658E+03    0.86365E-04   -0.10196E-03   944   0.721E-02
   1 F= -.83734547E+03 E0= -.83734547E+03  d E =-.651885E-16  mag=     1.0000

  free  energy   TOTEN  =      -837.34547466 eV
  energy  without entropy=     -837.34547466  energy(sigma->0) =     -837.34547466
```

It has 1 electron more than the nominal charges would give. It started from PET-MAD's structure, with the bonds round one or two ions bent to hold the extra charge, slightly shaken. In 10 steps F fell by 0.61 eV, E0 ended at −837.3455 eV, and the largest force ended at 0.024 eV/Å. The cell's moment is 1.00 μB. The relaxation and the second sampling of k took 27 min of wall time on 16 CPU cores.

Its atoms are B 1 to 10, Al 11 to 13, S 14 to 29, Se 30 to 41 and Ag 42 to 61. These are the relaxed atoms nearest to the defect, and any others that moved far or hold much spin, with the moments that VASP found in their spheres.

| Atom | From the defect (Å) | Offset x, y, z (Å) | Moved (Å) | Moment (μB) |
|---|---|---|---|---|
| Al13 (the defect's) | 0.00 | 0.00 0.00 0.00 |  | 0.12 |
| S26 | 2.38 | 0.83 1.90 −1.17 | 0.20 | 0.02 |
| S27 | 2.39 | −1.03 −0.96 −1.92 | 0.19 | 0.01 |
| Se36 | 2.47 | 2.30 −0.91 0.04 | 0.95 | 0.02 |
| Ag49 | 2.64 | −1.73 1.06 1.69 | 0.27 | 0.09 |
| Ag47 | 3.02 | −1.93 −1.78 1.49 | 0.24 | 0.04 |
| Al12 | 3.15 | 2.25 0.16 2.20 | 0.12 | 0.00 |
| Se40 | 3.19 | 0.31 −1.06 2.99 | 0.24 | 0.08 |
| B7 | 3.28 | 1.32 2.99 0.24 | 0.05 | 0.00 |
| Se35 | 3.30 | −2.36 2.20 −0.72 | 0.09 | 0.04 |
| S20 | 3.32 | −0.47 −3.29 −0.15 | 0.08 | 0.01 |
| B5 | 3.37 | −0.79 2.60 −1.99 | 0.11 | 0.00 |
| S24 | 3.59 | 1.87 2.45 1.85 | 0.02 | 0.00 |
| B6 | 3.65 | −0.89 −2.92 −2.00 | 0.06 | 0.00 |
| Ag48 | 4.16 | −3.68 −0.01 −1.93 | 0.38 | 0.01 |
| S17 | 4.87 | −1.74 3.82 2.48 | 0.36 | 0.00 |
| Ag55 | 4.92 | 3.35 2.46 −2.63 | 0.43 | 0.00 |
| Se38 | 5.46 | 4.24 0.13 3.44 | 0.50 | 0.00 |
| Ag50 | 5.81 | 1.07 −2.13 5.30 | 0.31 | 0.02 |
| Ag59 | 5.96 | 5.78 0.62 1.32 | 0.65 | 0.00 |
| Ag57 | 6.05 | 5.24 −2.15 2.14 | 0.57 | 0.00 |
| Ag51 | 6.32 | −3.11 2.30 −5.00 | 0.61 | 0.00 |

These pairs are much closer than any of their kind in the perfect crystal: Ag–Al at 2.64 Å.

VASP's levels round the last filled one were these, in eV.

```
 spin component 1
 k-point     1 :       0.2300   -0.2300    0.2500
  band No.  band energies     occupation
    208       3.9592      1.00000
    209       4.0223      1.00000
    210       4.0773      1.00000
    211       4.2409      1.00000
    212       4.3120      1.00000
    213       4.7591      1.00000
    214       6.0983      0.00000
    215       6.2514      0.00000
    216       6.3997      0.00000
    217       6.5387      0.00000
    218       6.6741      0.00000
    219       6.7139      0.00000
 spin component 2
 k-point     1 :       0.2300   -0.2300    0.2500
  band No.  band energies     occupation
    207       3.8922      1.00000
    208       3.9718      1.00000
    209       4.0403      1.00000
    210       4.0868      1.00000
    211       4.2561      1.00000
    212       4.3321      1.00000
    213       5.2505      0.00000
    214       6.1146      0.00000
    215       6.2890      0.00000
    216       6.4202      0.00000
    217       6.5678      0.00000
    218       6.7066      0.00000
```

The mean potential at the atoms differs from the perfect cell's so that −0.145 eV is added to each, and the perfect cell's highest filled level, 4.153 eV, is taken away. The shares are from VASP's projections on the atoms.

| Spin | Band | Level (eV) | Filling | Atoms spanned | Largest shares |
|---|---|---|---|---|---|
| up | 213 | 0.46 | 1.00 | 14.4 | Ag49 15%, Al13 13%, Se40 11% |
| up | 214 | 1.80 | 0.00 | 12 | B3 26%, B4 5%, Ag60 5% |
| down | 212 | 0.03 | 1.00 | 22.3 | Se31 9%, Se32 9%, Se30 8% |
| down | 213 | 0.95 | 0.00 | 14 | Ag49 16%, Al13 14%, Se40 10% |

VASP's potentials at the atoms were these, in eV.

```
       1 -30.2395       2 -30.3311       3 -30.9500       4 -30.4410       5 -30.5762
       6 -30.5264       7 -30.7074       8 -30.5369       9 -30.1403      10 -30.3033
      11 -78.8222      12 -79.1336      13 -79.3787      14 -90.7324      15 -90.4180
      16 -89.7959      17 -89.7975      18 -90.1090      19 -90.3855      20 -90.4754
      21 -90.3532      22 -90.5399      23 -90.1823      24 -90.0943      25 -89.6521
      26 -90.9557      27 -91.2087      28 -90.4768      29 -90.4137      30 -57.3700
      31 -57.6041      32 -57.1571      33 -58.2622      34 -57.6042      35 -58.0159
      36 -57.9115      37 -57.6764      38 -57.5656      39 -57.9245      40 -57.8519
      41 -57.7232      42 -78.6204      43 -78.3915      44 -78.6561      45 -78.9059
      46 -78.4764      47 -78.6157      48 -78.8281      49 -78.7493      50 -78.7551
      51 -78.9668      52 -78.4365      53 -78.3805      54 -78.6387      55 -78.6736
      56 -78.3649      57 -78.4695      58 -78.7834      59 -78.3167      60 -78.6171
      61 -78.8940
```

The point-charge model gives +0.580 eV for the images. Beyond 4.89 Å the 37 far atoms' potentials differ from the model's by −0.128 V, with a scatter of 0.092 V. So E_corr = 0.580 − (+2)(−0.128) = +0.837 eV.

E_defect − E_perfect = −837.3455 − (−821.2556) = −16.090 eV.

With the second sampling of k the same atoms gave this.

```
   1 F= -.83739549E+03 E0= -.83739549E+03  d E =-.987761E-19  mag=     1.0000
```

There the difference is −837.3955 − (−821.4370) = −15.959 eV. The error bar is √(0.131² + 0.185² + 0.002²), which is rounded to 0.23 eV.

Against the pure elements, with E_F = 0, E_f = −16.090 + (0.837) − (−6.668) + (+2)(3.940) = −0.71 ± 0.23 eV. It becomes −0.71 − (−2.62) = 1.92 eV when S-rich and −0.71 − (−2.46) = 1.76 eV when S-poor.

##### Charge +1

VASP printed this energy after each step of the relaxation, in eV, and then these last iterations.

```
   1 F= -.83199676E+03 E0= -.83199676E+03  d E =-.732474E-11
   1 F= -.83214033E+03 E0= -.83214033E+03  d E =-.832140E+03
   2 F= -.83222931E+03 E0= -.83222931E+03  d E =-.832229E+03
   3 F= -.83225682E+03 E0= -.83225682E+03  d E =-.832257E+03
   4 F= -.83227863E+03 E0= -.83227863E+03  d E =-.832279E+03
   5 F= -.83229081E+03 E0= -.83229081E+03  d E =-.832291E+03
   6 F= -.83229671E+03 E0= -.83229671E+03  d E =-.832297E+03
   7 F= -.83230009E+03 E0= -.83230009E+03  d E =-.832300E+03
   8 F= -.83230228E+03 E0= -.83230228E+03  d E =-.832302E+03
   9 F= -.83230333E+03 E0= -.83230333E+03  d E =-.832303E+03
  10 F= -.83230373E+03 E0= -.83230373E+03  d E =-.832304E+03
  11 F= -.83230433E+03 E0= -.83230433E+03  d E =-.832304E+03
  12 F= -.83230450E+03 E0= -.83230450E+03  d E =-.832305E+03
   1 F= -.83230465E+03 E0= -.83230465E+03  d E =-.983551E-18

       N       E                     dE             d eps       ncg     rms          rms(c)
DAV:   1    -0.832334058021E+03   -0.83233E+03   -0.40312E+00   480   0.404E+00    0.166E+00
DAV:   2    -0.832304509287E+03    0.29549E-01   -0.14193E-01   468   0.120E+00    0.674E-01
DAV:   3    -0.832302952109E+03    0.15572E-02   -0.34431E-02   488   0.432E-01    0.356E-01
DAV:   4    -0.832304543897E+03   -0.15918E-02   -0.10891E-02   552   0.213E-01    0.227E-01
DAV:   5    -0.832304646667E+03   -0.10277E-03   -0.71317E-04   360   0.699E-02
   1 F= -.83230465E+03 E0= -.83230465E+03  d E =-.983551E-18

  free  energy   TOTEN  =      -832.30464667 eV
  energy  without entropy=     -832.30464667  energy(sigma->0) =     -832.30464667
```

It has 2 electrons more than the nominal charges would give. It started from PET-MAD's structure, slightly shaken. In 14 steps F fell by 0.31 eV, E0 ended at −832.3047 eV, and the largest force ended at 0.023 eV/Å. Its electrons are even in number, and this run had no unpaired spins. The relaxation and the second sampling of k took 11 min of wall time on 16 CPU cores.

Its atoms are B 1 to 10, Al 11 to 13, S 14 to 29, Se 30 to 41 and Ag 42 to 61. These are the relaxed atoms nearest to the defect, and any others that moved far.

| Atom | From the defect (Å) | Offset x, y, z (Å) | Moved (Å) |
|---|---|---|---|
| Al13 (the defect's) | 0.00 | 0.00 0.00 0.00 |  |
| S26 | 2.42 | 0.93 1.83 −1.28 | 0.22 |
| S27 | 2.44 | −0.83 −1.03 −2.05 | 0.16 |
| Se36 | 2.54 | 2.35 −0.97 −0.04 | 1.02 |
| Ag49 | 2.56 | −1.57 1.04 1.74 | 0.37 |
| Ag47 | 2.77 | −1.74 −1.70 1.31 | 0.43 |
| Al12 | 3.15 | 2.31 0.03 2.13 | 0.18 |
| B7 | 3.23 | 1.41 2.91 0.14 | 0.06 |
| Se35 | 3.26 | −2.26 2.18 −0.85 | 0.11 |
| Se40 | 3.34 | 0.51 −1.28 3.04 | 0.44 |
| B5 | 3.38 | −0.68 2.55 −2.11 | 0.15 |
| S20 | 3.40 | −0.40 −3.37 −0.26 | 0.07 |
| S24 | 3.53 | 1.98 2.34 1.74 | 0.02 |
| B6 | 3.74 | −0.75 −2.99 −2.12 | 0.08 |
| Ag58 | 4.53 | 4.22 −0.14 −1.62 | 0.31 |
| S17 | 4.70 | −1.64 3.70 2.40 | 0.37 |
| Ag55 | 4.92 | 3.41 2.32 −2.68 | 0.35 |
| Se38 | 5.47 | 4.36 0.05 3.30 | 0.52 |
| Ag50 | 5.87 | 1.25 −2.39 5.22 | 0.41 |
| Ag59 | 5.98 | 5.84 0.54 1.17 | 0.65 |
| Ag57 | 6.04 | 5.26 −2.22 1.98 | 0.54 |
| Ag51 | 6.30 | −2.96 2.22 −5.11 | 0.58 |

These pairs are much closer than any of their kind in the perfect crystal: Ag–Al at 2.56 Å and Ag–Al at 2.77 Å.

VASP's levels round the last filled one were these, in eV.

```
 k-point     1 :       0.2300   -0.2300    0.2500
  band No.  band energies     occupation
    208       3.9417      2.00000
    209       4.0525      2.00000
    210       4.0776      2.00000
    211       4.2689      2.00000
    212       4.3238      2.00000
    213       4.9019      2.00000
    214       6.1177      0.00000
    215       6.2507      0.00000
    216       6.4165      0.00000
    217       6.5050      0.00000
    218       6.6594      0.00000
    219       6.7203      0.00000
```

The mean potential at the atoms differs from the perfect cell's so that −0.149 eV is added to each, and the perfect cell's highest filled level, 4.153 eV, is taken away. The shares are from VASP's projections on the atoms.

| Band | Level (eV) | Filling | Atoms spanned | Largest shares |
|---|---|---|---|---|
| 213 | 0.60 | 1.00 | 13.9 | Ag49 14%, Ag47 12%, Al13 12% |
| 214 | 1.82 | 0.00 | 20 | B3 17%, Ag60 5%, Ag51 5% |

VASP's potentials at the atoms were these, in eV.

```
       1 -30.2642       2 -30.3697       3 -30.8973       4 -30.4550       5 -30.5351
       6 -30.5001       7 -30.7235       8 -30.5975       9 -30.1707      10 -30.3542
      11 -78.8556      12 -79.1227      13 -78.6616      14 -90.6946      15 -90.4116
      16 -89.8794      17 -89.8666      18 -90.1603      19 -90.4824      20 -90.4554
      21 -90.3505      22 -90.5592      23 -90.2434      24 -90.1195      25 -89.6233
      26 -90.8358      27 -91.1097      28 -90.5578      29 -90.4004      30 -57.3550
      31 -57.5766      32 -57.1716      33 -58.2357      34 -57.6431      35 -57.8579
      36 -57.8237      37 -57.5418      38 -57.6153      39 -57.9122      40 -57.5628
      41 -57.8047      42 -78.6266      43 -78.3778      44 -78.6295      45 -78.8756
      46 -78.4458      47 -78.4167      48 -78.8457      49 -78.4647      50 -78.7504
      51 -78.9492      52 -78.5601      53 -78.4634      54 -78.6131      55 -78.6882
      56 -78.4501      57 -78.5639      58 -78.8091      59 -78.4299      60 -78.6694
      61 -78.9172
```

The point-charge model gives +0.145 eV for the images. Beyond 4.89 Å the 37 far atoms' potentials differ from the model's by −0.148 V, with a scatter of 0.099 V. So E_corr = 0.145 − (+1)(−0.148) = +0.293 eV.

E_defect − E_perfect = −832.3047 − (−821.2556) = −11.049 eV.

With the second sampling of k the same atoms gave this.

```
   1 F= -.83229233E+03 E0= -.83229233E+03  d E =-.798286E-26
```

There the difference is −832.2923 − (−821.4370) = −10.855 eV. The error bar is √(0.194² + 0.099² + 0.001²), which is rounded to 0.22 eV.

Against the pure elements, with E_F = 0, E_f = −11.049 + (0.293) − (−6.668) + (+1)(3.940) = −0.15 ± 0.22 eV. It becomes −0.15 − (−2.62) = 2.48 eV when S-rich and −0.15 − (−2.46) = 2.32 eV when S-poor.

##### Its transition levels

Its lowest states cross where E_F = (−0.71 − (−1.09))/1 = 0.38 eV, from +3 to +2 and E_F = (−0.15 − (−0.71))/1 = 0.56 eV, from +2 to +1.

#### The Al-on-Ag antisite, on site Ag7

##### Charge +2

VASP printed this energy after each step of the relaxation, in eV, and then these last iterations.

```
   1 F= -.81608817E+03 E0= -.81608817E+03  d E =-.117204E-23
   1 F= -.81683509E+03 E0= -.81683509E+03  d E =-.816835E+03
   2 F= -.81683740E+03 E0= -.81683740E+03  d E =-.816837E+03
   3 F= -.81700471E+03 E0= -.81700471E+03  d E =-.817005E+03
   4 F= -.81711514E+03 E0= -.81711514E+03  d E =-.817115E+03
   5 F= -.81722014E+03 E0= -.81722014E+03  d E =-.817220E+03
   6 F= -.81723304E+03 E0= -.81723304E+03  d E =-.817233E+03
   7 F= -.81724530E+03 E0= -.81724530E+03  d E =-.817245E+03
   8 F= -.81725410E+03 E0= -.81725410E+03  d E =-.817254E+03
   9 F= -.81726514E+03 E0= -.81726514E+03  d E =-.817265E+03
  10 F= -.81726174E+03 E0= -.81726174E+03  d E =-.817262E+03
  11 F= -.81728173E+03 E0= -.81728173E+03  d E =-.817282E+03
  12 F= -.81728378E+03 E0= -.81728378E+03  d E =-.817284E+03
  13 F= -.81728801E+03 E0= -.81728801E+03  d E =-.817288E+03
  14 F= -.81728823E+03 E0= -.81728823E+03  d E =-.817288E+03
  15 F= -.81729091E+03 E0= -.81729091E+03  d E =-.817291E+03
  16 F= -.81729175E+03 E0= -.81729175E+03  d E =-.817292E+03
   1 F= -.81729280E+03 E0= -.81729280E+03  d E =-.109596E-19

       N       E                     dE             d eps       ncg     rms          rms(c)
DAV:   1    -0.817366778482E+03   -0.81737E+03   -0.69485E+00   448   0.539E+00    0.311E+00
DAV:   2    -0.817298904152E+03    0.67874E-01   -0.27747E-01   444   0.163E+00    0.114E+00
DAV:   3    -0.817290204135E+03    0.87000E-02   -0.80860E-02   464   0.623E-01    0.481E-01
DAV:   4    -0.817292680900E+03   -0.24768E-02   -0.20283E-02   520   0.287E-01    0.348E-01
DAV:   5    -0.817292840480E+03   -0.15958E-03   -0.11595E-03   456   0.899E-02    0.199E-01
DAV:   6    -0.817292796501E+03    0.43980E-04   -0.38289E-04   328   0.471E-02
   1 F= -.81729280E+03 E0= -.81729280E+03  d E =-.109596E-19

  free  energy   TOTEN  =      -817.29279650 eV
  energy  without entropy=     -817.29279650  energy(sigma->0) =     -817.29279650
```

At this charge every ion could keep its nominal one. It started from the perfect crystal's positions, slightly shaken. In 18 steps F fell by 1.20 eV, E0 ended at −817.2928 eV, and the largest force ended at 0.027 eV/Å. Its electrons are even in number, and this run had no unpaired spins. The relaxation and the second sampling of k took 22 min of wall time on 16 CPU cores.

Its atoms are B 1 to 10, Al 11 to 13, S 14 to 29, Se 30 to 41 and Ag 42 to 60. These are the relaxed atoms nearest to the defect, and any others that moved far.

| Atom | From the defect (Å) | Offset x, y, z (Å) | Moved (Å) |
|---|---|---|---|
| Al13 (the defect's) | 0.00 | 0.00 0.00 0.00 | 0.38 |
| Se36 | 2.35 | −1.12 −1.19 1.68 | 0.16 |
| S19 | 2.36 | 2.12 −1.00 −0.27 | 0.21 |
| Se41 | 2.45 | 0.90 2.10 0.88 | 0.10 |
| Se39 | 2.49 | −1.12 −0.04 −2.23 | 0.50 |
| Ag55 | 2.79 | −1.30 2.39 −0.65 | 0.21 |
| B8 | 2.93 | 2.17 −0.27 −1.94 | 0.14 |
| Ag54 | 3.40 | −1.51 −2.63 −1.55 | 0.31 |
| S22 | 3.52 | 2.34 1.52 −2.14 | 0.07 |
| B10 | 3.56 | 2.55 2.44 −0.46 | 0.09 |
| B1 | 3.71 | 2.21 −2.96 −0.34 | 0.12 |
| Ag58 | 3.72 | 1.51 0.97 3.25 | 0.32 |
| B9 | 3.78 | 0.24 −0.23 −3.76 | 0.22 |
| S26 | 3.92 | −3.49 1.69 0.54 | 0.09 |
| Ag60 | 4.77 | 0.56 2.20 −4.20 | 0.31 |
| S25 | 5.44 | −0.22 0.14 −5.43 | 0.35 |
| Ag47 | 6.91 | −6.11 −1.53 2.84 | 0.57 |
| Ag49 | 7.27 | −6.30 1.37 3.35 | 0.43 |

These pairs are much closer than any of their kind in the perfect crystal: Ag–Al at 2.79 Å.

VASP's levels round the last filled one were these, in eV.

```
 k-point     1 :       0.2300   -0.2300    0.2500
  band No.  band energies     occupation
    202       3.6895      2.00000
    203       3.7485      2.00000
    204       3.8674      2.00000
    205       4.0129      2.00000
    206       4.0386      2.00000
    207       4.1693      2.00000
    208       5.7288      0.00000
    209       6.0081      0.00000
    210       6.2439      0.00000
    211       6.3333      0.00000
    212       6.4524      0.00000
    213       6.5903      0.00000
```

The mean potential at the atoms differs from the perfect cell's so that +0.026 eV is added to each, and the perfect cell's highest filled level, 4.153 eV, is taken away. The shares are from VASP's projections on the atoms.

| Band | Level (eV) | Filling | Atoms spanned | Largest shares |
|---|---|---|---|---|
| 207 | 0.04 | 1.00 | 22.7 | Se35 8%, Ag47 8%, Se37 7% |
| 208 | 1.60 | 0.00 | 10 | B8 29%, B9 4%, S22 4% |

VASP's potentials at the atoms were these, in eV.

```
       1 -30.6344       2 -30.4724       3 -30.6170       4 -30.3802       5 -30.5386
       6 -30.2890       7 -30.6281       8 -31.1570       9 -30.7623      10 -30.7598
      11 -79.1044      12 -79.3626      13 -79.8706      14 -90.6639      15 -90.3333
      16 -90.0025      17 -89.9782      18 -90.3028      19 -91.2146      20 -90.4936
      21 -90.4688      22 -90.9173      23 -90.6282      24 -90.1304      25 -90.1429
      26 -90.4652      27 -90.4223      28 -90.6617      29 -90.6455      30 -57.6017
      31 -57.8657      32 -57.5056      33 -58.1866      34 -57.8979      35 -57.9084
      36 -58.0923      37 -57.7018      38 -57.6075      39 -58.6608      40 -57.8882
      41 -58.6603      42 -78.7053      43 -78.5336      44 -78.7515      45 -78.7835
      46 -78.5125      47 -78.4723      48 -78.8645      49 -78.5077      50 -78.7980
      51 -79.1195      52 -78.8181      53 -78.7581      54 -78.9207      55 -79.3643
      56 -78.7353      57 -78.5656      58 -78.6712      59 -78.8326      60 -79.1755
```

The point-charge model gives +0.580 eV for the images. Beyond 4.89 Å the 34 far atoms' potentials differ from the model's by +0.029 V, with a scatter of 0.052 V. So E_corr = 0.580 − (+2)(0.029) = +0.523 eV.

E_defect − E_perfect = −817.2928 − (−821.2556) = 3.963 eV.

With the second sampling of k the same atoms gave this.

```
   1 F= -.81743611E+03 E0= -.81743611E+03  d E =-.516366E-18
```

There the difference is −817.4361 − (−821.4370) = 4.001 eV. The error bar is √(0.038² + 0.104² + 0.004²), which is rounded to 0.11 eV.

Against the pure elements, with E_F = 0, E_f = 3.963 + (0.523) − (−6.668) + (−21.035) + (+2)(3.940) = −2.00 ± 0.11 eV. It becomes −2.00 − (−2.62) + (−0.13) = 0.50 eV when S-rich and −2.00 − (−2.46) + (−0.07) = 0.39 eV when S-poor.

##### Charge +1

VASP printed this energy after each step of the relaxation, in eV, and then these last iterations.

```
   1 F= -.81043981E+03 E0= -.81043981E+03  d E =-.213836E-20  mag=     1.0000
   1 F= -.81127020E+03 E0= -.81127020E+03  d E =-.811270E+03  mag=     0.9999
   2 F= -.81148828E+03 E0= -.81148828E+03  d E =-.811488E+03  mag=     1.0000
   3 F= -.81146528E+03 E0= -.81146528E+03  d E =-.811465E+03  mag=     1.0000
   4 F= -.81170255E+03 E0= -.81170255E+03  d E =-.811703E+03  mag=     1.0000
   5 F= -.81177937E+03 E0= -.81177937E+03  d E =-.811779E+03  mag=     1.0000
   6 F= -.81181932E+03 E0= -.81181932E+03  d E =-.811819E+03  mag=     1.0000
   7 F= -.81183231E+03 E0= -.81183231E+03  d E =-.811832E+03  mag=     1.0000
   8 F= -.81184274E+03 E0= -.81184274E+03  d E =-.811843E+03  mag=     1.0000
   9 F= -.81184619E+03 E0= -.81184619E+03  d E =-.811846E+03  mag=     1.0000
  10 F= -.81184865E+03 E0= -.81184865E+03  d E =-.811849E+03  mag=     1.0000
  11 F= -.81184732E+03 E0= -.81184732E+03  d E =-.811847E+03  mag=     1.0000
  12 F= -.81185210E+03 E0= -.81185210E+03  d E =-.811852E+03  mag=     1.0000
  13 F= -.81185657E+03 E0= -.81185657E+03  d E =-.811857E+03  mag=     1.0000
  14 F= -.81186231E+03 E0= -.81186231E+03  d E =-.811862E+03  mag=     1.0000
  15 F= -.81186222E+03 E0= -.81186222E+03  d E =-.811862E+03  mag=     1.0000
  16 F= -.81186921E+03 E0= -.81186921E+03  d E =-.811869E+03  mag=     1.0000
  17 F= -.81186840E+03 E0= -.81186840E+03  d E =-.811868E+03  mag=     1.0000
  18 F= -.81187083E+03 E0= -.81187083E+03  d E =-.811871E+03  mag=     1.0000
  19 F= -.81183307E+03 E0= -.81183307E+03  d E =-.811833E+03  mag=     1.0000
  20 F= -.81187195E+03 E0= -.81187195E+03  d E =-.811872E+03  mag=     1.0000
   1 F= -.81187244E+03 E0= -.81187244E+03  d E =-.426319E-19  mag=     1.0000

       N       E                     dE             d eps       ncg     rms          rms(c)
DAV:   1    -0.811956474167E+03   -0.81196E+03   -0.12138E+01   912   0.697E+00    0.266E+00
DAV:   2    -0.811871463977E+03    0.85010E-01   -0.40252E-01   896   0.213E+00    0.115E+00
DAV:   3    -0.811868120701E+03    0.33433E-02   -0.93523E-02   984   0.735E-01    0.624E-01
DAV:   4    -0.811872270157E+03   -0.41495E-02   -0.32293E-02  1056   0.386E-01    0.342E-01
DAV:   5    -0.811872531606E+03   -0.26145E-03   -0.33439E-03   952   0.136E-01    0.245E-01
DAV:   6    -0.811872443127E+03    0.88479E-04   -0.82542E-04   832   0.612E-02
   1 F= -.81187244E+03 E0= -.81187244E+03  d E =-.426319E-19  mag=     1.0000

  free  energy   TOTEN  =      -811.87244313 eV
  energy  without entropy=     -811.87244313  energy(sigma->0) =     -811.87244313
```

It has 1 electron more than the nominal charges would give. It started from the perfect crystal's positions, with the bonds round one or two ions bent to hold the extra charge, slightly shaken. In 22 steps F fell by 1.43 eV, E0 ended at −811.8724 eV, and the largest force ended at 0.028 eV/Å. The cell's moment is 1.00 μB. The relaxation and the second sampling of k took 37 min of wall time on 16 CPU cores.

Its atoms are B 1 to 10, Al 11 to 13, S 14 to 29, Se 30 to 41 and Ag 42 to 60. These are the relaxed atoms nearest to the defect, and any others that moved far or hold much spin, with the moments that VASP found in their spheres.

| Atom | From the defect (Å) | Offset x, y, z (Å) | Moved (Å) | Moment (μB) |
|---|---|---|---|---|
| Al13 (the defect's) | 0.00 | 0.00 0.00 0.00 | 0.32 | 0.04 |
| B8 | 2.33 | 1.74 −0.21 −1.54 | 0.20 | 0.23 |
| S19 | 2.39 | 2.16 −1.02 0.08 | 0.15 | 0.08 |
| Se36 | 2.42 | −1.22 −1.09 1.78 | 0.28 | 0.00 |
| Se41 | 2.49 | 0.74 2.13 1.04 | 0.11 | 0.00 |
| Se39 | 2.58 | −1.47 0.02 −2.12 | 0.36 | 0.05 |
| Ag55 | 2.81 | −1.46 2.35 −0.50 | 0.16 | 0.00 |
| Ag54 | 3.24 | −1.65 −2.51 −1.21 | 0.16 | 0.00 |
| S22 | 3.30 | 2.20 1.56 −1.91 | 0.06 | 0.02 |
| B10 | 3.48 | 2.39 2.52 −0.27 | 0.10 | 0.01 |
| B9 | 3.58 | −0.05 −0.19 −3.57 | 0.21 | 0.02 |
| B1 | 3.62 | 2.12 −2.93 −0.09 | 0.11 | 0.00 |
| S23 | 3.66 | 1.52 −1.05 −3.16 | 0.14 | 0.00 |
| S29 | 3.78 | 0.47 −3.69 −0.69 | 0.04 | 0.00 |
| Ag58 | 3.92 | 1.31 1.20 3.49 | 0.33 | 0.00 |
| Ag47 | 7.23 | −6.33 −1.56 3.13 | 0.46 | 0.00 |
| Ag49 | 7.49 | −6.46 1.39 3.52 | 0.40 | 0.00 |

These pairs are much closer than any of their kind in the perfect crystal: B–Al at 2.33 Å and Ag–Al at 2.81 Å.

VASP's levels round the last filled one were these, in eV.

```
 spin component 1
 k-point     1 :       0.2300   -0.2300    0.2500
  band No.  band energies     occupation
    203       3.7531      1.00000
    204       3.8300      1.00000
    205       3.9559      1.00000
    206       3.9781      1.00000
    207       4.1127      1.00000
    208       4.7373      1.00000
    209       5.9648      0.00000
    210       6.1586      0.00000
    211       6.3008      0.00000
    212       6.4095      0.00000
    213       6.5670      0.00000
    214       6.6389      0.00000
 spin component 2
 k-point     1 :       0.2300   -0.2300    0.2500
  band No.  band energies     occupation
    202       3.6501      1.00000
    203       3.7615      1.00000
    204       3.8344      1.00000
    205       3.9634      1.00000
    206       3.9830      1.00000
    207       4.1167      1.00000
    208       5.8099      0.00000
    209       6.0323      0.00000
    210       6.1768      0.00000
    211       6.3429      0.00000
    212       6.4317      0.00000
    213       6.5813      0.00000
```

The mean potential at the atoms differs from the perfect cell's so that −0.002 eV is added to each, and the perfect cell's highest filled level, 4.153 eV, is taken away. The shares are from VASP's projections on the atoms.

| Spin | Band | Level (eV) | Filling | Atoms spanned | Largest shares |
|---|---|---|---|---|---|
| up | 208 | 0.58 | 1.00 | 8.6 | B8 26%, S19 16%, Se39 9% |
| up | 209 | 1.81 | 0.00 | 33.9 | Ag59 8%, Ag58 6%, Se39 4% |
| down | 207 | −0.04 | 1.00 | 22.4 | Ag47 9%, Se30 8%, Se35 7% |
| down | 208 | 1.66 | 0.00 | 18.7 | B8 15%, S19 9%, Se39 8% |

VASP's potentials at the atoms were these, in eV.

```
       1 -30.4799       2 -30.5341       3 -30.7228       4 -30.4821       5 -30.5915
       6 -30.3540       7 -30.5815       8 -29.9031       9 -30.4850      10 -30.6206
      11 -79.1921      12 -79.3808      13 -79.5978      14 -90.7462      15 -90.4537
      16 -90.1000      17 -90.0735      18 -90.2985      19 -90.6550      20 -90.5595
      21 -90.4814      22 -90.6406      23 -90.2826      24 -90.1283      25 -90.0223
      26 -90.4501      27 -90.5322      28 -90.6283      29 -90.6074      30 -57.6380
      31 -57.7946      32 -57.5367      33 -58.2852      34 -57.9086      35 -57.9624
      36 -58.0491      37 -57.7105      38 -57.6503      39 -58.5344      40 -57.9409
      41 -58.5381      42 -78.7694      43 -78.6484      44 -78.8078      45 -78.8377
      46 -78.6056      47 -78.5072      48 -78.9650      49 -78.5951      50 -78.8184
      51 -79.2247      52 -78.8199      53 -78.7280      54 -78.9855      55 -79.2614
      56 -78.7204      57 -78.5617      58 -78.6619      59 -78.8518      60 -79.1105
```

The point-charge model gives +0.145 eV for the images. Beyond 4.89 Å the 34 far atoms' potentials differ from the model's by +0.028 V, with a scatter of 0.041 V. So E_corr = 0.145 − (+1)(0.028) = +0.117 eV.

E_defect − E_perfect = −811.8724 − (−821.2556) = 9.383 eV.

With the second sampling of k the same atoms gave this.

```
   1 F= -.81204736E+03 E0= -.81204736E+03  d E =-.182708E-18  mag=     1.0001
```

There the difference is −812.0474 − (−821.4370) = 9.390 eV. The error bar is √(0.006² + 0.041² + 0.001²), which is rounded to 0.04 eV.

Against the pure elements, with E_F = 0, E_f = 9.383 + (0.117) − (−6.668) + (−21.035) + (+1)(3.940) = −0.93 ± 0.04 eV. It becomes −0.93 − (−2.62) + (−0.13) = 1.57 eV when S-rich and −0.93 − (−2.46) + (−0.07) = 1.46 eV when S-poor.

##### Charge 0

VASP printed this energy after each step of the relaxation, in eV, and then these last iterations.

```
   1 F= -.80552213E+03 E0= -.80552213E+03  d E =-.287665E-14
   1 F= -.80574014E+03 E0= -.80574014E+03  d E =-.805740E+03
   2 F= -.80593053E+03 E0= -.80593053E+03  d E =-.805931E+03
   3 F= -.80612749E+03 E0= -.80612749E+03  d E =-.806127E+03
   4 F= -.80632494E+03 E0= -.80632494E+03  d E =-.806325E+03
   5 F= -.80646391E+03 E0= -.80646391E+03  d E =-.806464E+03
   6 F= -.80651642E+03 E0= -.80651642E+03  d E =-.806516E+03
   7 F= -.80655795E+03 E0= -.80655795E+03  d E =-.806558E+03
   8 F= -.80659898E+03 E0= -.80659898E+03  d E =-.806599E+03
   9 F= -.80663859E+03 E0= -.80663859E+03  d E =-.806639E+03
  10 F= -.80667337E+03 E0= -.80667337E+03  d E =-.806673E+03
  11 F= -.80671927E+03 E0= -.80671927E+03  d E =-.806719E+03
  12 F= -.80675737E+03 E0= -.80675737E+03  d E =-.806757E+03
  13 F= -.80680625E+03 E0= -.80680625E+03  d E =-.806806E+03
  14 F= -.80684408E+03 E0= -.80684408E+03  d E =-.806844E+03
  15 F= -.80687804E+03 E0= -.80687804E+03  d E =-.806878E+03
  16 F= -.80689911E+03 E0= -.80689911E+03  d E =-.806899E+03
  17 F= -.80691723E+03 E0= -.80691723E+03  d E =-.806917E+03
  18 F= -.80692712E+03 E0= -.80692712E+03  d E =-.806927E+03
  19 F= -.80693113E+03 E0= -.80693113E+03  d E =-.806931E+03
  20 F= -.80693404E+03 E0= -.80693404E+03  d E =-.806934E+03
  21 F= -.80693608E+03 E0= -.80693608E+03  d E =-.806936E+03
   1 F= -.80693709E+03 E0= -.80693709E+03  d E =-.199868E-15

       N       E                     dE             d eps       ncg     rms          rms(c)
DAV:   1    -0.807024645656E+03   -0.80702E+03   -0.93299E+00   444   0.623E+00    0.294E+00
DAV:   2    -0.806941540322E+03    0.83105E-01   -0.36091E-01   444   0.184E+00    0.111E+00
DAV:   3    -0.806933622999E+03    0.79173E-02   -0.94585E-02   464   0.672E-01    0.538E-01
DAV:   4    -0.806936939515E+03   -0.33165E-02   -0.26819E-02   528   0.332E-01    0.332E-01
DAV:   5    -0.806937106656E+03   -0.16714E-03   -0.16037E-03   480   0.105E-01    0.235E-01
DAV:   6    -0.806937094772E+03    0.11884E-04   -0.60140E-04   368   0.519E-02
   1 F= -.80693709E+03 E0= -.80693709E+03  d E =-.199868E-15

  free  energy   TOTEN  =      -806.93709477 eV
  energy  without entropy=     -806.93709477  energy(sigma->0) =     -806.93709477
```

It has 2 electrons more than the nominal charges would give. It started from PET-MAD's structure, slightly shaken. In 23 steps F fell by 1.41 eV, E0 ended at −806.9371 eV, and the largest force ended at 0.041 eV/Å. Its electrons are even in number, and this run had no unpaired spins. The relaxation and the second sampling of k took 20 min of wall time on 16 CPU cores.

Its atoms are B 1 to 10, Al 11 to 13, S 14 to 29, Se 30 to 41 and Ag 42 to 60. These are the relaxed atoms nearest to the defect, and any others that moved far.

| Atom | From the defect (Å) | Offset x, y, z (Å) | Moved (Å) |
|---|---|---|---|
| Al13 (the defect's) | 0.00 | 0.00 0.00 0.00 | 0.30 |
| Se39 | 2.36 | −1.03 0.04 −2.12 | 0.50 |
| S19 | 2.37 | 2.14 −0.96 −0.34 | 0.39 |
| Se36 | 2.38 | −0.86 −1.13 1.91 | 0.17 |
| Se41 | 2.42 | 0.90 2.05 0.92 | 0.16 |
| Ag55 | 2.77 | −1.30 2.36 −0.65 | 0.26 |
| B8 | 3.03 | 2.26 −0.15 −2.00 | 0.29 |
| Ag54 | 3.13 | −1.46 −2.40 −1.39 | 0.21 |
| B10 | 3.56 | 2.59 2.43 −0.28 | 0.04 |
| S22 | 3.62 | 2.52 1.63 −2.02 | 0.16 |
| B1 | 3.70 | 2.26 −2.91 −0.32 | 0.20 |
| S29 | 3.89 | 0.64 −3.74 −0.85 | 0.14 |
| S26 | 3.95 | −3.45 1.77 0.74 | 0.25 |
| Al12 | 4.13 | −1.79 0.28 3.71 | 0.22 |
| Ag58 | 4.13 | 1.80 0.81 3.63 | 0.60 |
| S23 | 4.30 | 2.13 −0.95 −3.61 | 0.37 |
| Ag60 | 4.75 | 0.66 2.32 −4.09 | 0.32 |
| B9 | 4.76 | 1.10 0.28 −4.62 | 1.18 |
| S25 | 5.38 | 1.79 3.29 3.87 | 0.87 |
| Ag53 | 6.06 | −1.84 0.90 −5.71 | 0.59 |
| Ag47 | 7.07 | 1.64 1.91 −6.61 | 0.36 |

These pairs are much closer than any of their kind in the perfect crystal: Ag–Al at 2.77 Å.

VASP's levels round the last filled one were these, in eV.

```
 k-point     1 :       0.2300   -0.2300    0.2500
  band No.  band energies     occupation
    203       3.7259      2.00000
    204       3.7733      2.00000
    205       3.9270      2.00000
    206       3.9862      2.00000
    207       4.0596      2.00000
    208       4.6024      2.00000
    209       5.9295      0.00000
    210       6.0545      0.00000
    211       6.2949      0.00000
    212       6.3585      0.00000
    213       6.4712      0.00000
    214       6.6225      0.00000
```

The mean potential at the atoms differs from the perfect cell's so that 0.000 eV is added to each, and the perfect cell's highest filled level, 4.153 eV, is taken away. The shares are from VASP's projections on the atoms.

| Band | Level (eV) | Filling | Atoms spanned | Largest shares |
|---|---|---|---|---|
| 208 | 0.45 | 1.00 | 11.8 | Ag60 19%, S25 12%, B9 11% |
| 209 | 1.78 | 0.00 | 30.6 | B8 10%, Ag50 5%, Ag59 4% |

E_defect − E_perfect = −806.9371 − (−821.2556) = 14.319 eV.

With the second sampling of k the same atoms gave this.

```
   1 F= -.80703890E+03 E0= -.80703890E+03  d E =-.435630E-22
```

There the difference is −807.0389 − (−821.4370) = 14.398 eV. The error bar is √(0.080² + 0.002²), which is rounded to 0.08 eV.

Against the pure elements, with E_F = 0, E_f = 14.319 − (−6.668) + (−21.035) = −0.05 ± 0.08 eV. It becomes −0.05 − (−2.62) + (−0.13) = 2.45 eV when S-rich and −0.05 − (−2.46) + (−0.07) = 2.34 eV when S-poor.

##### Its transition levels

Its lowest states cross where E_F = (−0.05 − (−2.00))/2 = 0.98 eV, from +2 to 0.

#### The Al-on-B antisite, on site B5

##### Charge 0

VASP printed this energy after each step of the relaxation, in eV, and then these last iterations.

```
   1 F= -.82205945E+03 E0= -.82205945E+03  d E =-.100647E-12
   1 F= -.82215399E+03 E0= -.82215399E+03  d E =-.822154E+03
   2 F= -.82220609E+03 E0= -.82220609E+03  d E =-.822206E+03
   3 F= -.82221430E+03 E0= -.82221430E+03  d E =-.822214E+03
   4 F= -.82222027E+03 E0= -.82222027E+03  d E =-.822220E+03
   5 F= -.82222413E+03 E0= -.82222413E+03  d E =-.822224E+03
   6 F= -.82222679E+03 E0= -.82222679E+03  d E =-.822227E+03
   7 F= -.82223046E+03 E0= -.82223046E+03  d E =-.822230E+03
   8 F= -.82223172E+03 E0= -.82223172E+03  d E =-.822232E+03
   9 F= -.82223346E+03 E0= -.82223346E+03  d E =-.822233E+03
  10 F= -.82223530E+03 E0= -.82223530E+03  d E =-.822235E+03
   1 F= -.82223590E+03 E0= -.82223590E+03  d E =-.968677E-19

       N       E                     dE             d eps       ncg     rms          rms(c)
...
DAV:   2    -0.822240274344E+03    0.48148E-01   -0.26690E-01   456   0.144E+00    0.101E+00
DAV:   3    -0.822233071019E+03    0.72033E-02   -0.64569E-02   496   0.616E-01    0.529E-01
DAV:   4    -0.822235695182E+03   -0.26242E-02   -0.29181E-02   536   0.368E-01    0.352E-01
DAV:   5    -0.822236051448E+03   -0.35627E-03   -0.28200E-03   480   0.112E-01    0.230E-01
DAV:   6    -0.822235907792E+03    0.14366E-03   -0.48889E-04   352   0.548E-02    0.134E-01
DAV:   7    -0.822235896621E+03    0.11171E-04   -0.57086E-04   376   0.459E-02
   1 F= -.82223590E+03 E0= -.82223590E+03  d E =-.968677E-19

  free  energy   TOTEN  =      -822.23589662 eV
  energy  without entropy=     -822.23589662  energy(sigma->0) =     -822.23589662
```

At this charge every ion could keep its nominal one. It started from PET-MAD's structure, slightly shaken. In 12 steps F fell by 0.18 eV, E0 ended at −822.2359 eV, and the largest force ended at 0.033 eV/Å. Its electrons are even in number, and this run had no unpaired spins. The relaxation and the second sampling of k took 10 min of wall time on 16 CPU cores.

Its atoms are B 1 to 9, Al 10 to 12, S 13 to 28, Se 29 to 40 and Ag 41 to 60. These are the relaxed atoms nearest to the defect, and any others that moved far.

| Atom | From the defect (Å) | Offset x, y, z (Å) | Moved (Å) |
|---|---|---|---|
| Al11 (the defect's) | 0.00 | 0.00 0.00 0.00 | 0.10 |
| S20 | 2.24 | 0.07 2.12 −0.72 | 0.27 |
| S17 | 2.25 | 1.85 −0.91 0.89 | 0.32 |
| S21 | 2.27 | −0.12 −1.01 −2.02 | 0.29 |
| Se40 | 2.33 | −1.79 −0.31 1.46 | 0.35 |
| B2 | 3.05 | 2.20 0.40 2.08 | 0.11 |
| B6 | 3.23 | 1.78 2.69 −0.11 | 0.06 |
| B8 | 3.31 | −0.39 −2.80 −1.72 | 0.19 |
| S18 | 3.46 | −0.10 −3.46 −0.07 | 0.12 |
| S19 | 3.53 | 2.14 2.21 1.74 | 0.05 |
| Ag54 | 3.61 | −3.56 −0.14 −0.61 | 0.13 |
| Ag57 | 3.67 | −2.56 −2.62 −0.01 | 0.03 |
| Ag49 | 3.80 | 2.40 −0.15 −2.94 | 0.04 |
| Ag51 | 3.85 | −2.70 2.13 1.72 | 0.13 |

VASP's levels round the last filled one were these, in eV.

```
 k-point     1 :       0.2300   -0.2300    0.2500
  band No.  band energies     occupation
    207       3.8423      2.00000
    208       3.9027      2.00000
    209       3.9961      2.00000
    210       4.0888      2.00000
    211       4.1251      2.00000
    212       4.2667      2.00000
    213       6.0189      0.00000
    214       6.2860      0.00000
    215       6.4006      0.00000
    216       6.5402      0.00000
    217       6.6052      0.00000
    218       6.6889      0.00000
```

The mean potential at the atoms differs from the perfect cell's so that −0.116 eV is added to each, and the perfect cell's highest filled level, 4.153 eV, is taken away. The shares are from VASP's projections on the atoms.

| Band | Level (eV) | Filling | Atoms spanned | Largest shares |
|---|---|---|---|---|
| 212 | 0.00 | 1.00 | 26.9 | Se34 8%, Se36 6%, Se29 5% |
| 213 | 1.75 | 0.00 | 35.9 | Ag59 7%, B3 6%, Ag49 4% |

E_defect − E_perfect = −822.2359 − (−821.2556) = −0.980 eV.

With the second sampling of k the same atoms gave this.

```
   1 F= -.82242223E+03 E0= -.82242223E+03  d E =-.226479E-17
```

There the difference is −822.4222 − (−821.4370) = −0.985 eV. The error bar is √(0.005² + 0.002²), which is rounded to 0.01 eV.

Against the pure elements, with E_F = 0, E_f = −0.980 − (−6.668) + (−7.321) = −1.63 ± 0.01 eV. It becomes −1.63 − (−2.62) + (−0.61) = 0.38 eV when S-rich and −1.63 − (−2.46) + (−0.45) = 0.38 eV when S-poor.

##### Its transition levels

Only charge 0 counts as a state of its own, so no level is found.

#### The Ag vacancy, on site Ag3

##### Charge 0

VASP printed this energy after each step of the relaxation, in eV, and then these last iterations.

```
   1 F= -.79947492E+03 E0= -.79947432E+03  d E =-.120658E-02  mag=     1.0000
   1 F= -.79958047E+03 E0= -.79958046E+03  d E =-.799580E+03  mag=     1.0000
   2 F= -.79961944E+03 E0= -.79961940E+03  d E =-.799619E+03  mag=     1.0000
   3 F= -.79963081E+03 E0= -.79963078E+03  d E =-.799631E+03  mag=     1.0000
   4 F= -.79963665E+03 E0= -.79963663E+03  d E =-.799637E+03  mag=     1.0000
   5 F= -.79963425E+03 E0= -.79963425E+03  d E =-.799634E+03  mag=     1.0000
   6 F= -.79964453E+03 E0= -.79964453E+03  d E =-.799645E+03  mag=     1.0000
   7 F= -.79964782E+03 E0= -.79964782E+03  d E =-.799648E+03  mag=     1.0000
   8 F= -.79965372E+03 E0= -.79965372E+03  d E =-.799654E+03  mag=     1.0000
   9 F= -.79965191E+03 E0= -.79965191E+03  d E =-.799652E+03  mag=     1.0000
  10 F= -.79966423E+03 E0= -.79966423E+03  d E =-.799664E+03  mag=     1.0000
  11 F= -.79966575E+03 E0= -.79966575E+03  d E =-.799666E+03  mag=     1.0000
  12 F= -.79967354E+03 E0= -.79967354E+03  d E =-.799674E+03  mag=     1.0000
  13 F= -.79968028E+03 E0= -.79968028E+03  d E =-.799680E+03  mag=     1.0000
  14 F= -.79968683E+03 E0= -.79968683E+03  d E =-.799687E+03  mag=     1.0000
  15 F= -.79969036E+03 E0= -.79969036E+03  d E =-.799690E+03  mag=     1.0000
  16 F= -.79969240E+03 E0= -.79969240E+03  d E =-.799692E+03  mag=     1.0000
  17 F= -.79969262E+03 E0= -.79969262E+03  d E =-.799693E+03  mag=     1.0000
   1 F= -.79969405E+03 E0= -.79969405E+03  d E =-.257510E-05  mag=     1.0000

       N       E                     dE             d eps       ncg     rms          rms(c)
DAV:   1    -0.799858422653E+03   -0.79986E+03   -0.22060E+01   912   0.929E+00    0.332E+00
DAV:   2    -0.799685039669E+03    0.17338E+00   -0.72289E-01   904   0.295E+00    0.146E+00
DAV:   3    -0.799686239963E+03   -0.12003E-02   -0.17005E-01   936   0.861E-01    0.791E-01
DAV:   4    -0.799693510290E+03   -0.72703E-02   -0.35493E-02  1056   0.403E-01    0.434E-01
DAV:   5    -0.799694018836E+03   -0.50855E-03   -0.29684E-03   968   0.158E-01    0.240E-01
DAV:   6    -0.799694046330E+03   -0.27494E-04   -0.89567E-04   872   0.630E-02
   1 F= -.79969405E+03 E0= -.79969405E+03  d E =-.257510E-05  mag=     1.0000

  free  energy   TOTEN  =      -799.69404633 eV
  energy  without entropy=     -799.69404375  energy(sigma->0) =     -799.69404504
```

It started from PET-MAD's structure, with the bonds round one or two ions bent to hold the extra charge, slightly shaken. In 19 steps F fell by 0.22 eV, E0 ended at −799.6940 eV, and the largest force ended at 0.031 eV/Å. The cell's moment is 1.00 μB. The relaxation and the second sampling of k took 21 min of wall time on 16 CPU cores.

Its atoms are B 1 to 10, Al 11 to 12, S 13 to 28, Se 29 to 40 and Ag 41 to 59. These are the relaxed atoms nearest to the defect, and any others that moved far or hold much spin, with the moments that VASP found in their spheres.

| Atom | From the defect (Å) | Offset x, y, z (Å) | Moved (Å) | Moment (μB) |
|---|---|---|---|---|
| Ag41 | 1.53 | −0.25 −0.62 1.37 | 1.38 | 0.04 |
| Se36 | 2.39 | −2.15 −0.96 −0.40 | 0.20 | 0.06 |
| Ag56 | 2.51 | 1.04 2.07 0.96 | 0.40 | 0.03 |
| S28 | 2.51 | 2.10 −1.32 0.36 | 0.05 | 0.03 |
| Se38 | 2.83 | 0.16 2.43 −1.44 | 0.09 | 0.02 |
| Ag54 | 3.41 | 2.38 −1.11 −2.18 | 0.03 | 0.01 |
| Se37 | 3.42 | −0.31 −0.94 −3.28 | 0.06 | 0.00 |
| Se35 | 3.45 | 0.40 1.10 3.25 | 0.13 | 0.04 |
| Ag44 | 3.71 | −1.63 −3.29 0.54 | 0.06 | 0.03 |
| B6 | 3.82 | −3.66 −0.54 0.94 | 0.06 | 0.00 |
| B1 | 3.89 | 3.74 −0.53 0.91 | 0.06 | 0.00 |
| B9 | 3.89 | 1.69 2.24 −2.70 | 0.06 | 0.00 |
| B5 | 3.92 | 2.12 −3.18 0.90 | 0.05 | 0.00 |
| S26 | 4.02 | −3.63 1.39 1.03 | 0.02 | 0.01 |

VASP's levels round the last filled one were these, in eV.

```
 spin component 1
 k-point     1 :       0.2300   -0.2300    0.2500
  band No.  band energies     occupation
    202       3.5403      1.00000
    203       3.6037      1.00000
    204       3.7164      1.00000
    205       3.7980      1.00000
    206       3.8550      1.00000
    207       3.9584      0.99998
    208       5.8146      0.00000
    209       5.9679      0.00000
    210       6.1557      0.00000
    211       6.2634      0.00000
    212       6.3416      0.00000
    213       6.4832      0.00000
 spin component 2
 k-point     1 :       0.2300   -0.2300    0.2500
  band No.  band energies     occupation
    201       3.4941      1.00000
    202       3.5766      1.00000
    203       3.6454      1.00000
    204       3.7623      1.00000
    205       3.8308      1.00000
    206       3.8981      1.00000
    207       4.0743      0.00002
    208       5.8266      0.00000
    209       5.9768      0.00000
    210       6.1653      0.00000
    211       6.2721      0.00000
    212       6.3521      0.00000
```

The mean potential at the atoms differs from the perfect cell's so that +0.196 eV is added to each, and the perfect cell's highest filled level, 4.153 eV, is taken away. The shares are from VASP's projections on the atoms.

| Spin | Band | Level (eV) | Filling | Atoms spanned | Largest shares |
|---|---|---|---|---|---|
| up | 207 | 0.00 | 1.00 | 27.8 | Se34 8%, Se36 6%, Se40 5% |
| up | 208 | 1.86 | 0.00 | 35.8 | Ag49 7%, B3 6%, Ag58 5% |
| down | 206 | −0.06 | 1.00 | 26.7 | Se35 8%, Se37 6%, Ag55 6% |
| down | 207 | 0.12 | 0.00 | 24.9 | Se34 10%, Se36 6%, Ag41 5% |

The orbital that holds the hole, or part of it, spans 24.9 atoms and lies near the valence band's edge, so the hole has gone to the band. From this start the defect doesn't localise that carrier, so this isn't counted as a charge state of its own. The carrier is taken as free, which leaves out any weaker binding.

##### Charge −1

VASP printed this energy after each step of the relaxation, in eV, and then these last iterations.

```
   1 F= -.79535149E+03 E0= -.79535149E+03  d E =-.151196E-12
   1 F= -.79544126E+03 E0= -.79544126E+03  d E =-.795441E+03
   2 F= -.79555028E+03 E0= -.79555028E+03  d E =-.795550E+03
   3 F= -.79556626E+03 E0= -.79556626E+03  d E =-.795566E+03
   4 F= -.79558982E+03 E0= -.79558982E+03  d E =-.795590E+03
   5 F= -.79560091E+03 E0= -.79560091E+03  d E =-.795601E+03
   6 F= -.79560567E+03 E0= -.79560567E+03  d E =-.795606E+03
   7 F= -.79561439E+03 E0= -.79561439E+03  d E =-.795614E+03
   8 F= -.79561667E+03 E0= -.79561667E+03  d E =-.795617E+03
   9 F= -.79562005E+03 E0= -.79562005E+03  d E =-.795620E+03
  10 F= -.79562096E+03 E0= -.79562096E+03  d E =-.795621E+03
  11 F= -.79562646E+03 E0= -.79562646E+03  d E =-.795626E+03
  12 F= -.79562729E+03 E0= -.79562729E+03  d E =-.795627E+03
  13 F= -.79563029E+03 E0= -.79563029E+03  d E =-.795630E+03
  14 F= -.79561799E+03 E0= -.79561799E+03  d E =-.795618E+03
  15 F= -.79563165E+03 E0= -.79563165E+03  d E =-.795632E+03
  16 F= -.79563047E+03 E0= -.79563047E+03  d E =-.795630E+03
  17 F= -.79563182E+03 E0= -.79563182E+03  d E =-.795632E+03
   1 F= -.79563169E+03 E0= -.79563169E+03  d E =-.405163E-15

       N       E                     dE             d eps       ncg     rms          rms(c)
...
DAV:   3    -0.795596826515E+03    0.33655E-01   -0.78848E-01   496   0.217E+00    0.192E+00
DAV:   4    -0.795630379014E+03   -0.33552E-01   -0.26471E-01   520   0.130E+00    0.108E+00
DAV:   5    -0.795632814605E+03   -0.24356E-02   -0.32639E-02   480   0.501E-01    0.726E-01
DAV:   6    -0.795631942863E+03    0.87174E-03   -0.68028E-03   480   0.213E-01    0.390E-01
DAV:   7    -0.795631697628E+03    0.24523E-03   -0.22411E-03   504   0.105E-01    0.148E-01
DAV:   8    -0.795631685210E+03    0.12418E-04   -0.22215E-04   288   0.524E-02
   1 F= -.79563169E+03 E0= -.79563169E+03  d E =-.405163E-15

  free  energy   TOTEN  =      -795.63168521 eV
  energy  without entropy=     -795.63168521  energy(sigma->0) =     -795.63168521
```

At this charge every ion could keep its nominal one. It started from the perfect crystal's positions, slightly shaken. In 19 steps F fell by 0.28 eV, E0 ended at −795.6317 eV, and the largest force ended at 0.045 eV/Å. Its electrons are even in number, and this run had no unpaired spins. The relaxation and the second sampling of k took 14 min of wall time on 16 CPU cores.

Its atoms are B 1 to 10, Al 11 to 12, S 13 to 28, Se 29 to 40 and Ag 41 to 59. These are the relaxed atoms nearest to the defect, and any others that moved far.

| Atom | From the defect (Å) | Offset x, y, z (Å) | Moved (Å) |
|---|---|---|---|
| Se36 | 2.27 | −2.04 −0.95 −0.27 | 0.36 |
| S28 | 2.44 | 2.02 −1.29 0.45 | 0.13 |
| Ag41 | 2.55 | −0.64 −1.00 2.26 | 0.35 |
| Ag56 | 2.59 | 1.24 2.11 0.86 | 0.24 |
| Se38 | 2.80 | 0.15 2.38 −1.47 | 0.10 |
| Ag54 | 3.32 | 2.32 −1.12 −2.10 | 0.13 |
| Se35 | 3.38 | 0.40 1.20 3.13 | 0.04 |
| Se37 | 3.43 | −0.31 −0.94 −3.29 | 0.06 |
| Ag44 | 3.78 | −1.67 −3.33 0.63 | 0.17 |
| B6 | 3.80 | −3.64 −0.54 0.94 | 0.07 |
| B1 | 3.87 | 3.72 −0.56 0.91 | 0.09 |
| B5 | 3.88 | 2.06 −3.14 0.96 | 0.05 |
| B9 | 3.90 | 1.68 2.22 −2.73 | 0.09 |
| S26 | 4.07 | −3.68 1.38 1.06 | 0.08 |
| Ag49 | 4.51 | −2.67 −3.04 −1.98 | 0.49 |
| Ag59 | 5.48 | 1.83 4.62 −2.32 | 0.34 |
| Ag46 | 6.83 | −5.04 0.27 4.61 | 0.32 |

VASP's levels round the last filled one were these, in eV.

```
 k-point     1 :       0.2300   -0.2300    0.2500
  band No.  band energies     occupation
    202       3.5716      2.00000
    203       3.6911      2.00000
    204       3.7580      2.00000
    205       3.8578      2.00000
    206       3.9629      2.00000
    207       4.0057      2.00000
    208       5.7872      0.00000
    209       5.9729      0.00000
    210       6.1112      0.00000
    211       6.2440      0.00000
    212       6.3142      0.00000
    213       6.4731      0.00000
```

The mean potential at the atoms differs from the perfect cell's so that +0.168 eV is added to each, and the perfect cell's highest filled level, 4.153 eV, is taken away. The shares are from VASP's projections on the atoms.

| Band | Level (eV) | Filling | Atoms spanned | Largest shares |
|---|---|---|---|---|
| 207 | 0.02 | 1.00 | 22.4 | Se36 11%, Se34 9%, Ag41 8% |
| 208 | 1.80 | 0.00 | 35.7 | B3 6%, Ag49 6%, Ag58 5% |

VASP's potentials at the atoms were these, in eV.

```
       1 -30.5697       2 -30.7626       3 -31.0195       4 -30.7189       5 -30.6872
       6 -30.5948       7 -30.7575       8 -30.9372       9 -30.6760      10 -30.7705
      11 -79.4517      12 -79.4006      13 -90.9911      14 -90.7541      15 -90.2523
      16 -90.2188      17 -90.6383      18 -90.7607      19 -90.6808      20 -90.7688
      21 -90.7938      22 -90.6872      23 -90.2711      24 -90.2180      25 -90.5542
      26 -90.8204      27 -90.8126      28 -90.3719      29 -57.7825      30 -57.9726
      31 -57.8066      32 -58.4068      33 -58.1987      34 -58.0582      35 -57.7166
      36 -57.6352      37 -57.7528      38 -58.4490      39 -58.1728      40 -58.0865
      41 -78.5720      42 -78.8333      43 -79.0688      44 -79.0856      45 -78.9885
      46 -78.8438      47 -79.2922      48 -78.8210      49 -79.0172      50 -79.5287
      51 -78.9580      52 -78.9171      53 -79.1270      54 -78.8811      55 -78.8083
      56 -79.0535      57 -78.8337      58 -79.1784      59 -79.4492
```

The point-charge model gives +0.145 eV for the images. Beyond 4.89 Å the 35 far atoms' potentials differ from the model's by +0.153 V, with a scatter of 0.059 V. So E_corr = 0.145 − (−1)(0.153) = +0.298 eV.

E_defect − E_perfect = −795.6317 − (−821.2556) = 25.624 eV.

With the second sampling of k the same atoms gave this.

```
   1 F= -.79579227E+03 E0= -.79579227E+03  d E =-.220989E-24
```

There the difference is −795.7923 − (−821.4370) = 25.645 eV. The error bar is √(0.021² + 0.059² + 0.006²), which is rounded to 0.06 eV.

Against the pure elements, with E_F = 0, E_f = 25.624 + (0.298) + (−21.035) + (−1)(3.940) = 0.95 ± 0.06 eV. It becomes 0.95 + (−0.13) = 0.82 eV when S-rich and 0.95 + (−0.07) = 0.87 eV when S-poor.

##### Its transition levels

Only charge −1 counts as a state of its own, so no level is found.

#### The Ag interstitial, from void 1

##### Charge +1

VASP printed this energy after each step of the relaxation, in eV, and then these last iterations.

```
   1 F= -.84683187E+03 E0= -.84683187E+03  d E =-.284312E-17
   1 F= -.84686619E+03 E0= -.84686619E+03  d E =-.846866E+03
   2 F= -.84688941E+03 E0= -.84688941E+03  d E =-.846889E+03
   3 F= -.84689578E+03 E0= -.84689578E+03  d E =-.846896E+03
   4 F= -.84690104E+03 E0= -.84690104E+03  d E =-.846901E+03
   5 F= -.84690620E+03 E0= -.84690620E+03  d E =-.846906E+03
   6 F= -.84690728E+03 E0= -.84690728E+03  d E =-.846907E+03
   7 F= -.84691139E+03 E0= -.84691139E+03  d E =-.846911E+03
   8 F= -.84691479E+03 E0= -.84691479E+03  d E =-.846915E+03
   9 F= -.84691664E+03 E0= -.84691664E+03  d E =-.846917E+03
  10 F= -.84691741E+03 E0= -.84691741E+03  d E =-.846917E+03
  11 F= -.84691875E+03 E0= -.84691875E+03  d E =-.846919E+03
  12 F= -.84691907E+03 E0= -.84691907E+03  d E =-.846919E+03
   1 F= -.84692008E+03 E0= -.84692008E+03  d E =-.285467E-20

       N       E                     dE             d eps       ncg     rms          rms(c)
DAV:   1    -0.847006074090E+03   -0.84701E+03   -0.99391E+00   488   0.619E+00    0.276E+00
DAV:   2    -0.846924266276E+03    0.81808E-01   -0.36576E-01   472   0.185E+00    0.112E+00
DAV:   3    -0.846916387493E+03    0.78788E-02   -0.98889E-02   512   0.694E-01    0.580E-01
DAV:   4    -0.846919978301E+03   -0.35908E-02   -0.31392E-02   560   0.371E-01    0.393E-01
DAV:   5    -0.846920185348E+03   -0.20705E-03   -0.25423E-03   496   0.130E-01    0.236E-01
DAV:   6    -0.846920084699E+03    0.10065E-03   -0.66386E-04   400   0.544E-02
   1 F= -.84692008E+03 E0= -.84692008E+03  d E =-.285467E-20

  free  energy   TOTEN  =      -846.92008470 eV
  energy  without entropy=     -846.92008470  energy(sigma->0) =     -846.92008470
```

At this charge every ion could keep its nominal one. It started from PET-MAD's structure, slightly shaken. In 14 steps F fell by 0.09 eV, E0 ended at −846.9201 eV, and the largest force ended at 0.026 eV/Å. Its electrons are even in number, and this run had no unpaired spins. The relaxation and the second sampling of k took 7 min of wall time on 16 CPU cores.

Its atoms are B 1 to 10, Al 11 to 12, S 13 to 28, Se 29 to 40 and Ag 41 to 61. These are the relaxed atoms nearest to the defect, and any others that moved far.

| Atom | From the defect (Å) | Offset x, y, z (Å) | Moved (Å) |
|---|---|---|---|
| Ag61 (the defect's) | 0.00 | 0.00 0.00 0.00 |  |
| Se38 | 2.63 | 1.84 1.56 1.06 | 0.22 |
| Se37 | 2.67 | 1.33 −1.97 −1.21 | 0.21 |
| S14 | 2.73 | −2.70 0.37 0.16 | 0.08 |
| Se36 | 2.78 | −0.62 −2.00 1.84 | 0.11 |
| Ag52 | 3.03 | 0.47 2.16 −2.07 | 0.08 |
| S23 | 3.08 | −0.87 0.06 −2.96 | 0.06 |
| Ag53 | 3.14 | 1.53 −0.79 2.62 | 0.37 |
| B3 | 3.19 | −2.36 1.21 1.77 | 0.06 |
| B9 | 3.56 | 3.29 1.34 −0.33 | 0.05 |
| Al12 | 3.60 | −0.48 −2.24 −2.78 | 0.13 |
| Ag59 | 3.80 | 0.45 3.76 0.36 | 0.06 |
| S26 | 3.93 | −2.02 0.43 3.34 | 0.06 |
| S13 | 3.96 | −2.09 3.01 1.50 | 0.02 |

VASP's levels round the last filled one were these, in eV.

```
 k-point     1 :       0.2300   -0.2300    0.2500
  band No.  band energies     occupation
    212       3.9784      2.00000
    213       4.0224      2.00000
    214       4.0724      2.00000
    215       4.1910      2.00000
    216       4.2502      2.00000
    217       4.3859      2.00000
    218       6.0446      0.00000
    219       6.3121      0.00000
    220       6.4098      0.00000
    221       6.5449      0.00000
    222       6.6381      0.00000
    223       6.7581      0.00000
```

The mean potential at the atoms differs from the perfect cell's so that −0.179 eV is added to each, and the perfect cell's highest filled level, 4.153 eV, is taken away. The shares are from VASP's projections on the atoms.

| Band | Level (eV) | Filling | Atoms spanned | Largest shares |
|---|---|---|---|---|
| 217 | 0.05 | 1.00 | 28 | Se30 7%, Se34 6%, Se40 6% |
| 218 | 1.71 | 0.00 | 38.5 | Ag59 5%, Ag49 5%, Ag61 5% |

VASP's potentials at the atoms were these, in eV.

```
       1 -30.1785       2 -30.3534       3 -30.6496       4 -30.3721       5 -30.3631
       6 -30.2701       7 -30.3863       8 -30.5473       9 -30.3216      10 -30.3629
      11 -78.9793      12 -79.0470      13 -90.5752      14 -90.6009      15 -89.9213
      16 -89.8770      17 -90.1094      18 -90.3669      19 -90.4480      20 -90.3568
      21 -90.5522      22 -90.3220      23 -90.0163      24 -89.8523      25 -90.1398
      26 -90.4669      27 -90.4477      28 -90.2929      29 -57.3595      30 -57.5211
      31 -57.3315      32 -58.1440      33 -57.7689      34 -57.7381      35 -57.4801
      36 -57.7517      37 -57.6082      38 -58.3223      39 -57.7430      40 -57.8426
      41 -78.5699      42 -78.4743      43 -78.6021      44 -78.7308      45 -78.5515
      46 -78.3378      47 -78.9185      48 -78.3275      49 -78.7161      50 -79.1095
      51 -78.5604      52 -78.6485      53 -78.6066      54 -78.6485      55 -78.4974
      56 -78.4163      57 -78.8480      58 -78.3706      59 -78.6648      60 -79.0301
      61 -78.6666
```

The point-charge model gives +0.145 eV for the images. Beyond 4.89 Å the 35 far atoms' potentials differ from the model's by −0.162 V, with a scatter of 0.042 V. So E_corr = 0.145 − (+1)(−0.162) = +0.307 eV.

E_defect − E_perfect = −846.9201 − (−821.2556) = −25.664 eV.

With the second sampling of k the same atoms gave this.

```
   1 F= -.84706168E+03 E0= -.84706168E+03  d E =-.206126E-11
```

There the difference is −847.0617 − (−821.4370) = −25.625 eV. The error bar is √(0.040² + 0.042² + 0.002²), which is rounded to 0.06 eV.

Against the pure elements, with E_F = 0, E_f = −25.664 + (0.307) − (−21.035) + (+1)(3.940) = −0.38 ± 0.06 eV. It becomes −0.38 − (−0.13) = −0.26 eV when S-rich and −0.38 − (−0.07) = −0.31 eV when S-poor.

##### Charge 0

VASP printed this energy after each step of the relaxation, in eV, and then these last iterations.

```
   1 F= -.84033811E+03 E0= -.84033811E+03  d E =-.115397E-04  mag=     0.9993
   1 F= -.84069569E+03 E0= -.84069569E+03  d E =-.840696E+03  mag=     0.9999
   2 F= -.84090078E+03 E0= -.84090078E+03  d E =-.840901E+03  mag=     1.0000
   3 F= -.84092665E+03 E0= -.84092665E+03  d E =-.840927E+03  mag=     1.0000
   4 F= -.84094914E+03 E0= -.84094914E+03  d E =-.840949E+03  mag=     1.0000
   5 F= -.84096684E+03 E0= -.84096684E+03  d E =-.840967E+03  mag=     1.0000
   6 F= -.84093842E+03 E0= -.84093842E+03  d E =-.840938E+03  mag=     1.0000
   7 F= -.84101501E+03 E0= -.84101501E+03  d E =-.841015E+03  mag=     1.0000
   8 F= -.84105138E+03 E0= -.84105138E+03  d E =-.841051E+03  mag=     1.0000
   9 F= -.84108676E+03 E0= -.84108676E+03  d E =-.841087E+03  mag=     1.0000
  10 F= -.84111077E+03 E0= -.84111077E+03  d E =-.841111E+03  mag=     1.0000
  11 F= -.84112437E+03 E0= -.84112437E+03  d E =-.841124E+03  mag=     1.0000
  12 F= -.84113988E+03 E0= -.84113988E+03  d E =-.841140E+03  mag=     1.0000
  13 F= -.84114204E+03 E0= -.84114204E+03  d E =-.841142E+03  mag=     1.0000
  14 F= -.84114455E+03 E0= -.84114455E+03  d E =-.841145E+03  mag=     1.0000
  15 F= -.84113656E+03 E0= -.84113656E+03  d E =-.841137E+03  mag=     1.0000
  16 F= -.84114587E+03 E0= -.84114587E+03  d E =-.841146E+03  mag=     1.0000
  17 F= -.84114492E+03 E0= -.84114492E+03  d E =-.841145E+03  mag=     1.0000
  18 F= -.84114701E+03 E0= -.84114701E+03  d E =-.841147E+03  mag=     1.0000
   1 F= -.84114667E+03 E0= -.84114667E+03  d E =-.556110E-13  mag=     1.0000
   1 F= -.84108884E+03 E0= -.84108884E+03  d E =-.265099E-12  mag=     1.0000
   1 F= -.84114702E+03 E0= -.84114702E+03  d E =-.182464E-26  mag=     1.0000

       N       E                     dE             d eps       ncg     rms          rms(c)
...
DAV:   5    -0.841183794792E+03   -0.15730E+00   -0.25075E+00   992   0.593E+00    0.429E+00
DAV:   6    -0.841166084265E+03    0.17711E-01   -0.24976E-01  1048   0.119E+00    0.363E+00
DAV:   7    -0.841147576138E+03    0.18508E-01   -0.77118E-02  1072   0.647E-01    0.209E+00
DAV:   8    -0.841146907496E+03    0.66864E-03   -0.41074E-02  1024   0.526E-01    0.556E-01
DAV:   9    -0.841147074938E+03   -0.16744E-03   -0.54525E-03  1024   0.190E-01    0.501E-01
DAV:  10    -0.841147017590E+03    0.57348E-04   -0.52198E-04   744   0.651E-02
   1 F= -.84114702E+03 E0= -.84114702E+03  d E =-.182464E-26  mag=     1.0000

  free  energy   TOTEN  =      -841.14701759 eV
  energy  without entropy=     -841.14701759  energy(sigma->0) =     -841.14701759
```

It has 1 electron more than the nominal charges would give. It started from PET-MAD's structure, with the bonds round one or two ions bent to hold the extra charge, slightly shaken. In 22 steps F fell by 0.81 eV, E0 ended at −841.1470 eV, and the largest force ended at 0.027 eV/Å. The cell's moment is 1.00 μB. The relaxation and the second sampling of k took 31 min of wall time on 16 CPU cores.

Its atoms are B 1 to 10, Al 11 to 12, S 13 to 28, Se 29 to 40 and Ag 41 to 61. These are the relaxed atoms nearest to the defect, and any others that moved far or hold much spin, with the moments that VASP found in their spheres.

| Atom | From the defect (Å) | Offset x, y, z (Å) | Moved (Å) | Moment (μB) |
|---|---|---|---|---|
| Ag61 (the defect's) | 0.00 | 0.00 0.00 0.00 |  | 0.02 |
| Se38 | 2.61 | 1.87 1.54 0.97 | 0.16 | 0.03 |
| Se37 | 2.67 | 1.31 −2.03 −1.13 | 0.18 | 0.01 |
| S14 | 2.68 | −2.65 0.30 0.20 | 0.13 | 0.00 |
| Se36 | 2.86 | −0.59 −2.07 1.89 | 0.12 | 0.01 |
| Ag52 | 3.05 | 0.59 2.17 −2.07 | 0.04 | 0.00 |
| Ag53 | 3.06 | 1.62 −0.86 2.45 | 0.17 | 0.02 |
| S23 | 3.07 | −0.81 0.03 −2.97 | 0.10 | 0.00 |
| B3 | 3.13 | −2.29 1.17 1.78 | 0.05 | 0.00 |
| Al12 | 3.59 | −0.45 −2.27 −2.75 | 0.16 | 0.00 |
| B9 | 3.79 | 3.44 1.55 −0.40 | 0.29 | 0.15 |
| Ag59 | 3.83 | 0.53 3.78 0.33 | 0.09 | 0.01 |
| S13 | 3.89 | −2.03 2.97 1.50 | 0.04 | 0.00 |
| S26 | 3.92 | −1.95 0.42 3.38 | 0.05 | 0.00 |
| S24 | 3.96 | 3.02 1.38 −2.17 | 0.40 | 0.06 |
| Ag58 | 4.38 | 3.10 −1.14 −2.88 | 0.37 | 0.03 |
| Ag60 | 5.27 | 3.63 3.80 −0.26 | 0.11 | 0.12 |
| Ag48 | 5.87 | −4.58 −1.67 −3.27 | 0.40 | 0.00 |
| Ag46 | 6.35 | 4.40 3.42 −3.05 | 0.40 | 0.02 |

VASP's levels round the last filled one were these, in eV.

```
 spin component 1
 k-point     1 :       0.2300   -0.2300    0.2500
  band No.  band energies     occupation
    213       3.9860      1.00000
    214       4.0923      1.00000
    215       4.1593      1.00000
    216       4.2584      1.00000
    217       4.3646      1.00000
    218       5.4290      1.00000
    219       6.1215      0.00000
    220       6.4296      0.00000
    221       6.4975      0.00000
    222       6.6129      0.00000
    223       6.7238      0.00000
    224       6.8420      0.00000
 spin component 2
 k-point     1 :       0.2300   -0.2300    0.2500
  band No.  band energies     occupation
    212       3.9390      1.00000
    213       4.0067      1.00000
    214       4.1073      1.00000
    215       4.1675      1.00000
    216       4.2716      1.00000
    217       4.3856      1.00000
    218       5.8471      0.00000
    219       6.2009      0.00000
    220       6.4659      0.00000
    221       6.5722      0.00000
    222       6.6423      0.00000
    223       6.7439      0.00000
```

The mean potential at the atoms differs from the perfect cell's so that −0.201 eV is added to each, and the perfect cell's highest filled level, 4.153 eV, is taken away. The shares are from VASP's projections on the atoms.

| Spin | Band | Level (eV) | Filling | Atoms spanned | Largest shares |
|---|---|---|---|---|---|
| up | 218 | 1.07 | 1.00 | 13.1 | Ag60 18%, B9 13%, S24 10% |
| up | 219 | 1.77 | 0.00 | 29.7 | B3 12%, Ag59 5%, Ag47 5% |
| down | 217 | 0.03 | 1.00 | 27.4 | Se30 8%, Se40 7%, Ag54 5% |
| down | 218 | 1.49 | 0.00 | 22.2 | Ag60 13%, B9 7%, S24 6% |

E_defect − E_perfect = −841.1470 − (−821.2556) = −19.891 eV.

With the second sampling of k the same atoms gave this.

```
   1 F= -.84120131E+03 E0= -.84120131E+03  d E =-.231299E-18  mag=     1.0000
```

There the difference is −841.2013 − (−821.4370) = −19.764 eV. The error bar is √(0.127² + 0.002²), which is rounded to 0.13 eV.

Against the pure elements, with E_F = 0, E_f = −19.891 − (−21.035) = 1.14 ± 0.13 eV. It becomes 1.14 − (−0.13) = 1.27 eV when S-rich and 1.14 − (−0.07) = 1.22 eV when S-poor.

##### Charge −1

VASP printed this energy after each step of the relaxation, in eV, and then these last iterations.

```
   1 F= -.83476020E+03 E0= -.83476020E+03  d E =-.698785E-16
   1 F= -.83494501E+03 E0= -.83494501E+03  d E =-.834945E+03
   2 F= -.83503448E+03 E0= -.83503448E+03  d E =-.835034E+03
   3 F= -.83511713E+03 E0= -.83511713E+03  d E =-.835117E+03
   4 F= -.83514529E+03 E0= -.83514529E+03  d E =-.835145E+03
   5 F= -.83524594E+03 E0= -.83524594E+03  d E =-.835246E+03
   6 F= -.83535740E+03 E0= -.83535740E+03  d E =-.835357E+03
   7 F= -.83528490E+03 E0= -.83528490E+03  d E =-.835285E+03
   8 F= -.83547451E+03 E0= -.83547451E+03  d E =-.835475E+03
   9 F= -.83549781E+03 E0= -.83549781E+03  d E =-.835498E+03
  10 F= -.83555135E+03 E0= -.83555135E+03  d E =-.835551E+03
  11 F= -.83556791E+03 E0= -.83556791E+03  d E =-.835568E+03
  12 F= -.83557748E+03 E0= -.83557748E+03  d E =-.835577E+03
  13 F= -.83558468E+03 E0= -.83558468E+03  d E =-.835585E+03
  14 F= -.83558805E+03 E0= -.83558805E+03  d E =-.835588E+03
  15 F= -.83559058E+03 E0= -.83559058E+03  d E =-.835591E+03
  16 F= -.83559244E+03 E0= -.83559244E+03  d E =-.835592E+03
  17 F= -.83559311E+03 E0= -.83559311E+03  d E =-.835593E+03
  18 F= -.83559437E+03 E0= -.83559437E+03  d E =-.835594E+03
   1 F= -.83559400E+03 E0= -.83559400E+03  d E =-.769748E-11

       N       E                     dE             d eps       ncg     rms          rms(c)
...
DAV:   2    -0.835587208924E+03    0.28000E+00   -0.13887E+00   472   0.347E+00    0.237E+00
DAV:   3    -0.835578373741E+03    0.88352E-02   -0.30489E-01   496   0.123E+00    0.121E+00
DAV:   4    -0.835593514265E+03   -0.15141E-01   -0.10465E-01   560   0.713E-01    0.695E-01
DAV:   5    -0.835594333464E+03   -0.81920E-03   -0.88324E-03   496   0.220E-01    0.467E-01
DAV:   6    -0.835594053425E+03    0.28004E-03   -0.27744E-03   504   0.110E-01    0.251E-01
DAV:   7    -0.835593995953E+03    0.57473E-04   -0.10797E-03   456   0.687E-02
   1 F= -.83559400E+03 E0= -.83559400E+03  d E =-.769748E-11

  free  energy   TOTEN  =      -835.59399595 eV
  energy  without entropy=     -835.59399595  energy(sigma->0) =     -835.59399595
```

It has 2 electrons more than the nominal charges would give. It started from PET-MAD's structure, slightly shaken. In 20 steps F fell by 0.83 eV, E0 ended at −835.5940 eV, and the largest force ended at 0.063 eV/Å. Its electrons are even in number, and this run had no unpaired spins. The relaxation and the second sampling of k took 18 min of wall time on 16 CPU cores.

Its atoms are B 1 to 10, Al 11 to 12, S 13 to 28, Se 29 to 40 and Ag 41 to 61. These are the relaxed atoms nearest to the defect, and any others that moved far.

| Atom | From the defect (Å) | Offset x, y, z (Å) | Moved (Å) |
|---|---|---|---|
| Ag61 (the defect's) | 0.00 | 0.00 0.00 0.00 |  |
| Se38 | 2.60 | 1.89 1.51 0.95 | 0.14 |
| S14 | 2.64 | −2.62 0.22 0.28 | 0.21 |
| Se37 | 2.69 | 1.33 −2.11 −1.01 | 0.22 |
| Se36 | 2.95 | −0.57 −2.12 1.98 | 0.16 |
| Ag53 | 3.00 | 1.70 −0.90 2.29 | 0.12 |
| Ag52 | 3.03 | 0.67 2.18 −1.99 | 0.06 |
| S23 | 3.04 | −0.73 0.01 −2.95 | 0.13 |
| B3 | 3.12 | −2.24 1.13 1.84 | 0.07 |
| Al12 | 3.54 | −0.38 −2.29 −2.68 | 0.15 |
| S13 | 3.86 | −1.98 2.92 1.54 | 0.07 |
| Ag59 | 3.86 | 0.60 3.79 0.40 | 0.12 |
| S24 | 3.89 | 3.01 1.17 −2.18 | 0.62 |
| B9 | 3.94 | 3.51 1.71 −0.47 | 0.50 |
| Ag45 | 4.24 | −3.57 −2.28 0.30 | 0.32 |
| Ag58 | 4.44 | 3.23 −1.29 −2.77 | 0.41 |
| Ag54 | 5.31 | 2.22 3.98 2.72 | 0.35 |
| Ag60 | 5.31 | 3.61 3.88 −0.41 | 0.31 |
| Ag48 | 5.85 | −4.48 −1.88 −3.26 | 0.61 |
| Ag46 | 6.23 | 4.38 3.20 −3.05 | 0.62 |

VASP's levels round the last filled one were these, in eV.

```
 k-point     1 :       0.2300   -0.2300    0.2500
  band No.  band energies     occupation
    213       3.9674      2.00000
    214       4.1274      2.00000
    215       4.1440      2.00000
    216       4.2902      2.00000
    217       4.3812      2.00000
    218       5.2770      2.00000
    219       6.1136      0.00000
    220       6.4271      0.00000
    221       6.4770      0.00000
    222       6.6225      0.00000
    223       6.7266      0.00000
    224       6.8094      0.00000
```

The mean potential at the atoms differs from the perfect cell's so that −0.216 eV is added to each, and the perfect cell's highest filled level, 4.153 eV, is taken away. The shares are from VASP's projections on the atoms.

| Band | Level (eV) | Filling | Atoms spanned | Largest shares |
|---|---|---|---|---|
| 218 | 0.91 | 1.00 | 12.9 | Ag60 20%, B9 12%, S24 10% |
| 219 | 1.74 | 0.00 | 22.6 | B3 16%, Ag47 6%, S26 4% |

VASP's potentials at the atoms were these, in eV.

```
       1 -30.2584       2 -30.3779       3 -30.8162       4 -30.4448       5 -30.4388
       6 -30.3487       7 -30.4567       8 -30.2807       9 -29.1101      10 -30.2518
      11 -79.1340      12 -78.9911      13 -90.6544      14 -90.7335      15 -89.9080
      16 -89.8659      17 -90.2150      18 -90.1846      19 -90.5631      20 -90.4097
      21 -90.1557      22 -89.9213      23 -89.9873      24 -89.2969      25 -90.0820
      26 -90.6012      27 -90.4905      28 -90.3396      29 -57.4829      30 -57.6345
      31 -57.2264      32 -58.1508      33 -57.8901      34 -57.8053      35 -57.4537
      36 -57.7917      37 -57.5280      38 -57.9085      39 -57.6426      40 -57.6581
      41 -78.6170      42 -78.5766      43 -78.8409      44 -78.8048      45 -78.6057
      46 -78.3122      47 -79.0861      48 -78.2898      49 -78.7506      50 -79.1450
      51 -78.5776      52 -78.6150      53 -78.6819      54 -78.6315      55 -78.4787
      56 -78.4820      57 -78.6739      58 -78.2965      59 -78.6590      60 -78.5905
      61 -78.6905
```

The point-charge model gives +0.145 eV for the images. Beyond 4.89 Å the 36 far atoms' potentials differ from the model's by −0.274 V, with a scatter of 0.166 V. So E_corr = 0.145 − (−1)(−0.274) = −0.129 eV.

E_defect − E_perfect = −835.5940 − (−821.2556) = −14.338 eV.

With the second sampling of k the same atoms gave this.

```
   1 F= -.83551865E+03 E0= -.83551865E+03  d E =-.594955E-11
```

There the difference is −835.5186 − (−821.4370) = −14.082 eV. The error bar is √(0.257² + 0.166² + 0.002²), which is rounded to 0.31 eV.

Against the pure elements, with E_F = 0, E_f = −14.338 + (−0.129) − (−21.035) + (−1)(3.940) = 2.63 ± 0.31 eV. It becomes 2.63 − (−0.13) = 2.76 eV when S-rich and 2.63 − (−0.07) = 2.70 eV when S-poor.

##### Its transition levels

Its lowest states cross where E_F = (2.63 − (−0.38))/2 = 1.51 eV, from +1 to −1.

#### The Ag-on-Al antisite, on site Al1

##### Charge 0

VASP printed this energy after each step of the relaxation, in eV, and then these last iterations.

```
   1 F= -.83184462E+03 E0= -.83184442E+03  d E =-.410037E-03  mag=     0.0072
   1 F= -.83214474E+03 E0= -.83214473E+03  d E =-.832145E+03  mag=     0.0005
   2 F= -.83233383E+03 E0= -.83233383E+03  d E =-.832334E+03  mag=    -0.0010
   3 F= -.83235904E+03 E0= -.83235904E+03  d E =-.832359E+03  mag=     0.0010
   4 F= -.83239062E+03 E0= -.83239062E+03  d E =-.832391E+03  mag=     0.0000
   5 F= -.83240011E+03 E0= -.83240011E+03  d E =-.832400E+03  mag=    -0.0008
   6 F= -.83241232E+03 E0= -.83241232E+03  d E =-.832412E+03  mag=    -0.0001
   7 F= -.83242005E+03 E0= -.83242005E+03  d E =-.832420E+03  mag=     0.0008
   8 F= -.83242465E+03 E0= -.83242465E+03  d E =-.832425E+03  mag=    -0.0001
   9 F= -.83242965E+03 E0= -.83242965E+03  d E =-.832430E+03  mag=     0.0001
  10 F= -.83243157E+03 E0= -.83243157E+03  d E =-.832432E+03  mag=    -0.0001
  11 F= -.83243308E+03 E0= -.83243308E+03  d E =-.832433E+03  mag=     0.0001
   1 F= -.83243376E+03 E0= -.83243376E+03  d E =-.136641E-08  mag=    -0.0000
   1 F= -.83238032E+03 E0= -.83238032E+03  d E =-.116206E-11  mag=     0.0000
   1 F= -.83243381E+03 E0= -.83243381E+03  d E =-.715426E-09  mag=    -0.0000

       N       E                     dE             d eps       ncg     rms          rms(c)
...
DAV:   5    -0.832497284301E+03    0.66858E-01   -0.18963E+00  1008   0.727E+00    0.382E+00
DAV:   6    -0.832458697439E+03    0.38587E-01   -0.25683E-01   992   0.203E+00    0.290E+00
DAV:   7    -0.832444971014E+03    0.13726E-01   -0.59138E-02  1040   0.739E-01    0.224E+00
DAV:   8    -0.832433113959E+03    0.11857E-01   -0.50571E-02  1088   0.701E-01    0.671E-01
DAV:   9    -0.832433759321E+03   -0.64536E-03   -0.17536E-02   992   0.423E-01    0.390E-01
DAV:  10    -0.832433805337E+03   -0.46016E-04   -0.11750E-03   992   0.895E-02
   1 F= -.83243381E+03 E0= -.83243381E+03  d E =-.715426E-09  mag=    -0.0000

  free  energy   TOTEN  =      -832.43380534 eV
  energy  without entropy=     -832.43380534  energy(sigma->0) =     -832.43380534
```

It started from PET-MAD's structure, with the bonds round one or two ions bent to hold the extra charge, slightly shaken. In 15 steps F fell by 0.59 eV, E0 ended at −832.4338 eV, and the largest force ended at 0.033 eV/Å. The cell's moment is 0.00 μB. The relaxation and the second sampling of k took 24 min of wall time on 16 CPU cores.

Its atoms are B 1 to 10, Al 11, S 12 to 27, Se 28 to 39 and Ag 40 to 60. These are the relaxed atoms nearest to the defect, and any others that moved far or hold much spin, with the moments that VASP found in their spheres.

| Atom | From the defect (Å) | Offset x, y, z (Å) | Moved (Å) | Moment (μB) |
|---|---|---|---|---|
| Ag50 (the defect's) | 0.00 | 0.00 0.00 0.00 | 0.30 | 0.00 |
| S22 | 2.43 | −0.18 2.43 −0.11 | 0.47 | 0.00 |
| Se34 | 2.59 | 1.11 −1.61 −1.70 | 0.17 | 0.00 |
| Se38 | 2.65 | −2.12 −1.48 0.59 | 0.22 | 0.00 |
| Se36 | 2.98 | 2.35 −0.10 1.83 | 0.59 | 0.00 |
| Ag58 | 3.04 | 2.83 1.03 −0.41 | 0.61 | 0.00 |
| Ag49 | 3.23 | 1.65 −2.43 1.35 | 1.15 | 0.00 |
| B7 | 3.36 | −0.87 2.76 −1.70 | 0.34 | 0.00 |
| S24 | 3.49 | −1.46 1.45 −2.82 | 0.40 | 0.00 |
| Ag41 | 3.90 | −0.82 −3.79 0.43 | 0.15 | 0.00 |
| Ag48 | 3.92 | −1.09 −2.40 2.90 | 0.14 | 0.00 |
| Ag56 | 3.97 | 3.51 −1.72 −0.74 | 0.74 | 0.00 |
| Ag44 | 3.99 | −2.94 −0.10 2.70 | 0.06 | 0.00 |
| Ag47 | 4.16 | −4.11 0.51 −0.46 | 0.14 | 0.00 |
| Ag57 | 4.39 | 1.67 −0.69 −4.00 | 0.33 | 0.00 |
| Ag52 | 4.67 | 1.33 4.46 0.37 | 0.45 | 0.00 |
| Ag54 | 4.74 | 0.62 1.86 −4.31 | 0.32 | 0.00 |
| S15 | 5.01 | 1.54 −4.73 0.52 | 0.40 | 0.00 |
| Ag53 | 5.03 | 2.08 0.81 4.51 | 0.43 | 0.00 |
| Ag55 | 5.60 | 4.74 −0.15 2.99 | 0.36 | 0.00 |
| Ag42 | 7.16 | −5.43 0.96 4.57 | 0.33 | 0.00 |

VASP's levels round the last filled one were these, in eV. The second spin's were the same.

```
 spin component 1
 k-point     1 :       0.2300   -0.2300    0.2500
  band No.  band energies     occupation
    211       3.7851      1.00000
    212       3.8602      1.00000
    213       3.9388      1.00000
    214       4.0832      1.00000
    215       4.1351      1.00000
    216       4.2701      1.00000
    217       4.4363      0.00000
    218       5.9342      0.00000
    219       6.0755      0.00000
    220       6.3537      0.00000
    221       6.4661      0.00000
    222       6.5380      0.00000
```

The mean potential at the atoms differs from the perfect cell's so that +0.038 eV is added to each, and the perfect cell's highest filled level, 4.153 eV, is taken away. The shares are from VASP's projections on the atoms.

| Band | Level (eV) | Filling | Atoms spanned | Largest shares |
|---|---|---|---|---|
| 216 | 0.15 | 1.00 | 25.8 | Se36 8%, Ag55 7%, Se38 7% |
| 217 | 0.32 | 0.00 | 23.7 | Se36 10%, Se34 7%, Ag55 7% |

The orbital that holds the hole, or part of it, spans 23.7 atoms and lies near the valence band's edge, so the hole has gone to the band. From this start the defect doesn't localise that carrier, so this isn't counted as a charge state of its own. The carrier is taken as free, which leaves out any weaker binding.

##### Charge −1

VASP printed this energy after each step of the relaxation, in eV, and then these last iterations.

```
   1 F= -.82678453E+03 E0= -.82678453E+03  d E =-.523647E-11  mag=     1.0000
   1 F= -.82777272E+03 E0= -.82777272E+03  d E =-.264668E-08  mag=     1.0000
   1 F= -.82788077E+03 E0= -.82788077E+03  d E =-.481899E-08  mag=     1.0001
   1 F= -.82793108E+03 E0= -.82793108E+03  d E =-.385257E-09  mag=     1.0000
   1 F= -.82795423E+03 E0= -.82795423E+03  d E =-.416499E-09  mag=     1.0000
   1 F= -.82795080E+03 E0= -.82795080E+03  d E =-.733216E-09  mag=     1.0001
   1 F= -.82797504E+03 E0= -.82797504E+03  d E =-.753937E-09  mag=     1.0000
   1 F= -.82797714E+03 E0= -.82797714E+03  d E =-.435799E-09  mag=     1.0000
   1 F= -.82798097E+03 E0= -.82798097E+03  d E =-.449747E-09  mag=     1.0000
   1 F= -.82798672E+03 E0= -.82798672E+03  d E =-.792624E-09  mag=     1.0000
   1 F= -.82798677E+03 E0= -.82798677E+03  d E =-.163906E-08  mag=     1.0000
   1 F= -.82799065E+03 E0= -.82799065E+03  d E =-.273056E-08  mag=     1.0000
   1 F= -.82798341E+03 E0= -.82798341E+03  d E =-.442404E-08  mag=     1.0000
   1 F= -.82799803E+03 E0= -.82799803E+03  d E =-.444379E-08  mag=     1.0000
   1 F= -.82796996E+03 E0= -.82796996E+03  d E =-.283207E-08  mag=     1.0000
   1 F= -.82800469E+03 E0= -.82800469E+03  d E =-.462803E-08  mag=     1.0001
   1 F= -.82800829E+03 E0= -.82800829E+03  d E =-.646794E-08  mag=     1.0000
   1 F= -.82795950E+03 E0= -.82795950E+03  d E =-.106795E-07  mag=     1.0000
   1 F= -.82801037E+03 E0= -.82801037E+03  d E =-.937869E-08  mag=     1.0001

       N       E                     dE             d eps       ncg     rms          rms(c)
...
DAV:   5    -0.828021959833E+03   -0.38936E-01   -0.89479E-01   992   0.413E+00    0.179E+00
DAV:   6    -0.828014154911E+03    0.78049E-02   -0.10328E-01   976   0.129E+00    0.155E+00
DAV:   7    -0.828012065543E+03    0.20894E-02   -0.12594E-02  1032   0.237E-01    0.115E+00
DAV:   8    -0.828010718802E+03    0.13467E-02   -0.67425E-03  1016   0.242E-01    0.395E-01
DAV:   9    -0.828010332259E+03    0.38654E-03   -0.39295E-03  1032   0.214E-01    0.262E-01
DAV:  10    -0.828010369759E+03   -0.37500E-04   -0.70370E-04   824   0.574E-02
   1 F= -.82801037E+03 E0= -.82801037E+03  d E =-.937869E-08  mag=     1.0001

  free  energy   TOTEN  =      -828.01036976 eV
  energy  without entropy=     -828.01036975  energy(sigma->0) =     -828.01036975
```

It started from the perfect crystal's positions, with the bonds round one or two ions bent to hold the extra charge, slightly shaken. In 19 steps F fell by 1.23 eV, E0 ended at −828.0104 eV, and the largest force ended at 0.045 eV/Å. The cell's moment is 1.00 μB. The relaxation and the second sampling of k took 54 min of wall time on 16 CPU cores.

Its atoms are B 1 to 10, Al 11, S 12 to 27, Se 28 to 39 and Ag 40 to 60. These are the relaxed atoms nearest to the defect, and any others that moved far or hold much spin, with the moments that VASP found in their spheres.

| Atom | From the defect (Å) | Offset x, y, z (Å) | Moved (Å) | Moment (μB) |
|---|---|---|---|---|
| Ag50 (the defect's) | 0.00 | 0.00 0.00 0.00 | 0.36 | 0.07 |
| S22 | 2.43 | −0.23 2.42 0.03 | 0.39 | 0.03 |
| Se34 | 2.57 | 1.17 −1.64 −1.59 | 0.10 | 0.12 |
| Se38 | 2.64 | −1.96 −1.58 0.80 | 0.31 | 0.07 |
| Se36 | 2.88 | 2.14 0.01 1.93 | 0.23 | 0.09 |
| Ag58 | 3.22 | 3.03 1.06 −0.21 | 0.56 | 0.03 |
| B7 | 3.32 | −0.74 2.81 −1.62 | 0.27 | 0.00 |
| S24 | 3.40 | −1.22 1.50 −2.81 | 0.23 | 0.00 |
| Ag41 | 3.88 | −0.54 −3.80 0.58 | 0.18 | 0.01 |
| Ag56 | 3.93 | 3.48 −1.77 −0.46 | 0.56 | 0.06 |
| Ag47 | 3.94 | −3.89 0.57 −0.29 | 0.17 | 0.00 |
| Ag48 | 3.95 | −0.75 −2.37 3.06 | 0.09 | 0.01 |
| Ag44 | 3.95 | −2.73 −0.15 2.85 | 0.09 | 0.01 |
| Ag49 | 4.13 | 2.39 −2.48 2.28 | 0.28 | 0.00 |
| Ag57 | 4.24 | 1.79 −0.58 −3.80 | 0.35 | 0.02 |
| Ag53 | 5.30 | 2.27 0.93 4.70 | 0.41 | 0.03 |

VASP's levels round the last filled one were these, in eV.

```
 spin component 1
 k-point     1 :       0.2300   -0.2300    0.2500
  band No.  band energies     occupation
    212       3.8455      1.00000
    213       3.9236      1.00000
    214       4.0626      1.00000
    215       4.0940      1.00000
    216       4.1846      1.00000
    217       4.3236      1.00000
    218       5.9510      0.00000
    219       6.0634      0.00000
    220       6.2922      0.00000
    221       6.4167      0.00000
    222       6.4977      0.00000
    223       6.6260      0.00000
 spin component 2
 k-point     1 :       0.2300   -0.2300    0.2500
  band No.  band energies     occupation
    211       3.8648      1.00000
    212       3.8859      1.00000
    213       3.9496      1.00000
    214       4.1089      1.00000
    215       4.1527      1.00000
    216       4.2517      1.00000
    217       4.4733      0.00000
    218       5.9666      0.00000
    219       6.0665      0.00000
    220       6.2990      0.00000
    221       6.4235      0.00000
    222       6.5049      0.00000
```

The mean potential at the atoms differs from the perfect cell's so that +0.010 eV is added to each, and the perfect cell's highest filled level, 4.153 eV, is taken away. The shares are from VASP's projections on the atoms.

| Spin | Band | Level (eV) | Filling | Atoms spanned | Largest shares |
|---|---|---|---|---|---|
| up | 217 | 0.18 | 1.00 | 19.2 | Se34 12%, Se36 9%, Ag50 9% |
| up | 218 | 1.81 | 0.00 | 37 | Ag60 6%, Ag48 5%, Se37 5% |
| down | 216 | 0.11 | 1.00 | 22.4 | Se34 10%, Ag50 10%, Se36 8% |
| down | 217 | 0.33 | 0.00 | 16.8 | Se34 13%, Ag50 9%, Se36 9% |

The orbital that holds the hole, or part of it, spans 16.8 atoms and lies near the valence band's edge, so the hole has gone to the band. From this start the defect doesn't localise that carrier, so this isn't counted as a charge state of its own. The carrier is taken as free, which leaves out any weaker binding.

##### Charge −2

VASP printed this energy after each step of the relaxation, in eV, and then these last iterations.

```
   1 F= -.82225749E+03 E0= -.82225749E+03  d E =-.118269E-12
   1 F= -.82331918E+03 E0= -.82331918E+03  d E =-.823319E+03
   2 F= -.82343825E+03 E0= -.82343825E+03  d E =-.823438E+03
   3 F= -.82348988E+03 E0= -.82348988E+03  d E =-.823490E+03
   4 F= -.82351065E+03 E0= -.82351065E+03  d E =-.823511E+03
   5 F= -.82352139E+03 E0= -.82352139E+03  d E =-.823521E+03
   6 F= -.82352717E+03 E0= -.82352717E+03  d E =-.823527E+03
   7 F= -.82353128E+03 E0= -.82353128E+03  d E =-.823531E+03
   8 F= -.82353191E+03 E0= -.82353191E+03  d E =-.823532E+03
   9 F= -.82353483E+03 E0= -.82353483E+03  d E =-.823535E+03
  10 F= -.82353831E+03 E0= -.82353831E+03  d E =-.823538E+03
  11 F= -.82354023E+03 E0= -.82354023E+03  d E =-.823540E+03
  12 F= -.82354439E+03 E0= -.82354439E+03  d E =-.823544E+03
  13 F= -.82353795E+03 E0= -.82353795E+03  d E =-.823538E+03
  14 F= -.82355346E+03 E0= -.82355346E+03  d E =-.823553E+03
  15 F= -.82355135E+03 E0= -.82355135E+03  d E =-.823551E+03
  16 F= -.82356420E+03 E0= -.82356420E+03  d E =-.823564E+03
  17 F= -.82356976E+03 E0= -.82356976E+03  d E =-.823570E+03
  18 F= -.82358442E+03 E0= -.82358442E+03  d E =-.823584E+03
  19 F= -.82359295E+03 E0= -.82359295E+03  d E =-.823593E+03
  20 F= -.82359619E+03 E0= -.82359619E+03  d E =-.823596E+03
  21 F= -.82360080E+03 E0= -.82360080E+03  d E =-.823601E+03
   1 F= -.82360169E+03 E0= -.82360169E+03  d E =-.360155E-25

       N       E                     dE             d eps       ncg     rms          rms(c)
...
DAV:   2    -0.823609962714E+03    0.18123E+00   -0.81964E-01   472   0.285E+00    0.182E+00
DAV:   3    -0.823592547177E+03    0.17416E-01   -0.22910E-01   504   0.107E+00    0.910E-01
DAV:   4    -0.823601493085E+03   -0.89459E-02   -0.66890E-02   552   0.492E-01    0.570E-01
DAV:   5    -0.823601781309E+03   -0.28822E-03   -0.38076E-03   496   0.166E-01    0.384E-01
DAV:   6    -0.823601741311E+03    0.39998E-04   -0.16855E-03   520   0.820E-02    0.223E-01
DAV:   7    -0.823601693515E+03    0.47796E-04   -0.49192E-04   344   0.498E-02
   1 F= -.82360169E+03 E0= -.82360169E+03  d E =-.360155E-25

  free  energy   TOTEN  =      -823.60169351 eV
  energy  without entropy=     -823.60169351  energy(sigma->0) =     -823.60169351
```

At this charge every ion could keep its nominal one. It started from the perfect crystal's positions, slightly shaken. In 23 steps F fell by 1.34 eV, E0 ended at −823.6017 eV, and the largest force ended at 0.033 eV/Å. Its electrons are even in number, and this run had no unpaired spins. The relaxation and the second sampling of k took 24 min of wall time on 16 CPU cores.

Its atoms are B 1 to 10, Al 11, S 12 to 27, Se 28 to 39 and Ag 40 to 60. These are the relaxed atoms nearest to the defect, and any others that moved far.

| Atom | From the defect (Å) | Offset x, y, z (Å) | Moved (Å) |
|---|---|---|---|
| Ag50 (the defect's) | 0.00 | 0.00 0.00 0.00 | 0.24 |
| S22 | 2.48 | −0.38 2.45 −0.09 | 0.36 |
| Se34 | 2.62 | 1.15 −1.54 −1.78 | 0.10 |
| Se38 | 2.71 | −2.20 −1.35 0.83 | 0.42 |
| Se36 | 2.80 | 2.04 0.18 1.90 | 0.25 |
| Ag41 | 3.01 | −0.24 −2.97 0.44 | 0.94 |
| Ag58 | 3.16 | 2.97 1.04 −0.29 | 0.49 |
| B7 | 3.42 | −0.77 2.83 −1.76 | 0.18 |
| S24 | 3.57 | −1.22 1.54 −2.99 | 0.14 |
| Ag48 | 3.90 | −0.89 −2.21 3.08 | 0.07 |
| Ag49 | 3.93 | 2.32 −2.31 2.18 | 0.26 |
| Ag56 | 3.93 | 3.43 −1.83 −0.60 | 0.43 |
| Ag47 | 3.98 | −3.91 0.58 −0.43 | 0.26 |
| Ag44 | 4.19 | −2.99 0.00 2.94 | 0.21 |

VASP's levels round the last filled one were these, in eV.

```
 k-point     1 :       0.2300   -0.2300    0.2500
  band No.  band energies     occupation
    212       3.8881      2.00000
    213       3.9536      2.00000
    214       4.1424      2.00000
    215       4.1628      2.00000
    216       4.2836      2.00000
    217       4.4136      2.00000
    218       5.9406      0.00000
    219       6.0127      0.00000
    220       6.2805      0.00000
    221       6.3837      0.00000
    222       6.4228      0.00000
    223       6.6524      0.00000
```

The mean potential at the atoms differs from the perfect cell's so that −0.001 eV is added to each, and the perfect cell's highest filled level, 4.153 eV, is taken away. The shares are from VASP's projections on the atoms.

| Band | Level (eV) | Filling | Atoms spanned | Largest shares |
|---|---|---|---|---|
| 216 | 0.13 | 1.00 | 21 | Ag50 10%, Se38 10%, Se34 10% |
| 217 | 0.26 | 1.00 | 16.8 | Se34 12%, Se36 12%, Ag50 9% |
| 218 | 1.79 | 0.00 | 29.9 | Ag60 8%, B9 6%, Se37 6% |

VASP's potentials at the atoms were these, in eV.

```
       1 -30.4012       2 -30.5359       3 -30.8677       4 -30.5525       5 -30.5884
       6 -30.5231       7 -30.2705       8 -30.8286       9 -30.5518      10 -30.7445
      11 -79.0934      12 -90.7221      13 -90.5971      14 -89.7543      15 -90.1060
      16 -90.4815      17 -90.6578      18 -90.6179      19 -90.7004      20 -90.8429
      21 -90.6178      22 -89.5651      23 -90.1354      24 -90.3062      25 -90.7275
      26 -90.5356      27 -90.4823      28 -57.6589      29 -57.8606      30 -57.4485
      31 -58.3206      32 -57.8872      33 -58.0487      34 -57.2772      35 -57.8874
      36 -57.2410      37 -58.4636      38 -57.5935      39 -58.0831      40 -78.6923
      41 -78.8134      42 -79.0441      43 -78.9998      44 -78.7834      45 -78.6588
      46 -79.2635      47 -78.5416      48 -78.8423      49 -79.1951      50 -78.1473
      51 -78.8602      52 -78.6937      53 -78.8284      54 -79.0072      55 -78.6137
      56 -78.4990      57 -79.0719      58 -78.6093      59 -79.0343      60 -79.2817
```

The point-charge model gives +0.580 eV for the images. Beyond 4.89 Å the 38 far atoms' potentials differ from the model's by −0.059 V, with a scatter of 0.120 V. So E_corr = 0.580 − (−2)(−0.059) = +0.462 eV.

E_defect − E_perfect = −823.6017 − (−821.2556) = −2.346 eV.

With the second sampling of k the same atoms gave this.

```
   1 F= -.82370942E+03 E0= -.82370942E+03  d E =-.321623E-12
```

There the difference is −823.7094 − (−821.4370) = −2.272 eV. The error bar is √(0.074² + 0.241² + 0.002²), which is rounded to 0.25 eV.

Against the pure elements, with E_F = 0, E_f = −2.346 + (0.462) + (−6.668) − (−21.035) + (−2)(3.940) = 4.60 ± 0.25 eV. It becomes 4.60 + (−2.62) − (−0.13) = 2.11 eV when S-rich and 4.60 + (−2.46) − (−0.07) = 2.21 eV when S-poor.

##### Its transition levels

Only charge −2 counts as a state of its own, so no level is found.

#### The Ag-on-B antisite, on site B4

##### Charge 0

VASP printed this energy after each step of the relaxation, in eV, and then these last iterations.

```
   1 F= -.83255642E+03 E0= -.83255641E+03  d E =-.116184E-04  mag=    -0.0010
   1 F= -.83300700E+03 E0= -.83300700E+03  d E =-.833007E+03  mag=     0.0000
   2 F= -.83310363E+03 E0= -.83310363E+03  d E =-.833104E+03  mag=     0.0000
   3 F= -.83315067E+03 E0= -.83315067E+03  d E =-.833151E+03  mag=    -0.0000
   4 F= -.83319822E+03 E0= -.83319822E+03  d E =-.833198E+03  mag=     0.0000
   5 F= -.83322860E+03 E0= -.83322860E+03  d E =-.833229E+03  mag=     0.0000
   6 F= -.83326148E+03 E0= -.83326148E+03  d E =-.833261E+03  mag=     0.0000
   7 F= -.83329423E+03 E0= -.83329423E+03  d E =-.833294E+03  mag=     0.0000
   8 F= -.83330683E+03 E0= -.83330683E+03  d E =-.833307E+03  mag=     0.0000
   9 F= -.83331847E+03 E0= -.83331847E+03  d E =-.833318E+03  mag=    -0.0000
  10 F= -.83332228E+03 E0= -.83332228E+03  d E =-.833322E+03  mag=     0.0000
  11 F= -.83333040E+03 E0= -.83333040E+03  d E =-.833330E+03  mag=    -0.0000
  12 F= -.83333409E+03 E0= -.83333409E+03  d E =-.833334E+03  mag=     0.0000
  13 F= -.83333668E+03 E0= -.83333668E+03  d E =-.833337E+03  mag=    -0.0000
  14 F= -.83331585E+03 E0= -.83331585E+03  d E =-.833316E+03  mag=    -0.0000
  15 F= -.83333899E+03 E0= -.83333899E+03  d E =-.833339E+03  mag=    -0.0000
  16 F= -.83333955E+03 E0= -.83333955E+03  d E =-.833340E+03  mag=    -0.0000
   1 F= -.83333922E+03 E0= -.83333922E+03  d E =-.673905E-14  mag=     0.0000

       N       E                     dE             d eps       ncg     rms          rms(c)
...
DAV:   3    -0.833323606089E+03    0.21585E-01   -0.39121E-01  1040   0.172E+00    0.152E+00
DAV:   4    -0.833336278270E+03   -0.12672E-01   -0.14582E-01  1104   0.117E+00    0.102E+00
DAV:   5    -0.833339715539E+03   -0.34373E-02   -0.29973E-02   992   0.579E-01    0.598E-01
DAV:   6    -0.833339622437E+03    0.93101E-04   -0.30008E-03  1008   0.142E-01    0.423E-01
DAV:   7    -0.833339190651E+03    0.43179E-03   -0.26068E-03  1024   0.132E-01    0.160E-01
DAV:   8    -0.833339222230E+03   -0.31579E-04   -0.10654E-03   880   0.970E-02
   1 F= -.83333922E+03 E0= -.83333922E+03  d E =-.673905E-14  mag=     0.0000

  free  energy   TOTEN  =      -833.33922223 eV
  energy  without entropy=     -833.33922223  energy(sigma->0) =     -833.33922223
```

It started from PET-MAD's structure, with the bonds round one or two ions bent to hold the extra charge, slightly shaken. In 18 steps F fell by 0.78 eV, E0 ended at −833.3392 eV, and the largest force ended at 0.028 eV/Å. The cell's moment is 0.00 μB. The relaxation and the second sampling of k took 32 min of wall time on 16 CPU cores.

Its atoms are B 1 to 9, Al 10 to 11, S 12 to 27, Se 28 to 39 and Ag 40 to 60. These are the relaxed atoms nearest to the defect, and any others that moved far or hold much spin, with the moments that VASP found in their spheres.

| Atom | From the defect (Å) | Offset x, y, z (Å) | Moved (Å) | Moment (μB) |
|---|---|---|---|---|
| Ag50 (the defect's) | 0.00 | 0.00 0.00 0.00 | 0.68 | 0.00 |
| S21 | 2.45 | 2.40 −0.47 0.00 | 0.80 | 0.00 |
| Se37 | 2.53 | −2.19 0.67 1.07 | 0.74 | 0.00 |
| S23 | 2.53 | −0.01 1.01 −2.32 | 0.26 | 0.00 |
| B8 | 2.71 | 2.18 0.35 1.58 | 0.29 | 0.00 |
| Ag53 | 2.91 | −1.52 −1.99 1.49 | 0.82 | 0.00 |
| Ag60 | 2.94 | 0.62 2.82 −0.56 | 0.35 | 0.00 |
| Ag57 | 2.99 | −0.43 0.21 2.95 | 0.48 | 0.00 |
| Ag55 | 3.05 | 1.28 −2.76 0.18 | 0.53 | 0.00 |
| Ag58 | 3.33 | −0.25 −1.51 −2.95 | 0.59 | 0.00 |
| S20 | 3.43 | 2.22 2.20 1.43 | 0.09 | 0.00 |
| Ag52 | 3.50 | −2.54 1.35 −1.99 | 0.25 | 0.00 |
| Se36 | 3.53 | −1.79 −2.80 −1.22 | 0.23 | 0.00 |
| S17 | 3.87 | 2.05 −0.33 3.26 | 0.15 | 0.00 |
| Ag59 | 3.88 | −2.19 3.20 0.15 | 0.65 | 0.00 |
| Ag54 | 4.22 | −1.56 2.73 2.81 | 0.38 | 0.00 |
| Ag51 | 4.96 | −1.22 1.35 −4.61 | 0.81 | 0.00 |
| Se29 | 5.11 | 3.71 −2.86 2.05 | 0.35 | 0.00 |
| Ag56 | 5.60 | −0.47 −4.54 −3.25 | 0.50 | 0.00 |
| Ag42 | 6.58 | 5.81 −1.62 2.63 | 0.36 | 0.00 |

VASP's levels round the last filled one were these, in eV. The second spin's were the same.

```
 spin component 1
 k-point     1 :       0.2300   -0.2300    0.2500
  band No.  band energies     occupation
    211       3.9297      1.00000
    212       3.9890      1.00000
    213       4.0462      1.00000
    214       4.1362      1.00000
    215       4.1868      1.00000
    216       4.3008      1.00000
    217       4.5209      0.00000
    218       6.1148      0.00000
    219       6.3854      0.00000
    220       6.4169      0.00000
    221       6.6664      0.00000
    222       6.7525      0.00000
```

The mean potential at the atoms differs from the perfect cell's so that −0.105 eV is added to each, and the perfect cell's highest filled level, 4.153 eV, is taken away. The shares are from VASP's projections on the atoms.

| Band | Level (eV) | Filling | Atoms spanned | Largest shares |
|---|---|---|---|---|
| 216 | 0.04 | 1.00 | 18.9 | Se29 17%, Ag54 7%, Se39 7% |
| 217 | 0.26 | 0.00 | 22.8 | S23 10%, Se37 8%, Ag50 8% |

The orbital that holds the hole, or part of it, spans 22.8 atoms and lies near the valence band's edge, so the hole has gone to the band. From this start the defect doesn't localise that carrier, so this isn't counted as a charge state of its own. The carrier is taken as free, which leaves out any weaker binding.

##### Charge −1, from the atoms of charge −2

VASP printed this energy after each step of the relaxation, in eV, and then these last iterations.

```
   1 F= -.82882025E+03 E0= -.82882025E+03  d E =-.229156E-09  mag=     1.0000
   1 F= -.82886266E+03 E0= -.82886266E+03  d E =-.828863E+03  mag=     1.0014
   2 F= -.82887569E+03 E0= -.82887569E+03  d E =-.828876E+03  mag=     0.9999
   3 F= -.82888078E+03 E0= -.82888078E+03  d E =-.828881E+03  mag=     1.0003
   4 F= -.82888394E+03 E0= -.82888394E+03  d E =-.828884E+03  mag=     1.0000
   5 F= -.82888566E+03 E0= -.82888566E+03  d E =-.828886E+03  mag=     1.0001
   6 F= -.82888582E+03 E0= -.82888582E+03  d E =-.828886E+03  mag=     0.9997
   7 F= -.82888810E+03 E0= -.82888810E+03  d E =-.828888E+03  mag=     1.0002
   8 F= -.82888836E+03 E0= -.82888836E+03  d E =-.828888E+03  mag=     1.0002
   1 F= -.82888917E+03 E0= -.82888917E+03  d E =-.188387E-16  mag=     1.0000

       N       E                     dE             d eps       ncg     rms          rms(c)
DAV:   1    -0.828937113866E+03   -0.82894E+03   -0.45968E+00   960   0.435E+00    0.249E+00
DAV:   2    -0.828893109148E+03    0.44005E-01   -0.18525E-01   944   0.148E+00    0.958E-01
DAV:   3    -0.828887699457E+03    0.54097E-02   -0.53069E-02   984   0.517E-01    0.433E-01
DAV:   4    -0.828889070252E+03   -0.13708E-02   -0.14318E-02  1088   0.221E-01    0.259E-01
DAV:   5    -0.828889167640E+03   -0.97387E-04   -0.10327E-03   880   0.841E-02
   1 F= -.82888917E+03 E0= -.82888917E+03  d E =-.188387E-16  mag=     1.0000

  free  energy   TOTEN  =      -828.88916764 eV
  energy  without entropy=     -828.88916764  energy(sigma->0) =     -828.88916764
```

It has 1 hole more than the nominal charges would give. It started from an earlier relaxed structure of charge −2, whose atoms had ended in other places. In 10 steps F fell by 0.07 eV, E0 ended at −828.8892 eV, and the largest force ended at 0.027 eV/Å. The cell's moment is 1.00 μB. The relaxation and the second sampling of k took 16 min of wall time on 16 CPU cores.

Its atoms are B 1 to 9, Al 10 to 11, S 12 to 27, Se 28 to 39 and Ag 40 to 60. These are the relaxed atoms nearest to the defect, and any others that moved far or hold much spin, with the moments that VASP found in their spheres.

| Atom | From the defect (Å) | Offset x, y, z (Å) | Moved (Å) | Moment (μB) |
|---|---|---|---|---|
| Ag50 (the defect's) | 0.00 | 0.00 0.00 0.00 | 0.74 | 0.05 |
| S21 | 2.45 | 2.41 −0.43 0.01 | 0.91 | 0.13 |
| Se37 | 2.56 | −2.30 0.62 0.94 | 0.74 | 0.04 |
| S23 | 2.60 | 0.02 0.93 −2.43 | 0.40 | 0.09 |
| B8 | 2.69 | 2.15 0.42 1.57 | 0.33 | 0.00 |
| Ag60 | 2.88 | 0.26 2.80 −0.61 | 0.30 | 0.01 |
| Ag55 | 3.00 | 1.23 −2.73 0.10 | 0.58 | 0.01 |
| Ag57 | 3.01 | −0.45 0.47 2.94 | 0.28 | 0.01 |
| Ag52 | 3.05 | −2.35 0.30 −1.92 | 1.29 | 0.01 |
| Ag53 | 3.08 | −1.60 −1.92 1.80 | 0.48 | 0.01 |
| S20 | 3.41 | 2.16 2.27 1.37 | 0.10 | 0.01 |
| Se36 | 3.62 | −1.98 −2.73 −1.32 | 0.22 | 0.01 |
| Ag58 | 3.63 | −0.35 −1.66 −3.21 | 0.40 | 0.01 |
| S17 | 3.84 | 2.03 −0.28 3.25 | 0.07 | 0.01 |
| Ag54 | 3.92 | −1.60 2.87 2.13 | 0.61 | 0.04 |
| Ag59 | 3.94 | −2.74 2.79 −0.49 | 0.76 | 0.01 |
| Se32 | 4.67 | 1.64 −3.77 −2.22 | 0.33 | 0.00 |
| Se29 | 4.93 | 3.68 −2.69 1.86 | 0.28 | 0.14 |
| Ag51 | 5.00 | −1.77 1.37 −4.47 | 0.68 | 0.01 |
| Se39 | 5.07 | 0.41 2.89 4.14 | 0.33 | 0.04 |
| Ag42 | 6.58 | 5.67 −1.61 2.92 | 0.70 | 0.01 |

VASP's levels round the last filled one were these, in eV.

```
 spin component 1
 k-point     1 :       0.2300   -0.2300    0.2500
  band No.  band energies     occupation
    212       3.9685      1.00000
    213       3.9994      1.00000
    214       4.1062      1.00000
    215       4.1738      1.00000
    216       4.2373      1.00000
    217       4.3927      1.00000
    218       6.1099      0.00000
    219       6.3248      0.00000
    220       6.4128      0.00000
    221       6.6452      0.00000
    222       6.7415      0.00000
    223       6.7697      0.00000
 spin component 2
 k-point     1 :       0.2300   -0.2300    0.2500
  band No.  band energies     occupation
    211       3.9733      1.00000
    212       3.9949      1.00000
    213       4.0336      1.00000
    214       4.1366      1.00000
    215       4.2173      1.00000
    216       4.3496      1.00000
    217       4.6357      0.00000
    218       6.1294      0.00000
    219       6.3313      0.00000
    220       6.4208      0.00000
    221       6.6606      0.00000
    222       6.7533      0.00000
```

The mean potential at the atoms differs from the perfect cell's so that −0.129 eV is added to each, and the perfect cell's highest filled level, 4.153 eV, is taken away. The shares are from VASP's projections on the atoms.

| Spin | Band | Level (eV) | Filling | Atoms spanned | Largest shares |
|---|---|---|---|---|---|
| up | 217 | 0.11 | 1.00 | 19.9 | S23 11%, Ag50 8%, Se29 8% |
| up | 218 | 1.83 | 0.00 | 28.9 | Se37 9%, Ag59 8%, Ag53 5% |
| down | 216 | 0.07 | 1.00 | 22.4 | S23 10%, Se29 9%, Ag50 6% |
| down | 217 | 0.35 | 0.00 | 13.2 | Se29 16%, S21 14%, S23 9% |

VASP's potentials at the atoms were these, in eV.

```
       1 -30.3540       2 -30.4740       3 -30.6693       4 -30.3631       5 -30.5223
       6 -30.3638       7 -30.5479       8 -30.4394       9 -30.4266      10 -79.0955
      11 -79.0743      12 -90.5463      13 -90.3980      14 -89.9637      15 -89.9031
      16 -90.3715      17 -90.3097      18 -90.5071      19 -90.4261      20 -90.4791
      21 -89.8643      22 -90.2104      23 -89.4190      24 -90.2378      25 -90.5084
      26 -90.4873      27 -90.5739      28 -57.6292      29 -57.8144      30 -57.4726
      31 -58.0594      32 -57.7494      33 -57.9586      34 -57.4305      35 -57.7243
      36 -57.4604      37 -58.0064      38 -57.8427      39 -57.6605      40 -78.6504
      41 -78.6298      42 -78.7160      43 -78.8873      44 -78.5958      45 -78.4504
      46 -79.1326      47 -78.5687      48 -78.7707      49 -79.1305      50 -79.3110
      51 -78.4348      52 -78.8688      53 -78.9493      54 -78.9559      55 -78.7575
      56 -78.3976      57 -78.8138      58 -78.3388      59 -78.9244      60 -78.8021
```

The point-charge model gives +0.145 eV for the images. Beyond 4.89 Å the 39 far atoms' potentials differ from the model's by −0.155 V, with a scatter of 0.082 V. So E_corr = 0.145 − (−1)(−0.155) = −0.009 eV.

E_defect − E_perfect = −828.8892 − (−821.2556) = −7.634 eV.

With the second sampling of k the same atoms gave this.

```
   1 F= -.82899945E+03 E0= -.82899945E+03  d E =-.520672E-13  mag=     1.0000
```

There the difference is −828.9995 − (−821.4370) = −7.562 eV. The error bar is √(0.071² + 0.082² + 0.001²), which is rounded to 0.11 eV.

Against the pure elements, with E_F = 0, E_f = −7.634 + (−0.009) − (−21.035) + (−7.321) + (−1)(3.940) = 2.13 ± 0.11 eV. It becomes 2.13 − (−0.13) + (−0.61) = 1.65 eV when S-rich and 2.13 − (−0.07) + (−0.45) = 1.75 eV when S-poor.

##### Charge −1, another start

VASP printed this energy after each step of the relaxation, in eV, and then these last iterations.

```
   1 F= -.81661030E+03 E0= -.81661030E+03  d E =-.205722E-18  mag=     1.0000
   1 F= -.82506915E+03 E0= -.82506915E+03  d E =-.825069E+03  mag=    -0.8715
   2 F= -.82712301E+03 E0= -.82712301E+03  d E =-.827123E+03  mag=    -0.9957
   3 F= -.82818980E+03 E0= -.82818980E+03  d E =-.828190E+03  mag=    -1.0044
   4 F= -.82847751E+03 E0= -.82847751E+03  d E =-.828478E+03  mag=    -1.0017
   5 F= -.82857922E+03 E0= -.82857922E+03  d E =-.828579E+03  mag=    -0.9996
   6 F= -.82865810E+03 E0= -.82865810E+03  d E =-.828658E+03  mag=    -0.9987
   7 F= -.82870677E+03 E0= -.82870677E+03  d E =-.828707E+03  mag=    -0.9996
   8 F= -.82875206E+03 E0= -.82875206E+03  d E =-.828752E+03  mag=    -1.0003
   9 F= -.82878508E+03 E0= -.82878508E+03  d E =-.828785E+03  mag=    -1.0006
  10 F= -.82880358E+03 E0= -.82880358E+03  d E =-.828804E+03  mag=    -1.0000
  11 F= -.82882133E+03 E0= -.82882133E+03  d E =-.828821E+03  mag=    -0.9999
  12 F= -.82883157E+03 E0= -.82883157E+03  d E =-.828832E+03  mag=    -1.0000
  13 F= -.82883913E+03 E0= -.82883913E+03  d E =-.828839E+03  mag=    -0.9999
  14 F= -.82884479E+03 E0= -.82884479E+03  d E =-.828845E+03  mag=    -1.0002
  15 F= -.82884850E+03 E0= -.82884850E+03  d E =-.828848E+03  mag=    -1.0002
  16 F= -.82885301E+03 E0= -.82885301E+03  d E =-.828853E+03  mag=    -0.9999
  17 F= -.82885440E+03 E0= -.82885440E+03  d E =-.828854E+03  mag=    -1.0000
  18 F= -.82885653E+03 E0= -.82885653E+03  d E =-.828857E+03  mag=    -1.0000
   1 F= -.82885651E+03 E0= -.82885651E+03  d E =-.158642E-13  mag=    -1.0000

       N       E                     dE             d eps       ncg     rms          rms(c)
...
DAV:   2    -0.828840289385E+03    0.26837E+00   -0.12160E+00   944   0.329E+00    0.222E+00
DAV:   3    -0.828841611903E+03   -0.13225E-02   -0.28439E-01   976   0.115E+00    0.110E+00
DAV:   4    -0.828855389416E+03   -0.13778E-01   -0.70848E-02  1104   0.536E-01    0.604E-01
DAV:   5    -0.828856464819E+03   -0.10754E-02   -0.60769E-03  1008   0.170E-01    0.387E-01
DAV:   6    -0.828856554689E+03   -0.89871E-04   -0.16476E-03  1072   0.793E-02    0.227E-01
DAV:   7    -0.828856510973E+03    0.43716E-04   -0.52125E-04   688   0.493E-02
   1 F= -.82885651E+03 E0= -.82885651E+03  d E =-.158642E-13  mag=    -1.0000

  free  energy   TOTEN  =      -828.85651097 eV
  energy  without entropy=     -828.85651097  energy(sigma->0) =     -828.85651097
```

It has 1 hole more than the nominal charges would give. It started from the perfect crystal's positions, with the bonds round one or two ions bent to hold the extra charge, slightly shaken. In 20 steps F fell by 12.25 eV, E0 ended at −828.8565 eV, and the largest force ended at 0.086 eV/Å. The cell's moment is −1.00 μB. The relaxation and the second sampling of k took 11 min of wall time on 16 CPU cores.

Its atoms are B 1 to 9, Al 10 to 11, S 12 to 27, Se 28 to 39 and Ag 40 to 60. These are the relaxed atoms nearest to the defect, and any others that moved far or hold much spin, with the moments that VASP found in their spheres.

| Atom | From the defect (Å) | Offset x, y, z (Å) | Moved (Å) | Moment (μB) |
|---|---|---|---|---|
| Ag50 (the defect's) | 0.00 | 0.00 0.00 0.00 | 0.70 | −0.08 |
| S21 | 2.45 | 2.40 −0.46 −0.02 | 0.85 | −0.07 |
| S23 | 2.52 | −0.01 1.06 −2.29 | 0.25 | −0.14 |
| Se37 | 2.54 | −2.24 0.65 1.00 | 0.73 | −0.10 |
| B8 | 2.67 | 2.15 0.34 1.55 | 0.31 | 0.00 |
| Ag57 | 2.96 | −0.44 0.29 2.91 | 0.40 | −0.03 |
| Ag60 | 2.97 | 0.58 2.86 −0.53 | 0.30 | −0.01 |
| Ag53 | 2.98 | −1.57 −1.96 1.61 | 0.64 | −0.01 |
| Ag55 | 3.02 | 1.24 −2.75 0.07 | 0.53 | 0.00 |
| Ag58 | 3.30 | −0.40 −1.38 −2.97 | 0.71 | −0.01 |
| S20 | 3.41 | 2.18 2.20 1.42 | 0.07 | 0.00 |
| Ag52 | 3.52 | −2.50 1.30 −2.11 | 0.29 | −0.01 |
| Se36 | 3.52 | −1.85 −2.74 −1.21 | 0.15 | −0.01 |
| S17 | 3.84 | 2.04 −0.36 3.23 | 0.11 | −0.02 |
| Ag59 | 3.88 | −2.26 3.16 0.06 | 0.63 | −0.02 |
| Ag54 | 4.19 | −1.59 2.75 2.73 | 0.34 | −0.03 |
| Se29 | 5.04 | 3.67 −2.86 1.95 | 0.32 | −0.07 |
| Ag56 | 5.50 | −0.46 −4.36 −3.32 | 0.69 | 0.00 |

VASP's levels round the last filled one were these, in eV.

```
 spin component 1
 k-point     1 :       0.2300   -0.2300    0.2500
  band No.  band energies     occupation
    211       3.9328      1.00000
    212       3.9907      1.00000
    213       4.0585      1.00000
    214       4.1694      1.00000
    215       4.3134      1.00000
    216       4.3572      1.00000
    217       4.6750      0.00000
    218       6.1438      0.00000
    219       6.4242      0.00000
    220       6.4326      0.00000
    221       6.6677      0.00000
    222       6.7466      0.00000
 spin component 2
 k-point     1 :       0.2300   -0.2300    0.2500
  band No.  band energies     occupation
    212       3.9695      1.00000
    213       4.0224      1.00000
    214       4.1013      1.00000
    215       4.2630      1.00000
    216       4.2891      1.00000
    217       4.4538      1.00000
    218       6.1266      0.00000
    219       6.4172      0.00000
    220       6.4235      0.00000
    221       6.6576      0.00000
    222       6.7301      0.00000
    223       6.8427      0.00000
```

The mean potential at the atoms differs from the perfect cell's so that −0.126 eV is added to each, and the perfect cell's highest filled level, 4.153 eV, is taken away. The shares are from VASP's projections on the atoms.

| Spin | Band | Level (eV) | Filling | Atoms spanned | Largest shares |
|---|---|---|---|---|---|
| up | 216 | 0.08 | 1.00 | 16.2 | Se29 17%, Ag54 9%, Se39 8% |
| up | 217 | 0.40 | 0.00 | 14.6 | S23 14%, Ag50 12%, Se37 11% |
| down | 217 | 0.17 | 1.00 | 20.3 | Se29 10%, Se37 9%, S23 9% |
| down | 218 | 1.85 | 0.00 | 38.5 | Ag59 6%, Se37 5%, Ag48 5% |

VASP's potentials at the atoms were these, in eV.

```
       1 -30.3766       2 -30.4558       3 -30.6615       4 -30.3571       5 -30.5218
       6 -30.3890       7 -30.5151       8 -30.4431       9 -30.4566      10 -79.1378
      11 -79.1799      12 -90.4947      13 -90.3856      14 -89.9780      15 -89.8608
      16 -90.3240      17 -90.3776      18 -90.5641      19 -90.4356      20 -90.5838
      21 -89.7064      22 -90.0723      23 -89.4475      24 -90.3708      25 -90.5587
      26 -90.4208      27 -90.5242      28 -57.5648      29 -57.7656      30 -57.5500
      31 -58.1312      32 -57.8536      33 -57.9354      34 -57.4480      35 -57.6612
      36 -57.6212      37 -57.8174      38 -57.8946      39 -57.6664      40 -78.6037
      41 -78.6336      42 -78.8026      43 -78.7846      44 -78.6710      45 -78.5444
      46 -79.0992      47 -78.6094      48 -78.7846      49 -79.1359      50 -79.3321
      51 -78.4631      52 -78.5576      53 -78.9078      54 -78.7955      55 -78.6899
      56 -78.4598      57 -78.9069      58 -78.4983      59 -78.8945      60 -78.8983
```

The point-charge model gives +0.145 eV for the images. Beyond 4.89 Å the 40 far atoms' potentials differ from the model's by −0.148 V, with a scatter of 0.073 V. So E_corr = 0.145 − (−1)(−0.148) = −0.003 eV.

E_defect − E_perfect = −828.8565 − (−821.2556) = −7.601 eV.

With the second sampling of k the same atoms gave this.

```
   1 F= -.82898396E+03 E0= -.82898396E+03  d E =-.417993E-14  mag=    -1.0002
```

There the difference is −828.9840 − (−821.4370) = −7.547 eV. The error bar is √(0.054² + 0.073² + 0.004²), which is rounded to 0.09 eV.

Against the pure elements, with E_F = 0, E_f = −7.601 + (−0.003) − (−21.035) + (−7.321) + (−1)(3.940) = 2.17 ± 0.09 eV. It becomes 2.17 − (−0.13) + (−0.61) = 1.69 eV when S-rich and 2.17 − (−0.07) + (−0.45) = 1.79 eV when S-poor. The first start shown for this charge has a formation energy lower by 0.039 eV, and that one counts.

##### Charge −2

VASP printed this energy after each step of the relaxation, in eV, and then these last iterations.

```
   1 F= -.81219663E+03 E0= -.81219663E+03  d E =-.778772E-19
   1 F= -.82005786E+03 E0= -.82005786E+03  d E =-.820058E+03
   2 F= -.82246571E+03 E0= -.82246571E+03  d E =-.822466E+03
   3 F= -.82339344E+03 E0= -.82339344E+03  d E =-.823393E+03
   4 F= -.82368698E+03 E0= -.82368698E+03  d E =-.823687E+03
   5 F= -.82380853E+03 E0= -.82380853E+03  d E =-.823809E+03
   6 F= -.82390092E+03 E0= -.82390092E+03  d E =-.823901E+03
   7 F= -.82396260E+03 E0= -.82396260E+03  d E =-.823963E+03
   8 F= -.82400947E+03 E0= -.82400947E+03  d E =-.824009E+03
   9 F= -.82404733E+03 E0= -.82404733E+03  d E =-.824047E+03
  10 F= -.82407693E+03 E0= -.82407693E+03  d E =-.824077E+03
  11 F= -.82410378E+03 E0= -.82410378E+03  d E =-.824104E+03
  12 F= -.82412548E+03 E0= -.82412548E+03  d E =-.824125E+03
  13 F= -.82414864E+03 E0= -.82414864E+03  d E =-.824149E+03
  14 F= -.82418045E+03 E0= -.82418045E+03  d E =-.824180E+03
  15 F= -.82420221E+03 E0= -.82420221E+03  d E =-.824202E+03
  16 F= -.82422654E+03 E0= -.82422654E+03  d E =-.824227E+03
  17 F= -.82423990E+03 E0= -.82423990E+03  d E =-.824240E+03
  18 F= -.82424685E+03 E0= -.82424685E+03  d E =-.824247E+03
  19 F= -.82425103E+03 E0= -.82425103E+03  d E =-.824251E+03
  20 F= -.82425585E+03 E0= -.82425585E+03  d E =-.824256E+03
  21 F= -.82425937E+03 E0= -.82425937E+03  d E =-.824259E+03
  22 F= -.82426363E+03 E0= -.82426363E+03  d E =-.824264E+03
  23 F= -.82426907E+03 E0= -.82426907E+03  d E =-.824269E+03
  24 F= -.82427453E+03 E0= -.82427453E+03  d E =-.824275E+03
  25 F= -.82427427E+03 E0= -.82427427E+03  d E =-.824274E+03
  26 F= -.82428521E+03 E0= -.82428521E+03  d E =-.824285E+03
  27 F= -.82429090E+03 E0= -.82429090E+03  d E =-.824291E+03
  28 F= -.82429433E+03 E0= -.82429433E+03  d E =-.824294E+03
  29 F= -.82429752E+03 E0= -.82429752E+03  d E =-.824298E+03
  30 F= -.82430019E+03 E0= -.82430019E+03  d E =-.824300E+03
  31 F= -.82430242E+03 E0= -.82430242E+03  d E =-.824302E+03
   1 F= -.82430344E+03 E0= -.82430344E+03  d E =-.205069E-23
   1 F= -.82425194E+03 E0= -.82425194E+03  d E =-.154544E-27
   1 F= -.82430395E+03 E0= -.82430395E+03  d E =-.649069E-26

       N       E                     dE             d eps       ncg     rms          rms(c)
...
DAV:   5    -0.824317633358E+03   -0.64667E-01   -0.16809E+00   496   0.571E+00    0.248E+00
DAV:   6    -0.824314506121E+03    0.31272E-02   -0.18873E-01   496   0.111E+00    0.225E+00
DAV:   7    -0.824305373327E+03    0.91328E-02   -0.30519E-02   504   0.369E-01    0.147E+00
DAV:   8    -0.824303866622E+03    0.15067E-02   -0.17451E-02   552   0.320E-01    0.345E-01
DAV:   9    -0.824303883934E+03   -0.17312E-04   -0.35595E-03   488   0.164E-01    0.321E-01
DAV:  10    -0.824303951275E+03   -0.67342E-04   -0.63805E-04   408   0.550E-02
   1 F= -.82430395E+03 E0= -.82430395E+03  d E =-.649069E-26

  free  energy   TOTEN  =      -824.30395128 eV
  energy  without entropy=     -824.30395128  energy(sigma->0) =     -824.30395128
```

At this charge every ion could keep its nominal one. It started from the perfect crystal's positions, slightly shaken. In 35 steps F fell by 12.11 eV, E0 ended at −824.3039 eV, and the largest force ended at 0.048 eV/Å. Its electrons are even in number, and this run had no unpaired spins. The relaxation and the second sampling of k took 35 min of wall time on 16 CPU cores.

Its atoms are B 1 to 9, Al 10 to 11, S 12 to 27, Se 28 to 39 and Ag 40 to 60. These are the relaxed atoms nearest to the defect, and any others that moved far.

| Atom | From the defect (Å) | Offset x, y, z (Å) | Moved (Å) |
|---|---|---|---|
| Ag50 (the defect's) | 0.00 | 0.00 0.00 0.00 | 0.74 |
| S21 | 2.47 | 2.45 −0.26 −0.08 | 0.92 |
| Se37 | 2.58 | −2.32 0.59 0.94 | 0.80 |
| S23 | 2.68 | −0.02 0.99 −2.49 | 0.39 |
| B8 | 2.71 | 2.20 0.45 1.53 | 0.36 |
| Ag60 | 2.90 | 0.21 2.82 −0.66 | 0.35 |
| Ag55 | 2.96 | 1.39 −2.61 0.07 | 0.72 |
| Ag57 | 3.00 | −0.38 0.49 2.93 | 0.28 |
| Ag53 | 3.02 | −1.53 −1.89 1.79 | 0.49 |
| Ag52 | 3.04 | −2.35 0.30 −1.91 | 1.29 |
| S20 | 3.48 | 2.19 2.31 1.41 | 0.09 |
| Ag58 | 3.57 | −0.31 −1.64 −3.16 | 0.42 |
| Se36 | 3.62 | −1.96 −2.75 −1.30 | 0.21 |
| Ag54 | 3.81 | −1.53 2.84 2.03 | 0.71 |
| Ag59 | 3.96 | −2.78 2.77 −0.53 | 0.79 |
| Se32 | 4.66 | 1.68 −3.72 −2.24 | 0.39 |
| S14 | 4.88 | 3.68 −0.54 −3.16 | 0.36 |
| Ag51 | 5.03 | −1.79 1.37 −4.49 | 0.64 |
| Ag42 | 6.58 | 5.68 −1.59 2.93 | 0.72 |

VASP's levels round the last filled one were these, in eV.

```
 k-point     1 :       0.2300   -0.2300    0.2500
  band No.  band energies     occupation
    212       4.0083      2.00000
    213       4.0588      2.00000
    214       4.1206      2.00000
    215       4.2182      2.00000
    216       4.3821      2.00000
    217       4.5602      2.00000
    218       6.1291      0.00000
    219       6.2855      0.00000
    220       6.3586      0.00000
    221       6.6368      0.00000
    222       6.7215      0.00000
    223       6.7862      0.00000
```

The mean potential at the atoms differs from the perfect cell's so that −0.150 eV is added to each, and the perfect cell's highest filled level, 4.153 eV, is taken away. The shares are from VASP's projections on the atoms.

| Band | Level (eV) | Filling | Atoms spanned | Largest shares |
|---|---|---|---|---|
| 217 | 0.26 | 1.00 | 16.2 | S23 13%, S21 10%, Se29 10% |
| 218 | 1.83 | 0.00 | 32.2 | Se37 8%, Ag59 7%, Ag53 5% |

VASP's potentials at the atoms were these, in eV.

```
       1 -30.3022       2 -30.5002       3 -30.7585       4 -30.4322       5 -30.5676
       6 -30.4076       7 -30.5575       8 -30.2807       9 -30.3457      10 -79.1311
      11 -79.1233      12 -90.6129      13 -90.4563      14 -89.9881      15 -89.9552
      16 -90.3845      17 -90.2013      18 -90.5493      19 -90.4082      20 -90.3582
      21 -89.3774      22 -90.2040      23 -89.1293      24 -90.2072      25 -90.5713
      26 -90.5057      27 -90.5696      28 -57.5960      29 -57.3965      30 -57.4819
      31 -58.1173      32 -57.7846      33 -58.0270      34 -57.4685      35 -57.7487
      36 -57.4700      37 -57.8835      38 -57.8806      39 -57.4822      40 -78.7325
      41 -78.6986      42 -78.6640      43 -78.9795      44 -78.6481      45 -78.4589
      46 -79.2116      47 -78.6452      48 -78.8320      49 -79.2252      50 -79.0254
      51 -78.3400      52 -78.7779      53 -78.9587      54 -78.8027      55 -78.6065
      56 -78.4567      57 -78.7322      58 -78.3026      59 -78.8789      60 -78.7050
```

The point-charge model gives +0.580 eV for the images. Beyond 4.89 Å the 39 far atoms' potentials differ from the model's by −0.190 V, with a scatter of 0.097 V. So E_corr = 0.580 − (−2)(−0.190) = +0.201 eV.

E_defect − E_perfect = −824.3039 − (−821.2556) = −3.048 eV.

With the second sampling of k the same atoms gave this.

```
   1 F= -.82438560E+03 E0= -.82438560E+03  d E =-.100111E-18
```

There the difference is −824.3856 − (−821.4370) = −2.949 eV. The error bar is √(0.100² + 0.193² + 0.001²), which is rounded to 0.22 eV.

Against the pure elements, with E_F = 0, E_f = −3.048 + (0.201) − (−21.035) + (−7.321) + (−2)(3.940) = 2.99 ± 0.22 eV. It becomes 2.99 − (−0.13) + (−0.61) = 2.50 eV when S-rich and 2.99 − (−0.07) + (−0.45) = 2.61 eV when S-poor.

##### Charge −2, another start, from the atoms of charge −1

VASP printed this energy after each step of the relaxation, in eV, and then these last iterations.

```
   1 F= -.82412801E+03 E0= -.82412801E+03  d E =-.299591E-17
   1 F= -.82418585E+03 E0= -.82418585E+03  d E =-.824186E+03
   2 F= -.82420107E+03 E0= -.82420107E+03  d E =-.824201E+03
   3 F= -.82421016E+03 E0= -.82421016E+03  d E =-.824210E+03
   4 F= -.82421453E+03 E0= -.82421453E+03  d E =-.824215E+03
   5 F= -.82421960E+03 E0= -.82421960E+03  d E =-.824220E+03
   6 F= -.82421854E+03 E0= -.82421854E+03  d E =-.824219E+03
   7 F= -.82422854E+03 E0= -.82422854E+03  d E =-.824229E+03
   8 F= -.82423045E+03 E0= -.82423045E+03  d E =-.824230E+03
   1 F= -.82423241E+03 E0= -.82423241E+03  d E =-.339377E-18
   1 F= -.82419596E+03 E0= -.82419596E+03  d E =-.144917E-20
   1 F= -.82423676E+03 E0= -.82423676E+03  d E =-.129118E-18
   1 F= -.82423870E+03 E0= -.82423870E+03  d E =-.255509E-19
   1 F= -.82419341E+03 E0= -.82419341E+03  d E =-.426725E-24
   1 F= -.82423978E+03 E0= -.82423978E+03  d E =-.561332E-20

       N       E                     dE             d eps       ncg     rms          rms(c)
...
DAV:   4    -0.824182476130E+03   -0.28547E+00   -0.24966E+00   504   0.670E+00    0.434E+00
DAV:   5    -0.824243808258E+03   -0.61332E-01   -0.10029E+00   504   0.395E+00    0.180E+00
DAV:   6    -0.824245218685E+03   -0.14104E-02   -0.83168E-02   496   0.733E-01    0.166E+00
DAV:   7    -0.824240035257E+03    0.51834E-02   -0.19943E-02   504   0.297E-01    0.104E+00
DAV:   8    -0.824239756139E+03    0.27912E-03   -0.99575E-03   528   0.245E-01    0.303E-01
DAV:   9    -0.824239780501E+03   -0.24362E-04   -0.11664E-03   496   0.112E-01
   1 F= -.82423978E+03 E0= -.82423978E+03  d E =-.561332E-20

  free  energy   TOTEN  =      -824.23978050 eV
  energy  without entropy=     -824.23978050  energy(sigma->0) =     -824.23978050
```

At this charge every ion could keep its nominal one. It started from an earlier relaxed structure of charge −1, whose atoms had ended in other places. In 15 steps F fell by 0.11 eV, E0 ended at −824.2398 eV, and the largest force ended at 0.031 eV/Å. Its electrons are even in number, and this run had no unpaired spins. The relaxation and the second sampling of k took 17 min of wall time on 16 CPU cores.

Its atoms are B 1 to 9, Al 10 to 11, S 12 to 27, Se 28 to 39 and Ag 40 to 60. These are the relaxed atoms nearest to the defect, and any others that moved far.

| Atom | From the defect (Å) | Offset x, y, z (Å) | Moved (Å) |
|---|---|---|---|
| Ag50 (the defect's) | 0.00 | 0.00 0.00 0.00 | 0.71 |
| S21 | 2.50 | 2.48 −0.30 0.00 | 0.85 |
| Se37 | 2.58 | −2.22 0.69 1.12 | 0.80 |
| S23 | 2.64 | 0.04 1.12 −2.39 | 0.36 |
| B8 | 2.78 | 2.23 0.42 1.60 | 0.31 |
| Ag55 | 2.95 | 1.39 −2.60 0.08 | 0.62 |
| Ag60 | 2.96 | 0.60 2.85 −0.56 | 0.36 |
| Ag53 | 2.98 | −1.48 −1.88 1.79 | 0.55 |
| Ag57 | 2.99 | −0.30 0.39 2.95 | 0.39 |
| Ag58 | 3.17 | −0.21 −1.41 −2.83 | 0.68 |
| Ag52 | 3.20 | −2.44 1.08 −1.77 | 0.60 |
| Se36 | 3.45 | −1.80 −2.72 −1.12 | 0.16 |
| S20 | 3.53 | 2.24 2.29 1.49 | 0.04 |
| Ag59 | 3.88 | −2.22 3.18 0.13 | 0.58 |
| Ag51 | 5.04 | −1.68 1.36 −4.55 | 0.52 |
| Ag56 | 5.49 | −0.38 −4.41 −3.25 | 0.59 |
| Ag42 | 6.64 | 5.80 −1.56 2.82 | 0.52 |

VASP's levels round the last filled one were these, in eV.

```
 k-point     1 :       0.2300   -0.2300    0.2500
  band No.  band energies     occupation
    212       3.9854      2.00000
    213       4.0980      2.00000
    214       4.1464      2.00000
    215       4.3064      2.00000
    216       4.4081      2.00000
    217       4.6142      2.00000
    218       6.1044      0.00000
    219       6.3487      0.00000
    220       6.3657      0.00000
    221       6.6274      0.00000
    222       6.7521      0.00000
    223       6.8290      0.00000
```

The mean potential at the atoms differs from the perfect cell's so that −0.150 eV is added to each, and the perfect cell's highest filled level, 4.153 eV, is taken away. The shares are from VASP's projections on the atoms.

| Band | Level (eV) | Filling | Atoms spanned | Largest shares |
|---|---|---|---|---|
| 216 | 0.10 | 1.00 | 14.6 | Se29 18%, Ag54 9%, Se39 9% |
| 217 | 0.31 | 1.00 | 16.6 | S23 14%, Ag50 10%, Se37 10% |
| 218 | 1.80 | 0.00 | 38.3 | Ag59 5%, Se37 5%, B3 5% |

VASP's potentials at the atoms were these, in eV.

```
       1 -30.3053       2 -30.5190       3 -30.7381       4 -30.4088       5 -30.5692
       6 -30.4235       7 -30.5445       8 -30.3250       9 -30.4207      10 -79.1765
      11 -79.1879      12 -90.5570      13 -90.4456      14 -90.0483      15 -89.9284
      16 -90.3464      17 -90.2523      18 -90.6173      19 -90.4509      20 -90.4923
      21 -89.4155      22 -90.1293      23 -89.0939      24 -90.3842      25 -90.6275
      26 -90.3788      27 -90.5015      28 -57.5429      29 -57.4918      30 -57.5385
      31 -58.1339      32 -57.7781      33 -58.0031      34 -57.4603      35 -57.6957
      36 -57.5753      37 -57.5734      38 -57.9223      39 -57.5503      40 -78.6981
      41 -78.7113      42 -78.7025      43 -78.8799      44 -78.6943      45 -78.4727
      46 -79.2324      47 -78.6769      48 -78.8341      49 -79.2091      50 -78.8603
      51 -78.3195      52 -78.5073      53 -78.8762      54 -78.6099      55 -78.6341
      56 -78.4751      57 -78.7568      58 -78.4477      59 -78.7902      60 -78.7762
```

The point-charge model gives +0.580 eV for the images. Beyond 4.89 Å the 40 far atoms' potentials differ from the model's by −0.180 V, with a scatter of 0.087 V. So E_corr = 0.580 − (−2)(−0.180) = +0.220 eV.

E_defect − E_perfect = −824.2398 − (−821.2556) = −2.984 eV.

With the second sampling of k the same atoms gave this.

```
   1 F= -.82434126E+03 E0= -.82434126E+03  d E =-.633905E-14
```

There the difference is −824.3413 − (−821.4370) = −2.904 eV. The error bar is √(0.080² + 0.175² + 0.001²), which is rounded to 0.19 eV.

Against the pure elements, with E_F = 0, E_f = −2.984 + (0.220) − (−21.035) + (−7.321) + (−2)(3.940) = 3.07 ± 0.19 eV. It becomes 3.07 − (−0.13) + (−0.61) = 2.59 eV when S-rich and 3.07 − (−0.07) + (−0.45) = 2.69 eV when S-poor. The first start shown for this charge has a formation energy lower by 0.084 eV, and that one counts.

##### Its transition levels

Its lowest states cross where E_F = (2.99 − (2.13))/1 = 0.86 eV, from −1 to −2.

#### The B vacancy, on site B4

##### Charge 0

VASP printed this energy after each step of the relaxation, in eV, and then these last iterations.

```
   1 F= -.81177308E+03 E0= -.81177308E+03  d E =-.252259E-06  mag=     0.9990
   1 F= -.81192232E+03 E0= -.81192232E+03  d E =-.811922E+03  mag=     1.0000
   2 F= -.81199036E+03 E0= -.81199036E+03  d E =-.811990E+03  mag=     1.0000
   3 F= -.81201639E+03 E0= -.81201639E+03  d E =-.812016E+03  mag=     1.0000
   4 F= -.81203397E+03 E0= -.81203397E+03  d E =-.812034E+03  mag=     1.0000
   5 F= -.81204459E+03 E0= -.81204459E+03  d E =-.812045E+03  mag=     1.0000
   6 F= -.81205023E+03 E0= -.81205023E+03  d E =-.812050E+03  mag=     1.0000
   7 F= -.81205539E+03 E0= -.81205539E+03  d E =-.812055E+03  mag=     1.0000
   8 F= -.81206017E+03 E0= -.81206017E+03  d E =-.812060E+03  mag=     1.0000
   9 F= -.81206494E+03 E0= -.81206494E+03  d E =-.812065E+03  mag=     1.0000
  10 F= -.81206272E+03 E0= -.81206272E+03  d E =-.812063E+03  mag=     1.0000
  11 F= -.81207204E+03 E0= -.81207204E+03  d E =-.812072E+03  mag=     1.0000
  12 F= -.81205911E+03 E0= -.81205911E+03  d E =-.812059E+03  mag=     1.0000
  13 F= -.81207249E+03 E0= -.81207249E+03  d E =-.812072E+03  mag=     1.0000
  14 F= -.81207267E+03 E0= -.81207267E+03  d E =-.812073E+03  mag=     1.0000
  15 F= -.81207736E+03 E0= -.81207736E+03  d E =-.812077E+03  mag=     1.0000
  16 F= -.81203698E+03 E0= -.81203698E+03  d E =-.812037E+03  mag=     1.0000
  17 F= -.81208099E+03 E0= -.81208099E+03  d E =-.812081E+03  mag=     1.0000
  18 F= -.81208219E+03 E0= -.81208219E+03  d E =-.812082E+03  mag=     1.0000
  19 F= -.81208160E+03 E0= -.81208160E+03  d E =-.812082E+03  mag=     1.0000
  20 F= -.81208356E+03 E0= -.81208356E+03  d E =-.812084E+03  mag=     1.0000
   1 F= -.81208409E+03 E0= -.81208409E+03  d E =-.510501E-07  mag=     1.0000
   1 F= -.81203148E+03 E0= -.81203148E+03  d E =-.239965E-05  mag=     1.0000
   1 F= -.81208093E+03 E0= -.81208093E+03  d E =-.185247E-06  mag=     1.0000

       N       E                     dE             d eps       ncg     rms          rms(c)
...
DAV:   6    -0.812092765659E+03    0.15660E-01   -0.18165E-01  1024   0.125E+00    0.221E+00
DAV:   7    -0.812082302000E+03    0.10464E-01   -0.48193E-02   984   0.562E-01    0.144E+00
DAV:   8    -0.812081043976E+03    0.12580E-02   -0.27282E-02  1040   0.468E-01    0.397E-01
DAV:   9    -0.812080909336E+03    0.13464E-03   -0.57184E-03   992   0.202E-01    0.360E-01
DAV:  10    -0.812081042340E+03   -0.13300E-03   -0.99825E-04   824   0.665E-02    0.378E-01
DAV:  11    -0.812080934443E+03    0.10790E-03   -0.19820E-04   560   0.492E-02
   1 F= -.81208093E+03 E0= -.81208093E+03  d E =-.185247E-06  mag=     1.0000

  free  energy   TOTEN  =      -812.08093444 eV
  energy  without entropy=     -812.08093426  energy(sigma->0) =     -812.08093435
```

It started from PET-MAD's structure, slightly shaken. In 24 steps F fell by 0.31 eV, E0 ended at −812.0809 eV, and the largest force ended at 0.045 eV/Å. The cell's moment is 1.00 μB. The relaxation and the second sampling of k took 35 min of wall time on 16 CPU cores.

Its atoms are B 1 to 9, Al 10 to 11, S 12 to 27, Se 28 to 39 and Ag 40 to 59. These are the relaxed atoms nearest to the defect, and any others that moved far or hold much spin, with the moments that VASP found in their spheres.

| Atom | From the defect (Å) | Offset x, y, z (Å) | Moved (Å) | Moment (μB) |
|---|---|---|---|---|
| S23 | 1.54 | 0.91 0.25 −1.22 | 1.23 | 0.08 |
| S21 | 2.09 | 1.82 −0.99 0.24 | 0.36 | 0.00 |
| Ag59 | 2.09 | −0.39 2.05 0.12 | 0.82 | 0.07 |
| Se37 | 2.20 | −1.81 0.10 1.24 | 0.30 | 0.13 |
| B8 | 2.65 | 1.92 −0.09 1.83 | 0.28 | 0.00 |
| Ag57 | 2.93 | −0.47 −1.44 −2.51 | 1.19 | 0.00 |
| Ag51 | 3.07 | −2.47 0.75 −1.65 | 0.30 | 0.00 |
| S20 | 3.23 | 2.06 1.73 1.78 | 0.13 | 0.00 |
| Ag54 | 3.47 | 0.72 −3.36 0.45 | 0.03 | 0.00 |
| Ag56 | 3.57 | −0.54 −0.07 3.53 | 0.27 | 0.03 |
| Se36 | 3.68 | −1.81 −3.10 −0.78 | 0.21 | 0.02 |
| Ag52 | 3.71 | −1.70 −2.34 2.32 | 0.34 | 0.03 |
| Ag45 | 3.92 | 1.56 2.36 −2.71 | 0.26 | 0.01 |
| Ag58 | 4.02 | −3.28 2.23 0.66 | 0.48 | 0.01 |
| Ag53 | 4.05 | −1.55 2.38 2.89 | 0.32 | 0.02 |
| Se30 | 4.56 | 0.03 4.52 −0.61 | 0.32 | 0.02 |
| S14 | 4.79 | 3.73 −1.34 −2.70 | 0.38 | 0.01 |
| Se28 | 4.92 | −0.71 2.90 −3.91 | 0.37 | 0.01 |
| Ag55 | 5.52 | −0.44 −4.71 −2.84 | 0.89 | 0.01 |

These pairs are much closer than any of their kind in the perfect crystal: S–S at 2.13 Å.

VASP's levels round the last filled one were these, in eV.

```
 spin component 1
 k-point     1 :       0.2300   -0.2300    0.2500
  band No.  band energies     occupation
    206       3.7488      1.00000
    207       3.7722      1.00000
    208       3.8326      1.00000
    209       3.9775      1.00000
    210       4.0543      1.00000
    211       4.1525      1.00000
    212       5.6896      0.00000
    213       6.0063      0.00000
    214       6.2442      0.00000
    215       6.3620      0.00000
    216       6.4864      0.00000
    217       6.5982      0.00000
 spin component 2
 k-point     1 :       0.2300   -0.2300    0.2500
  band No.  band energies     occupation
    205       3.7217      1.00000
    206       3.7787      1.00000
    207       3.8001      1.00000
    208       3.9054      1.00000
    209       4.0510      1.00000
    210       4.1369      1.00000
    211       4.2852      0.00000
    212       5.7167      0.00000
    213       6.0267      0.00000
    214       6.2543      0.00000
    215       6.3746      0.00000
    216       6.4964      0.00000
```

The mean potential at the atoms differs from the perfect cell's so that +0.096 eV is added to each, and the perfect cell's highest filled level, 4.153 eV, is taken away. The shares are from VASP's projections on the atoms.

| Spin | Band | Level (eV) | Filling | Atoms spanned | Largest shares |
|---|---|---|---|---|---|
| up | 211 | 0.10 | 1.00 | 26.3 | Se37 7%, Ag55 7%, Se36 7% |
| up | 212 | 1.63 | 0.00 | 23.2 | Ag51 12%, S21 8%, S23 8% |
| down | 210 | 0.08 | 1.00 | 19.7 | Se37 12%, Se36 9%, Ag55 8% |
| down | 211 | 0.23 | 0.00 | 17.3 | Se37 15%, Ag59 11%, S23 8% |
| down | 212 | 1.66 | 0.00 | 23.6 | Ag51 12%, S23 8%, S21 8% |

The orbital that holds the hole, or part of it, spans 17.3 atoms and lies near the valence band's edge, so the hole has gone to the band. From this start the defect doesn't localise that carrier, so this isn't counted as a charge state of its own. The carrier is taken as free, which leaves out any weaker binding.

##### Charge −1

VASP printed this energy after each step of the relaxation, in eV, and then these last iterations.

```
   1 F= -.80586572E+03 E0= -.80586572E+03  d E =-.474557E-16  mag=     0.0002
   1 F= -.80670035E+03 E0= -.80670035E+03  d E =-.806700E+03  mag=    -0.0000
   2 F= -.80688170E+03 E0= -.80688170E+03  d E =-.806882E+03  mag=    -0.0000
   3 F= -.80699881E+03 E0= -.80699881E+03  d E =-.806999E+03  mag=     0.0001
   4 F= -.80710299E+03 E0= -.80710299E+03  d E =-.807103E+03  mag=    -0.0000
   5 F= -.80715646E+03 E0= -.80715646E+03  d E =-.807156E+03  mag=     0.0000
   6 F= -.80721065E+03 E0= -.80721065E+03  d E =-.807211E+03  mag=     0.0000
   7 F= -.80724224E+03 E0= -.80724224E+03  d E =-.807242E+03  mag=     0.0000
   8 F= -.80726823E+03 E0= -.80726823E+03  d E =-.807268E+03  mag=    -0.0000
   9 F= -.80729649E+03 E0= -.80729649E+03  d E =-.807296E+03  mag=     0.0000
  10 F= -.80733510E+03 E0= -.80733510E+03  d E =-.807335E+03  mag=     0.0000
  11 F= -.80741606E+03 E0= -.80741606E+03  d E =-.807416E+03  mag=    -0.0000
  12 F= -.80742430E+03 E0= -.80742430E+03  d E =-.807424E+03  mag=     0.0000
  13 F= -.80755409E+03 E0= -.80755409E+03  d E =-.807554E+03  mag=     0.0000
  14 F= -.80767506E+03 E0= -.80767506E+03  d E =-.807675E+03  mag=    -0.0000
  15 F= -.80749035E+03 E0= -.80749035E+03  d E =-.807490E+03  mag=     0.0000
  16 F= -.80777718E+03 E0= -.80777718E+03  d E =-.807777E+03  mag=    -0.0000
  17 F= -.80783204E+03 E0= -.80783204E+03  d E =-.807832E+03  mag=    -0.0000
  18 F= -.80784841E+03 E0= -.80784841E+03  d E =-.807848E+03  mag=    -0.0000
  19 F= -.80786079E+03 E0= -.80786079E+03  d E =-.807861E+03  mag=     0.0000
  20 F= -.80787330E+03 E0= -.80787330E+03  d E =-.807873E+03  mag=     0.0000
  21 F= -.80788409E+03 E0= -.80788409E+03  d E =-.807884E+03  mag=     0.0000
  22 F= -.80789544E+03 E0= -.80789544E+03  d E =-.807895E+03  mag=     0.0000
  23 F= -.80790732E+03 E0= -.80790732E+03  d E =-.807907E+03  mag=    -0.0000
  24 F= -.80791620E+03 E0= -.80791620E+03  d E =-.807916E+03  mag=     0.0000
  25 F= -.80792370E+03 E0= -.80792370E+03  d E =-.807924E+03  mag=     0.0000
  26 F= -.80793026E+03 E0= -.80793026E+03  d E =-.807930E+03  mag=    -0.0000
  27 F= -.80793591E+03 E0= -.80793591E+03  d E =-.807936E+03  mag=     0.0000
  28 F= -.80793940E+03 E0= -.80793940E+03  d E =-.807939E+03  mag=     0.0000
  29 F= -.80794577E+03 E0= -.80794577E+03  d E =-.807946E+03  mag=    -0.0000
  30 F= -.80795392E+03 E0= -.80795392E+03  d E =-.807954E+03  mag=     0.0000
  31 F= -.80795695E+03 E0= -.80795695E+03  d E =-.807957E+03  mag=    -0.0000
  32 F= -.80796550E+03 E0= -.80796550E+03  d E =-.807965E+03  mag=     0.0000
  33 F= -.80797586E+03 E0= -.80797586E+03  d E =-.807976E+03  mag=    -0.0000
  34 F= -.80798498E+03 E0= -.80798498E+03  d E =-.807985E+03  mag=     0.0000
  35 F= -.80796754E+03 E0= -.80796754E+03  d E =-.807968E+03  mag=    -0.0000
  36 F= -.80799668E+03 E0= -.80799668E+03  d E =-.807997E+03  mag=     0.0000
  37 F= -.80799867E+03 E0= -.80799867E+03  d E =-.807999E+03  mag=    -0.0000
  38 F= -.80800417E+03 E0= -.80800417E+03  d E =-.808004E+03  mag=     0.0000
  39 F= -.80799616E+03 E0= -.80799616E+03  d E =-.807996E+03  mag=     0.0000
  40 F= -.80801439E+03 E0= -.80801439E+03  d E =-.808014E+03  mag=    -0.0000
  41 F= -.80798302E+03 E0= -.80798302E+03  d E =-.807983E+03  mag=     0.0000
  42 F= -.80801069E+03 E0= -.80801069E+03  d E =-.808011E+03  mag=    -0.0000
  43 F= -.80801576E+03 E0= -.80801576E+03  d E =-.808016E+03  mag=    -0.0000
  44 F= -.80800162E+03 E0= -.80800162E+03  d E =-.808002E+03  mag=     0.0000
  45 F= -.80802250E+03 E0= -.80802250E+03  d E =-.808022E+03  mag=     0.0000
  46 F= -.80800030E+03 E0= -.80800030E+03  d E =-.808000E+03  mag=    -0.0000
  47 F= -.80800933E+03 E0= -.80800933E+03  d E =-.808009E+03  mag=     0.0000
  48 F= -.80798884E+03 E0= -.80798884E+03  d E =-.807989E+03  mag=     0.0000
  49 F= -.80801931E+03 E0= -.80801931E+03  d E =-.808019E+03  mag=     0.0000
  50 F= -.80801711E+03 E0= -.80801711E+03  d E =-.808017E+03  mag=     0.0000
   1 F= -.80801630E+03 E0= -.80801630E+03  d E =-.185649E-17  mag=    -0.0000

       N       E                     dE             d eps       ncg     rms          rms(c)
DAV:   1    -0.808079959212E+03   -0.80808E+03   -0.76269E+00   928   0.560E+00    0.232E+00
DAV:   2    -0.808021531690E+03    0.58428E-01   -0.28130E-01   912   0.164E+00    0.938E-01
DAV:   3    -0.808013692375E+03    0.78393E-02   -0.74250E-02   976   0.655E-01    0.505E-01
DAV:   4    -0.808016196552E+03   -0.25042E-02   -0.28738E-02  1072   0.382E-01    0.298E-01
DAV:   5    -0.808016382304E+03   -0.18575E-03   -0.27497E-03   976   0.133E-01    0.210E-01
DAV:   6    -0.808016295653E+03    0.86651E-04   -0.59859E-04   752   0.585E-02
   1 F= -.80801630E+03 E0= -.80801630E+03  d E =-.185649E-17  mag=    -0.0000

  free  energy   TOTEN  =      -808.01629565 eV
  energy  without entropy=     -808.01629565  energy(sigma->0) =     -808.01629565
```

It has 2 holes more than the nominal charges would give. It started from the perfect crystal's positions, with the bonds round one or two ions bent to hold the extra charge, slightly shaken. In 52 steps F fell by 2.15 eV, E0 ended at −808.0163 eV, and the largest force ended at 0.043 eV/Å. The cell's moment is 0.00 μB. The relaxation and the second sampling of k took 37 min of wall time on 16 CPU cores.

Its atoms are B 1 to 9, Al 10 to 11, S 12 to 27, Se 28 to 39 and Ag 40 to 59. These are the relaxed atoms nearest to the defect, and any others that moved far or hold much spin, with the moments that VASP found in their spheres.

| Atom | From the defect (Å) | Offset x, y, z (Å) | Moved (Å) | Moment (μB) |
|---|---|---|---|---|
| S23 | 1.49 | 0.83 0.29 −1.20 | 1.20 | 0.00 |
| S21 | 1.97 | 1.72 −0.92 0.29 | 0.30 | 0.00 |
| Ag51 | 2.23 | −1.65 −0.38 −1.44 | 1.75 | 0.00 |
| Ag59 | 2.30 | −0.12 2.29 0.04 | 0.47 | 0.00 |
| Se37 | 2.47 | −2.11 0.08 1.28 | 0.57 | 0.00 |
| B8 | 2.63 | 1.84 −0.03 1.88 | 0.26 | 0.00 |
| S20 | 3.24 | 2.03 1.79 1.79 | 0.15 | 0.00 |
| Ag56 | 3.55 | −0.60 0.25 3.48 | 0.40 | 0.00 |
| Ag58 | 3.62 | −3.04 1.95 −0.24 | 1.10 | 0.00 |
| Ag54 | 3.64 | 0.94 −3.47 0.57 | 0.29 | 0.00 |
| Se36 | 3.82 | −1.93 −3.21 −0.75 | 0.13 | 0.00 |
| Ag52 | 3.85 | −1.70 −2.24 2.63 | 0.06 | 0.00 |
| Ag53 | 3.86 | −1.92 2.40 2.34 | 0.99 | 0.00 |
| Ag45 | 3.89 | 1.44 2.44 −2.66 | 0.20 | 0.00 |
| S17 | 4.08 | 1.89 −0.77 3.53 | 0.30 | 0.00 |
| S14 | 4.73 | 3.67 −1.23 −2.73 | 0.39 | 0.00 |
| Ag50 | 4.84 | −2.00 0.79 −4.33 | 0.32 | 0.00 |
| Se32 | 4.92 | 1.63 −4.29 −1.78 | 0.39 | 0.00 |
| Se28 | 4.98 | −0.79 3.02 −3.88 | 0.31 | 0.00 |
| Ag42 | 6.55 | 0.16 5.83 2.99 | 0.31 | 0.00 |

These pairs are much closer than any of their kind in the perfect crystal: S–S at 2.12 Å.

VASP's levels round the last filled one were these, in eV. The second spin's were the same.

```
 spin component 1
 k-point     1 :       0.2300   -0.2300    0.2500
  band No.  band energies     occupation
    206       3.7269      1.00000
    207       3.7789      1.00000
    208       3.8583      1.00000
    209       3.9259      1.00000
    210       4.0826      1.00000
    211       4.2081      1.00000
    212       5.7880      0.00000
    213       6.0549      0.00000
    214       6.1890      0.00000
    215       6.3250      0.00000
    216       6.4552      0.00000
    217       6.5201      0.00000
```

The mean potential at the atoms differs from the perfect cell's so that +0.072 eV is added to each, and the perfect cell's highest filled level, 4.153 eV, is taken away. The shares are from VASP's projections on the atoms.

| Band | Level (eV) | Filling | Atoms spanned | Largest shares |
|---|---|---|---|---|
| 211 | 0.13 | 1.00 | 17.2 | Se37 17%, S23 7%, Se35 7% |
| 212 | 1.71 | 0.00 | 26 | Ag51 8%, S23 8%, S21 8% |

VASP's potentials at the atoms were these, in eV.

```
       1 -30.4881       2 -30.6517       3 -30.8728       4 -30.6504       5 -30.6974
       6 -30.5252       7 -30.7546       8 -30.7686       9 -30.6876      10 -79.2898
      11 -79.2899      12 -90.7382      13 -90.6316      14 -90.1714      15 -90.2164
      16 -90.4701      17 -90.5034      18 -90.7273      19 -90.6078      20 -90.6881
      21 -90.9891      22 -90.3209      23 -90.3951      24 -90.4095      25 -90.6828
      26 -90.7641      27 -90.7425      28 -57.9492      29 -57.6780      30 -57.5891
      31 -58.3272      32 -57.9602      33 -58.1443      34 -57.6710      35 -57.8194
      36 -57.6478      37 -57.5332      38 -58.1149      39 -57.8739      40 -78.8671
      41 -78.8902      42 -78.8738      43 -79.0134      44 -78.7698      45 -78.7997
      46 -79.1284      47 -78.7646      48 -78.9951      49 -79.4297      50 -78.8691
      51 -78.8503      52 -78.8905      53 -78.9642      54 -78.7768      55 -78.7492
      56 -78.7874      57 -78.7261      58 -79.0399      59 -78.7214
```

The point-charge model gives +0.145 eV for the images. Beyond 4.89 Å the 38 far atoms' potentials differ from the model's by +0.044 V, with a scatter of 0.075 V. So E_corr = 0.145 − (−1)(0.044) = +0.189 eV.

E_defect − E_perfect = −808.0163 − (−821.2556) = 13.239 eV.

With the second sampling of k the same atoms gave this.

```
   1 F= -.80815565E+03 E0= -.80815565E+03  d E =-.222643E-21  mag=     0.0000
```

There the difference is −808.1557 − (−821.4370) = 13.281 eV. The error bar is √(0.042² + 0.075² + 0.007²), which is rounded to 0.09 eV.

Against the pure elements, with E_F = 0, E_f = 13.239 + (0.189) + (−7.321) + (−1)(3.940) = 2.17 ± 0.09 eV. It becomes 2.17 + (−0.61) = 1.56 eV when S-rich and 2.17 + (−0.45) = 1.72 eV when S-poor.

##### Charge −1, another start, from the atoms of charge −2

VASP printed this energy after each step of the relaxation, in eV, and then these last iterations.

```
   1 F= -.80735381E+03 E0= -.80735381E+03  d E =-.347976E-08
   1 F= -.80738862E+03 E0= -.80738862E+03  d E =-.807389E+03
   2 F= -.80739900E+03 E0= -.80739900E+03  d E =-.807399E+03
   3 F= -.80740328E+03 E0= -.80740328E+03  d E =-.807403E+03
   4 F= -.80739863E+03 E0= -.80739863E+03  d E =-.807399E+03
   5 F= -.80741020E+03 E0= -.80741020E+03  d E =-.807410E+03
   6 F= -.80741225E+03 E0= -.80741225E+03  d E =-.807412E+03
   7 F= -.80741719E+03 E0= -.80741719E+03  d E =-.807417E+03
   8 F= -.80741405E+03 E0= -.80741405E+03  d E =-.807414E+03
   9 F= -.80742902E+03 E0= -.80742902E+03  d E =-.807429E+03
  10 F= -.80743158E+03 E0= -.80743158E+03  d E =-.807432E+03
  11 F= -.80744102E+03 E0= -.80744102E+03  d E =-.807441E+03
  12 F= -.80743687E+03 E0= -.80743687E+03  d E =-.807437E+03
  13 F= -.80745278E+03 E0= -.80745278E+03  d E =-.807453E+03
  14 F= -.80745620E+03 E0= -.80745620E+03  d E =-.807456E+03
  15 F= -.80746288E+03 E0= -.80746288E+03  d E =-.807463E+03
  16 F= -.80746969E+03 E0= -.80746969E+03  d E =-.807470E+03
  17 F= -.80747925E+03 E0= -.80747925E+03  d E =-.807479E+03
  18 F= -.80748437E+03 E0= -.80748437E+03  d E =-.807484E+03
  19 F= -.80749675E+03 E0= -.80749675E+03  d E =-.807497E+03
  20 F= -.80751151E+03 E0= -.80751151E+03  d E =-.807512E+03
  21 F= -.80754169E+03 E0= -.80754169E+03  d E =-.807542E+03
  22 F= -.80758578E+03 E0= -.80758578E+03  d E =-.807586E+03
  23 F= -.80759935E+03 E0= -.80759935E+03  d E =-.807599E+03
  24 F= -.80765058E+03 E0= -.80765058E+03  d E =-.807651E+03
  25 F= -.80767884E+03 E0= -.80767884E+03  d E =-.807679E+03
  26 F= -.80771482E+03 E0= -.80771482E+03  d E =-.807715E+03
  27 F= -.80773948E+03 E0= -.80773948E+03  d E =-.807739E+03
  28 F= -.80775844E+03 E0= -.80775844E+03  d E =-.807758E+03
  29 F= -.80776941E+03 E0= -.80776941E+03  d E =-.807769E+03
  30 F= -.80777901E+03 E0= -.80777901E+03  d E =-.807779E+03
  31 F= -.80777937E+03 E0= -.80777937E+03  d E =-.807779E+03
  32 F= -.80778877E+03 E0= -.80778877E+03  d E =-.807789E+03
  33 F= -.80778945E+03 E0= -.80778945E+03  d E =-.807789E+03
  34 F= -.80779289E+03 E0= -.80779289E+03  d E =-.807793E+03
  35 F= -.80778644E+03 E0= -.80778644E+03  d E =-.807786E+03
  36 F= -.80779659E+03 E0= -.80779659E+03  d E =-.807797E+03
   1 F= -.80779720E+03 E0= -.80779720E+03  d E =-.170414E-22

       N       E                     dE             d eps       ncg     rms          rms(c)
DAV:   1    -0.807953639644E+03   -0.80795E+03   -0.26059E+01   464   0.104E+01    0.360E+00
DAV:   2    -0.807788173501E+03    0.16547E+00   -0.81084E-01   456   0.345E+00    0.169E+00
DAV:   3    -0.807787534296E+03    0.63920E-03   -0.17673E-01   496   0.108E+00    0.936E-01
DAV:   4    -0.807795947576E+03   -0.84133E-02   -0.50023E-02   528   0.542E-01    0.461E-01
DAV:   5    -0.807797148485E+03   -0.12009E-02   -0.53236E-03   480   0.257E-01    0.309E-01
DAV:   6    -0.807797195648E+03   -0.47163E-04   -0.10013E-03   472   0.868E-02
   1 F= -.80779720E+03 E0= -.80779720E+03  d E =-.170414E-22

  free  energy   TOTEN  =      -807.79719565 eV
  energy  without entropy=     -807.79719565  energy(sigma->0) =     -807.79719565
```

It has 2 holes more than the nominal charges would give. It started from an earlier relaxed structure of charge −2, whose atoms had ended in other places. In 38 steps F fell by 0.44 eV, E0 ended at −807.7972 eV, and the largest force ended at 0.021 eV/Å. Its electrons are even in number, and this run had no unpaired spins. The relaxation and the second sampling of k took 27 min of wall time on 16 CPU cores.

Its atoms are B 1 to 9, Al 10 to 11, S 12 to 27, Se 28 to 39 and Ag 40 to 59. These are the relaxed atoms nearest to the defect, and any others that moved far.

| Atom | From the defect (Å) | Offset x, y, z (Å) | Moved (Å) |
|---|---|---|---|
| Ag59 | 1.61 | 0.75 1.40 −0.24 | 1.18 |
| Se37 | 1.93 | −1.43 0.50 1.19 | 0.41 |
| S21 | 2.19 | 1.99 −0.80 0.45 | 0.49 |
| S23 | 2.22 | −0.10 0.18 −2.21 | 0.64 |
| B8 | 2.90 | 2.02 −0.10 2.08 | 0.19 |
| Ag51 | 3.10 | −2.50 0.84 −1.63 | 0.29 |
| Ag52 | 3.34 | −2.45 −1.77 1.41 | 1.55 |
| Ag54 | 3.39 | 1.15 −3.15 0.53 | 0.52 |
| S20 | 3.43 | 2.20 1.74 1.97 | 0.12 |
| Ag57 | 3.49 | −0.37 −2.26 −2.63 | 0.35 |
| Ag56 | 3.72 | −0.92 −0.24 3.60 | 0.64 |
| Se36 | 3.87 | −1.86 −3.33 −0.68 | 0.20 |
| Ag45 | 3.99 | 1.15 2.48 −2.90 | 0.21 |
| Ag58 | 4.04 | −3.30 2.21 0.73 | 0.49 |
| Se30 | 4.21 | 0.08 4.09 −0.98 | 0.86 |
| Ag50 | 4.53 | −1.18 1.10 −4.24 | 0.90 |
| Se39 | 5.34 | 0.39 2.43 4.73 | 0.31 |
| Ag40 | 5.39 | −1.98 −2.85 4.13 | 1.33 |
| Ag41 | 5.51 | 5.01 1.20 −1.96 | 0.50 |
| Se35 | 5.84 | −3.89 −3.63 2.41 | 0.44 |
| S16 | 5.84 | 2.02 −1.84 −5.17 | 0.33 |
| Ag55 | 5.97 | −0.41 −5.20 −2.90 | 0.45 |
| Se28 | 6.04 | −1.78 3.52 −4.57 | 1.05 |
| Ag49 | 6.06 | −1.75 −5.80 −0.04 | 0.31 |

VASP's levels round the last filled one were these, in eV.

```
 k-point     1 :       0.2300   -0.2300    0.2500
  band No.  band energies     occupation
    206       3.6858      2.00000
    207       3.7771      2.00000
    208       3.8828      2.00000
    209       4.0041      2.00000
    210       4.0720      2.00000
    211       4.2079      2.00000
    212       4.4908      0.00000
    213       5.8700      0.00000
    214       6.1054      0.00000
    215       6.2904      0.00000
    216       6.5526      0.00000
    217       6.6619      0.00000
```

The mean potential at the atoms differs from the perfect cell's so that +0.065 eV is added to each, and the perfect cell's highest filled level, 4.153 eV, is taken away. The shares are from VASP's projections on the atoms.

| Band | Level (eV) | Filling | Atoms spanned | Largest shares |
|---|---|---|---|---|
| 211 | 0.12 | 1.00 | 28.3 | Se29 7%, Se34 6%, S23 6% |
| 212 | 0.40 | 0.00 | 15.5 | S23 13%, Ag59 12%, Se39 10% |

VASP's potentials at the atoms were these, in eV.

```
       1 -30.3503       2 -30.6404       3 -31.0872       4 -30.6138       5 -30.6166
       6 -30.6858       7 -30.5743       8 -30.4003       9 -30.6704      10 -79.3685
      11 -79.2850      12 -90.9545      13 -90.7615      14 -90.0601      15 -90.1182
      16 -90.4545      17 -90.2026      18 -90.5714      19 -90.7917      20 -90.6876
      21 -89.9047      22 -90.1763      23 -89.9085      24 -90.4512      25 -90.9910
      26 -90.3109      27 -90.4162      28 -57.7487      29 -57.7917      30 -57.9546
      31 -58.1562      32 -58.1410      33 -57.9454      34 -57.7944      35 -58.0569
      36 -57.8324      37 -57.9390      38 -57.9668      39 -58.1872      40 -78.7607
      41 -78.6631      42 -78.8974      43 -78.7672      44 -78.9395      45 -78.9163
      46 -79.2919      47 -78.9112      48 -79.0497      49 -79.3922      50 -79.0214
      51 -78.7075      52 -78.9082      53 -79.1098      54 -78.7953      55 -78.7698
      56 -78.9844      57 -78.7324      58 -79.1085      59 -79.2599
```

The point-charge model gives +0.145 eV for the images. Beyond 4.89 Å the 38 far atoms' potentials differ from the model's by +0.053 V, with a scatter of 0.144 V. So E_corr = 0.145 − (−1)(0.053) = +0.198 eV.

E_defect − E_perfect = −807.7972 − (−821.2556) = 13.458 eV.

With the second sampling of k the same atoms gave this.

```
   1 F= -.80766361E+03 E0= -.80766361E+03  d E =-.751533E-07
```

There the difference is −807.6636 − (−821.4370) = 13.773 eV. The error bar is √(0.315² + 0.144² + 0.001²), which is rounded to 0.35 eV.

Against the pure elements, with E_F = 0, E_f = 13.458 + (0.198) + (−7.321) + (−1)(3.940) = 2.40 ± 0.35 eV. It becomes 2.40 + (−0.61) = 1.78 eV when S-rich and 2.40 + (−0.45) = 1.94 eV when S-poor. The first start shown for this charge has a formation energy lower by 0.228 eV, and that one counts.

##### Charge −2, from the atoms of charge −1

VASP printed this energy after each step of the relaxation, in eV, and then these last iterations.

```
   1 F= -.80224002E+03 E0= -.80224002E+03  d E =-.700869E-07  mag=     1.0000
   1 F= -.80238215E+03 E0= -.80238215E+03  d E =-.802382E+03  mag=     1.0000
   2 F= -.80253116E+03 E0= -.80253116E+03  d E =-.802531E+03  mag=     1.0000
   3 F= -.80271462E+03 E0= -.80271462E+03  d E =-.802715E+03  mag=     1.0000
   4 F= -.80287117E+03 E0= -.80287117E+03  d E =-.802871E+03  mag=     1.0000
   5 F= -.80290404E+03 E0= -.80290404E+03  d E =-.802904E+03  mag=     1.0000
   6 F= -.80292566E+03 E0= -.80292566E+03  d E =-.802926E+03  mag=     1.0000
   7 F= -.80294187E+03 E0= -.80294187E+03  d E =-.802942E+03  mag=     1.0000
   8 F= -.80296045E+03 E0= -.80296045E+03  d E =-.802960E+03  mag=     1.0000
   9 F= -.80297219E+03 E0= -.80297219E+03  d E =-.802972E+03  mag=     1.0000
  10 F= -.80298998E+03 E0= -.80298998E+03  d E =-.802990E+03  mag=     1.0000
  11 F= -.80300356E+03 E0= -.80300356E+03  d E =-.803004E+03  mag=     1.0000
  12 F= -.80301456E+03 E0= -.80301456E+03  d E =-.803015E+03  mag=     1.0000
  13 F= -.80302173E+03 E0= -.80302173E+03  d E =-.803022E+03  mag=     1.0000
  14 F= -.80303072E+03 E0= -.80303072E+03  d E =-.803031E+03  mag=     1.0000
  15 F= -.80304433E+03 E0= -.80304433E+03  d E =-.803044E+03  mag=     1.0000
  16 F= -.80305842E+03 E0= -.80305842E+03  d E =-.803058E+03  mag=     1.0000
  17 F= -.80310137E+03 E0= -.80310137E+03  d E =-.803101E+03  mag=     1.0000
  18 F= -.80301734E+03 E0= -.80301734E+03  d E =-.803017E+03  mag=     1.0000
  19 F= -.80312455E+03 E0= -.80312455E+03  d E =-.803125E+03  mag=     1.0000
  20 F= -.80313700E+03 E0= -.80313700E+03  d E =-.803137E+03  mag=     1.0000
  21 F= -.80313792E+03 E0= -.80313792E+03  d E =-.803138E+03  mag=     1.0000
  22 F= -.80314560E+03 E0= -.80314560E+03  d E =-.803146E+03  mag=     1.0000
  23 F= -.80314959E+03 E0= -.80314959E+03  d E =-.803150E+03  mag=     1.0000
  24 F= -.80315461E+03 E0= -.80315461E+03  d E =-.803155E+03  mag=     1.0000
  25 F= -.80315408E+03 E0= -.80315408E+03  d E =-.803154E+03  mag=     1.0000
  26 F= -.80316069E+03 E0= -.80316069E+03  d E =-.803161E+03  mag=     1.0000
  27 F= -.80316245E+03 E0= -.80316245E+03  d E =-.803162E+03  mag=     1.0000
  28 F= -.80316280E+03 E0= -.80316280E+03  d E =-.803163E+03  mag=     1.0000
  29 F= -.80316515E+03 E0= -.80316515E+03  d E =-.803165E+03  mag=     1.0000
   1 F= -.80316594E+03 E0= -.80316594E+03  d E =-.340179E-22  mag=     1.0000

       N       E                     dE             d eps       ncg     rms          rms(c)
DAV:   1    -0.803311294454E+03   -0.80331E+03   -0.18146E+01   928   0.855E+00    0.332E+00
DAV:   2    -0.803168903642E+03    0.14239E+00   -0.64791E-01   912   0.247E+00    0.145E+00
DAV:   3    -0.803159546526E+03    0.93571E-02   -0.15713E-01   984   0.862E-01    0.775E-01
DAV:   4    -0.803165580130E+03   -0.60336E-02   -0.45510E-02  1104   0.428E-01    0.422E-01
DAV:   5    -0.803165931338E+03   -0.35121E-03   -0.36015E-03   976   0.149E-01    0.279E-01
DAV:   6    -0.803165940512E+03   -0.91741E-05   -0.10297E-03   848   0.638E-02
   1 F= -.80316594E+03 E0= -.80316594E+03  d E =-.340179E-22  mag=     1.0000

  free  energy   TOTEN  =      -803.16594051 eV
  energy  without entropy=     -803.16594051  energy(sigma->0) =     -803.16594051
```

It has 1 hole more than the nominal charges would give. It started from an earlier relaxed structure of charge −1, whose atoms had ended in other places. In 31 steps F fell by 0.93 eV, E0 ended at −803.1659 eV, and the largest force ended at 0.033 eV/Å. The cell's moment is 1.00 μB. The relaxation and the second sampling of k took 28 min of wall time on 16 CPU cores.

Its atoms are B 1 to 9, Al 10 to 11, S 12 to 27, Se 28 to 39 and Ag 40 to 59. These are the relaxed atoms nearest to the defect, and any others that moved far or hold much spin, with the moments that VASP found in their spheres.

| Atom | From the defect (Å) | Offset x, y, z (Å) | Moved (Å) | Moment (μB) |
|---|---|---|---|---|
| Ag59 | 1.49 | −0.01 1.48 −0.18 | 1.08 | 0.06 |
| S21 | 1.89 | 1.77 −0.57 0.34 | 0.42 | 0.06 |
| Se37 | 2.38 | −1.98 0.08 1.32 | 0.43 | 0.02 |
| S23 | 2.46 | −0.01 0.18 −2.45 | 0.88 | 0.23 |
| Ag51 | 2.64 | −2.23 −0.20 −1.39 | 1.31 | 0.02 |
| B8 | 2.81 | 1.99 0.01 1.99 | 0.23 | 0.00 |
| Ag54 | 3.19 | 1.09 −2.96 0.48 | 0.55 | 0.01 |
| S20 | 3.48 | 2.18 1.86 1.98 | 0.16 | 0.01 |
| Ag57 | 3.54 | −0.35 −2.36 −2.62 | 0.27 | 0.01 |
| Ag56 | 3.56 | −0.47 −0.03 3.53 | 0.22 | 0.02 |
| Ag52 | 3.73 | −1.63 −2.37 2.37 | 0.37 | 0.00 |
| Ag53 | 3.74 | −1.47 2.38 2.49 | 0.72 | 0.02 |
| Ag58 | 3.77 | −3.09 2.15 0.15 | 0.69 | 0.00 |
| Se36 | 3.89 | −1.99 −3.27 −0.68 | 0.13 | 0.00 |
| Se30 | 4.30 | 0.00 4.24 −0.77 | 0.67 | 0.03 |
| Ag50 | 4.58 | −1.83 0.86 −4.11 | 0.52 | 0.07 |
| S14 | 4.62 | 3.70 −1.13 −2.53 | 0.34 | 0.00 |
| Se32 | 4.92 | 1.64 −4.33 −1.67 | 0.30 | 0.00 |
| Se39 | 5.23 | 0.39 2.32 4.67 | 0.35 | 0.10 |
| Se28 | 5.56 | −1.10 3.40 −4.26 | 0.32 | 0.02 |
| S16 | 5.81 | 2.07 −1.82 −5.11 | 0.34 | 0.00 |
| Ag55 | 6.11 | −0.51 −5.33 −2.94 | 0.30 | 0.00 |
| Ag42 | 6.68 | 0.08 5.90 3.14 | 0.46 | 0.00 |
| Ag43 | 7.27 | 5.84 2.43 3.58 | 0.43 | 0.00 |

VASP's levels round the last filled one were these, in eV.

```
 spin component 1
 k-point     1 :       0.2300   -0.2300    0.2500
  band No.  band energies     occupation
    207       3.8354      1.00000
    208       3.8926      1.00000
    209       3.9777      1.00000
    210       4.0439      1.00000
    211       4.1615      1.00000
    212       4.2872      1.00000
    213       5.9032      0.00000
    214       6.1092      0.00000
    215       6.1895      0.00000
    216       6.4310      0.00000
    217       6.5291      0.00000
    218       6.6501      0.00000
 spin component 2
 k-point     1 :       0.2300   -0.2300    0.2500
  band No.  band energies     occupation
    206       3.7975      1.00000
    207       3.8578      1.00000
    208       3.9426      1.00000
    209       3.9960      1.00000
    210       4.0851      1.00000
    211       4.2396      1.00000
    212       4.6341      0.00000
    213       5.9169      0.00000
    214       6.1154      0.00000
    215       6.2012      0.00000
    216       6.4460      0.00000
    217       6.5377      0.00000
```

The mean potential at the atoms differs from the perfect cell's so that +0.044 eV is added to each, and the perfect cell's highest filled level, 4.153 eV, is taken away. The shares are from VASP's projections on the atoms.

| Spin | Band | Level (eV) | Filling | Atoms spanned | Largest shares |
|---|---|---|---|---|---|
| up | 212 | 0.18 | 1.00 | 16.1 | S23 14%, Se39 11%, Ag59 8% |
| up | 213 | 1.79 | 0.00 | 30.9 | B3 9%, Ag58 6%, Ag52 5% |
| down | 211 | 0.13 | 1.00 | 19 | Se39 11%, S23 10%, Se29 9% |
| down | 212 | 0.52 | 0.00 | 10 | S23 24%, Se39 11%, Ag50 11% |

VASP's potentials at the atoms were these, in eV.

```
       1 -30.5263       2 -30.7743       3 -31.0080       4 -30.6812       5 -30.7896
       6 -30.6285       7 -30.7926       8 -30.3109       9 -30.5288      10 -79.3829
      11 -79.2982      12 -90.8517      13 -90.7247      14 -90.1839      15 -90.1993
      16 -90.5866      17 -90.3908      18 -90.7278      19 -90.6063      20 -90.3817
      21 -89.4489      22 -90.3738      23 -89.6785      24 -90.3606      25 -90.8441
      26 -90.7660      27 -90.6836      28 -57.6523      29 -57.6444      30 -57.7861
      31 -58.3725      32 -58.0046      33 -58.2141      34 -57.7663      35 -57.9385
      36 -57.6342      37 -57.7066      38 -57.9310      39 -57.8957      40 -78.9295
      41 -78.9175      42 -78.8828      43 -79.1198      44 -78.7837      45 -78.5375
      46 -79.4900      47 -78.8781      48 -79.0136      49 -79.3827      50 -78.9169
      51 -78.9418      52 -79.0326      53 -78.8810      54 -78.6002      55 -78.7753
      56 -78.9324      57 -78.5371      58 -78.9829      59 -78.6956
```

The point-charge model gives +0.580 eV for the images. Beyond 4.89 Å the 39 far atoms' potentials differ from the model's by +0.036 V, with a scatter of 0.085 V. So E_corr = 0.580 − (−2)(0.036) = +0.651 eV.

E_defect − E_perfect = −803.1659 − (−821.2556) = 18.090 eV.

With the second sampling of k the same atoms gave this.

```
   1 F= -.80327944E+03 E0= -.80327944E+03  d E =-.491030E-16  mag=     1.0000
```

There the difference is −803.2794 − (−821.4370) = 18.158 eV. The error bar is √(0.068² + 0.170² + 0.001²), which is rounded to 0.18 eV.

Against the pure elements, with E_F = 0, E_f = 18.090 + (0.651) + (−7.321) + (−2)(3.940) = 3.54 ± 0.18 eV. It becomes 3.54 + (−0.61) = 2.93 eV when S-rich and 3.54 + (−0.45) = 3.09 eV when S-poor.

Another start, from the atoms of charge −3, ended at nearly the same energy, in 10 min of wall time on 16 CPU cores.

```
1 F= -.80316550E+03 E0= -.80316550E+03  d E =-.116098E-20  mag=     1.0000
```

##### Charge −2, another start

VASP printed this energy after each step of the relaxation, in eV, and then these last iterations.

```
   1 F= -.80146529E+03 E0= -.80146529E+03  d E =-.367907E-23  mag=     1.0000
   1 F= -.80239463E+03 E0= -.80239463E+03  d E =-.802395E+03  mag=     0.9994
   2 F= -.80263264E+03 E0= -.80263264E+03  d E =-.802633E+03  mag=     0.9992
   3 F= -.80277487E+03 E0= -.80277487E+03  d E =-.802775E+03  mag=     1.0000
   4 F= -.80283269E+03 E0= -.80283269E+03  d E =-.802833E+03  mag=     1.0001
   5 F= -.80287330E+03 E0= -.80287330E+03  d E =-.802873E+03  mag=     0.9994
   6 F= -.80290105E+03 E0= -.80290105E+03  d E =-.802901E+03  mag=     0.9998
   7 F= -.80292453E+03 E0= -.80292453E+03  d E =-.802925E+03  mag=     1.0002
   8 F= -.80296019E+03 E0= -.80296019E+03  d E =-.802960E+03  mag=     1.0001
   9 F= -.80292374E+03 E0= -.80292374E+03  d E =-.802924E+03  mag=     0.9999
  10 F= -.80299603E+03 E0= -.80299603E+03  d E =-.802996E+03  mag=     0.9999
  11 F= -.80302699E+03 E0= -.80302699E+03  d E =-.803027E+03  mag=     1.0000
  12 F= -.80303635E+03 E0= -.80303635E+03  d E =-.803036E+03  mag=     1.0000
  13 F= -.80304314E+03 E0= -.80304314E+03  d E =-.803043E+03  mag=     1.0000
  14 F= -.80304692E+03 E0= -.80304692E+03  d E =-.803047E+03  mag=     0.9999
  15 F= -.80304994E+03 E0= -.80304994E+03  d E =-.803050E+03  mag=     1.0000
  16 F= -.80305265E+03 E0= -.80305265E+03  d E =-.803053E+03  mag=     1.0000
  17 F= -.80305482E+03 E0= -.80305482E+03  d E =-.803055E+03  mag=     1.0000
  18 F= -.80305626E+03 E0= -.80305626E+03  d E =-.803056E+03  mag=     1.0000
   1 F= -.80305795E+03 E0= -.80305795E+03  d E =-.210345E-26  mag=     1.0000
   1 F= -.80299556E+03 E0= -.80299556E+03  d E =-.161562E-20  mag=     1.0000
   1 F= -.80305846E+03 E0= -.80305846E+03  d E =-.412862E-27  mag=     1.0000

       N       E                     dE             d eps       ncg     rms          rms(c)
...
DAV:   7    -0.803061670334E+03    0.20237E-01   -0.17492E-01  1040   0.186E+00    0.141E+00
DAV:   8    -0.803058650661E+03    0.30197E-02   -0.63462E-02   968   0.962E-01    0.760E-01
DAV:   9    -0.803058805022E+03   -0.15436E-03   -0.79800E-03   952   0.217E-01    0.670E-01
DAV:  10    -0.803058503819E+03    0.30120E-03   -0.12359E-03  1024   0.149E-01    0.443E-01
DAV:  11    -0.803058490009E+03    0.13810E-04   -0.27454E-03  1120   0.117E-01    0.171E-01
DAV:  12    -0.803058457622E+03    0.32387E-04   -0.56597E-04   640   0.601E-02
   1 F= -.80305846E+03 E0= -.80305846E+03  d E =-.412862E-27  mag=     1.0000

  free  energy   TOTEN  =      -803.05845762 eV
  energy  without entropy=     -803.05845762  energy(sigma->0) =     -803.05845762
```

It has 1 hole more than the nominal charges would give. It started from the perfect crystal's positions, with the bonds round one or two ions bent to hold the extra charge, slightly shaken. In 22 steps F fell by 1.59 eV, E0 ended at −803.0585 eV, and the largest force ended at 0.043 eV/Å. The cell's moment is 1.00 μB. The relaxation and the second sampling of k took 23 min of wall time on 16 CPU cores.

Its atoms are B 1 to 9, Al 10 to 11, S 12 to 27, Se 28 to 39 and Ag 40 to 59. These are the relaxed atoms nearest to the defect, and any others that moved far or hold much spin, with the moments that VASP found in their spheres.

| Atom | From the defect (Å) | Offset x, y, z (Å) | Moved (Å) | Moment (μB) |
|---|---|---|---|---|
| Ag59 | 1.64 | −0.08 1.64 −0.03 | 0.91 | 0.07 |
| S21 | 2.01 | 1.89 −0.62 0.30 | 0.49 | 0.03 |
| S23 | 2.24 | −0.27 0.22 −2.21 | 0.60 | 0.23 |
| Se37 | 2.29 | −1.91 0.17 1.27 | 0.38 | 0.06 |
| B8 | 2.81 | 2.02 −0.04 1.95 | 0.25 | 0.00 |
| Ag54 | 3.06 | 0.93 −2.90 0.34 | 0.54 | 0.00 |
| Ag51 | 3.16 | −2.67 0.77 −1.50 | 0.30 | 0.01 |
| Ag57 | 3.42 | −0.32 −2.28 −2.52 | 0.39 | 0.01 |
| S20 | 3.46 | 2.19 1.82 1.96 | 0.14 | 0.01 |
| Ag52 | 3.52 | −1.60 −2.35 2.08 | 0.62 | 0.01 |
| Ag56 | 3.56 | −0.55 −0.16 3.51 | 0.33 | 0.02 |
| Ag45 | 3.84 | 0.98 2.38 −2.85 | 0.35 | 0.01 |
| Se36 | 3.86 | −1.91 −3.30 −0.63 | 0.13 | 0.00 |
| Ag53 | 3.91 | −1.40 2.36 2.79 | 0.41 | 0.02 |
| Ag58 | 4.11 | −3.17 2.52 0.66 | 0.34 | 0.00 |
| Se30 | 4.32 | 0.08 4.24 −0.81 | 0.66 | 0.02 |
| Ag50 | 4.64 | −1.68 0.84 −4.24 | 0.48 | 0.07 |
| S14 | 4.64 | 3.71 −1.18 −2.53 | 0.34 | 0.00 |
| Ag41 | 5.42 | 4.96 1.21 −1.81 | 0.39 | 0.00 |
| Se28 | 5.63 | −1.19 3.40 −4.33 | 0.44 | 0.03 |
| S16 | 5.84 | 2.09 −1.87 −5.12 | 0.34 | 0.00 |
| Ag55 | 6.05 | −0.43 −5.22 −3.02 | 0.47 | 0.00 |
| Ag43 | 7.25 | 5.86 2.35 3.57 | 0.44 | 0.00 |

VASP's levels round the last filled one were these, in eV.

```
 spin component 1
 k-point     1 :       0.2300   -0.2300    0.2500
  band No.  band energies     occupation
    207       3.8427      1.00000
    208       3.9227      1.00000
    209       3.9751      1.00000
    210       4.0321      1.00000
    211       4.2087      1.00000
    212       4.3229      1.00000
    213       5.8536      0.00000
    214       6.1295      0.00000
    215       6.2335      0.00000
    216       6.4435      0.00000
    217       6.5617      0.00000
    218       6.6337      0.00000
 spin component 2
 k-point     1 :       0.2300   -0.2300    0.2500
  band No.  band energies     occupation
    206       3.7724      1.00000
    207       3.8809      1.00000
    208       3.9769      1.00000
    209       4.0338      1.00000
    210       4.0873      1.00000
    211       4.2698      1.00000
    212       4.6805      0.00000
    213       5.8652      0.00000
    214       6.1375      0.00000
    215       6.2461      0.00000
    216       6.4544      0.00000
    217       6.5707      0.00000
```

The mean potential at the atoms differs from the perfect cell's so that +0.042 eV is added to each, and the perfect cell's highest filled level, 4.153 eV, is taken away. The shares are from VASP's projections on the atoms.

| Spin | Band | Level (eV) | Filling | Atoms spanned | Largest shares |
|---|---|---|---|---|---|
| up | 212 | 0.21 | 1.00 | 15.8 | S23 15%, Se39 10%, Ag59 8% |
| up | 213 | 1.74 | 0.00 | 24.8 | B3 13%, Ag46 7%, Ag58 7% |
| down | 211 | 0.16 | 1.00 | 18.3 | Se29 12%, Se39 9%, S23 8% |
| down | 212 | 0.57 | 0.00 | 9.5 | S23 24%, Ag50 12%, Ag59 11% |

VASP's potentials at the atoms were these, in eV.

```
       1 -30.4682       2 -30.7980       3 -31.0442       4 -30.6608       5 -30.7451
       6 -30.7175       7 -30.7174       8 -30.1971       9 -30.5758      10 -79.4169
      11 -79.3760      12 -90.9061      13 -90.7410      14 -90.1746      15 -90.1658
      16 -90.6350      17 -90.3203      18 -90.8169      19 -90.6960      20 -90.3860
      21 -89.2171      22 -90.2850      23 -89.6193      24 -90.3847      25 -90.9251
      26 -90.6307      27 -90.5445      28 -57.6791      29 -57.6973      30 -57.7840
      31 -58.3700      32 -58.1218      33 -58.1744      34 -57.7804      35 -57.9589
      36 -57.7547      37 -57.6052      38 -57.9542      39 -57.9808      40 -78.8620
      41 -78.9039      42 -78.9642      43 -79.1262      44 -78.8289      45 -78.6059
      46 -79.5487      47 -78.8646      48 -79.0029      49 -79.4019      50 -78.9661
      51 -78.7510      52 -78.9733      53 -78.8382      54 -78.6476      55 -78.7899
      56 -78.8528      57 -78.5864      58 -78.9842      59 -78.6814
```

The point-charge model gives +0.580 eV for the images. Beyond 4.89 Å the 39 far atoms' potentials differ from the model's by +0.053 V, with a scatter of 0.088 V. So E_corr = 0.580 − (−2)(0.053) = +0.686 eV.

E_defect − E_perfect = −803.0585 − (−821.2556) = 18.197 eV.

With the second sampling of k the same atoms gave this.

```
   1 F= -.80320836E+03 E0= -.80320836E+03  d E =-.331820E-22  mag=     1.0000
```

There the difference is −803.2084 − (−821.4370) = 18.229 eV. The error bar is √(0.031² + 0.176² + 0.001²), which is rounded to 0.18 eV.

Against the pure elements, with E_F = 0, E_f = 18.197 + (0.686) + (−7.321) + (−2)(3.940) = 3.68 ± 0.18 eV. It becomes 3.68 + (−0.61) = 3.07 eV when S-rich and 3.68 + (−0.45) = 3.23 eV when S-poor. The first start shown for this charge has a formation energy lower by 0.143 eV, and that one counts.

##### Charge −3, from the atoms of charge −2

VASP printed this energy after each step of the relaxation, in eV, and then these last iterations.

```
   1 F= -.79830353E+03 E0= -.79830353E+03  d E =-.174723E-22
   1 F= -.79836143E+03 E0= -.79836143E+03  d E =-.798361E+03
   2 F= -.79837394E+03 E0= -.79837394E+03  d E =-.798374E+03
   3 F= -.79838089E+03 E0= -.79838089E+03  d E =-.798381E+03
   4 F= -.79838713E+03 E0= -.79838713E+03  d E =-.798387E+03
   5 F= -.79839334E+03 E0= -.79839334E+03  d E =-.798393E+03
   6 F= -.79841051E+03 E0= -.79841051E+03  d E =-.798411E+03
   7 F= -.79842169E+03 E0= -.79842169E+03  d E =-.798422E+03
   8 F= -.79844617E+03 E0= -.79844617E+03  d E =-.798446E+03
   9 F= -.79847394E+03 E0= -.79847394E+03  d E =-.798474E+03
  10 F= -.79850421E+03 E0= -.79850421E+03  d E =-.798504E+03
  11 F= -.79852470E+03 E0= -.79852470E+03  d E =-.798525E+03
  12 F= -.79853961E+03 E0= -.79853961E+03  d E =-.798540E+03
  13 F= -.79854777E+03 E0= -.79854777E+03  d E =-.798548E+03
  14 F= -.79855130E+03 E0= -.79855130E+03  d E =-.798551E+03
  15 F= -.79853351E+03 E0= -.79853351E+03  d E =-.798534E+03
  16 F= -.79855350E+03 E0= -.79855350E+03  d E =-.798554E+03
  17 F= -.79855298E+03 E0= -.79855298E+03  d E =-.798553E+03
  18 F= -.79855519E+03 E0= -.79855519E+03  d E =-.798555E+03
  19 F= -.79854221E+03 E0= -.79854221E+03  d E =-.798542E+03
  20 F= -.79855661E+03 E0= -.79855661E+03  d E =-.798557E+03
   1 F= -.79855632E+03 E0= -.79855632E+03  d E =-.115881E-22

       N       E                     dE             d eps       ncg     rms          rms(c)
...
DAV:   2    -0.798536122586E+03    0.20960E+00   -0.10953E+00   456   0.389E+00    0.195E+00
DAV:   3    -0.798541866179E+03   -0.57436E-02   -0.23001E-01   488   0.127E+00    0.108E+00
DAV:   4    -0.798555202728E+03   -0.13337E-01   -0.78218E-02   536   0.692E-01    0.536E-01
DAV:   5    -0.798556441647E+03   -0.12389E-02   -0.99767E-03   480   0.296E-01    0.362E-01
DAV:   6    -0.798556345912E+03    0.95734E-04   -0.17356E-03   520   0.960E-02    0.245E-01
DAV:   7    -0.798556323104E+03    0.22808E-04   -0.56939E-04   336   0.585E-02
   1 F= -.79855632E+03 E0= -.79855632E+03  d E =-.115881E-22

  free  energy   TOTEN  =      -798.55632310 eV
  energy  without entropy=     -798.55632310  energy(sigma->0) =     -798.55632310
```

At this charge every ion could keep its nominal one. It started from an earlier relaxed structure of charge −2, whose atoms had ended in other places. In 22 steps F fell by 0.25 eV, E0 ended at −798.5563 eV, and the largest force ended at 0.025 eV/Å. Its electrons are even in number, and this run had no unpaired spins. The relaxation and the second sampling of k took 17 min of wall time on 16 CPU cores.

Its atoms are B 1 to 9, Al 10 to 11, S 12 to 27, Se 28 to 39 and Ag 40 to 59. These are the relaxed atoms nearest to the defect, and any others that moved far.

| Atom | From the defect (Å) | Offset x, y, z (Å) | Moved (Å) |
|---|---|---|---|
| Ag59 | 1.65 | −0.11 1.63 −0.18 | 0.97 |
| S21 | 2.03 | 1.91 −0.59 0.36 | 0.51 |
| Se37 | 2.34 | −1.96 0.04 1.27 | 0.42 |
| S23 | 2.42 | −0.01 0.29 −2.40 | 0.80 |
| Ag51 | 2.71 | −2.28 −0.18 −1.46 | 1.24 |
| B8 | 2.86 | 2.05 −0.02 2.00 | 0.26 |
| Ag54 | 3.16 | 1.12 −2.92 0.43 | 0.61 |
| Ag57 | 3.42 | −0.34 −2.22 −2.57 | 0.40 |
| S20 | 3.50 | 2.21 1.84 1.99 | 0.18 |
| Ag56 | 3.54 | −0.48 −0.01 3.50 | 0.24 |
| Ag53 | 3.70 | −1.46 2.35 2.45 | 0.75 |
| Ag58 | 3.76 | −3.09 2.13 0.16 | 0.69 |
| Ag52 | 3.77 | −1.64 −2.37 2.43 | 0.31 |
| Se36 | 3.91 | −1.98 −3.30 −0.69 | 0.15 |
| Se30 | 4.46 | 0.00 4.40 −0.71 | 0.49 |
| S14 | 4.60 | 3.68 −1.11 −2.52 | 0.33 |
| Ag50 | 4.61 | −1.90 0.87 −4.11 | 0.50 |
| Se39 | 5.20 | 0.37 2.28 4.66 | 0.38 |
| S16 | 5.77 | 2.04 −1.82 −5.08 | 0.38 |
| Ag55 | 5.98 | −0.46 −5.13 −3.03 | 0.53 |
| Ag42 | 6.76 | 0.04 5.92 3.26 | 0.60 |
| Ag43 | 7.26 | 5.81 2.42 3.62 | 0.47 |

VASP's levels round the last filled one were these, in eV.

```
 k-point     1 :       0.2300   -0.2300    0.2500
  band No.  band energies     occupation
    207       3.8848      2.00000
    208       3.9502      2.00000
    209       4.0114      2.00000
    210       4.1527      2.00000
    211       4.3219      2.00000
    212       4.5933      2.00000
    213       5.8754      0.00000
    214       6.0587      0.00000
    215       6.1544      0.00000
    216       6.4080      0.00000
    217       6.4977      0.00000
    218       6.6524      0.00000
```

The mean potential at the atoms differs from the perfect cell's so that +0.025 eV is added to each, and the perfect cell's highest filled level, 4.153 eV, is taken away. The shares are from VASP's projections on the atoms.

| Band | Level (eV) | Filling | Atoms spanned | Largest shares |
|---|---|---|---|---|
| 211 | 0.19 | 1.00 | 16.5 | Se39 12%, S23 11%, Se29 11% |
| 212 | 0.47 | 1.00 | 10.8 | S23 23%, Ag50 10%, Ag59 10% |
| 213 | 1.75 | 0.00 | 25.4 | B3 13%, Ag46 6%, Ag58 5% |

VASP's potentials at the atoms were these, in eV.

```
       1 -30.5021       2 -30.7900       3 -31.0964       4 -30.7429       5 -30.8588
       6 -30.6914       7 -30.8344       8 -30.1432       9 -30.4655      10 -79.4080
      11 -79.3791      12 -90.9433      13 -90.8000      14 -90.2305      15 -90.2502
      16 -90.6282      17 -90.3261      18 -90.7610      19 -90.6051      20 -90.3132
      21 -89.0779      22 -90.4202      23 -88.9436      24 -90.4194      25 -90.9189
      26 -90.7724      27 -90.7091      28 -57.6445      29 -57.5693      30 -57.6895
      31 -58.4322      32 -58.0515      33 -58.2924      34 -57.8295      35 -58.0097
      36 -57.6735      37 -57.5974      38 -58.0270      39 -57.5517      40 -79.0501
      41 -79.0102      42 -78.8963      43 -79.2152      44 -78.8433      45 -78.4765
      46 -79.5806      47 -78.9456      48 -79.0949      49 -79.4584      50 -78.4801
      51 -78.7966      52 -79.0550      53 -78.8300      54 -78.5777      55 -78.8375
      56 -78.8120      57 -78.4931      58 -79.0026      59 -78.3506
```

The point-charge model gives +1.305 eV for the images. Beyond 4.89 Å the 39 far atoms' potentials differ from the model's by +0.026 V, with a scatter of 0.117 V. So E_corr = 1.305 − (−3)(0.026) = +1.382 eV.

E_defect − E_perfect = −798.5563 − (−821.2556) = 22.699 eV.

With the second sampling of k the same atoms gave this.

```
   1 F= -.79861271E+03 E0= -.79861271E+03  d E =-.453355E-18
```

There the difference is −798.6127 − (−821.4370) = 22.824 eV. The error bar is √(0.125² + 0.352² + 0.001²), which is rounded to 0.38 eV.

Against the pure elements, with E_F = 0, E_f = 22.699 + (1.382) + (−7.321) + (−3)(3.940) = 4.94 ± 0.38 eV. It becomes 4.94 + (−0.61) = 4.33 eV when S-rich and 4.94 + (−0.45) = 4.49 eV when S-poor.

Another start ended at nearly the same energy, in 25 min of wall time on 16 CPU cores.

```
1 F= -.79854841E+03 E0= -.79854841E+03  d E =-.682005E-22
```

##### Its transition levels

Its lowest states cross where E_F = (3.54 − (2.17))/1 = 1.37 eV, from −1 to −2 and E_F = (4.94 − (3.54))/1 = 1.40 eV, from −2 to −3.

#### The B interstitial, from void 8

##### Charge +3

VASP printed this energy after each step of the relaxation, in eV, and then these last iterations.

```
   1 F= -.83911701E+03 E0= -.83911433E+03  d E =-.535253E-02
   1 F= -.83944850E+03 E0= -.83944850E+03  d E =-.839448E+03
   2 F= -.83961684E+03 E0= -.83961684E+03  d E =-.839617E+03
   3 F= -.83971184E+03 E0= -.83971184E+03  d E =-.839712E+03
   4 F= -.83980391E+03 E0= -.83980391E+03  d E =-.839804E+03
   5 F= -.83987246E+03 E0= -.83987246E+03  d E =-.839872E+03
   6 F= -.83991692E+03 E0= -.83991692E+03  d E =-.839917E+03
   7 F= -.83994197E+03 E0= -.83994197E+03  d E =-.839942E+03
   8 F= -.83996069E+03 E0= -.83996069E+03  d E =-.839961E+03
   9 F= -.83997414E+03 E0= -.83997414E+03  d E =-.839974E+03
  10 F= -.83998474E+03 E0= -.83998474E+03  d E =-.839985E+03
  11 F= -.83999323E+03 E0= -.83999323E+03  d E =-.839993E+03
  12 F= -.83999908E+03 E0= -.83999908E+03  d E =-.839999E+03
  13 F= -.84000476E+03 E0= -.84000476E+03  d E =-.840005E+03
  14 F= -.84001006E+03 E0= -.84001006E+03  d E =-.840010E+03
  15 F= -.84001443E+03 E0= -.84001443E+03  d E =-.840014E+03
  16 F= -.84001844E+03 E0= -.84001844E+03  d E =-.840018E+03
  17 F= -.84002222E+03 E0= -.84002222E+03  d E =-.840022E+03
  18 F= -.84002439E+03 E0= -.84002439E+03  d E =-.840024E+03
  19 F= -.84002847E+03 E0= -.84002847E+03  d E =-.840028E+03
  20 F= -.84002993E+03 E0= -.84002993E+03  d E =-.840030E+03
  21 F= -.84003430E+03 E0= -.84003430E+03  d E =-.840034E+03
  22 F= -.84003631E+03 E0= -.84003631E+03  d E =-.840036E+03
  23 F= -.84003873E+03 E0= -.84003873E+03  d E =-.840039E+03
  24 F= -.84003945E+03 E0= -.84003945E+03  d E =-.840039E+03
  25 F= -.84004096E+03 E0= -.84004096E+03  d E =-.840041E+03
   1 F= -.84004214E+03 E0= -.84004214E+03  d E =-.124287E-08

       N       E                     dE             d eps       ncg     rms          rms(c)
DAV:   1    -0.840217109884E+03   -0.84022E+03   -0.19405E+01   464   0.901E+00    0.433E+00
DAV:   2    -0.840048165652E+03    0.16894E+00   -0.84316E-01   456   0.330E+00    0.184E+00
DAV:   3    -0.840035479343E+03    0.12686E-01   -0.20416E-01   480   0.131E+00    0.936E-01
DAV:   4    -0.840040963039E+03   -0.54837E-02   -0.66607E-02   528   0.703E-01    0.554E-01
DAV:   5    -0.840042111980E+03   -0.11489E-02   -0.77414E-03   488   0.296E-01    0.373E-01
DAV:   6    -0.840042137127E+03   -0.25147E-04   -0.10438E-03   472   0.821E-02
   1 F= -.84004214E+03 E0= -.84004214E+03  d E =-.124287E-08

  free  energy   TOTEN  =      -840.04213713 eV
  energy  without entropy=     -840.04213713  energy(sigma->0) =     -840.04213713
```

It started from PET-MAD's structure, slightly shaken. In 27 steps F fell by 0.93 eV, E0 ended at −840.0421 eV, and the largest force ended at 0.030 eV/Å. Its electrons are even in number, and this run had no unpaired spins. The relaxation and the second sampling of k took 22 min of wall time on 16 CPU cores.

Its atoms are B 1 to 11, Al 12 to 13, S 14 to 29, Se 30 to 41 and Ag 42 to 61. These are the relaxed atoms nearest to the defect, and any others that moved far.

| Atom | From the defect (Å) | Offset x, y, z (Å) | Moved (Å) |
|---|---|---|---|
| B11 (the defect's) | 0.00 | 0.00 0.00 0.00 |  |
| B3 | 1.73 | −1.54 0.77 0.13 | 0.59 |
| Se37 | 1.99 | −0.23 −1.94 0.40 | 0.55 |
| Se39 | 2.05 | 1.66 1.10 −0.52 | 0.31 |
| Ag54 | 2.54 | 1.96 −0.74 1.44 | 0.97 |
| S15 | 2.76 | −2.28 0.13 −1.55 | 0.20 |
| S27 | 2.91 | −2.32 0.15 1.75 | 0.47 |
| B6 | 3.08 | −1.97 −1.68 1.67 | 0.22 |
| S14 | 3.18 | −1.72 2.68 −0.05 | 0.17 |
| Ag60 | 3.65 | 0.52 3.38 −1.29 | 0.11 |
| Se38 | 3.76 | 1.53 −2.33 −2.53 | 0.13 |
| B9 | 3.80 | 3.23 0.73 −1.86 | 0.33 |
| S26 | 3.88 | −0.32 2.77 2.69 | 0.26 |
| Ag46 | 3.95 | −2.82 −2.35 −1.45 | 0.48 |
| Ag55 | 4.04 | 2.05 3.03 1.71 | 0.65 |
| Se36 | 4.53 | 2.02 −0.30 4.05 | 0.31 |
| Ag53 | 4.58 | 0.88 2.20 −3.93 | 0.43 |
| Ag45 | 4.76 | 0.26 −4.67 0.89 | 0.31 |
| Ag58 | 4.87 | 3.84 0.98 2.83 | 1.34 |
| S23 | 4.96 | 4.78 −0.12 −1.32 | 0.31 |
| Ag48 | 5.19 | −4.85 0.62 1.76 | 0.63 |
| Ag61 | 5.37 | 3.79 3.16 −2.11 | 0.31 |
| Ag50 | 5.45 | −1.63 −5.04 −1.28 | 0.51 |
| Se31 | 5.51 | 1.47 5.30 0.39 | 0.45 |

These pairs are much closer than any of their kind in the perfect crystal: B–B at 1.73 Å.

VASP's levels round the last filled one were these, in eV.

```
 k-point     1 :       0.2300   -0.2300    0.2500
  band No.  band energies     occupation
    207       3.6821      2.00000
    208       3.7834      2.00000
    209       3.8305      2.00000
    210       3.9666      2.00000
    211       4.0651      2.00000
    212       4.1340      2.00000
    213       4.2976      0.00000
    214       5.9205      0.00000
    215       6.0581      0.00000
    216       6.1826      0.00000
    217       6.2792      0.00000
    218       6.5589      0.00000
```

The mean potential at the atoms differs from the perfect cell's so that −0.024 eV is added to each, and the perfect cell's highest filled level, 4.153 eV, is taken away. The shares are from VASP's projections on the atoms.

| Band | Level (eV) | Filling | Atoms spanned | Largest shares |
|---|---|---|---|---|
| 212 | −0.04 | 1.00 | 23.8 | Se31 13%, Ag55 7%, Se36 5% |
| 213 | 0.12 | 0.00 | 26.5 | Se30 9%, Ag48 7%, Se31 6% |

The defect, or an ion beside it, has taken one or more electrons from the host, each of which leaves a hole. The orbital that holds the hole, or part of it, spans 26.5 atoms and lies near the valence band's edge, so the hole has gone to the band. From this start the defect doesn't localise that carrier, so this isn't counted as a charge state of its own. The carrier is taken as free, which leaves out any weaker binding.

##### Charge +2

VASP printed this energy after each step of the relaxation, in eV, and then these last iterations.

```
   1 F= -.83471174E+03 E0= -.83471172E+03  d E =-.421157E-04  mag=     1.0000
   1 F= -.83517807E+03 E0= -.83517807E+03  d E =-.835178E+03  mag=     1.0000
   2 F= -.83537337E+03 E0= -.83537337E+03  d E =-.835373E+03  mag=     1.0000
   3 F= -.83546172E+03 E0= -.83546171E+03  d E =-.835462E+03  mag=     1.0000
   4 F= -.83552000E+03 E0= -.83552000E+03  d E =-.835520E+03  mag=     1.0000
   5 F= -.83559256E+03 E0= -.83559256E+03  d E =-.835593E+03  mag=     1.0000
   6 F= -.83562041E+03 E0= -.83562041E+03  d E =-.835620E+03  mag=     1.0000
   7 F= -.83565977E+03 E0= -.83565977E+03  d E =-.835660E+03  mag=     1.0000
   8 F= -.83568248E+03 E0= -.83568247E+03  d E =-.835682E+03  mag=     1.0000
   9 F= -.83570541E+03 E0= -.83570541E+03  d E =-.835705E+03  mag=     1.0000
  10 F= -.83572403E+03 E0= -.83572403E+03  d E =-.835724E+03  mag=     1.0000
  11 F= -.83573729E+03 E0= -.83573729E+03  d E =-.835737E+03  mag=     1.0000
  12 F= -.83574673E+03 E0= -.83574673E+03  d E =-.835747E+03  mag=     1.0000
  13 F= -.83575318E+03 E0= -.83575318E+03  d E =-.835753E+03  mag=     1.0000
  14 F= -.83575741E+03 E0= -.83575741E+03  d E =-.835757E+03  mag=     1.0000
  15 F= -.83576310E+03 E0= -.83576310E+03  d E =-.835763E+03  mag=     1.0000
  16 F= -.83576636E+03 E0= -.83576636E+03  d E =-.835766E+03  mag=     1.0000
  17 F= -.83576900E+03 E0= -.83576900E+03  d E =-.835769E+03  mag=     1.0000
  18 F= -.83576866E+03 E0= -.83576866E+03  d E =-.835769E+03  mag=     1.0000
  19 F= -.83577109E+03 E0= -.83577109E+03  d E =-.835771E+03  mag=     1.0000
  20 F= -.83576524E+03 E0= -.83576524E+03  d E =-.835765E+03  mag=     1.0000
  21 F= -.83577259E+03 E0= -.83577259E+03  d E =-.835773E+03  mag=     1.0000
   1 F= -.83577075E+03 E0= -.83577075E+03  d E =-.163840E-06  mag=     1.0000

       N       E                     dE             d eps       ncg     rms          rms(c)
...
DAV:   3    -0.835734670872E+03    0.11222E-02   -0.74156E-01   968   0.198E+00    0.182E+00
DAV:   4    -0.835767913993E+03   -0.33243E-01   -0.17806E-01  1048   0.100E+00    0.113E+00
DAV:   5    -0.835770995787E+03   -0.30818E-02   -0.19263E-02   976   0.486E-01    0.619E-01
DAV:   6    -0.835770943134E+03    0.52653E-04   -0.43276E-03  1056   0.143E-01    0.348E-01
DAV:   7    -0.835770758520E+03    0.18461E-03   -0.16368E-03   976   0.990E-02    0.125E-01
DAV:   8    -0.835770747684E+03    0.10837E-04   -0.22417E-04   560   0.456E-02
   1 F= -.83577075E+03 E0= -.83577075E+03  d E =-.163840E-06  mag=     1.0000

  free  energy   TOTEN  =      -835.77074768 eV
  energy  without entropy=     -835.77074752  energy(sigma->0) =     -835.77074760
```

It started from PET-MAD's structure, with the bonds round one or two ions bent to hold the extra charge, slightly shaken. In 23 steps F fell by 1.06 eV, E0 ended at −835.7708 eV, and the largest force ended at 0.032 eV/Å. The cell's moment is 1.00 μB. The relaxation and the second sampling of k took 32 min of wall time on 16 CPU cores.

Its atoms are B 1 to 11, Al 12 to 13, S 14 to 29, Se 30 to 41 and Ag 42 to 61. These are the relaxed atoms nearest to the defect, and any others that moved far or hold much spin, with the moments that VASP found in their spheres.

| Atom | From the defect (Å) | Offset x, y, z (Å) | Moved (Å) | Moment (μB) |
|---|---|---|---|---|
| B11 (the defect's) | 0.00 | 0.00 0.00 0.00 |  | 0.00 |
| B3 | 1.72 | −1.54 0.75 0.15 | 0.59 | 0.00 |
| Se37 | 2.00 | −0.24 −1.94 0.41 | 0.53 | 0.01 |
| Se39 | 2.05 | 1.66 1.10 −0.47 | 0.31 | 0.01 |
| Ag54 | 2.58 | 2.00 −0.78 1.44 | 0.90 | 0.00 |
| S15 | 2.77 | −2.31 0.12 −1.53 | 0.18 | 0.00 |
| S27 | 2.90 | −2.28 0.15 1.79 | 0.44 | 0.02 |
| B6 | 3.09 | −1.96 −1.68 1.69 | 0.21 | 0.00 |
| S14 | 3.18 | −1.74 2.66 −0.04 | 0.13 | 0.00 |
| Ag60 | 3.64 | 0.51 3.39 −1.22 | 0.12 | 0.02 |
| Se38 | 3.73 | 1.50 −2.31 −2.52 | 0.07 | 0.01 |
| B9 | 3.79 | 3.23 0.76 −1.84 | 0.31 | 0.00 |
| S26 | 3.86 | −0.33 2.75 2.69 | 0.22 | 0.01 |
| Ag46 | 3.97 | −2.81 −2.38 −1.49 | 0.47 | 0.00 |
| Ag55 | 4.12 | 2.08 3.09 1.76 | 0.60 | 0.01 |
| Ag45 | 4.69 | 0.27 −4.62 0.76 | 0.50 | 0.01 |
| Ag58 | 4.91 | 3.86 0.98 2.87 | 1.32 | 0.01 |
| Ag48 | 5.15 | −4.77 0.80 1.76 | 0.49 | 0.05 |
| Se31 | 5.54 | 1.47 5.33 0.36 | 0.38 | 0.05 |
| Ag50 | 5.56 | −1.69 −5.13 −1.31 | 0.62 | 0.00 |
| Ag44 | 5.83 | −5.63 −1.49 0.28 | 0.49 | 0.02 |
| Ag47 | 5.83 | −2.89 −0.15 5.06 | 0.76 | 0.06 |
| S18 | 5.94 | −1.88 −5.16 2.27 | 0.34 | 0.00 |
| Se41 | 6.41 | 4.39 3.50 3.09 | 0.36 | 0.01 |
| Se30 | 6.63 | −5.26 −0.18 4.04 | 0.17 | 0.10 |

These pairs are much closer than any of their kind in the perfect crystal: B–B at 1.72 Å.

VASP's levels round the last filled one were these, in eV.

```
 spin component 1
 k-point     1 :       0.2300   -0.2300    0.2500
  band No.  band energies     occupation
    208       3.7561      1.00000
    209       3.8271      1.00000
    210       3.9746      1.00000
    211       4.0412      1.00000
    212       4.1217      1.00000
    213       4.2200      1.00000
    214       5.9337      0.00000
    215       6.0612      0.00000
    216       6.1501      0.00000
    217       6.2741      0.00000
    218       6.5247      0.00000
    219       6.6443      0.00000
 spin component 2
 k-point     1 :       0.2300   -0.2300    0.2500
  band No.  band energies     occupation
    207       3.7147      1.00000
    208       3.7845      1.00000
    209       3.8568      1.00000
    210       4.0193      1.00000
    211       4.1058      1.00000
    212       4.1642      1.00000
    213       4.3535      0.00000
    214       5.9453      0.00000
    215       6.0690      0.00000
    216       6.1620      0.00000
    217       6.2795      0.00000
    218       6.5352      0.00000
```

The mean potential at the atoms differs from the perfect cell's so that −0.049 eV is added to each, and the perfect cell's highest filled level, 4.153 eV, is taken away. The shares are from VASP's projections on the atoms.

| Spin | Band | Level (eV) | Filling | Atoms spanned | Largest shares |
|---|---|---|---|---|---|
| up | 213 | 0.02 | 1.00 | 26.1 | Se30 9%, Ag48 7%, Ag47 6% |
| up | 214 | 1.73 | 0.00 | 31.7 | B8 7%, B11 6%, Ag45 5% |
| down | 212 | −0.04 | 1.00 | 16.2 | Se31 19%, Ag55 9%, Ag48 5% |
| down | 213 | 0.15 | 0.00 | 20.6 | Se30 12%, Ag47 9%, Se32 8% |

The defect, or an ion beside it, has taken one or more electrons from the host, each of which leaves a hole. The orbital that holds the hole, or part of it, spans 20.6 atoms and lies near the valence band's edge, so the hole has gone to the band. From this start the defect doesn't localise that carrier, so this isn't counted as a charge state of its own. The carrier is taken as free, which leaves out any weaker binding.

##### Charge +1

VASP printed this energy after each step of the relaxation, in eV, and then these last iterations.

```
   1 F= -.83082704E+03 E0= -.83082704E+03  d E =-.482207E-21
   1 F= -.83100744E+03 E0= -.83100744E+03  d E =-.831007E+03
   2 F= -.83112587E+03 E0= -.83112587E+03  d E =-.831126E+03
   3 F= -.83117748E+03 E0= -.83117748E+03  d E =-.831177E+03
   4 F= -.83123541E+03 E0= -.83123541E+03  d E =-.831235E+03
   5 F= -.83127423E+03 E0= -.83127423E+03  d E =-.831274E+03
   6 F= -.83130993E+03 E0= -.83130993E+03  d E =-.831310E+03
   7 F= -.83132974E+03 E0= -.83132974E+03  d E =-.831330E+03
   8 F= -.83135501E+03 E0= -.83135501E+03  d E =-.831355E+03
   9 F= -.83138056E+03 E0= -.83138056E+03  d E =-.831381E+03
  10 F= -.83140213E+03 E0= -.83140213E+03  d E =-.831402E+03
  11 F= -.83140737E+03 E0= -.83140737E+03  d E =-.831407E+03
  12 F= -.83141849E+03 E0= -.83141849E+03  d E =-.831418E+03
  13 F= -.83142185E+03 E0= -.83142185E+03  d E =-.831422E+03
  14 F= -.83142781E+03 E0= -.83142781E+03  d E =-.831428E+03
  15 F= -.83143036E+03 E0= -.83143036E+03  d E =-.831430E+03
  16 F= -.83143196E+03 E0= -.83143196E+03  d E =-.831432E+03
  17 F= -.83143386E+03 E0= -.83143386E+03  d E =-.831434E+03
  18 F= -.83143531E+03 E0= -.83143531E+03  d E =-.831435E+03
  19 F= -.83143331E+03 E0= -.83143331E+03  d E =-.831433E+03
  20 F= -.83143708E+03 E0= -.83143708E+03  d E =-.831437E+03
   1 F= -.83143719E+03 E0= -.83143719E+03  d E =-.103484E-18

       N       E                     dE             d eps       ncg     rms          rms(c)
...
DAV:   2    -0.831433541737E+03    0.18578E+00   -0.88760E-01   468   0.336E+00    0.191E+00
DAV:   3    -0.831426949390E+03    0.65923E-02   -0.21414E-01   488   0.109E+00    0.978E-01
DAV:   4    -0.831436742421E+03   -0.97930E-02   -0.64213E-02   544   0.526E-01    0.536E-01
DAV:   5    -0.831437287116E+03   -0.54469E-03   -0.54916E-03   496   0.215E-01    0.346E-01
DAV:   6    -0.831437221304E+03    0.65812E-04   -0.15162E-03   512   0.795E-02    0.198E-01
DAV:   7    -0.831437185955E+03    0.35350E-04   -0.37072E-04   320   0.422E-02
   1 F= -.83143719E+03 E0= -.83143719E+03  d E =-.103484E-18

  free  energy   TOTEN  =      -831.43718595 eV
  energy  without entropy=     -831.43718595  energy(sigma->0) =     -831.43718595
```

It has 2 electrons more than the nominal charges would give. It started from PET-MAD's structure, slightly shaken. In 22 steps F fell by 0.61 eV, E0 ended at −831.4372 eV, and the largest force ended at 0.028 eV/Å. Its electrons are even in number, and this run had no unpaired spins. The relaxation and the second sampling of k took 18 min of wall time on 16 CPU cores.

Its atoms are B 1 to 11, Al 12 to 13, S 14 to 29, Se 30 to 41 and Ag 42 to 61. These are the relaxed atoms nearest to the defect, and any others that moved far.

| Atom | From the defect (Å) | Offset x, y, z (Å) | Moved (Å) |
|---|---|---|---|
| B11 (the defect's) | 0.00 | 0.00 0.00 0.00 |  |
| B3 | 1.72 | −1.53 0.76 0.17 | 0.64 |
| Se37 | 2.00 | −0.25 −1.94 0.39 | 0.51 |
| Se39 | 2.04 | 1.66 1.09 −0.44 | 0.27 |
| Ag54 | 2.58 | 1.96 −0.80 1.47 | 0.89 |
| S15 | 2.79 | −2.35 0.13 −1.49 | 0.16 |
| S27 | 2.89 | −2.23 0.16 1.82 | 0.36 |
| B6 | 3.08 | −1.94 −1.68 1.70 | 0.18 |
| S14 | 3.19 | −1.73 2.68 −0.02 | 0.18 |
| Ag60 | 3.68 | 0.57 3.46 −1.11 | 0.12 |
| Se38 | 3.73 | 1.49 −2.30 −2.53 | 0.07 |
| B9 | 3.79 | 3.24 0.79 −1.81 | 0.26 |
| S26 | 3.88 | −0.30 2.78 2.69 | 0.16 |
| Ag46 | 4.10 | −3.01 −2.33 −1.52 | 0.33 |
| Ag55 | 4.23 | 2.10 3.24 1.74 | 0.51 |
| Ag45 | 4.64 | 0.28 −4.56 0.77 | 0.52 |
| Ag58 | 4.85 | 3.74 1.07 2.89 | 1.29 |
| Ag48 | 5.10 | −4.68 0.94 1.78 | 0.35 |
| Ag50 | 5.52 | −1.69 −5.10 −1.29 | 0.59 |
| Ag47 | 5.81 | −2.90 −0.25 5.02 | 0.68 |
| S18 | 5.94 | −1.89 −5.15 2.27 | 0.37 |
| Se41 | 6.45 | 4.39 3.54 3.13 | 0.40 |
| Ag49 | 6.61 | −4.68 −1.09 −4.54 | 0.58 |
| Ag43 | 6.82 | 0.35 −2.79 6.21 | 0.36 |

These pairs are much closer than any of their kind in the perfect crystal: B–B at 1.72 Å.

VASP's levels round the last filled one were these, in eV.

```
 k-point     1 :       0.2300   -0.2300    0.2500
  band No.  band energies     occupation
    208       3.7836      2.00000
    209       3.8499      2.00000
    210       4.0145      2.00000
    211       4.0858      2.00000
    212       4.1425      2.00000
    213       4.3115      2.00000
    214       5.9316      0.00000
    215       6.0540      0.00000
    216       6.1300      0.00000
    217       6.2705      0.00000
    218       6.5277      0.00000
    219       6.6188      0.00000
```

The mean potential at the atoms differs from the perfect cell's so that −0.074 eV is added to each, and the perfect cell's highest filled level, 4.153 eV, is taken away. The shares are from VASP's projections on the atoms.

| Band | Level (eV) | Filling | Atoms spanned | Largest shares |
|---|---|---|---|---|
| 213 | 0.08 | 1.00 | 19.7 | Se30 12%, Ag47 10%, Se32 8% |
| 214 | 1.70 | 0.00 | 28.6 | B8 9%, B11 7%, B9 6% |

VASP's potentials at the atoms were these, in eV.

```
       1 -30.3287       2 -30.6320       3 -29.3227       4 -30.3097       5 -30.3888
       6 -30.2947       7 -30.3899       8 -30.8837       9 -30.8441      10 -30.5917
      11 -30.3560      12 -79.0073      13 -79.1354      14 -90.2937      15 -89.9625
      16 -90.1758      17 -90.0206      18 -90.3222      19 -90.6161      20 -90.5609
      21 -90.5169      22 -90.8725      23 -90.6507      24 -89.9241      25 -90.1146
      26 -90.2346      27 -89.6521      28 -90.5063      29 -90.3919      30 -57.4314
      31 -57.5795      32 -57.4083      33 -58.4286      34 -57.8109      35 -57.8150
      36 -57.8368      37 -58.5777      38 -57.4278      39 -58.8426      40 -57.9084
      41 -58.1126      42 -78.9197      43 -78.7002      44 -78.6491      45 -79.0554
      46 -78.6569      47 -78.4294      48 -78.5637      49 -78.5506      50 -79.0625
      51 -79.1853      52 -78.6282      53 -78.5926      54 -79.2180      55 -78.6560
      56 -78.6314      57 -78.5882      58 -79.1281      59 -78.5816      60 -78.7131
      61 -79.1015
```

The point-charge model gives +0.145 eV for the images. Beyond 4.89 Å the 33 far atoms' potentials differ from the model's by −0.007 V, with a scatter of 0.141 V. So E_corr = 0.145 − (+1)(−0.007) = +0.152 eV.

E_defect − E_perfect = −831.4372 − (−821.2556) = −10.182 eV.

With the second sampling of k the same atoms gave this.

```
   1 F= -.83153690E+03 E0= -.83153690E+03  d E =-.477699E-11
```

There the difference is −831.5369 − (−821.4370) = −10.100 eV. The error bar is √(0.082² + 0.141² + 0.002²), which is rounded to 0.17 eV.

Against the pure elements, with E_F = 0, E_f = −10.182 + (0.152) − (−7.321) + (+1)(3.940) = 1.23 ± 0.17 eV. It becomes 1.23 − (−0.61) = 1.84 eV when S-rich and 1.23 − (−0.45) = 1.68 eV when S-poor.

##### Its transition levels

Only charge +1 counts as a state of its own, so no level is found.

#### The B-on-Al antisite, on site Al1

##### Charge 0, from the atoms of charge −1

VASP printed this energy after each step of the relaxation, in eV, and then these last iterations.

```
   1 F= -.81871100E+03 E0= -.81871100E+03  d E =-.411646E-26
   1 F= -.81888478E+03 E0= -.81888478E+03  d E =-.818885E+03
   2 F= -.81899440E+03 E0= -.81899440E+03  d E =-.818994E+03
   3 F= -.81904295E+03 E0= -.81904295E+03  d E =-.819043E+03
   4 F= -.81907945E+03 E0= -.81907945E+03  d E =-.819079E+03
   5 F= -.81910031E+03 E0= -.81910031E+03  d E =-.819100E+03
   6 F= -.81911585E+03 E0= -.81911585E+03  d E =-.819116E+03
   7 F= -.81912476E+03 E0= -.81912476E+03  d E =-.819125E+03
   8 F= -.81913501E+03 E0= -.81913501E+03  d E =-.819135E+03
   9 F= -.81913947E+03 E0= -.81913947E+03  d E =-.819139E+03
  10 F= -.81914303E+03 E0= -.81914303E+03  d E =-.819143E+03
  11 F= -.81913953E+03 E0= -.81913953E+03  d E =-.819140E+03
  12 F= -.81914544E+03 E0= -.81914544E+03  d E =-.819145E+03
  13 F= -.81914465E+03 E0= -.81914465E+03  d E =-.819145E+03
  14 F= -.81914655E+03 E0= -.81914655E+03  d E =-.819147E+03
   1 F= -.81914537E+03 E0= -.81914537E+03  d E =-.152010E-12

       N       E                     dE             d eps       ncg     rms          rms(c)
...
DAV:   3    -0.819118833098E+03   -0.22047E-01   -0.44665E-01   496   0.161E+00    0.161E+00
DAV:   4    -0.819143349612E+03   -0.24517E-01   -0.12669E-01   528   0.110E+00    0.706E-01
DAV:   5    -0.819145509573E+03   -0.21600E-02   -0.20473E-02   480   0.547E-01    0.484E-01
DAV:   6    -0.819145538769E+03   -0.29196E-04   -0.27750E-03   520   0.117E-01    0.339E-01
DAV:   7    -0.819145369075E+03    0.16969E-03   -0.84164E-04   464   0.108E-01    0.146E-01
DAV:   8    -0.819145366189E+03    0.28868E-05   -0.24914E-04   264   0.423E-02
   1 F= -.81914537E+03 E0= -.81914537E+03  d E =-.152010E-12

  free  energy   TOTEN  =      -819.14536619 eV
  energy  without entropy=     -819.14536619  energy(sigma->0) =     -819.14536619
```

At this charge every ion could keep its nominal one. It started from an earlier relaxed structure of charge −1, whose atoms had ended in other places. In 16 steps F fell by 0.43 eV, E0 ended at −819.1454 eV, and the largest force ended at 0.046 eV/Å. Its electrons are even in number, and this run had no unpaired spins. The relaxation and the second sampling of k took 12 min of wall time on 16 CPU cores.

Its atoms are B 1 to 11, Al 12, S 13 to 28, Se 29 to 40 and Ag 41 to 60. These are the relaxed atoms nearest to the defect, and any others that moved far.

| Atom | From the defect (Å) | Offset x, y, z (Å) | Moved (Å) |
|---|---|---|---|
| B11 (the defect's) | 0.00 | 0.00 0.00 0.00 | 0.12 |
| S23 | 1.97 | −0.20 1.93 −0.31 | 0.32 |
| Se37 | 2.08 | 1.51 0.12 1.43 | 0.36 |
| Se39 | 2.11 | −1.77 −0.96 0.62 | 0.39 |
| Se35 | 2.14 | 0.59 −1.33 −1.56 | 0.38 |
| B7 | 3.25 | −0.92 2.51 −1.85 | 0.16 |
| Ag58 | 3.42 | 3.24 1.03 −0.32 | 0.26 |
| Ag49 | 3.65 | −0.65 −1.93 3.03 | 0.50 |
| Ag56 | 3.66 | 3.00 −2.04 −0.47 | 0.21 |
| Ag42 | 3.70 | −0.93 −3.53 0.64 | 0.24 |
| S25 | 3.77 | −1.48 1.43 −3.16 | 0.09 |
| Ag57 | 3.80 | 2.50 −0.35 −2.83 | 1.21 |
| Ag45 | 3.88 | −2.70 0.06 2.79 | 0.36 |
| Ag50 | 3.90 | 2.20 −2.16 2.38 | 0.13 |
| Ag48 | 4.05 | −4.00 0.47 −0.49 | 0.42 |
| Se36 | 4.70 | −0.02 0.25 4.69 | 0.36 |
| Ag54 | 4.78 | 0.89 1.60 −4.42 | 0.51 |
| Ag53 | 4.80 | 0.54 −2.04 −4.30 | 0.82 |
| Ag46 | 5.15 | −4.56 −2.38 −0.28 | 0.31 |
| Ag51 | 5.41 | 1.64 4.53 −2.46 | 0.32 |
| Ag43 | 7.22 | −5.41 1.06 4.66 | 0.34 |

VASP's levels round the last filled one were these, in eV.

```
 k-point     1 :       0.2300   -0.2300    0.2500
  band No.  band energies     occupation
    207       3.6949      2.00000
    208       3.7940      2.00000
    209       3.8633      2.00000
    210       3.9599      2.00000
    211       3.9937      2.00000
    212       4.1525      2.00000
    213       5.7666      0.00000
    214       5.9970      0.00000
    215       6.1286      0.00000
    216       6.3127      0.00000
    217       6.3505      0.00000
    218       6.4696      0.00000
```

The mean potential at the atoms differs from the perfect cell's so that +0.116 eV is added to each, and the perfect cell's highest filled level, 4.153 eV, is taken away. The shares are from VASP's projections on the atoms.

| Band | Level (eV) | Filling | Atoms spanned | Largest shares |
|---|---|---|---|---|
| 212 | 0.11 | 1.00 | 24 | Se30 10%, Se35 7%, Ag54 6% |
| 213 | 1.73 | 0.00 | 31.8 | Ag49 8%, B8 8%, Ag58 4% |

E_defect − E_perfect = −819.1454 − (−821.2556) = 2.110 eV.

With the second sampling of k the same atoms gave this.

```
   1 F= -.81927514E+03 E0= -.81927514E+03  d E =-.124615E-16
```

There the difference is −819.2751 − (−821.4370) = 2.162 eV. The error bar is √(0.052² + 0.002²), which is rounded to 0.05 eV.

Against the pure elements, with E_F = 0, E_f = 2.110 + (−6.668) − (−7.321) = 2.76 ± 0.05 eV. It becomes 2.76 + (−2.62) − (−0.61) = 0.75 eV when S-rich and 2.76 + (−2.46) − (−0.45) = 0.75 eV when S-poor.

##### Charge 0, another start

VASP printed this energy after each step of the relaxation, in eV, and then these last iterations.

```
   1 F= -.81893585E+03 E0= -.81893585E+03  d E =-.177572E-17
   1 F= -.81899170E+03 E0= -.81899170E+03  d E =-.818992E+03
   2 F= -.81905005E+03 E0= -.81905005E+03  d E =-.819050E+03
   3 F= -.81906194E+03 E0= -.81906194E+03  d E =-.819062E+03
   4 F= -.81907119E+03 E0= -.81907119E+03  d E =-.819071E+03
   5 F= -.81907399E+03 E0= -.81907399E+03  d E =-.819074E+03
   6 F= -.81907672E+03 E0= -.81907672E+03  d E =-.819077E+03
   7 F= -.81907776E+03 E0= -.81907776E+03  d E =-.819078E+03
   8 F= -.81907902E+03 E0= -.81907902E+03  d E =-.819079E+03
   9 F= -.81907731E+03 E0= -.81907731E+03  d E =-.819077E+03
  10 F= -.81908005E+03 E0= -.81908005E+03  d E =-.819080E+03
  11 F= -.81908024E+03 E0= -.81908024E+03  d E =-.819080E+03
  12 F= -.81908206E+03 E0= -.81908206E+03  d E =-.819082E+03
  13 F= -.81908174E+03 E0= -.81908174E+03  d E =-.819082E+03
   1 F= -.81908256E+03 E0= -.81908256E+03  d E =-.430340E-11

       N       E                     dE             d eps       ncg     rms          rms(c)
DAV:   1    -0.819118272615E+03   -0.81912E+03   -0.17576E+00   464   0.298E+00    0.186E+00
DAV:   2    -0.819088878496E+03    0.29394E-01   -0.13473E-01   456   0.136E+00    0.638E-01
DAV:   3    -0.819081632965E+03    0.72455E-02   -0.47344E-02   472   0.520E-01    0.309E-01
DAV:   4    -0.819082553591E+03   -0.92063E-03   -0.14631E-02   512   0.252E-01    0.267E-01
DAV:   5    -0.819082560269E+03   -0.66780E-05   -0.93521E-04   408   0.100E-01
   1 F= -.81908256E+03 E0= -.81908256E+03  d E =-.430340E-11

  free  energy   TOTEN  =      -819.08256027 eV
  energy  without entropy=     -819.08256027  energy(sigma->0) =     -819.08256027
```

At this charge every ion could keep its nominal one. It started from PET-MAD's structure, slightly shaken. In 15 steps F fell by 0.15 eV, E0 ended at −819.0826 eV, and the largest force ended at 0.024 eV/Å. Its electrons are even in number, and this run had no unpaired spins. The relaxation and the second sampling of k took 12 min of wall time on 16 CPU cores.

Its atoms are B 1 to 11, Al 12, S 13 to 28, Se 29 to 40 and Ag 41 to 60. These are the relaxed atoms nearest to the defect, and any others that moved far.

| Atom | From the defect (Å) | Offset x, y, z (Å) | Moved (Å) |
|---|---|---|---|
| B11 (the defect's) | 0.00 | 0.00 0.00 0.00 | 0.11 |
| S23 | 1.99 | −0.29 1.95 −0.28 | 0.30 |
| Se37 | 2.09 | 1.44 0.17 1.50 | 0.33 |
| Se35 | 2.11 | 0.76 −1.23 −1.53 | 0.28 |
| Se39 | 2.14 | −1.78 −1.00 0.63 | 0.38 |
| B7 | 3.29 | −1.00 2.55 −1.82 | 0.15 |
| Ag58 | 3.33 | 3.17 0.97 −0.27 | 0.17 |
| Ag56 | 3.67 | 3.00 −2.07 −0.38 | 0.12 |
| S25 | 3.77 | −1.62 1.44 −3.09 | 0.12 |
| Ag42 | 3.78 | −0.99 −3.60 0.55 | 0.15 |
| Ag49 | 3.82 | −1.06 −2.14 2.98 | 0.13 |
| Ag50 | 3.85 | 2.02 −2.12 2.50 | 0.12 |
| Ag45 | 4.05 | −2.97 0.04 2.74 | 0.15 |
| Ag57 | 4.18 | 1.86 −0.36 −3.73 | 0.12 |
| Ag46 | 4.50 | −4.15 −1.62 −0.57 | 0.63 |
| Ag48 | 4.54 | −4.35 1.28 −0.23 | 0.49 |

VASP's levels round the last filled one were these, in eV.

```
 k-point     1 :       0.2300   -0.2300    0.2500
  band No.  band energies     occupation
    207       3.7446      2.00000
    208       3.8023      2.00000
    209       3.8502      2.00000
    210       3.9625      2.00000
    211       4.0124      2.00000
    212       4.1205      2.00000
    213       5.8398      0.00000
    214       6.0155      0.00000
    215       6.1850      0.00000
    216       6.3007      0.00000
    217       6.3673      0.00000
    218       6.4868      0.00000
```

The mean potential at the atoms differs from the perfect cell's so that +0.112 eV is added to each, and the perfect cell's highest filled level, 4.153 eV, is taken away. The shares are from VASP's projections on the atoms.

| Band | Level (eV) | Filling | Atoms spanned | Largest shares |
|---|---|---|---|---|
| 212 | 0.08 | 1.00 | 18 | Se35 14%, Se37 10%, Se36 7% |
| 213 | 1.80 | 0.00 | 36.6 | Ag49 6%, B8 6%, Ag59 5% |

E_defect − E_perfect = −819.0826 − (−821.2556) = 2.173 eV.

With the second sampling of k the same atoms gave this.

```
   1 F= -.81928300E+03 E0= -.81928300E+03  d E =-.331965E-17
```

There the difference is −819.2830 − (−821.4370) = 2.154 eV. The error bar is √(0.019² + 0.001²), which is rounded to 0.02 eV.

Against the pure elements, with E_F = 0, E_f = 2.173 + (−6.668) − (−7.321) = 2.83 ± 0.02 eV. It becomes 2.83 + (−2.62) − (−0.61) = 0.81 eV when S-rich and 2.83 + (−2.46) − (−0.45) = 0.81 eV when S-poor. The first start shown for this charge has a formation energy lower by 0.063 eV, and that one counts.

##### Charge −1

VASP printed this energy after each step of the relaxation, in eV, and then these last iterations.

```
   1 F= -.81153266E+03 E0= -.81153266E+03  d E =-.979176E-15  mag=     1.0000
   1 F= -.81243145E+03 E0= -.81243145E+03  d E =-.812431E+03  mag=     1.0008
   2 F= -.81300832E+03 E0= -.81300832E+03  d E =-.813008E+03  mag=     1.0021
   3 F= -.81318095E+03 E0= -.81318095E+03  d E =-.813181E+03  mag=     1.0032
   4 F= -.81323376E+03 E0= -.81323376E+03  d E =-.813234E+03  mag=     1.0032
   5 F= -.81331313E+03 E0= -.81331313E+03  d E =-.813313E+03  mag=     0.9995
   6 F= -.81332758E+03 E0= -.81332758E+03  d E =-.813328E+03  mag=     0.9997
   7 F= -.81335352E+03 E0= -.81335352E+03  d E =-.813354E+03  mag=     0.9997
   8 F= -.81336165E+03 E0= -.81336165E+03  d E =-.813362E+03  mag=     1.0003
   9 F= -.81338420E+03 E0= -.81338420E+03  d E =-.813384E+03  mag=     1.0006
  10 F= -.81338311E+03 E0= -.81338311E+03  d E =-.813383E+03  mag=     1.0010
  11 F= -.81341738E+03 E0= -.81341738E+03  d E =-.813417E+03  mag=     1.0004
  12 F= -.81343013E+03 E0= -.81343013E+03  d E =-.813430E+03  mag=     1.0002
  13 F= -.81344633E+03 E0= -.81344633E+03  d E =-.813446E+03  mag=     0.9999
  14 F= -.81346466E+03 E0= -.81346466E+03  d E =-.813465E+03  mag=     1.0002
  15 F= -.81348200E+03 E0= -.81348200E+03  d E =-.813482E+03  mag=     1.0000
  16 F= -.81349383E+03 E0= -.81349383E+03  d E =-.813494E+03  mag=     1.0000
  17 F= -.81350251E+03 E0= -.81350251E+03  d E =-.813503E+03  mag=     0.9999
  18 F= -.81351001E+03 E0= -.81351001E+03  d E =-.813510E+03  mag=     1.0000
  19 F= -.81351728E+03 E0= -.81351728E+03  d E =-.813517E+03  mag=     1.0000
  20 F= -.81352123E+03 E0= -.81352123E+03  d E =-.813521E+03  mag=     1.0000
  21 F= -.81352277E+03 E0= -.81352277E+03  d E =-.813523E+03  mag=     1.0000
  22 F= -.81352429E+03 E0= -.81352429E+03  d E =-.813524E+03  mag=     1.0000
  23 F= -.81352719E+03 E0= -.81352719E+03  d E =-.813527E+03  mag=     1.0000
  24 F= -.81352794E+03 E0= -.81352794E+03  d E =-.813528E+03  mag=     1.0000
   1 F= -.81352967E+03 E0= -.81352967E+03  d E =-.145606E-19  mag=     1.0000
   1 F= -.81352569E+03 E0= -.81352569E+03  d E =-.131484E-18  mag=     1.0000

       N       E                     dE             d eps       ncg     rms          rms(c)
...
DAV:   4    -0.813513606867E+03   -0.90653E-01   -0.84160E-01  1088   0.282E+00    0.205E+00
DAV:   5    -0.813528239189E+03   -0.14632E-01   -0.15329E-01   992   0.135E+00    0.135E+00
DAV:   6    -0.813527410787E+03    0.82840E-03   -0.14173E-02  1040   0.289E-01    0.955E-01
DAV:   7    -0.813525472939E+03    0.19378E-02   -0.10737E-02  1048   0.249E-01    0.330E-01
DAV:   8    -0.813525715658E+03   -0.24272E-03   -0.31514E-03   976   0.130E-01    0.154E-01
DAV:   9    -0.813525687467E+03    0.28192E-04   -0.15487E-04   528   0.479E-02
   1 F= -.81352569E+03 E0= -.81352569E+03  d E =-.131484E-18  mag=     1.0000

  free  energy   TOTEN  =      -813.52568747 eV
  energy  without entropy=     -813.52568747  energy(sigma->0) =     -813.52568747
```

It has 1 electron more than the nominal charges would give. It started from the perfect crystal's positions, with the bonds round one or two ions bent to hold the extra charge, slightly shaken. In 27 steps F fell by 1.99 eV, E0 ended at −813.5257 eV, and the largest force ended at 0.092 eV/Å. The cell's moment is 1.00 μB. The relaxation and the second sampling of k took 38 min of wall time on 16 CPU cores.

Its atoms are B 1 to 11, Al 12, S 13 to 28, Se 29 to 40 and Ag 41 to 60. These are the relaxed atoms nearest to the defect, and any others that moved far or hold much spin, with the moments that VASP found in their spheres.

| Atom | From the defect (Å) | Offset x, y, z (Å) | Moved (Å) | Moment (μB) |
|---|---|---|---|---|
| B11 (the defect's) | 0.00 | 0.00 0.00 0.00 | 0.12 | 0.00 |
| S23 | 1.97 | −0.24 1.93 −0.32 | 0.35 | 0.00 |
| Se37 | 2.07 | 1.48 0.15 1.44 | 0.34 | 0.01 |
| Se39 | 2.11 | −1.78 −0.94 0.61 | 0.43 | 0.01 |
| Se35 | 2.13 | 0.65 −1.25 −1.60 | 0.31 | 0.01 |
| B7 | 3.26 | −0.95 2.50 −1.86 | 0.20 | 0.00 |
| Ag58 | 3.35 | 3.13 1.14 −0.34 | 0.34 | 0.00 |
| Ag56 | 3.63 | 3.08 −1.79 −0.70 | 0.49 | 0.00 |
| Ag42 | 3.66 | −0.94 −3.49 0.60 | 0.27 | 0.00 |
| Ag50 | 3.79 | 2.10 −2.17 2.29 | 0.18 | 0.00 |
| S25 | 3.80 | −1.54 1.43 −3.17 | 0.12 | 0.00 |
| Ag45 | 3.91 | −2.72 0.04 2.81 | 0.39 | 0.00 |
| Ag49 | 3.93 | −0.95 −2.15 3.16 | 0.19 | 0.01 |
| Ag48 | 4.07 | −4.00 0.50 −0.52 | 0.45 | 0.00 |
| Ag57 | 4.13 | 2.29 −0.42 −3.41 | 0.65 | 0.07 |
| Ag54 | 4.90 | 0.76 1.61 −4.56 | 0.55 | 0.02 |
| Ag53 | 5.13 | 0.50 −2.23 −4.60 | 0.47 | 0.02 |
| Se38 | 5.18 | 1.88 3.42 3.40 | 0.36 | 0.04 |
| S18 | 6.20 | 4.68 −1.39 −3.83 | 0.44 | 0.07 |
| B8 | 6.46 | 3.80 −0.49 −5.20 | 0.28 | 0.17 |
| Se30 | 6.72 | 0.13 4.08 −5.33 | 0.30 | 0.01 |

VASP's levels round the last filled one were these, in eV.

```
 spin component 1
 k-point     1 :       0.2300   -0.2300    0.2500
  band No.  band energies     occupation
    208       3.7521      1.00000
    209       3.8460      1.00000
    210       3.9512      1.00000
    211       3.9724      1.00000
    212       4.1559      1.00000
    213       5.2324      1.00000
    214       5.9572      0.00000
    215       6.0490      0.00000
    216       6.1944      0.00000
    217       6.3106      0.00000
    218       6.4664      0.00000
    219       6.5080      0.00000
 spin component 2
 k-point     1 :       0.2300   -0.2300    0.2500
  band No.  band energies     occupation
    207       3.7264      1.00000
    208       3.7640      1.00000
    209       3.8583      1.00000
    210       3.9686      1.00000
    211       3.9932      1.00000
    212       4.1723      1.00000
    213       5.6740      0.00000
    214       6.0288      0.00000
    215       6.1426      0.00000
    216       6.2329      0.00000
    217       6.3384      0.00000
    218       6.4989      0.00000
```

The mean potential at the atoms differs from the perfect cell's so that +0.090 eV is added to each, and the perfect cell's highest filled level, 4.153 eV, is taken away. The shares are from VASP's projections on the atoms.

| Spin | Band | Level (eV) | Filling | Atoms spanned | Largest shares |
|---|---|---|---|---|---|
| up | 213 | 1.17 | 1.00 | 12.4 | B8 16%, Ag57 16%, S18 12% |
| up | 214 | 1.89 | 0.00 | 37.7 | Ag49 6%, Ag60 6%, Ag58 4% |
| down | 212 | 0.11 | 1.00 | 22 | Se30 10%, Se35 8%, Ag54 7% |
| down | 213 | 1.61 | 0.00 | 29.1 | Ag57 9%, B8 7%, Se38 5% |

VASP's potentials at the atoms were these, in eV.

```
       1 -30.4947       2 -30.7687       3 -30.9615       4 -30.5994       5 -30.7081
       6 -30.6615       7 -30.5681       8 -30.0351       9 -30.4840      10 -30.5860
      11 -30.6442      12 -79.4230      13 -90.9096      14 -90.6487      15 -90.2571
      16 -90.0556      17 -90.5907      18 -90.3481      19 -90.7729      20 -90.7294
      21 -90.5906      22 -90.3910      23 -90.3131      24 -90.1236      25 -90.4069
      26 -90.7836      27 -90.6893      28 -90.6169      29 -57.6812      30 -57.7461
      31 -57.6929      32 -58.3695      33 -58.1850      34 -58.0799      35 -57.9252
      36 -57.9089      37 -57.6891      38 -58.2437      39 -58.2033      40 -57.9923
      41 -78.9016      42 -78.8895      43 -78.9450      44 -79.0649      45 -78.9407
      46 -78.7756      47 -79.2849      48 -78.6810      49 -79.0088      50 -79.3723
      51 -78.8206      52 -78.7805      53 -78.8856      54 -78.8627      55 -78.9034
      56 -78.7258      57 -79.1967      58 -78.6695      59 -79.0538      60 -79.2613
```

The point-charge model gives +0.145 eV for the images. Beyond 4.89 Å the 38 far atoms' potentials differ from the model's by +0.020 V, with a scatter of 0.180 V. So E_corr = 0.145 − (−1)(0.020) = +0.165 eV.

E_defect − E_perfect = −813.5257 − (−821.2556) = 7.730 eV.

With the second sampling of k the same atoms gave this.

```
   1 F= -.81367649E+03 E0= -.81367649E+03  d E =-.132281E-11  mag=     1.0001
```

There the difference is −813.6765 − (−821.4370) = 7.760 eV. The error bar is √(0.031² + 0.180² + 0.008²), which is rounded to 0.18 eV.

Against the pure elements, with E_F = 0, E_f = 7.730 + (0.165) + (−6.668) − (−7.321) + (−1)(3.940) = 4.61 ± 0.18 eV. It becomes 4.61 + (−2.62) − (−0.61) = 2.60 eV when S-rich and 4.61 + (−2.46) − (−0.45) = 2.60 eV when S-poor.

##### Charge −1, another start, from the atoms of charge 0

VASP printed this energy after each step of the relaxation, in eV, and then these last iterations.

```
   1 F= -.81327477E+03 E0= -.81327477E+03  d E =-.176630E-06  mag=     1.0000
   1 F= -.81330810E+03 E0= -.81330810E+03  d E =-.813308E+03  mag=     1.0000
   2 F= -.81332531E+03 E0= -.81332531E+03  d E =-.813325E+03  mag=     1.0000
   3 F= -.81334371E+03 E0= -.81334371E+03  d E =-.813344E+03  mag=     1.0000
   4 F= -.81335759E+03 E0= -.81335759E+03  d E =-.813358E+03  mag=     1.0000
   5 F= -.81336927E+03 E0= -.81336927E+03  d E =-.813369E+03  mag=     1.0000
   6 F= -.81338288E+03 E0= -.81338288E+03  d E =-.813383E+03  mag=     1.0000
   7 F= -.81339796E+03 E0= -.81339796E+03  d E =-.813398E+03  mag=     1.0000
   8 F= -.81342134E+03 E0= -.81342134E+03  d E =-.813421E+03  mag=     1.0000
   9 F= -.81344501E+03 E0= -.81344501E+03  d E =-.813445E+03  mag=     1.0000
  10 F= -.81346091E+03 E0= -.81346091E+03  d E =-.813461E+03  mag=     1.0000
  11 F= -.81347445E+03 E0= -.81347445E+03  d E =-.813474E+03  mag=     1.0000
  12 F= -.81348081E+03 E0= -.81348081E+03  d E =-.813481E+03  mag=     1.0000
  13 F= -.81348631E+03 E0= -.81348631E+03  d E =-.813486E+03  mag=     1.0000
  14 F= -.81348869E+03 E0= -.81348869E+03  d E =-.813489E+03  mag=     1.0000
  15 F= -.81348688E+03 E0= -.81348688E+03  d E =-.813487E+03  mag=     1.0000
  16 F= -.81349120E+03 E0= -.81349120E+03  d E =-.813491E+03  mag=     1.0000
  17 F= -.81349199E+03 E0= -.81349199E+03  d E =-.813492E+03  mag=     1.0000
  18 F= -.81349448E+03 E0= -.81349448E+03  d E =-.813494E+03  mag=     1.0000
  19 F= -.81349443E+03 E0= -.81349443E+03  d E =-.813494E+03  mag=     1.0000
   1 F= -.81349583E+03 E0= -.81349583E+03  d E =-.161081E-21  mag=     1.0000

       N       E                     dE             d eps       ncg     rms          rms(c)
DAV:   1    -0.813587908444E+03   -0.81359E+03   -0.10014E+01   952   0.646E+00    0.301E+00
DAV:   2    -0.813502708217E+03    0.85200E-01   -0.40558E-01   936   0.215E+00    0.123E+00
DAV:   3    -0.813491704055E+03    0.11004E-01   -0.11136E-01  1008   0.774E-01    0.610E-01
DAV:   4    -0.813495776782E+03   -0.40727E-02   -0.37394E-02  1072   0.368E-01    0.391E-01
DAV:   5    -0.813495924400E+03   -0.14762E-03   -0.22198E-03  1024   0.129E-01    0.263E-01
DAV:   6    -0.813495832823E+03    0.91576E-04   -0.95056E-04   928   0.679E-02
   1 F= -.81349583E+03 E0= -.81349583E+03  d E =-.161081E-21  mag=     1.0000

  free  energy   TOTEN  =      -813.49583282 eV
  energy  without entropy=     -813.49583282  energy(sigma->0) =     -813.49583282
```

It has 1 electron more than the nominal charges would give. It started from an earlier relaxed structure of charge 0, whose atoms had ended in other places. In 21 steps F fell by 0.22 eV, E0 ended at −813.4958 eV, and the largest force ended at 0.029 eV/Å. The cell's moment is 1.00 μB. The relaxation and the second sampling of k took 16 min of wall time on 16 CPU cores.

Its atoms are B 1 to 11, Al 12, S 13 to 28, Se 29 to 40 and Ag 41 to 60. These are the relaxed atoms nearest to the defect, and any others that moved far or hold much spin, with the moments that VASP found in their spheres.

| Atom | From the defect (Å) | Offset x, y, z (Å) | Moved (Å) | Moment (μB) |
|---|---|---|---|---|
| B11 (the defect's) | 0.00 | 0.00 0.00 0.00 | 0.07 | 0.01 |
| S23 | 1.98 | −0.27 1.94 −0.30 | 0.35 | 0.00 |
| Se37 | 2.06 | 1.52 0.13 1.39 | 0.36 | 0.01 |
| Se35 | 2.12 | 0.62 −1.24 −1.61 | 0.31 | 0.01 |
| Se39 | 2.14 | −1.80 −0.97 0.64 | 0.36 | 0.01 |
| B7 | 3.28 | −0.98 2.53 −1.84 | 0.20 | 0.00 |
| Ag58 | 3.36 | 3.25 0.70 −0.53 | 0.24 | 0.00 |
| Ag56 | 3.68 | 2.89 −2.21 −0.56 | 0.22 | 0.00 |
| Ag42 | 3.74 | −1.01 −3.56 0.52 | 0.16 | 0.00 |
| Ag50 | 3.79 | 1.94 −2.15 2.45 | 0.14 | 0.00 |
| S25 | 3.81 | −1.60 1.46 −3.13 | 0.11 | 0.00 |
| Ag49 | 3.96 | −1.29 −2.24 3.00 | 0.20 | 0.01 |
| Ag45 | 3.99 | −2.89 0.12 2.76 | 0.24 | 0.00 |
| Ag57 | 4.10 | 2.28 −0.41 −3.38 | 0.69 | 0.07 |
| Ag54 | 4.89 | 0.78 1.60 −4.56 | 0.59 | 0.02 |
| Se38 | 5.18 | 1.86 3.45 3.40 | 0.37 | 0.04 |
| Ag53 | 5.19 | 0.51 −2.22 −4.66 | 0.42 | 0.02 |
| S18 | 6.21 | 4.69 −1.36 −3.85 | 0.46 | 0.07 |
| B8 | 6.43 | 3.76 −0.47 −5.19 | 0.32 | 0.16 |
| Se30 | 6.67 | 0.15 4.08 −5.28 | 0.38 | 0.01 |

VASP's levels round the last filled one were these, in eV.

```
 spin component 1
 k-point     1 :       0.2300   -0.2300    0.2500
  band No.  band energies     occupation
    208       3.7483      1.00000
    209       3.8613      1.00000
    210       3.9297      1.00000
    211       3.9715      1.00000
    212       4.1468      1.00000
    213       5.2042      1.00000
    214       5.9263      0.00000
    215       6.0196      0.00000
    216       6.1957      0.00000
    217       6.3399      0.00000
    218       6.4380      0.00000
    219       6.5075      0.00000
 spin component 2
 k-point     1 :       0.2300   -0.2300    0.2500
  band No.  band energies     occupation
    207       3.7193      1.00000
    208       3.7591      1.00000
    209       3.8755      1.00000
    210       3.9521      1.00000
    211       3.9878      1.00000
    212       4.1646      1.00000
    213       5.6463      0.00000
    214       5.9528      0.00000
    215       6.1327      0.00000
    216       6.2299      0.00000
    217       6.3957      0.00000
    218       6.4575      0.00000
```

The mean potential at the atoms differs from the perfect cell's so that +0.090 eV is added to each, and the perfect cell's highest filled level, 4.153 eV, is taken away. The shares are from VASP's projections on the atoms.

| Spin | Band | Level (eV) | Filling | Atoms spanned | Largest shares |
|---|---|---|---|---|---|
| up | 213 | 1.14 | 1.00 | 13 | Ag57 16%, B8 16%, S18 11% |
| up | 214 | 1.86 | 0.00 | 22.1 | B4 12%, Ag50 11%, S16 6% |
| down | 212 | 0.10 | 1.00 | 21.9 | Se30 10%, Ag54 7%, Se35 7% |
| down | 213 | 1.58 | 0.00 | 27.3 | Ag57 10%, B8 8%, S18 5% |

VASP's potentials at the atoms were these, in eV.

```
       1 -30.5080       2 -30.7084       3 -30.9776       4 -30.7170       5 -30.7175
       6 -30.5907       7 -30.6315       8 -30.0753       9 -30.4206      10 -30.5791
      11 -30.7330      12 -79.3940      13 -90.9537      14 -90.7468      15 -90.2642
      16 -90.2611      17 -90.4536      18 -90.3331      19 -90.7556      20 -90.6882
      21 -90.6816      22 -90.3591      23 -90.4423      24 -89.9480      25 -90.3937
      26 -90.7826      27 -90.7850      28 -90.6149      29 -57.6929      30 -57.7234
      31 -57.7125      32 -58.5545      33 -58.0715      34 -58.0644      35 -57.9451
      36 -57.7784      37 -57.6764      38 -58.1481      39 -58.2446      40 -57.9825
      41 -78.9192      42 -78.9060      43 -78.9187      44 -79.0549      45 -78.9535
      46 -78.6820      47 -79.2725      48 -78.7710      49 -79.0561      50 -79.3792
      51 -78.8114      52 -78.7475      53 -78.8538      54 -78.7473      55 -78.8664
      56 -78.7818      57 -79.2081      58 -78.6446      59 -79.0181      60 -79.2793
```

The point-charge model gives +0.145 eV for the images. Beyond 4.89 Å the 38 far atoms' potentials differ from the model's by +0.004 V, with a scatter of 0.179 V. So E_corr = 0.145 − (−1)(0.004) = +0.149 eV.

E_defect − E_perfect = −813.4958 − (−821.2556) = 7.760 eV.

With the second sampling of k the same atoms gave this.

```
   1 F= -.81364313E+03 E0= -.81364313E+03  d E =-.181512E-16  mag=     1.0000
```

There the difference is −813.6431 − (−821.4370) = 7.794 eV. The error bar is √(0.034² + 0.179² + 0.003²), which is rounded to 0.18 eV.

Against the pure elements, with E_F = 0, E_f = 7.760 + (0.149) + (−6.668) − (−7.321) + (−1)(3.940) = 4.62 ± 0.18 eV. It becomes 4.62 + (−2.62) − (−0.61) = 2.61 eV when S-rich and 4.62 + (−2.46) − (−0.45) = 2.61 eV when S-poor. The first start shown for this charge has a formation energy lower by 0.013 eV, and that one counts.

##### Charge −2

VASP printed this energy after each step of the relaxation, in eV, and then these last iterations.

```
   1 F= -.80622079E+03 E0= -.80622078E+03  d E =-.887135E-05
   1 F= -.80711869E+03 E0= -.80711869E+03  d E =-.807119E+03
   2 F= -.80712706E+03 E0= -.80712706E+03  d E =-.807127E+03
   3 F= -.80746075E+03 E0= -.80746075E+03  d E =-.807461E+03
   4 F= -.80749977E+03 E0= -.80749977E+03  d E =-.807500E+03
   5 F= -.80759972E+03 E0= -.80759972E+03  d E =-.807600E+03
   6 F= -.80763958E+03 E0= -.80763958E+03  d E =-.807640E+03
   7 F= -.80768923E+03 E0= -.80768923E+03  d E =-.807689E+03
   8 F= -.80772397E+03 E0= -.80772397E+03  d E =-.807724E+03
   9 F= -.80776731E+03 E0= -.80776731E+03  d E =-.807767E+03
  10 F= -.80779622E+03 E0= -.80779622E+03  d E =-.807796E+03
  11 F= -.80782685E+03 E0= -.80782685E+03  d E =-.807827E+03
  12 F= -.80787571E+03 E0= -.80787571E+03  d E =-.807876E+03
  13 F= -.80792175E+03 E0= -.80792175E+03  d E =-.807922E+03
  14 F= -.80798054E+03 E0= -.80798054E+03  d E =-.807981E+03
  15 F= -.80804059E+03 E0= -.80804059E+03  d E =-.808041E+03
  16 F= -.80809545E+03 E0= -.80809545E+03  d E =-.808095E+03
  17 F= -.80811939E+03 E0= -.80811939E+03  d E =-.808119E+03
  18 F= -.80813193E+03 E0= -.80813193E+03  d E =-.808132E+03
  19 F= -.80814049E+03 E0= -.80814049E+03  d E =-.808140E+03
  20 F= -.80814528E+03 E0= -.80814528E+03  d E =-.808145E+03
  21 F= -.80814942E+03 E0= -.80814942E+03  d E =-.808149E+03
  22 F= -.80815209E+03 E0= -.80815209E+03  d E =-.808152E+03
  23 F= -.80811825E+03 E0= -.80811825E+03  d E =-.808118E+03
  24 F= -.80815333E+03 E0= -.80815333E+03  d E =-.808153E+03
  25 F= -.80815553E+03 E0= -.80815553E+03  d E =-.808156E+03
  26 F= -.80814652E+03 E0= -.80814652E+03  d E =-.808147E+03
  27 F= -.80815678E+03 E0= -.80815678E+03  d E =-.808157E+03
  28 F= -.80815224E+03 E0= -.80815224E+03  d E =-.808152E+03
  29 F= -.80816462E+03 E0= -.80816462E+03  d E =-.808165E+03
  30 F= -.80816590E+03 E0= -.80816590E+03  d E =-.808166E+03
  31 F= -.80816998E+03 E0= -.80816998E+03  d E =-.808170E+03
  32 F= -.80817549E+03 E0= -.80817549E+03  d E =-.808175E+03
  33 F= -.80817785E+03 E0= -.80817785E+03  d E =-.808178E+03
  34 F= -.80818005E+03 E0= -.80818005E+03  d E =-.808180E+03
  35 F= -.80817374E+03 E0= -.80817374E+03  d E =-.808174E+03
  36 F= -.80818235E+03 E0= -.80818235E+03  d E =-.808182E+03
  37 F= -.80817984E+03 E0= -.80817984E+03  d E =-.808180E+03
  38 F= -.80818681E+03 E0= -.80818681E+03  d E =-.808187E+03
  39 F= -.80818777E+03 E0= -.80818777E+03  d E =-.808188E+03
  40 F= -.80818938E+03 E0= -.80818938E+03  d E =-.808189E+03
  41 F= -.80818053E+03 E0= -.80818053E+03  d E =-.808181E+03
  42 F= -.80819055E+03 E0= -.80819055E+03  d E =-.808191E+03
  43 F= -.80819079E+03 E0= -.80819079E+03  d E =-.808191E+03
  44 F= -.80819286E+03 E0= -.80819286E+03  d E =-.808193E+03
  45 F= -.80819334E+03 E0= -.80819334E+03  d E =-.808193E+03
  46 F= -.80819696E+03 E0= -.80819696E+03  d E =-.808197E+03
  47 F= -.80819716E+03 E0= -.80819716E+03  d E =-.808197E+03
   1 F= -.80819890E+03 E0= -.80819890E+03  d E =-.101681E-17

       N       E                     dE             d eps       ncg     rms          rms(c)
DAV:   1    -0.808296978950E+03   -0.80830E+03   -0.70704E+00   468   0.542E+00    0.306E+00
DAV:   2    -0.808208403802E+03    0.88575E-01   -0.35910E-01   468   0.189E+00    0.108E+00
DAV:   3    -0.808196173274E+03    0.12231E-01   -0.10837E-01   504   0.694E-01    0.506E-01
DAV:   4    -0.808198800382E+03   -0.26271E-02   -0.25976E-02   528   0.307E-01    0.376E-01
DAV:   5    -0.808198933078E+03   -0.13270E-03   -0.16562E-03   496   0.114E-01    0.221E-01
DAV:   6    -0.808198899493E+03    0.33584E-04   -0.45595E-04   360   0.471E-02
   1 F= -.80819890E+03 E0= -.80819890E+03  d E =-.101681E-17

  free  energy   TOTEN  =      -808.19889949 eV
  energy  without entropy=     -808.19889949  energy(sigma->0) =     -808.19889949
```

It has 2 electrons more than the nominal charges would give. It started from the perfect crystal's positions, slightly shaken. In 49 steps F fell by 1.98 eV, E0 ended at −808.1989 eV, and the largest force ended at 0.032 eV/Å. Its electrons are even in number, and this run had no unpaired spins. The relaxation and the second sampling of k took 29 min of wall time on 16 CPU cores.

Its atoms are B 1 to 11, Al 12, S 13 to 28, Se 29 to 40 and Ag 41 to 60. These are the relaxed atoms nearest to the defect, and any others that moved far.

| Atom | From the defect (Å) | Offset x, y, z (Å) | Moved (Å) |
|---|---|---|---|
| B11 (the defect's) | 0.00 | 0.00 0.00 0.00 | 0.13 |
| S23 | 1.96 | −0.21 1.91 −0.36 | 0.43 |
| Se37 | 2.07 | 1.45 0.15 1.48 | 0.23 |
| Se35 | 2.09 | 0.65 −1.28 −1.52 | 0.35 |
| Se39 | 2.14 | −1.85 −0.92 0.55 | 0.40 |
| B7 | 3.26 | −0.99 2.48 −1.87 | 0.26 |
| Ag58 | 3.43 | 3.24 1.09 −0.28 | 0.36 |
| Ag42 | 3.51 | −0.79 −3.41 0.13 | 0.54 |
| Ag56 | 3.71 | 3.11 −1.84 −0.84 | 0.48 |
| Ag50 | 3.77 | 2.06 −2.20 2.27 | 0.10 |
| Ag45 | 3.78 | −2.49 −0.01 2.84 | 0.69 |
| S25 | 3.80 | −1.65 1.39 −3.13 | 0.16 |
| Ag57 | 4.06 | 2.16 −0.44 −3.41 | 0.69 |
| Ag49 | 4.21 | −1.78 −2.74 2.66 | 0.88 |
| Ag41 | 4.43 | −0.22 −3.50 −2.72 | 0.41 |
| Se36 | 4.67 | −0.14 0.31 4.66 | 0.41 |
| Ag52 | 4.75 | 1.07 4.62 0.30 | 0.42 |
| Se38 | 4.80 | 1.62 3.51 2.84 | 0.84 |
| Ag54 | 4.90 | 0.60 1.38 −4.66 | 0.80 |
| Ag46 | 4.99 | −4.54 −2.06 −0.20 | 0.35 |
| Ag53 | 5.07 | 0.21 −1.63 −4.80 | 0.98 |
| S24 | 5.21 | 3.63 3.72 0.37 | 0.38 |
| Ag44 | 5.25 | 0.14 −2.20 4.76 | 0.68 |
| Se33 | 5.39 | 5.28 −0.92 0.57 | 0.32 |

VASP's levels round the last filled one were these, in eV.

```
 k-point     1 :       0.2300   -0.2300    0.2500
  band No.  band energies     occupation
    208       3.7574      2.00000
    209       3.9055      2.00000
    210       3.9133      2.00000
    211       4.0058      2.00000
    212       4.2504      2.00000
    213       5.0279      2.00000
    214       5.8855      0.00000
    215       6.0658      0.00000
    216       6.1114      0.00000
    217       6.2797      0.00000
    218       6.4142      0.00000
    219       6.5076      0.00000
```

The mean potential at the atoms differs from the perfect cell's so that +0.068 eV is added to each, and the perfect cell's highest filled level, 4.153 eV, is taken away. The shares are from VASP's projections on the atoms.

| Band | Level (eV) | Filling | Atoms spanned | Largest shares |
|---|---|---|---|---|
| 212 | 0.17 | 1.00 | 22.1 | Se40 10%, Se30 9%, Se38 6% |
| 213 | 0.94 | 1.00 | 15.1 | Ag57 14%, B8 10%, S18 9% |
| 214 | 1.80 | 0.00 | 30.4 | B3 10%, B4 6%, Ag44 5% |

VASP's potentials at the atoms were these, in eV.

```
       1 -30.4304       2 -30.6870       3 -31.0135       4 -30.7739       5 -30.6144
       6 -30.6446       7 -30.5817       8 -29.7958       9 -30.3034      10 -30.5280
      11 -30.6351      12 -79.4044      13 -90.9615      14 -90.7671      15 -90.2080
      16 -90.2026      17 -90.3796      18 -89.9568      19 -90.6418      20 -90.7418
      21 -90.6665      22 -90.2270      23 -90.2603      24 -89.8243      25 -90.4385
      26 -90.7931      27 -90.7324      28 -90.3602      29 -57.7134      30 -57.7734
      31 -57.7859      32 -58.7160      33 -58.1753      34 -57.9400      35 -57.9423
      36 -57.9463      37 -57.6561      38 -58.1639      39 -58.2942      40 -57.6717
      41 -78.7999      42 -78.9597      43 -78.9862      44 -79.2067      45 -79.0265
      46 -78.7870      47 -79.1946      48 -78.7692      49 -79.2075      50 -79.4767
      51 -78.8528      52 -78.7194      53 -78.6723      54 -78.6255      55 -78.9551
      56 -78.8320      57 -79.1425      58 -78.6088      59 -79.1504      60 -79.3045
```

The point-charge model gives +0.580 eV for the images. Beyond 4.89 Å the 37 far atoms' potentials differ from the model's by −0.073 V, with a scatter of 0.278 V. So E_corr = 0.580 − (−2)(−0.073) = +0.434 eV.

E_defect − E_perfect = −808.1989 − (−821.2556) = 13.057 eV.

With the second sampling of k the same atoms gave this.

```
   1 F= -.80838188E+03 E0= -.80838188E+03  d E =-.479570E-16
```

There the difference is −808.3819 − (−821.4370) = 13.055 eV. The error bar is √(0.002² + 0.555² + 0.004²), which is rounded to 0.56 eV.

Against the pure elements, with E_F = 0, E_f = 13.057 + (0.434) + (−6.668) − (−7.321) + (−2)(3.940) = 6.26 ± 0.56 eV. It becomes 6.26 + (−2.62) − (−0.61) = 4.25 eV when S-rich and 6.26 + (−2.46) − (−0.45) = 4.25 eV when S-poor.

##### Its transition levels

Its lowest states cross where E_F = (6.26 − (2.76))/2 = 1.75 eV, from 0 to −2.

#### The B-on-Ag antisite, on site Ag10

##### Charge +2

VASP printed this energy after each step of the relaxation, in eV, and then these last iterations.

```
   1 F= -.81114079E+03 E0= -.81113447E+03  d E =-.126326E-01
   1 F= -.81164192E+03 E0= -.81164191E+03  d E =-.811642E+03
   2 F= -.81212039E+03 E0= -.81212039E+03  d E =-.812120E+03
   3 F= -.81250715E+03 E0= -.81250715E+03  d E =-.812507E+03
   4 F= -.81295490E+03 E0= -.81295490E+03  d E =-.812955E+03
   5 F= -.81270889E+03 E0= -.81270889E+03  d E =-.812709E+03
   6 F= -.81324724E+03 E0= -.81324724E+03  d E =-.813247E+03
   7 F= -.81359838E+03 E0= -.81359838E+03  d E =-.813598E+03
   8 F= -.81375739E+03 E0= -.81375739E+03  d E =-.813757E+03
   9 F= -.81389871E+03 E0= -.81389871E+03  d E =-.813899E+03
  10 F= -.81398724E+03 E0= -.81398724E+03  d E =-.813987E+03
  11 F= -.81405993E+03 E0= -.81405993E+03  d E =-.814060E+03
  12 F= -.81413810E+03 E0= -.81413810E+03  d E =-.814138E+03
  13 F= -.81427236E+03 E0= -.81427236E+03  d E =-.814272E+03
  14 F= -.81385227E+03 E0= -.81385227E+03  d E =-.813852E+03
  15 F= -.81433114E+03 E0= -.81433114E+03  d E =-.814331E+03
  16 F= -.81442857E+03 E0= -.81442857E+03  d E =-.814429E+03
  17 F= -.81448742E+03 E0= -.81448742E+03  d E =-.814487E+03
  18 F= -.81452640E+03 E0= -.81452640E+03  d E =-.814526E+03
  19 F= -.81454608E+03 E0= -.81454608E+03  d E =-.814546E+03
  20 F= -.81456419E+03 E0= -.81456419E+03  d E =-.814564E+03
  21 F= -.81457120E+03 E0= -.81457120E+03  d E =-.814571E+03
  22 F= -.81457922E+03 E0= -.81457922E+03  d E =-.814579E+03
  23 F= -.81458252E+03 E0= -.81458252E+03  d E =-.814583E+03
  24 F= -.81458482E+03 E0= -.81458482E+03  d E =-.814585E+03
  25 F= -.81458646E+03 E0= -.81458646E+03  d E =-.814586E+03
  26 F= -.81458750E+03 E0= -.81458750E+03  d E =-.814588E+03
   1 F= -.81458940E+03 E0= -.81458940E+03  d E =-.880366E-13

       N       E                     dE             d eps       ncg     rms          rms(c)
DAV:   1    -0.814759594375E+03   -0.81476E+03   -0.18553E+01   464   0.867E+00    0.359E+00
DAV:   2    -0.814592055496E+03    0.16754E+00   -0.79853E-01   452   0.288E+00    0.157E+00
DAV:   3    -0.814583511595E+03    0.85439E-02   -0.19227E-01   480   0.101E+00    0.823E-01
DAV:   4    -0.814588905272E+03   -0.53937E-02   -0.44163E-02   512   0.466E-01    0.433E-01
DAV:   5    -0.814589378423E+03   -0.47315E-03   -0.43838E-03   472   0.193E-01    0.317E-01
DAV:   6    -0.814589402390E+03   -0.23967E-04   -0.81271E-04   424   0.693E-02
   1 F= -.81458940E+03 E0= -.81458940E+03  d E =-.880366E-13

  free  energy   TOTEN  =      -814.58940239 eV
  energy  without entropy=     -814.58940239  energy(sigma->0) =     -814.58940239
```

It started from the perfect crystal's positions, slightly shaken. In 28 steps F fell by 3.45 eV, E0 ended at −814.5894 eV, and the largest force ended at 0.032 eV/Å. Its electrons are even in number, and this run had no unpaired spins. The relaxation and the second sampling of k took 22 min of wall time on 16 CPU cores.

Its atoms are B 1 to 11, Al 12 to 13, S 14 to 29, Se 30 to 41 and Ag 42 to 60. These are the relaxed atoms nearest to the defect, and any others that moved far.

| Atom | From the defect (Å) | Offset x, y, z (Å) | Moved (Å) |
|---|---|---|---|
| B11 (the defect's) | 0.00 | 0.00 0.00 0.00 | 1.10 |
| B9 | 1.70 | 0.07 −1.49 0.82 | 0.44 |
| S25 | 1.80 | −0.50 −1.39 −1.04 | 0.49 |
| Se32 | 1.92 | 0.08 1.92 0.06 | 1.02 |
| Ag47 | 2.67 | 1.38 0.29 −2.27 | 0.36 |
| Se39 | 3.02 | −1.44 −1.56 2.15 | 0.29 |
| S23 | 3.19 | 1.61 −2.54 1.07 | 0.34 |
| Ag60 | 3.33 | −2.92 0.60 1.47 | 0.31 |
| Ag53 | 3.39 | −3.11 −0.92 −1.00 | 0.59 |
| Al12 | 3.43 | −1.59 2.50 −1.72 | 0.18 |
| S22 | 3.55 | 2.34 −0.08 2.67 | 0.14 |
| Se30 | 3.81 | −0.75 1.23 −3.53 | 0.19 |
| B8 | 3.91 | 2.08 −1.89 2.72 | 0.18 |
| Ag55 | 3.98 | −0.97 0.82 3.78 | 0.34 |
| Ag49 | 4.64 | 2.38 2.95 −2.67 | 1.18 |
| Ag43 | 5.18 | 5.04 −0.65 −1.02 | 0.37 |
| S16 | 5.39 | −1.61 4.81 −1.83 | 0.39 |

These pairs are much closer than any of their kind in the perfect crystal: B–B at 1.70 Å.

VASP's levels round the last filled one were these, in eV.

```
 k-point     1 :       0.2300   -0.2300    0.2500
  band No.  band energies     occupation
    202       3.5069      2.00000
    203       3.6039      2.00000
    204       3.6743      2.00000
    205       3.7472      2.00000
    206       3.7835      2.00000
    207       3.9252      2.00000
    208       4.1968      0.00000
    209       5.7975      0.00000
    210       6.1478      0.00000
    211       6.3062      0.00000
    212       6.3381      0.00000
    213       6.3936      0.00000
```

The mean potential at the atoms differs from the perfect cell's so that +0.161 eV is added to each, and the perfect cell's highest filled level, 4.153 eV, is taken away. The shares are from VASP's projections on the atoms.

| Band | Level (eV) | Filling | Atoms spanned | Largest shares |
|---|---|---|---|---|
| 207 | −0.07 | 1.00 | 26.2 | Se38 9%, Se36 9%, Ag46 7% |
| 208 | 0.20 | 0.00 | 23 | Se39 10%, Se41 7%, Ag58 6% |

The defect, or an ion beside it, has taken one or more electrons from the host, each of which leaves a hole. The orbital that holds the hole, or part of it, spans 23 atoms and lies near the valence band's edge, so the hole has gone to the band. From this start the defect doesn't localise that carrier, so this isn't counted as a charge state of its own. The carrier is taken as free, which leaves out any weaker binding.

##### Charge +1

VASP printed this energy after each step of the relaxation, in eV, and then these last iterations.

```
   1 F= -.80686952E+03 E0= -.80686696E+03  d E =-.512402E-02  mag=     1.0003
   1 F= -.80743984E+03 E0= -.80743984E+03  d E =-.807440E+03  mag=     1.0000
   2 F= -.80786963E+03 E0= -.80786963E+03  d E =-.807870E+03  mag=     1.0000
   3 F= -.80807864E+03 E0= -.80807864E+03  d E =-.808079E+03  mag=     0.9998
   4 F= -.80886009E+03 E0= -.80886009E+03  d E =-.808860E+03  mag=     1.0000
   5 F= -.80839440E+03 E0= -.80839439E+03  d E =-.808394E+03  mag=     0.9997
   6 F= -.80915560E+03 E0= -.80915560E+03  d E =-.809156E+03  mag=     1.0000
   7 F= -.80952219E+03 E0= -.80952219E+03  d E =-.809522E+03  mag=     0.9999
   8 F= -.80968462E+03 E0= -.80968462E+03  d E =-.809685E+03  mag=     0.9999
   9 F= -.80982382E+03 E0= -.80982382E+03  d E =-.809824E+03  mag=     1.0000
  10 F= -.80994421E+03 E0= -.80994421E+03  d E =-.809944E+03  mag=     1.0000
  11 F= -.81008685E+03 E0= -.81008685E+03  d E =-.810087E+03  mag=     1.0001
  12 F= -.80949526E+03 E0= -.80949526E+03  d E =-.809495E+03  mag=     0.9999
  13 F= -.81018093E+03 E0= -.81018093E+03  d E =-.810181E+03  mag=     1.0000
  14 F= -.81030133E+03 E0= -.81030133E+03  d E =-.810301E+03  mag=     0.9999
  15 F= -.81037523E+03 E0= -.81037523E+03  d E =-.810375E+03  mag=     1.0001
  16 F= -.81041006E+03 E0= -.81041006E+03  d E =-.810410E+03  mag=     1.0000
  17 F= -.81043040E+03 E0= -.81043040E+03  d E =-.810430E+03  mag=     1.0000
  18 F= -.81044084E+03 E0= -.81044084E+03  d E =-.810441E+03  mag=     1.0000
  19 F= -.81044713E+03 E0= -.81044713E+03  d E =-.810447E+03  mag=     1.0000
  20 F= -.81044973E+03 E0= -.81044973E+03  d E =-.810450E+03  mag=     1.0000
  21 F= -.81045248E+03 E0= -.81045248E+03  d E =-.810452E+03  mag=     1.0000
  22 F= -.81045204E+03 E0= -.81045204E+03  d E =-.810452E+03  mag=     1.0000
   1 F= -.81045448E+03 E0= -.81045448E+03  d E =-.737470E-11  mag=     1.0000

       N       E                     dE             d eps       ncg     rms          rms(c)
DAV:   1    -0.810553461633E+03   -0.81055E+03   -0.65350E+00   912   0.547E+00    0.309E+00
DAV:   2    -0.810462481240E+03    0.90980E-01   -0.37844E-01   904   0.231E+00    0.104E+00
DAV:   3    -0.810452019450E+03    0.10462E-01   -0.11992E-01   944   0.765E-01    0.508E-01
DAV:   4    -0.810454375504E+03   -0.23561E-02   -0.26839E-02  1000   0.349E-01    0.409E-01
DAV:   5    -0.810454503239E+03   -0.12774E-03   -0.29611E-03   928   0.177E-01    0.219E-01
DAV:   6    -0.810454479169E+03    0.24070E-04   -0.49404E-04   656   0.553E-02
   1 F= -.81045448E+03 E0= -.81045448E+03  d E =-.737470E-11  mag=     1.0000

  free  energy   TOTEN  =      -810.45447917 eV
  energy  without entropy=     -810.45447917  energy(sigma->0) =     -810.45447917
```

It started from the perfect crystal's positions, with the bonds round one or two ions bent to hold the extra charge, slightly shaken. In 24 steps F fell by 3.59 eV, E0 ended at −810.4545 eV, and the largest force ended at 0.051 eV/Å. The cell's moment is 1.00 μB. The relaxation and the second sampling of k took 40 min of wall time on 16 CPU cores.

Its atoms are B 1 to 11, Al 12 to 13, S 14 to 29, Se 30 to 41 and Ag 42 to 60. These are the relaxed atoms nearest to the defect, and any others that moved far or hold much spin, with the moments that VASP found in their spheres.

| Atom | From the defect (Å) | Offset x, y, z (Å) | Moved (Å) | Moment (μB) |
|---|---|---|---|---|
| B11 (the defect's) | 0.00 | 0.00 0.00 0.00 | 1.03 | 0.05 |
| B9 | 1.66 | 0.07 −1.46 0.80 | 0.51 | 0.02 |
| S25 | 1.82 | −0.52 −1.37 −1.08 | 0.45 | 0.03 |
| Se32 | 1.93 | 0.03 1.93 0.04 | 0.95 | 0.00 |
| Ag47 | 2.68 | 1.29 0.20 −2.33 | 0.43 | 0.00 |
| Se39 | 3.04 | −1.51 −1.64 2.06 | 0.24 | 0.11 |
| S23 | 3.19 | 1.56 −2.57 1.07 | 0.34 | 0.02 |
| Ag60 | 3.38 | −3.00 0.53 1.46 | 0.30 | 0.02 |
| Ag53 | 3.42 | −3.12 −0.94 −1.03 | 0.53 | 0.01 |
| Al12 | 3.44 | −1.66 2.49 −1.71 | 0.15 | 0.00 |
| S22 | 3.53 | 2.27 −0.12 2.70 | 0.17 | 0.01 |
| Se30 | 3.84 | −0.84 1.23 −3.54 | 0.19 | 0.02 |
| B8 | 3.89 | 2.00 −1.93 2.72 | 0.18 | 0.00 |
| Ag46 | 3.95 | 2.59 2.64 1.37 | 0.24 | 0.00 |
| Ag49 | 4.53 | 2.27 2.87 −2.68 | 1.18 | 0.00 |
| Ag43 | 5.15 | 5.00 −0.63 −1.07 | 0.46 | 0.00 |
| Ag56 | 5.19 | 0.76 −5.01 1.12 | 0.34 | 0.01 |
| S16 | 5.39 | −1.65 4.79 −1.83 | 0.42 | 0.00 |

These pairs are much closer than any of their kind in the perfect crystal: B–B at 1.66 Å.

VASP's levels round the last filled one were these, in eV.

```
 spin component 1
 k-point     1 :       0.2300   -0.2300    0.2500
  band No.  band energies     occupation
    203       3.6095      1.00000
    204       3.6572      1.00000
    205       3.7339      1.00000
    206       3.7688      1.00000
    207       3.9267      1.00000
    208       4.0911      1.00000
    209       5.7931      0.00000
    210       6.1225      0.00000
    211       6.2748      0.00000
    212       6.3192      0.00000
    213       6.3954      0.00000
    214       6.4965      0.00000
 spin component 2
 k-point     1 :       0.2300   -0.2300    0.2500
  band No.  band energies     occupation
    202       3.5117      1.00000
    203       3.6308      1.00000
    204       3.6900      1.00000
    205       3.7667      1.00000
    206       3.8246      1.00000
    207       3.9711      1.00000
    208       4.2751      0.00000
    209       5.8021      0.00000
    210       6.1335      0.00000
    211       6.3111      0.00000
    212       6.3294      0.00000
    213       6.4183      0.00000
```

The mean potential at the atoms differs from the perfect cell's so that +0.133 eV is added to each, and the perfect cell's highest filled level, 4.153 eV, is taken away. The shares are from VASP's projections on the atoms.

| Spin | Band | Level (eV) | Filling | Atoms spanned | Largest shares |
|---|---|---|---|---|---|
| up | 208 | 0.07 | 1.00 | 24.4 | Se39 9%, Se41 8%, Se31 6% |
| up | 209 | 1.77 | 0.00 | 31.6 | B3 8%, Ag50 7%, Ag60 5% |
| down | 207 | −0.05 | 1.00 | 25.5 | Se36 10%, Se38 8%, Ag42 6% |
| down | 208 | 0.25 | 0.00 | 19.2 | Se39 12%, Se41 9%, Ag58 7% |

The defect, or an ion beside it, has taken one or more electrons from the host, each of which leaves a hole. The orbital that holds the hole, or part of it, spans 19.2 atoms and lies near the valence band's edge, so the hole has gone to the band. From this start the defect doesn't localise that carrier, so this isn't counted as a charge state of its own. The carrier is taken as free, which leaves out any weaker binding.

##### Charge 0

VASP printed this energy after each step of the relaxation, in eV, and then these last iterations.

```
   1 F= -.80596053E+03 E0= -.80596053E+03  d E =-.174726E-16
   1 F= -.80606725E+03 E0= -.80606725E+03  d E =-.806067E+03
   2 F= -.80613896E+03 E0= -.80613896E+03  d E =-.806139E+03
   3 F= -.80616735E+03 E0= -.80616735E+03  d E =-.806167E+03
   4 F= -.80618917E+03 E0= -.80618917E+03  d E =-.806189E+03
   5 F= -.80620493E+03 E0= -.80620493E+03  d E =-.806205E+03
   6 F= -.80621351E+03 E0= -.80621351E+03  d E =-.806214E+03
   7 F= -.80622024E+03 E0= -.80622024E+03  d E =-.806220E+03
   8 F= -.80622258E+03 E0= -.80622258E+03  d E =-.806223E+03
   1 F= -.80622420E+03 E0= -.80622420E+03  d E =-.543260E-21
   1 F= -.80617016E+03 E0= -.80617016E+03  d E =-.910856E-20
   1 F= -.80622505E+03 E0= -.80622505E+03  d E =-.110334E-21

       N       E                     dE             d eps       ncg     rms          rms(c)
...
DAV:   5    -0.806234705953E+03   -0.81039E-01   -0.94109E-01   464   0.339E+00    0.227E+00
DAV:   6    -0.806231085897E+03    0.36201E-02   -0.78765E-02   472   0.783E-01    0.194E+00
DAV:   7    -0.806223862176E+03    0.72237E-02   -0.39121E-02   472   0.452E-01    0.888E-01
DAV:   8    -0.806225323285E+03   -0.14611E-02   -0.17092E-02   472   0.305E-01    0.400E-01
DAV:   9    -0.806225068778E+03    0.25451E-03   -0.92677E-04   464   0.117E-01    0.290E-01
DAV:  10    -0.806225046197E+03    0.22581E-04   -0.51224E-04   352   0.504E-02
   1 F= -.80622505E+03 E0= -.80622505E+03  d E =-.110334E-21

  free  energy   TOTEN  =      -806.22504620 eV
  energy  without entropy=     -806.22504620  energy(sigma->0) =     -806.22504620
```

It has 2 electrons more than the nominal charges would give. It started from PET-MAD's structure, slightly shaken. In 12 steps F fell by 0.26 eV, E0 ended at −806.2251 eV, and the largest force ended at 0.039 eV/Å. Its electrons are even in number, and this run had no unpaired spins. The relaxation and the second sampling of k took 13 min of wall time on 16 CPU cores.

Its atoms are B 1 to 11, Al 12 to 13, S 14 to 29, Se 30 to 41 and Ag 42 to 60. These are the relaxed atoms nearest to the defect, and any others that moved far.

| Atom | From the defect (Å) | Offset x, y, z (Å) | Moved (Å) |
|---|---|---|---|
| B11 (the defect's) | 0.00 | 0.00 0.00 0.00 | 0.97 |
| B9 | 1.63 | 0.07 −1.43 0.77 | 0.56 |
| S25 | 1.84 | −0.50 −1.36 −1.13 | 0.41 |
| Se32 | 1.94 | −0.04 1.94 0.03 | 0.91 |
| Ag47 | 2.69 | 1.25 0.18 −2.37 | 0.42 |
| Se39 | 3.05 | −1.58 −1.74 1.94 | 0.19 |
| S23 | 3.20 | 1.54 −2.59 1.07 | 0.34 |
| Ag53 | 3.39 | −3.08 −0.97 −1.03 | 0.44 |
| Ag60 | 3.40 | −3.04 0.50 1.44 | 0.29 |
| Al12 | 3.47 | −1.71 2.48 −1.72 | 0.12 |
| S22 | 3.51 | 2.21 −0.15 2.72 | 0.21 |
| Ag46 | 3.80 | 2.41 2.60 1.38 | 0.35 |
| Se30 | 3.87 | −0.89 1.24 −3.56 | 0.19 |
| B8 | 3.88 | 1.94 −1.95 2.74 | 0.17 |
| Ag49 | 4.51 | 2.21 2.84 −2.71 | 1.17 |
| Ag43 | 5.16 | 5.00 −0.60 −1.12 | 0.54 |
| Ag56 | 5.20 | 0.80 −5.02 1.11 | 0.36 |
| S21 | 5.33 | 2.39 2.52 4.04 | 0.31 |
| S16 | 5.36 | 3.86 −3.26 −1.80 | 0.41 |
| Ag54 | 5.39 | −1.65 −4.22 2.94 | 0.42 |
| Ag45 | 7.35 | 6.04 0.38 4.18 | 0.33 |

These pairs are much closer than any of their kind in the perfect crystal: B–B at 1.63 Å.

VASP's levels round the last filled one were these, in eV.

```
 k-point     1 :       0.2300   -0.2300    0.2500
  band No.  band energies     occupation
    203       3.6566      2.00000
    204       3.6963      2.00000
    205       3.7492      2.00000
    206       3.8591      2.00000
    207       3.9910      2.00000
    208       4.1891      2.00000
    209       5.7799      0.00000
    210       6.0853      0.00000
    211       6.2721      0.00000
    212       6.2888      0.00000
    213       6.4359      0.00000
    214       6.4857      0.00000
```

The mean potential at the atoms differs from the perfect cell's so that +0.106 eV is added to each, and the perfect cell's highest filled level, 4.153 eV, is taken away. The shares are from VASP's projections on the atoms.

| Band | Level (eV) | Filling | Atoms spanned | Largest shares |
|---|---|---|---|---|
| 208 | 0.14 | 1.00 | 19.1 | Se39 12%, Se41 11%, Ag58 7% |
| 209 | 1.73 | 0.00 | 28.9 | B3 10%, Ag50 6%, Ag48 6% |

E_defect − E_perfect = −806.2251 − (−821.2556) = 15.031 eV.

With the second sampling of k the same atoms gave this.

```
   1 F= -.80636291E+03 E0= -.80636291E+03  d E =-.101521E-17
```

There the difference is −806.3629 − (−821.4370) = 15.074 eV. The error bar is √(0.043² + 0.001²), which is rounded to 0.05 eV.

Against the pure elements, with E_F = 0, E_f = 15.031 + (−21.035) − (−7.321) = 1.32 ± 0.05 eV. It becomes 1.32 + (−0.13) − (−0.61) = 1.80 eV when S-rich and 1.32 + (−0.07) − (−0.45) = 1.70 eV when S-poor.

##### Its transition levels

Only charge 0 counts as a state of its own, so no level is found.

#### The B-on-Se antisite, on site Se2

##### Charge +1

VASP printed this energy after each step of the relaxation, in eV, and then these last iterations.

```
   1 F= -.81382675E+03 E0= -.81382675E+03  d E =-.297050E-26
   1 F= -.81471891E+03 E0= -.81471891E+03  d E =-.814719E+03
   2 F= -.81557972E+03 E0= -.81557972E+03  d E =-.815580E+03
   3 F= -.81579343E+03 E0= -.81579343E+03  d E =-.815793E+03
   4 F= -.81584852E+03 E0= -.81584852E+03  d E =-.815849E+03
   5 F= -.81590101E+03 E0= -.81590101E+03  d E =-.815901E+03
   6 F= -.81592883E+03 E0= -.81592883E+03  d E =-.815929E+03
   7 F= -.81596127E+03 E0= -.81596127E+03  d E =-.815961E+03
   8 F= -.81597596E+03 E0= -.81597596E+03  d E =-.815976E+03
   9 F= -.81600258E+03 E0= -.81600258E+03  d E =-.816003E+03
  10 F= -.81601983E+03 E0= -.81601983E+03  d E =-.816020E+03
  11 F= -.81603171E+03 E0= -.81603171E+03  d E =-.816032E+03
  12 F= -.81606220E+03 E0= -.81606220E+03  d E =-.816062E+03
  13 F= -.81608167E+03 E0= -.81608167E+03  d E =-.816082E+03
  14 F= -.81605250E+03 E0= -.81605250E+03  d E =-.816053E+03
  15 F= -.81610876E+03 E0= -.81610876E+03  d E =-.816109E+03
  16 F= -.81613039E+03 E0= -.81613039E+03  d E =-.816130E+03
  17 F= -.81613921E+03 E0= -.81613921E+03  d E =-.816139E+03
  18 F= -.81614416E+03 E0= -.81614416E+03  d E =-.816144E+03
  19 F= -.81614736E+03 E0= -.81614736E+03  d E =-.816147E+03
  20 F= -.81614418E+03 E0= -.81614418E+03  d E =-.816144E+03
  21 F= -.81614967E+03 E0= -.81614967E+03  d E =-.816150E+03
  22 F= -.81613260E+03 E0= -.81613260E+03  d E =-.816133E+03
  23 F= -.81615141E+03 E0= -.81615141E+03  d E =-.816151E+03
  24 F= -.81612905E+03 E0= -.81612905E+03  d E =-.816129E+03
  25 F= -.81615140E+03 E0= -.81615140E+03  d E =-.816151E+03
  26 F= -.81615295E+03 E0= -.81615295E+03  d E =-.816153E+03
   1 F= -.81614969E+03 E0= -.81614969E+03  d E =-.772133E-13

       N       E                     dE             d eps       ncg     rms          rms(c)
...
DAV:   3    -0.816100742048E+03   -0.27908E-01   -0.10685E+00   488   0.257E+00    0.221E+00
DAV:   4    -0.816145512158E+03   -0.44770E-01   -0.24731E-01   504   0.162E+00    0.112E+00
DAV:   5    -0.816149770912E+03   -0.42588E-02   -0.41602E-02   472   0.870E-01    0.554E-01
DAV:   6    -0.816149928286E+03   -0.15737E-03   -0.57854E-03   512   0.186E-01    0.379E-01
DAV:   7    -0.816149662416E+03    0.26587E-03   -0.29046E-03   488   0.158E-01    0.123E-01
DAV:   8    -0.816149685949E+03   -0.23532E-04   -0.32955E-04   288   0.508E-02
   1 F= -.81614969E+03 E0= -.81614969E+03  d E =-.772133E-13

  free  energy   TOTEN  =      -816.14968595 eV
  energy  without entropy=     -816.14968595  energy(sigma->0) =     -816.14968595
```

It started from the perfect crystal's positions, slightly shaken. In 28 steps F fell by 2.32 eV, E0 ended at −816.1497 eV, and the largest force ended at 0.047 eV/Å. Its electrons are even in number, and this run had no unpaired spins. The relaxation and the second sampling of k took 24 min of wall time on 16 CPU cores.

Its atoms are B 1 to 11, Al 12 to 13, S 14 to 29, Se 30 to 40 and Ag 41 to 60. These are the relaxed atoms nearest to the defect, and any others that moved far.

| Atom | From the defect (Å) | Offset x, y, z (Å) | Moved (Å) |
|---|---|---|---|
| B11 (the defect's) | 0.00 | 0.00 0.00 0.00 | 0.71 |
| B6 | 1.67 | −1.36 0.58 0.79 | 0.09 |
| Ag53 | 2.18 | 1.71 0.65 −1.19 | 1.30 |
| Ag44 | 2.20 | 0.85 −2.03 0.12 | 0.28 |
| Ag41 | 2.37 | 1.58 0.21 1.75 | 0.72 |
| Ag49 | 2.42 | −0.25 −1.08 −2.15 | 1.25 |
| S27 | 2.88 | −1.19 2.50 0.81 | 0.10 |
| S20 | 2.90 | −1.09 0.25 2.67 | 0.21 |
| S21 | 3.01 | −3.01 −0.13 0.14 | 0.08 |
| S18 | 3.32 | −1.36 −2.67 1.44 | 0.27 |
| B2 | 3.40 | −1.01 −1.56 2.85 | 0.07 |
| B10 | 3.66 | −2.99 −2.00 0.66 | 0.09 |
| B3 | 3.70 | −1.53 3.28 −0.76 | 0.03 |
| Ag45 | 3.71 | −2.83 0.04 −2.39 | 0.14 |
| Se37 | 4.37 | 2.20 0.08 −3.78 | 0.33 |
| Ag48 | 6.25 | 3.10 −3.17 4.41 | 0.35 |
| Ag56 | 6.49 | 4.76 1.32 4.21 | 0.32 |
| Ag58 | 6.79 | −3.82 −3.89 4.05 | 0.66 |

These pairs are much closer than any of their kind in the perfect crystal: B–B at 1.67 Å.

VASP's levels round the last filled one were these, in eV.

```
 k-point     1 :       0.2300   -0.2300    0.2500
  band No.  band energies     occupation
    205       3.6099      2.00000
    206       3.6749      2.00000
    207       3.7276      2.00000
    208       3.7863      2.00000
    209       3.9226      2.00000
    210       4.0427      2.00000
    211       4.9412      0.00000
    212       5.2493      0.00000
    213       5.9004      0.00000
    214       6.1265      0.00000
    215       6.2946      0.00000
    216       6.3765      0.00000
```

The mean potential at the atoms differs from the perfect cell's so that +0.111 eV is added to each, and the perfect cell's highest filled level, 4.153 eV, is taken away. The shares are from VASP's projections on the atoms.

| Band | Level (eV) | Filling | Atoms spanned | Largest shares |
|---|---|---|---|---|
| 210 | 0.00 | 1.00 | 20.5 | Se30 11%, Se31 8%, Ag46 7% |
| 211 | 0.90 | 0.00 | 12.6 | B11 18%, Ag41 11%, Ag53 11% |
| 212 | 1.21 | 0.00 | 9.9 | B11 24%, Ag44 13%, Ag53 10% |

VASP's potentials at the atoms were these, in eV.

```
       1 -30.4692       2 -30.6805       3 -30.8821       4 -30.6258       5 -30.6228
       6 -29.6816       7 -30.6316       8 -30.7064       9 -30.5083      10 -30.6076
      11 -30.2766      12 -79.2481      13 -79.3537      14 -90.8908      15 -90.6392
      16 -90.1894      17 -90.2166      18 -90.5922      19 -90.6038      20 -90.6619
      21 -90.7069      22 -90.5594      23 -90.4230      24 -90.1899      25 -90.0393
      26 -90.4411      27 -90.7877      28 -90.7025      29 -90.3654      30 -57.6521
      31 -57.8989      32 -57.6730      33 -58.3420      34 -57.9975      35 -58.2120
      36 -57.6398      37 -57.9556      38 -58.2515      39 -58.1068      40 -58.0660
      41 -79.3745      42 -78.5031      43 -78.8306      44 -80.1230      45 -79.0274
      46 -78.6160      47 -79.1970      48 -78.7457      49 -79.5966      50 -79.4797
      51 -78.7490      52 -78.7825      53 -79.8196      54 -78.9261      55 -78.7455
      56 -78.7446      57 -78.9820      58 -78.6719      59 -78.9443      60 -79.2690
```

The point-charge model gives +0.145 eV for the images. Beyond 4.89 Å the 36 far atoms' potentials differ from the model's by +0.101 V, with a scatter of 0.076 V. So E_corr = 0.145 − (+1)(0.101) = +0.044 eV.

E_defect − E_perfect = −816.1497 − (−821.2556) = 5.106 eV.

With the second sampling of k the same atoms gave this.

```
   1 F= -.81623841E+03 E0= -.81623841E+03  d E =-.207498E-17
```

There the difference is −816.2384 − (−821.4370) = 5.199 eV. The error bar is √(0.093² + 0.076² + 0.006²), which is rounded to 0.12 eV.

Against the pure elements, with E_F = 0, E_f = 5.106 + (0.044) − (−7.321) + (−14.159) + (+1)(3.940) = 2.25 ± 0.12 eV. It becomes 2.25 − (−0.61) + (0.06) = 2.92 eV when S-rich and 2.25 − (−0.45) + (−0.05) = 2.65 eV when S-poor.

##### Charge 0

VASP printed this energy after each step of the relaxation, in eV, and then these last iterations.

```
   1 F= -.81091707E+03 E0= -.81091707E+03  d E =-.144819E-16  mag=     1.0000
   1 F= -.81106128E+03 E0= -.81106128E+03  d E =-.811061E+03  mag=     1.0000
   2 F= -.81111938E+03 E0= -.81111938E+03  d E =-.811119E+03  mag=     1.0000
   3 F= -.81114132E+03 E0= -.81114132E+03  d E =-.811141E+03  mag=     1.0000
   4 F= -.81115040E+03 E0= -.81115040E+03  d E =-.811150E+03  mag=     1.0000
   5 F= -.81115603E+03 E0= -.81115603E+03  d E =-.811156E+03  mag=     1.0000
   6 F= -.81116155E+03 E0= -.81116155E+03  d E =-.811162E+03  mag=     1.0000
   7 F= -.81116581E+03 E0= -.81116581E+03  d E =-.811166E+03  mag=     1.0000
   8 F= -.81117243E+03 E0= -.81117243E+03  d E =-.811172E+03  mag=     1.0000
   9 F= -.81119577E+03 E0= -.81119577E+03  d E =-.811196E+03  mag=     1.0000
  10 F= -.81123913E+03 E0= -.81123913E+03  d E =-.811239E+03  mag=     1.0000
  11 F= -.81126501E+03 E0= -.81126501E+03  d E =-.811265E+03  mag=     1.0000
  12 F= -.81132372E+03 E0= -.81132372E+03  d E =-.811324E+03  mag=     1.0000
  13 F= -.81138267E+03 E0= -.81138267E+03  d E =-.811383E+03  mag=     1.0000
  14 F= -.81142911E+03 E0= -.81142911E+03  d E =-.811429E+03  mag=     1.0000
  15 F= -.81146044E+03 E0= -.81146044E+03  d E =-.811460E+03  mag=     1.0000
  16 F= -.81147353E+03 E0= -.81147353E+03  d E =-.811474E+03  mag=     1.0000
  17 F= -.81148013E+03 E0= -.81148013E+03  d E =-.811480E+03  mag=     1.0000
  18 F= -.81148405E+03 E0= -.81148405E+03  d E =-.811484E+03  mag=     1.0000
  19 F= -.81148745E+03 E0= -.81148745E+03  d E =-.811487E+03  mag=     1.0000
  20 F= -.81148978E+03 E0= -.81148978E+03  d E =-.811490E+03  mag=     1.0000
  21 F= -.81149149E+03 E0= -.81149149E+03  d E =-.811491E+03  mag=     1.0000
   1 F= -.81149378E+03 E0= -.81149378E+03  d E =-.133930E-22  mag=     1.0000
   1 F= -.81147707E+03 E0= -.81147707E+03  d E =-.272056E-26  mag=     1.0000
   1 F= -.81149448E+03 E0= -.81149448E+03  d E =-.100214E-24  mag=     1.0000
   1 F= -.81139827E+03 E0= -.81139827E+03  d E =-.850930E-16  mag=     1.0000
   1 F= -.81149737E+03 E0= -.81149737E+03  d E =-.238933E-24  mag=     1.0000

       N       E                     dE             d eps       ncg     rms          rms(c)
DAV:   1    -0.811497363431E+03   -0.81150E+03   -0.17381E-04   544   0.337E-02    0.184E-02
DAV:   2    -0.811497366393E+03   -0.29620E-05   -0.34761E-05   496   0.128E-02    0.130E-02
DAV:   3    -0.811497367148E+03   -0.75442E-06   -0.95240E-06   496   0.553E-03
   1 F= -.81149737E+03 E0= -.81149737E+03  d E =-.238933E-24  mag=     1.0000

  free  energy   TOTEN  =      -811.49736715 eV
  energy  without entropy=     -811.49736715  energy(sigma->0) =     -811.49736715
```

It started from PET-MAD's structure, slightly shaken. In 27 steps F fell by 0.58 eV, E0 ended at −811.4974 eV, and the largest force ended at 0.024 eV/Å. The cell's moment is 1.00 μB. The relaxation and the second sampling of k took 38 min of wall time on 16 CPU cores.

Its atoms are B 1 to 11, Al 12 to 13, S 14 to 29, Se 30 to 40 and Ag 41 to 60. These are the relaxed atoms nearest to the defect, and any others that moved far or hold much spin, with the moments that VASP found in their spheres.

| Atom | From the defect (Å) | Offset x, y, z (Å) | Moved (Å) | Moment (μB) |
|---|---|---|---|---|
| B11 (the defect's) | 0.00 | 0.00 0.00 0.00 | 0.79 | 0.17 |
| B6 | 1.67 | −1.39 0.37 0.85 | 0.23 | −0.01 |
| Ag53 | 2.18 | 1.56 0.43 −1.45 | 1.55 | 0.06 |
| Ag41 | 2.23 | 1.76 0.03 1.37 | 1.05 | 0.10 |
| Ag44 | 2.27 | 0.68 −2.12 −0.43 | 0.79 | 0.03 |
| Ag45 | 2.36 | −1.08 −0.34 −2.06 | 1.63 | 0.07 |
| S27 | 2.76 | −1.29 2.29 0.84 | 0.09 | 0.00 |
| S21 | 2.97 | −2.94 −0.38 −0.03 | 0.18 | 0.06 |
| S20 | 3.02 | −1.30 −0.03 2.73 | 0.47 | 0.02 |
| S18 | 3.36 | −1.27 −2.85 1.26 | 0.42 | 0.00 |
| B3 | 3.47 | −1.51 3.02 −0.77 | 0.03 | 0.00 |
| B2 | 3.48 | −1.05 −1.83 2.77 | 0.12 | 0.00 |
| S15 | 3.71 | −1.82 2.20 −2.37 | 0.05 | 0.00 |
| B10 | 3.72 | −2.95 −2.20 0.54 | 0.16 | 0.00 |
| Ag49 | 4.25 | −1.05 −3.16 −2.65 | 0.90 | 0.01 |
| Se37 | 4.49 | 2.31 −0.23 −3.84 | 0.39 | 0.02 |
| Ag42 | 4.69 | 1.21 0.03 4.54 | 0.79 | 0.00 |
| Ag46 | 5.29 | −2.61 1.75 4.26 | 0.48 | 0.00 |
| Ag48 | 6.23 | 3.06 −3.33 4.28 | 0.44 | 0.01 |
| Ag58 | 6.68 | −3.74 −3.45 4.33 | 0.60 | 0.00 |

These pairs are much closer than any of their kind in the perfect crystal: B–B at 1.67 Å.

VASP's levels round the last filled one were these, in eV.

```
 spin component 1
 k-point     1 :       0.2300   -0.2300    0.2500
  band No.  band energies     occupation
    206       3.6544      1.00000
    207       3.7399      1.00000
    208       3.7807      1.00000
    209       3.9538      1.00000
    210       4.1299      1.00000
    211       4.8049      1.00000
    212       5.4765      0.00000
    213       5.9306      0.00000
    214       6.0753      0.00000
    215       6.1652      0.00000
    216       6.3101      0.00000
    217       6.4489      0.00000
 spin component 2
 k-point     1 :       0.2300   -0.2300    0.2500
  band No.  band energies     occupation
    205       3.6259      1.00000
    206       3.6820      1.00000
    207       3.7701      1.00000
    208       3.8001      1.00000
    209       3.9721      1.00000
    210       4.1416      1.00000
    211       5.2668      0.00000
    212       5.5288      0.00000
    213       5.9533      0.00000
    214       6.0868      0.00000
    215       6.1839      0.00000
    216       6.3241      0.00000
```

The mean potential at the atoms differs from the perfect cell's so that +0.091 eV is added to each, and the perfect cell's highest filled level, 4.153 eV, is taken away. The shares are from VASP's projections on the atoms.

| Spin | Band | Level (eV) | Filling | Atoms spanned | Largest shares |
|---|---|---|---|---|---|
| up | 211 | 0.74 | 1.00 | 12.4 | B11 16%, Ag41 14%, Ag45 12% |
| up | 212 | 1.41 | 0.00 | 13.4 | B11 16%, Ag44 15%, Ag53 11% |
| down | 210 | 0.08 | 1.00 | 13.4 | Ag46 16%, Se30 14%, Se32 13% |
| down | 211 | 1.21 | 0.00 | 13.7 | Ag41 14%, B11 13%, Ag45 11% |
| down | 212 | 1.47 | 0.00 | 13.4 | B11 17%, Ag44 14%, Ag53 11% |

E_defect − E_perfect = −811.4974 − (−821.2556) = 9.758 eV.

With the second sampling of k the same atoms gave this.

```
   1 F= -.81151953E+03 E0= -.81151953E+03  d E =-.145794E-16  mag=     1.0000
```

There the difference is −811.5195 − (−821.4370) = 9.917 eV. The error bar is √(0.159² + 0.001²), which is rounded to 0.16 eV.

Against the pure elements, with E_F = 0, E_f = 9.758 − (−7.321) + (−14.159) = 2.92 ± 0.16 eV. It becomes 2.92 − (−0.61) + (0.06) = 3.59 eV when S-rich and 2.92 − (−0.45) + (−0.05) = 3.32 eV when S-poor.

##### Charge −1

VASP printed this energy after each step of the relaxation, in eV, and then these last iterations.

```
   1 F= -.80389343E+03 E0= -.80389343E+03  d E =-.641401E-19
   1 F= -.80501757E+03 E0= -.80501757E+03  d E =-.805018E+03
   2 F= -.80578797E+03 E0= -.80578797E+03  d E =-.805788E+03
   3 F= -.80603621E+03 E0= -.80603621E+03  d E =-.806036E+03
   4 F= -.80613349E+03 E0= -.80613349E+03  d E =-.806133E+03
   5 F= -.80619851E+03 E0= -.80619851E+03  d E =-.806199E+03
   6 F= -.80623305E+03 E0= -.80623305E+03  d E =-.806233E+03
   7 F= -.80629082E+03 E0= -.80629082E+03  d E =-.806291E+03
   8 F= -.80631765E+03 E0= -.80631765E+03  d E =-.806318E+03
   9 F= -.80634485E+03 E0= -.80634485E+03  d E =-.806345E+03
  10 F= -.80636038E+03 E0= -.80636038E+03  d E =-.806360E+03
  11 F= -.80637006E+03 E0= -.80637006E+03  d E =-.806370E+03
  12 F= -.80638019E+03 E0= -.80638019E+03  d E =-.806380E+03
  13 F= -.80638702E+03 E0= -.80638702E+03  d E =-.806387E+03
  14 F= -.80639349E+03 E0= -.80639349E+03  d E =-.806393E+03
  15 F= -.80639636E+03 E0= -.80639636E+03  d E =-.806396E+03
  16 F= -.80640289E+03 E0= -.80640289E+03  d E =-.806403E+03
  17 F= -.80640539E+03 E0= -.80640539E+03  d E =-.806405E+03
  18 F= -.80640897E+03 E0= -.80640897E+03  d E =-.806409E+03
  19 F= -.80640962E+03 E0= -.80640962E+03  d E =-.806410E+03
   1 F= -.80641147E+03 E0= -.80641147E+03  d E =-.100673E-17
   1 F= -.80637700E+03 E0= -.80637700E+03  d E =-.573573E-17
   1 F= -.80641076E+03 E0= -.80641076E+03  d E =-.142266E-17

       N       E                     dE             d eps       ncg     rms          rms(c)
...
DAV:   5    -0.806432926186E+03   -0.64953E-01   -0.92018E-01   480   0.346E+00    0.225E+00
DAV:   6    -0.806419158463E+03    0.13768E-01   -0.62666E-02   488   0.766E-01    0.187E+00
DAV:   7    -0.806410663730E+03    0.84947E-02   -0.39502E-02   488   0.415E-01    0.998E-01
DAV:   8    -0.806410621986E+03    0.41744E-04   -0.13444E-02   504   0.251E-01    0.339E-01
DAV:   9    -0.806410680921E+03   -0.58936E-04   -0.19161E-03   496   0.123E-01    0.334E-01
DAV:  10    -0.806410758257E+03   -0.77336E-04   -0.52077E-04   376   0.466E-02
   1 F= -.80641076E+03 E0= -.80641076E+03  d E =-.142266E-17

  free  energy   TOTEN  =      -806.41075826 eV
  energy  without entropy=     -806.41075826  energy(sigma->0) =     -806.41075826
```

It started from the perfect crystal's positions, slightly shaken. In 23 steps F fell by 2.52 eV, E0 ended at −806.4108 eV, and the largest force ended at 0.040 eV/Å. Its electrons are even in number, and this run had no unpaired spins. The relaxation and the second sampling of k took 15 min of wall time on 16 CPU cores.

Its atoms are B 1 to 11, Al 12 to 13, S 14 to 29, Se 30 to 40 and Ag 41 to 60. These are the relaxed atoms nearest to the defect, and any others that moved far.

| Atom | From the defect (Å) | Offset x, y, z (Å) | Moved (Å) |
|---|---|---|---|
| B11 (the defect's) | 0.00 | 0.00 0.00 0.00 | 0.60 |
| B6 | 1.70 | −1.35 0.56 0.87 | 0.10 |
| Ag53 | 2.19 | 1.43 1.36 −0.96 | 1.26 |
| Ag44 | 2.22 | 0.52 −2.15 0.24 | 0.26 |
| Ag49 | 2.28 | −0.45 −1.08 −1.96 | 1.14 |
| Ag41 | 2.32 | 1.60 0.52 1.60 | 1.06 |
| S20 | 2.95 | −1.00 0.27 2.76 | 0.07 |
| S27 | 3.04 | −1.40 2.51 0.97 | 0.06 |
| S21 | 3.11 | −3.08 −0.14 0.39 | 0.09 |
| B2 | 3.57 | −1.06 −1.53 3.04 | 0.05 |
| S18 | 3.68 | −1.63 −2.75 1.82 | 0.09 |
| Ag45 | 3.69 | −2.99 0.13 −2.15 | 0.23 |
| B3 | 3.73 | −1.62 3.31 −0.60 | 0.04 |
| B10 | 3.83 | −3.15 −2.01 0.89 | 0.07 |
| Ag50 | 3.91 | 2.23 −2.19 −2.34 | 0.32 |
| Ag57 | 4.53 | 3.20 3.09 0.85 | 0.57 |
| Ag42 | 5.56 | −0.46 −3.35 −4.41 | 0.41 |
| Ag48 | 6.16 | 2.87 −3.15 4.45 | 0.34 |
| Ag58 | 6.68 | 3.56 0.50 −5.63 | 0.43 |
| Ag56 | 6.69 | 3.33 −2.39 −5.28 | 0.32 |

These pairs are much closer than any of their kind in the perfect crystal: B–B at 1.70 Å.

VASP's levels round the last filled one were these, in eV.

```
 k-point     1 :       0.2300   -0.2300    0.2500
  band No.  band energies     occupation
    206       3.6910      2.00000
    207       3.7323      2.00000
    208       3.8327      2.00000
    209       3.9804      2.00000
    210       4.1676      2.00000
    211       4.7381      2.00000
    212       5.6074      0.00000
    213       5.9988      0.00000
    214       6.1514      0.00000
    215       6.1932      0.00000
    216       6.4042      0.00000
    217       6.4744      0.00000
```

The mean potential at the atoms differs from the perfect cell's so that +0.072 eV is added to each, and the perfect cell's highest filled level, 4.153 eV, is taken away. The shares are from VASP's projections on the atoms.

| Band | Level (eV) | Filling | Atoms spanned | Largest shares |
|---|---|---|---|---|
| 211 | 0.66 | 1.00 | 14.4 | B11 13%, Ag53 12%, Ag41 11% |
| 212 | 1.53 | 0.00 | 14.3 | B11 18%, Ag53 9%, Ag41 9% |

VASP's potentials at the atoms were these, in eV.

```
       1 -30.4688       2 -30.5396       3 -30.8405       4 -30.6672       5 -30.6170
       6 -29.4326       7 -30.7441       8 -30.7982       9 -30.6286      10 -30.5836
      11 -28.7484      12 -79.3598      13 -79.4316      14 -90.8909      15 -90.6604
      16 -90.0290      17 -90.2295      18 -90.3381      19 -90.5394      20 -90.4759
      21 -90.5149      22 -90.6759      23 -90.6545      24 -90.2666      25 -90.1192
      26 -90.5850      27 -90.6163      28 -90.7338      29 -90.3637      30 -57.6862
      31 -57.8439      32 -57.7249      33 -58.1857      34 -58.1778      35 -57.9801
      36 -57.6484      37 -57.9197      38 -58.4582      39 -58.1658      40 -57.9360
      41 -78.7369      42 -78.6577      43 -78.9631      44 -79.2144      45 -79.0624
      46 -78.7154      47 -79.1500      48 -78.7818      49 -79.1535      50 -79.2413
      51 -78.8119      52 -78.8895      53 -78.9839      54 -78.9396      55 -78.8789
      56 -78.8811      57 -78.8980      58 -78.6793      59 -79.0625      60 -79.4492
```

The point-charge model gives +0.145 eV for the images. Beyond 4.89 Å the 34 far atoms' potentials differ from the model's by +0.065 V, with a scatter of 0.095 V. So E_corr = 0.145 − (−1)(0.065) = +0.210 eV.

E_defect − E_perfect = −806.4108 − (−821.2556) = 14.845 eV.

With the second sampling of k the same atoms gave this.

```
   1 F= -.80659256E+03 E0= -.80659256E+03  d E =-.234901E-11
```

There the difference is −806.5926 − (−821.4370) = 14.844 eV. The error bar is √(0.000² + 0.095² + 0.003²), which is rounded to 0.10 eV.

Against the pure elements, with E_F = 0, E_f = 14.845 + (0.210) − (−7.321) + (−14.159) + (−1)(3.940) = 4.28 ± 0.10 eV. It becomes 4.28 − (−0.61) + (0.06) = 4.95 eV when S-rich and 4.28 − (−0.45) + (−0.05) = 4.68 eV when S-poor.

##### Charge −2

VASP printed this energy after each step of the relaxation, in eV, and then these last iterations.

```
   1 F= -.79839831E+03 E0= -.79839831E+03  d E =-.285442E-23  mag=     1.0000
   1 F= -.79963249E+03 E0= -.79963249E+03  d E =-.799632E+03  mag=     1.0002
   2 F= -.80027054E+03 E0= -.80027054E+03  d E =-.800271E+03  mag=     1.0001
   3 F= -.80033707E+03 E0= -.80033707E+03  d E =-.800337E+03  mag=     1.0000
   4 F= -.80048323E+03 E0= -.80048323E+03  d E =-.800483E+03  mag=     1.0000
   5 F= -.80052303E+03 E0= -.80052303E+03  d E =-.800523E+03  mag=     1.0000
   6 F= -.80060329E+03 E0= -.80060329E+03  d E =-.800603E+03  mag=     1.0000
   7 F= -.80068786E+03 E0= -.80068786E+03  d E =-.800688E+03  mag=     1.0000
   8 F= -.80075649E+03 E0= -.80075649E+03  d E =-.800756E+03  mag=     1.0000
   9 F= -.80082584E+03 E0= -.80082584E+03  d E =-.800826E+03  mag=     1.0000
  10 F= -.80088924E+03 E0= -.80088924E+03  d E =-.800889E+03  mag=     1.0000
  11 F= -.80091982E+03 E0= -.80091982E+03  d E =-.800920E+03  mag=     1.0000
  12 F= -.80093607E+03 E0= -.80093607E+03  d E =-.800936E+03  mag=     1.0000
  13 F= -.80094563E+03 E0= -.80094563E+03  d E =-.800946E+03  mag=     1.0000
  14 F= -.80095349E+03 E0= -.80095349E+03  d E =-.800953E+03  mag=     1.0000
  15 F= -.80095760E+03 E0= -.80095760E+03  d E =-.800958E+03  mag=     1.0000
  16 F= -.80096290E+03 E0= -.80096290E+03  d E =-.800963E+03  mag=     1.0000
  17 F= -.80096634E+03 E0= -.80096634E+03  d E =-.800966E+03  mag=     1.0000
  18 F= -.80096924E+03 E0= -.80096924E+03  d E =-.800969E+03  mag=     1.0000
  19 F= -.80097119E+03 E0= -.80097119E+03  d E =-.800971E+03  mag=     1.0000
  20 F= -.80097093E+03 E0= -.80097093E+03  d E =-.800971E+03  mag=     1.0000
   1 F= -.80097343E+03 E0= -.80097343E+03  d E =-.118189E-11  mag=     1.0000
   1 F= -.80085643E+03 E0= -.80085643E+03  d E =-.453018E-11  mag=     1.0000
   1 F= -.80097381E+03 E0= -.80097381E+03  d E =-.107849E-24  mag=     1.0000

       N       E                     dE             d eps       ncg     rms          rms(c)
...
DAV:   5    -0.801030654596E+03   -0.58986E-01   -0.29016E+00   952   0.730E+00    0.408E+00
DAV:   6    -0.801005757640E+03    0.24897E-01   -0.23964E-01   976   0.127E+00    0.353E+00
DAV:   7    -0.800971455169E+03    0.34302E-01   -0.13645E-01   992   0.101E+00    0.171E+00
DAV:   8    -0.800974063709E+03   -0.26085E-02   -0.54924E-02   960   0.519E-01    0.686E-01
DAV:   9    -0.800973897448E+03    0.16626E-03   -0.28955E-03   976   0.155E-01    0.586E-01
DAV:  10    -0.800973805299E+03    0.92149E-04   -0.77120E-04   808   0.655E-02
   1 F= -.80097381E+03 E0= -.80097381E+03  d E =-.107849E-24  mag=     1.0000

  free  energy   TOTEN  =      -800.97380530 eV
  energy  without entropy=     -800.97380530  energy(sigma->0) =     -800.97380530
```

It started from the perfect crystal's positions, slightly shaken. In 24 steps F fell by 2.58 eV, E0 ended at −800.9738 eV, and the largest force ended at 0.055 eV/Å. The cell's moment is 1.00 μB. The relaxation and the second sampling of k took 32 min of wall time on 16 CPU cores.

Its atoms are B 1 to 11, Al 12 to 13, S 14 to 29, Se 30 to 40 and Ag 41 to 60. These are the relaxed atoms nearest to the defect, and any others that moved far or hold much spin, with the moments that VASP found in their spheres.

| Atom | From the defect (Å) | Offset x, y, z (Å) | Moved (Å) | Moment (μB) |
|---|---|---|---|---|
| B11 (the defect's) | 0.00 | 0.00 0.00 0.00 | 0.59 | 0.18 |
| B6 | 1.70 | −1.32 0.54 0.92 | 0.14 | −0.01 |
| Ag53 | 2.21 | 1.36 1.37 −1.07 | 1.38 | 0.06 |
| Ag44 | 2.23 | 0.52 −2.17 0.11 | 0.36 | 0.05 |
| Ag49 | 2.24 | −0.38 −0.84 −2.04 | 1.44 | 0.06 |
| Ag41 | 2.29 | 1.66 0.46 1.50 | 1.14 | 0.06 |
| S27 | 3.02 | −1.40 2.48 1.01 | 0.06 | 0.01 |
| S20 | 3.07 | −1.09 0.24 2.86 | 0.18 | 0.02 |
| S21 | 3.10 | −3.07 −0.18 0.43 | 0.13 | 0.02 |
| B2 | 3.63 | −1.08 −1.56 3.09 | 0.11 | 0.01 |
| Ag45 | 3.66 | −3.00 0.12 −2.09 | 0.27 | 0.01 |
| S18 | 3.69 | −1.61 −2.76 1.85 | 0.12 | 0.00 |
| B3 | 3.70 | −1.65 3.26 −0.57 | 0.06 | 0.00 |
| B10 | 3.83 | −3.12 −2.04 0.89 | 0.06 | 0.00 |
| Ag57 | 4.31 | 3.02 2.97 0.81 | 0.75 | 0.00 |
| Se38 | 4.78 | 2.47 3.77 −1.59 | 0.32 | 0.00 |
| Ag42 | 5.25 | 0.97 0.41 5.14 | 0.50 | 0.00 |
| Ag46 | 5.44 | −2.86 1.40 4.40 | 0.32 | 0.01 |
| Ag48 | 6.49 | 3.18 −3.72 4.26 | 0.33 | 0.01 |
| S25 | 6.72 | −4.08 −0.75 5.28 | 0.37 | 0.01 |

These pairs are much closer than any of their kind in the perfect crystal: B–B at 1.70 Å.

VASP's levels round the last filled one were these, in eV.

```
 spin component 1
 k-point     1 :       0.2300   -0.2300    0.2500
  band No.  band energies     occupation
    207       3.7231      1.00000
    208       3.7978      1.00000
    209       3.9820      1.00000
    210       4.1425      1.00000
    211       4.8808      1.00000
    212       5.2429      1.00000
    213       5.8514      0.00000
    214       6.0272      0.00000
    215       6.2705      0.00000
    216       6.3775      0.00000
    217       6.4153      0.00000
    218       6.5364      0.00000
 spin component 2
 k-point     1 :       0.2300   -0.2300    0.2500
  band No.  band energies     occupation
    206       3.6466      1.00000
    207       3.7342      1.00000
    208       3.8151      1.00000
    209       3.9941      1.00000
    210       4.1768      1.00000
    211       4.9110      1.00000
    212       5.7199      0.00000
    213       5.9243      0.00000
    214       6.0863      0.00000
    215       6.2823      0.00000
    216       6.4024      0.00000
    217       6.4365      0.00000
```

The mean potential at the atoms differs from the perfect cell's so that +0.062 eV is added to each, and the perfect cell's highest filled level, 4.153 eV, is taken away. The shares are from VASP's projections on the atoms.

| Spin | Band | Level (eV) | Filling | Atoms spanned | Largest shares |
|---|---|---|---|---|---|
| up | 211 | 0.79 | 1.00 | 15.4 | B11 12%, Ag53 11%, Ag44 11% |
| up | 212 | 1.15 | 1.00 | 11.5 | B11 19%, Ag41 11%, Ag49 11% |
| up | 213 | 1.76 | 0.00 | 14.6 | B9 16%, Ag60 15%, S25 8% |
| down | 211 | 0.82 | 1.00 | 15.4 | Ag53 12%, B11 11%, Ag41 10% |
| down | 212 | 1.63 | 0.00 | 24.9 | Ag41 9%, B11 9%, Ag53 7% |

VASP's potentials at the atoms were these, in eV.

```
       1 -30.5238       2 -30.5064       3 -30.8013       4 -30.5558       5 -30.5855
       6 -29.3981       7 -30.7729       8 -30.8437       9 -30.6696      10 -30.5762
      11 -28.1086      12 -79.4073      13 -79.4246      14 -90.8961      15 -90.5840
      16 -90.0418      17 -90.0712      18 -90.3751      19 -90.5287      20 -90.3966
      21 -90.4754      22 -90.7291      23 -90.7350      24 -90.2945      25 -90.1869
      26 -90.6096      27 -90.5738      28 -90.7749      29 -90.4259      30 -57.7141
      31 -57.8788      32 -57.8048      33 -58.0364      34 -58.2353      35 -57.7784
      36 -57.6426      37 -57.9595      38 -58.6525      39 -58.0304      40 -57.9009
      41 -78.5440      42 -78.5361      43 -78.9784      44 -78.8747      45 -79.0061
      46 -78.8515      47 -79.0525      48 -78.6789      49 -78.9547      50 -79.2396
      51 -78.9272      52 -78.9507      53 -78.8003      54 -79.0522      55 -79.0189
      56 -78.8212      57 -78.9180      58 -78.7457      59 -79.1759      60 -79.5502
```

The point-charge model gives +0.580 eV for the images. Beyond 4.89 Å the 34 far atoms' potentials differ from the model's by +0.037 V, with a scatter of 0.111 V. So E_corr = 0.580 − (−2)(0.037) = +0.654 eV.

E_defect − E_perfect = −800.9738 − (−821.2556) = 20.282 eV.

With the second sampling of k the same atoms gave this.

```
   1 F= -.80112800E+03 E0= -.80112800E+03  d E =-.129106E-16  mag=     1.0003
```

There the difference is −801.1280 − (−821.4370) = 20.309 eV. The error bar is √(0.027² + 0.222² + 0.003²), which is rounded to 0.23 eV.

Against the pure elements, with E_F = 0, E_f = 20.282 + (0.654) − (−7.321) + (−14.159) + (−2)(3.940) = 6.22 ± 0.23 eV. It becomes 6.22 − (−0.61) + (0.06) = 6.89 eV when S-rich and 6.22 − (−0.45) + (−0.05) = 6.62 eV when S-poor.

##### Charge −3

VASP printed this energy after each step of the relaxation, in eV, and then these last iterations.

```
   1 F= -.79235775E+03 E0= -.79235775E+03  d E =-.517655E-12
   1 F= -.79367370E+03 E0= -.79367370E+03  d E =-.793674E+03
   2 F= -.79439161E+03 E0= -.79439161E+03  d E =-.794392E+03
   3 F= -.79464341E+03 E0= -.79464341E+03  d E =-.794643E+03
   4 F= -.79481863E+03 E0= -.79481863E+03  d E =-.794819E+03
   5 F= -.79497345E+03 E0= -.79497345E+03  d E =-.794973E+03
   6 F= -.79511569E+03 E0= -.79511569E+03  d E =-.795116E+03
   7 F= -.79524902E+03 E0= -.79524902E+03  d E =-.795249E+03
   8 F= -.79532851E+03 E0= -.79532851E+03  d E =-.795329E+03
   9 F= -.79537572E+03 E0= -.79537572E+03  d E =-.795376E+03
  10 F= -.79548933E+03 E0= -.79548933E+03  d E =-.795489E+03
  11 F= -.79554302E+03 E0= -.79554302E+03  d E =-.795543E+03
  12 F= -.79556453E+03 E0= -.79556453E+03  d E =-.795565E+03
  13 F= -.79558919E+03 E0= -.79558919E+03  d E =-.795589E+03
  14 F= -.79559999E+03 E0= -.79559999E+03  d E =-.795600E+03
  15 F= -.79560845E+03 E0= -.79560845E+03  d E =-.795608E+03
  16 F= -.79561248E+03 E0= -.79561248E+03  d E =-.795612E+03
  17 F= -.79561643E+03 E0= -.79561643E+03  d E =-.795616E+03
  18 F= -.79562058E+03 E0= -.79562058E+03  d E =-.795621E+03
  19 F= -.79562299E+03 E0= -.79562299E+03  d E =-.795623E+03
  20 F= -.79562487E+03 E0= -.79562487E+03  d E =-.795625E+03
  21 F= -.79562041E+03 E0= -.79562041E+03  d E =-.795620E+03
  22 F= -.79562529E+03 E0= -.79562529E+03  d E =-.795625E+03
  23 F= -.79562412E+03 E0= -.79562412E+03  d E =-.795624E+03
  24 F= -.79562647E+03 E0= -.79562647E+03  d E =-.795626E+03
   1 F= -.79562492E+03 E0= -.79562492E+03  d E =-.354277E-12

       N       E                     dE             d eps       ncg     rms          rms(c)
...
DAV:   3    -0.795600710345E+03    0.17243E-01   -0.69132E-01   480   0.180E+00    0.159E+00
DAV:   4    -0.795623766613E+03   -0.23056E-01   -0.16117E-01   528   0.904E-01    0.952E-01
DAV:   5    -0.795625261678E+03   -0.14951E-02   -0.15153E-02   480   0.390E-01    0.533E-01
DAV:   6    -0.795624992990E+03    0.26869E-03   -0.37587E-03   520   0.124E-01    0.308E-01
DAV:   7    -0.795624935317E+03    0.57673E-04   -0.13378E-03   472   0.723E-02    0.102E-01
DAV:   8    -0.795624918607E+03    0.16710E-04   -0.14371E-04   256   0.458E-02
   1 F= -.79562492E+03 E0= -.79562492E+03  d E =-.354277E-12

  free  energy   TOTEN  =      -795.62491861 eV
  energy  without entropy=     -795.62491861  energy(sigma->0) =     -795.62491861
```

It started from the perfect crystal's positions, slightly shaken. In 26 steps F fell by 3.27 eV, E0 ended at −795.6249 eV, and the largest force ended at 0.037 eV/Å. Its electrons are even in number, and this run had no unpaired spins. The relaxation and the second sampling of k took 22 min of wall time on 16 CPU cores.

Its atoms are B 1 to 11, Al 12 to 13, S 14 to 29, Se 30 to 40 and Ag 41 to 60. These are the relaxed atoms nearest to the defect, and any others that moved far.

| Atom | From the defect (Å) | Offset x, y, z (Å) | Moved (Å) |
|---|---|---|---|
| B11 (the defect's) | 0.00 | 0.00 0.00 0.00 | 0.78 |
| B6 | 1.70 | −1.39 0.57 0.80 | 0.17 |
| Ag53 | 2.21 | 1.34 1.46 −0.97 | 1.17 |
| Ag44 | 2.22 | 0.57 −2.13 0.17 | 0.11 |
| Ag41 | 2.31 | 1.67 0.51 1.52 | 0.98 |
| Ag49 | 2.32 | −0.43 −1.03 −2.04 | 1.24 |
| S20 | 2.93 | −1.07 0.32 2.70 | 0.21 |
| S27 | 3.00 | −1.40 2.52 0.84 | 0.07 |
| S21 | 3.14 | −3.12 −0.13 0.34 | 0.21 |
| B2 | 3.51 | −1.12 −1.48 2.98 | 0.19 |
| S18 | 3.69 | −1.71 −2.72 1.81 | 0.26 |
| Ag45 | 3.79 | −3.07 −0.02 −2.21 | 0.32 |
| B3 | 3.79 | −1.73 3.29 −0.73 | 0.08 |
| B10 | 3.86 | −3.19 −2.02 0.78 | 0.12 |
| Ag57 | 4.44 | 3.11 3.10 0.64 | 0.58 |
| Ag46 | 5.24 | −3.11 1.03 4.08 | 0.75 |
| Ag42 | 5.46 | 0.82 0.37 5.38 | 0.36 |
| Ag48 | 6.17 | −2.53 4.00 3.96 | 0.66 |
| Ag60 | 6.32 | −5.08 −2.06 −3.13 | 0.33 |
| B9 | 6.44 | 4.09 3.83 −3.18 | 0.54 |
| S25 | 6.70 | −4.30 −1.10 5.01 | 0.76 |

These pairs are much closer than any of their kind in the perfect crystal: B–B at 1.70 Å.

VASP's levels round the last filled one were these, in eV.

```
 k-point     1 :       0.2300   -0.2300    0.2500
  band No.  band energies     occupation
    207       3.7435      2.00000
    208       3.8497      2.00000
    209       4.0354      2.00000
    210       4.1460      2.00000
    211       4.6729      2.00000
    212       5.0069      2.00000
    213       5.5481      0.00000
    214       5.9712      0.00000
    215       6.2912      0.00000
    216       6.3308      0.00000
    217       6.4414      0.00000
    218       6.5371      0.00000
```

The mean potential at the atoms differs from the perfect cell's so that +0.033 eV is added to each, and the perfect cell's highest filled level, 4.153 eV, is taken away. The shares are from VASP's projections on the atoms.

| Band | Level (eV) | Filling | Atoms spanned | Largest shares |
|---|---|---|---|---|
| 211 | 0.55 | 1.00 | 17.3 | B11 11%, Ag44 10%, Ag53 10% |
| 212 | 0.89 | 1.00 | 13 | Ag60 19%, S25 11%, B9 11% |
| 213 | 1.43 | 0.00 | 13.1 | B11 19%, Ag53 10%, Ag49 9% |

VASP's potentials at the atoms were these, in eV.

```
       1 -30.5098       2 -30.6272       3 -30.9826       4 -30.7106       5 -30.6946
       6 -29.5364       7 -30.8083       8 -30.5286       9 -29.4657      10 -30.4662
      11 -28.7480      12 -79.5261      13 -79.4067      14 -91.0319      15 -90.7250
      16 -90.1810      17 -90.2222      18 -90.3647      19 -90.4099      20 -90.6655
      21 -90.6088      22 -90.1738      23 -90.2481      24 -90.3031      25 -89.5189
      26 -90.4928      27 -90.8390      28 -90.8064      29 -90.4011      30 -57.8859
      31 -57.7792      32 -57.5905      33 -58.1735      34 -58.3003      35 -57.9955
      36 -57.6997      37 -57.9087      38 -58.0101      39 -58.0313      40 -57.7321
      41 -78.7982      42 -78.7392      43 -79.0407      44 -79.2061      45 -79.0708
      46 -78.7088      47 -79.3763      48 -78.6765      49 -79.1104      50 -79.4401
      51 -78.8721      52 -78.8820      53 -79.0609      54 -78.8159      55 -78.8460
      56 -79.0108      57 -78.7942      58 -78.6163      59 -79.0906      60 -78.8684
```

The point-charge model gives +1.305 eV for the images. Beyond 4.89 Å the 35 far atoms' potentials differ from the model's by −0.103 V, with a scatter of 0.315 V. So E_corr = 1.305 − (−3)(−0.103) = +0.995 eV.

E_defect − E_perfect = −795.6249 − (−821.2556) = 25.631 eV.

With the second sampling of k the same atoms gave this.

```
   1 F= -.79562475E+03 E0= -.79562475E+03  d E =-.142822E-16
```

There the difference is −795.6247 − (−821.4370) = 25.812 eV. The error bar is √(0.181² + 0.944² + 0.004²), which is rounded to 0.96 eV.

Against the pure elements, with E_F = 0, E_f = 25.631 + (0.995) − (−7.321) + (−14.159) + (−3)(3.940) = 7.97 ± 0.96 eV. It becomes 7.97 − (−0.61) + (0.06) = 8.64 eV when S-rich and 7.97 − (−0.45) + (−0.05) = 8.37 eV when S-poor.

##### Its transition levels

Its lowest states cross where E_F = (2.92 − (2.25))/1 = 0.67 eV, from +1 to 0 and E_F = (4.28 − (2.92))/1 = 1.36 eV, from 0 to −1.

#### The B-on-S antisite, on site S8

##### Charge +1

VASP printed this energy after each step of the relaxation, in eV, and then these last iterations.

```
   1 F= -.82048261E+03 E0= -.82048261E+03  d E =-.217476E-10
   1 F= -.82117485E+03 E0= -.82117485E+03  d E =-.821175E+03
   2 F= -.82156770E+03 E0= -.82156770E+03  d E =-.821568E+03
   3 F= -.82165358E+03 E0= -.82165358E+03  d E =-.821654E+03
   4 F= -.82169422E+03 E0= -.82169422E+03  d E =-.821694E+03
   5 F= -.82170376E+03 E0= -.82170376E+03  d E =-.821704E+03
   6 F= -.82170999E+03 E0= -.82170999E+03  d E =-.821710E+03
   7 F= -.82171477E+03 E0= -.82171477E+03  d E =-.821715E+03
   8 F= -.82171783E+03 E0= -.82171783E+03  d E =-.821718E+03
   9 F= -.82171994E+03 E0= -.82171994E+03  d E =-.821720E+03
  10 F= -.82172108E+03 E0= -.82172108E+03  d E =-.821721E+03
  11 F= -.82171991E+03 E0= -.82171991E+03  d E =-.821720E+03
  12 F= -.82172195E+03 E0= -.82172195E+03  d E =-.821722E+03
   1 F= -.82172196E+03 E0= -.82172196E+03  d E =-.306169E-14

       N       E                     dE             d eps       ncg     rms          rms(c)
DAV:   1    -0.821867466424E+03   -0.82187E+03   -0.15798E+01   464   0.811E+00    0.363E+00
DAV:   2    -0.821728085614E+03    0.13938E+00   -0.63033E-01   456   0.251E+00    0.151E+00
DAV:   3    -0.821716058468E+03    0.12027E-01   -0.15755E-01   472   0.895E-01    0.775E-01
DAV:   4    -0.821721675574E+03   -0.56171E-02   -0.51555E-02   536   0.448E-01    0.489E-01
DAV:   5    -0.821722066792E+03   -0.39122E-03   -0.38149E-03   488   0.150E-01    0.337E-01
DAV:   6    -0.821721957642E+03    0.10915E-03   -0.91460E-04   424   0.632E-02
   1 F= -.82172196E+03 E0= -.82172196E+03  d E =-.306169E-14

  free  energy   TOTEN  =      -821.72195764 eV
  energy  without entropy=     -821.72195764  energy(sigma->0) =     -821.72195764
```

It started from the perfect crystal's positions, slightly shaken. In 14 steps F fell by 1.24 eV, E0 ended at −821.7220 eV, and the largest force ended at 0.031 eV/Å. Its electrons are even in number, and this run had no unpaired spins. The relaxation and the second sampling of k took 11 min of wall time on 16 CPU cores.

Its atoms are B 1 to 11, Al 12 to 13, S 14 to 28, Se 29 to 40 and Ag 41 to 60. These are the relaxed atoms nearest to the defect, and any others that moved far.

| Atom | From the defect (Å) | Offset x, y, z (Å) | Moved (Å) |
|---|---|---|---|
| B11 (the defect's) | 0.00 | 0.00 0.00 0.00 | 0.38 |
| B1 | 1.68 | 1.27 1.05 0.33 | 0.27 |
| B5 | 1.69 | −0.23 −1.64 0.30 | 0.06 |
| Ag53 | 2.31 | −1.81 1.22 −0.75 | 0.56 |
| Ag55 | 2.71 | 0.07 0.33 −2.69 | 0.18 |
| S28 | 2.83 | 1.75 0.58 2.15 | 0.16 |
| Se30 | 2.86 | 2.59 0.40 −1.14 | 0.34 |
| S14 | 2.95 | −0.41 −2.57 −1.38 | 0.06 |
| S26 | 3.04 | 1.24 −2.47 1.26 | 0.15 |
| Se34 | 3.08 | −1.92 −1.88 1.51 | 0.12 |
| B7 | 3.27 | 1.81 −1.23 2.43 | 0.05 |
| S19 | 3.31 | 1.47 2.93 0.45 | 0.10 |
| Ag41 | 3.41 | −2.82 0.52 1.84 | 0.19 |
| Ag59 | 3.78 | 2.00 −1.97 −2.53 | 0.20 |
| Ag43 | 5.31 | 5.06 1.33 −0.87 | 0.34 |

These pairs are much closer than any of their kind in the perfect crystal: B–B at 1.68 Å and B–B at 1.69 Å.

VASP's levels round the last filled one were these, in eV.

```
 k-point     1 :       0.2300   -0.2300    0.2500
  band No.  band energies     occupation
    205       3.6310      2.00000
    206       3.6622      2.00000
    207       3.7748      2.00000
    208       3.8271      2.00000
    209       3.8954      2.00000
    210       3.9759      2.00000
    211       4.3545      0.00000
    212       5.4416      0.00000
    213       6.0273      0.00000
    214       6.1893      0.00000
    215       6.2733      0.00000
    216       6.4019      0.00000
```

The mean potential at the atoms differs from the perfect cell's so that +0.108 eV is added to each, and the perfect cell's highest filled level, 4.153 eV, is taken away. The shares are from VASP's projections on the atoms.

| Band | Level (eV) | Filling | Atoms spanned | Largest shares |
|---|---|---|---|---|
| 210 | −0.07 | 1.00 | 24.7 | Se35 10%, Se37 8%, Ag41 6% |
| 211 | 0.31 | 0.00 | 14.6 | B11 15%, Ag53 15%, Ag55 8% |
| 212 | 1.40 | 0.00 | 16.5 | B11 18%, Ag43 9%, Ag55 7% |

The orbital that holds the hole, or part of it, spans 14.6 atoms and lies near the valence band's edge, so the hole has gone to the band. From this start the defect doesn't localise that carrier, so this isn't counted as a charge state of its own. The carrier is taken as free, which leaves out any weaker binding.

##### Charge 0

VASP printed this energy after each step of the relaxation, in eV, and then these last iterations.

```
   1 F= -.81737919E+03 E0= -.81737919E+03  d E =-.502607E-17  mag=     1.0000
   1 F= -.81748005E+03 E0= -.81748005E+03  d E =-.817480E+03  mag=     1.0000
   2 F= -.81751773E+03 E0= -.81751773E+03  d E =-.817518E+03  mag=     1.0000
   3 F= -.81753257E+03 E0= -.81753257E+03  d E =-.817533E+03  mag=     1.0000
   4 F= -.81753766E+03 E0= -.81753766E+03  d E =-.817538E+03  mag=     1.0000
   5 F= -.81754050E+03 E0= -.81754050E+03  d E =-.817541E+03  mag=     1.0000
   6 F= -.81753744E+03 E0= -.81753744E+03  d E =-.817537E+03  mag=     1.0000
   7 F= -.81754209E+03 E0= -.81754209E+03  d E =-.817542E+03  mag=     1.0000
   8 F= -.81754238E+03 E0= -.81754238E+03  d E =-.817542E+03  mag=     1.0000
   9 F= -.81754430E+03 E0= -.81754430E+03  d E =-.817544E+03  mag=     1.0000
   1 F= -.81754471E+03 E0= -.81754471E+03  d E =-.379902E-24  mag=     1.0000
   1 F= -.81753617E+03 E0= -.81753617E+03  d E =-.676263E-23  mag=     1.0000
   1 F= -.81754449E+03 E0= -.81754449E+03  d E =-.122248E-23  mag=     1.0000

       N       E                     dE             d eps       ncg     rms          rms(c)
...
DAV:   2    -0.817549741823E+03    0.29419E+00   -0.13570E+00   912   0.373E+00    0.203E+00
DAV:   3    -0.817533210736E+03    0.16531E-01   -0.32179E-01   960   0.132E+00    0.110E+00
DAV:   4    -0.817543851836E+03   -0.10641E-01   -0.93193E-02  1080   0.716E-01    0.583E-01
DAV:   5    -0.817544663810E+03   -0.81197E-03   -0.10967E-02   960   0.269E-01    0.443E-01
DAV:   6    -0.817544552801E+03    0.11101E-03   -0.22688E-03   976   0.119E-01    0.255E-01
DAV:   7    -0.817544485172E+03    0.67629E-04   -0.58586E-04   720   0.568E-02
   1 F= -.81754449E+03 E0= -.81754449E+03  d E =-.122248E-23  mag=     1.0000

  free  energy   TOTEN  =      -817.54448517 eV
  energy  without entropy=     -817.54448517  energy(sigma->0) =     -817.54448517
```

It started from PET-MAD's structure, slightly shaken. In 13 steps F fell by 0.17 eV, E0 ended at −817.5445 eV, and the largest force ended at 0.076 eV/Å. The cell's moment is 1.00 μB. The relaxation and the second sampling of k took 17 min of wall time on 16 CPU cores.

Its atoms are B 1 to 11, Al 12 to 13, S 14 to 28, Se 29 to 40 and Ag 41 to 60. These are the relaxed atoms nearest to the defect, and any others that moved far or hold much spin, with the moments that VASP found in their spheres.

| Atom | From the defect (Å) | Offset x, y, z (Å) | Moved (Å) | Moment (μB) |
|---|---|---|---|---|
| B11 (the defect's) | 0.00 | 0.00 0.00 0.00 | 0.32 | 0.16 |
| B1 | 1.68 | 1.28 0.97 0.48 | 0.22 | 0.02 |
| B5 | 1.70 | −0.21 −1.64 0.39 | 0.03 | 0.01 |
| Ag53 | 2.28 | −1.95 0.93 −0.73 | 0.71 | 0.10 |
| Ag55 | 2.48 | 0.15 0.31 −2.46 | 0.29 | 0.07 |
| Se30 | 2.85 | 2.66 0.34 −0.96 | 0.26 | 0.02 |
| S14 | 2.94 | −0.38 −2.62 −1.27 | 0.06 | 0.01 |
| S28 | 2.97 | 1.80 0.56 2.30 | 0.08 | 0.04 |
| Se34 | 3.11 | −1.91 −1.87 1.60 | 0.11 | 0.00 |
| S26 | 3.11 | 1.21 −2.49 1.42 | 0.17 | 0.03 |
| S19 | 3.26 | 1.41 2.89 0.55 | 0.11 | 0.00 |
| B7 | 3.38 | 1.79 −1.25 2.58 | 0.06 | 0.00 |
| Ag41 | 3.50 | −2.88 0.52 1.92 | 0.21 | 0.01 |
| Ag57 | 3.73 | −1.14 3.53 0.37 | 0.31 | 0.02 |

These pairs are much closer than any of their kind in the perfect crystal: B–B at 1.68 Å and B–B at 1.70 Å.

VASP's levels round the last filled one were these, in eV.

```
 spin component 1
 k-point     1 :       0.2300   -0.2300    0.2500
  band No.  band energies     occupation
    206       3.6763      1.00000
    207       3.7813      1.00000
    208       3.8077      1.00000
    209       3.8729      1.00000
    210       3.9762      1.00000
    211       4.0810      1.00000
    212       5.4550      0.00000
    213       6.0762      0.00000
    214       6.1510      0.00000
    215       6.2474      0.00000
    216       6.4000      0.00000
    217       6.4567      0.00000
 spin component 2
 k-point     1 :       0.2300   -0.2300    0.2500
  band No.  band energies     occupation
    205       3.6407      1.00000
    206       3.7081      1.00000
    207       3.8097      1.00000
    208       3.8294      1.00000
    209       3.8960      1.00000
    210       4.0076      1.00000
    211       4.4876      0.00000
    212       5.5078      0.00000
    213       6.0984      0.00000
    214       6.1634      0.00000
    215       6.2653      0.00000
    216       6.4085      0.00000
```

The mean potential at the atoms differs from the perfect cell's so that +0.080 eV is added to each, and the perfect cell's highest filled level, 4.153 eV, is taken away. The shares are from VASP's projections on the atoms.

| Spin | Band | Level (eV) | Filling | Atoms spanned | Largest shares |
|---|---|---|---|---|---|
| up | 211 | 0.01 | 1.00 | 23 | Ag53 10%, B11 10%, Ag55 8% |
| up | 212 | 1.38 | 0.00 | 19.2 | B11 15%, Ag43 8%, Ag55 8% |
| down | 210 | −0.06 | 1.00 | 21.8 | Se35 11%, Se37 8%, Se36 7% |
| down | 211 | 0.42 | 0.00 | 12.9 | Ag53 17%, B11 15%, Ag55 12% |
| down | 212 | 1.44 | 0.00 | 20.6 | B11 14%, Ag43 8%, Ag55 8% |

E_defect − E_perfect = −817.5445 − (−821.2556) = 3.711 eV.

With the second sampling of k the same atoms gave this.

```
   1 F= -.81769398E+03 E0= -.81769398E+03  d E =-.785347E-12  mag=     1.0001
```

There the difference is −817.6940 − (−821.4370) = 3.743 eV. The error bar is √(0.032² + 0.006²), which is rounded to 0.03 eV.

Against the pure elements, with E_F = 0, E_f = 3.711 − (−7.321) + (−7.878) = 3.15 ± 0.03 eV. It becomes 3.15 − (−0.61) + (−0.30) = 3.47 eV when S-rich and 3.15 − (−0.45) + (−0.40) = 3.20 eV when S-poor.

##### Charge −1

VASP printed this energy after each step of the relaxation, in eV, and then these last iterations.

```
   1 F= -.81159858E+03 E0= -.81159858E+03  d E =-.688389E-11
   1 F= -.81235004E+03 E0= -.81235004E+03  d E =-.812350E+03
   2 F= -.81284003E+03 E0= -.81284003E+03  d E =-.812840E+03
   3 F= -.81310145E+03 E0= -.81310145E+03  d E =-.813101E+03
   4 F= -.81312022E+03 E0= -.81312022E+03  d E =-.813120E+03
   5 F= -.81316342E+03 E0= -.81316342E+03  d E =-.813163E+03
   6 F= -.81317946E+03 E0= -.81317946E+03  d E =-.813179E+03
   7 F= -.81319005E+03 E0= -.81319005E+03  d E =-.813190E+03
   8 F= -.81319102E+03 E0= -.81319102E+03  d E =-.813191E+03
   9 F= -.81319776E+03 E0= -.81319776E+03  d E =-.813198E+03
  10 F= -.81319708E+03 E0= -.81319708E+03  d E =-.813197E+03
  11 F= -.81320015E+03 E0= -.81320015E+03  d E =-.813200E+03
  12 F= -.81319908E+03 E0= -.81319908E+03  d E =-.813199E+03
  13 F= -.81320258E+03 E0= -.81320258E+03  d E =-.813203E+03
  14 F= -.81320278E+03 E0= -.81320278E+03  d E =-.813203E+03
   1 F= -.81320388E+03 E0= -.81320388E+03  d E =-.166128E-24

       N       E                     dE             d eps       ncg     rms          rms(c)
DAV:   1    -0.813276999282E+03   -0.81328E+03   -0.10344E+01   456   0.646E+00    0.310E+00
DAV:   2    -0.813206831834E+03    0.70167E-01   -0.33552E-01   456   0.173E+00    0.123E+00
DAV:   3    -0.813199960947E+03    0.68709E-02   -0.87567E-02   488   0.659E-01    0.580E-01
DAV:   4    -0.813203766959E+03   -0.38060E-02   -0.29974E-02   528   0.345E-01    0.342E-01
DAV:   5    -0.813203931059E+03   -0.16410E-03   -0.19343E-03   496   0.108E-01    0.269E-01
DAV:   6    -0.813203880912E+03    0.50147E-04   -0.56951E-04   360   0.496E-02
   1 F= -.81320388E+03 E0= -.81320388E+03  d E =-.166128E-24

  free  energy   TOTEN  =      -813.20388091 eV
  energy  without entropy=     -813.20388091  energy(sigma->0) =     -813.20388091
```

It started from the perfect crystal's positions, slightly shaken. In 16 steps F fell by 1.61 eV, E0 ended at −813.2039 eV, and the largest force ended at 0.031 eV/Å. Its electrons are even in number, and this run had no unpaired spins. The relaxation and the second sampling of k took 13 min of wall time on 16 CPU cores.

Its atoms are B 1 to 11, Al 12 to 13, S 14 to 28, Se 29 to 40 and Ag 41 to 60. These are the relaxed atoms nearest to the defect, and any others that moved far.

| Atom | From the defect (Å) | Offset x, y, z (Å) | Moved (Å) |
|---|---|---|---|
| B11 (the defect's) | 0.00 | 0.00 0.00 0.00 | 0.29 |
| B1 | 1.68 | 1.31 0.91 0.53 | 0.21 |
| B5 | 1.71 | −0.13 −1.65 0.45 | 0.11 |
| Ag53 | 2.22 | −1.98 0.66 −0.77 | 0.95 |
| Ag55 | 2.40 | 0.21 0.37 −2.37 | 0.33 |
| Se30 | 2.89 | 2.74 0.31 −0.86 | 0.23 |
| S14 | 2.92 | −0.31 −2.64 −1.21 | 0.12 |
| S28 | 3.05 | 1.84 0.55 2.37 | 0.09 |
| Se34 | 3.12 | −1.82 −1.90 1.68 | 0.07 |
| S26 | 3.19 | 1.28 −2.51 1.48 | 0.17 |
| S19 | 3.23 | 1.39 2.85 0.58 | 0.12 |
| B7 | 3.45 | 1.80 −1.25 2.66 | 0.08 |
| Ag41 | 3.49 | −2.84 0.48 1.97 | 0.23 |
| Ag57 | 3.52 | −1.18 3.31 0.30 | 0.54 |

These pairs are much closer than any of their kind in the perfect crystal: B–B at 1.68 Å and B–B at 1.71 Å.

VASP's levels round the last filled one were these, in eV.

```
 k-point     1 :       0.2300   -0.2300    0.2500
  band No.  band energies     occupation
    206       3.6859      2.00000
    207       3.7791      2.00000
    208       3.8642      2.00000
    209       3.9186      2.00000
    210       3.9958      2.00000
    211       4.2705      2.00000
    212       5.5556      0.00000
    213       6.0954      0.00000
    214       6.1381      0.00000
    215       6.2356      0.00000
    216       6.3738      0.00000
    217       6.4497      0.00000
```

The mean potential at the atoms differs from the perfect cell's so that +0.057 eV is added to each, and the perfect cell's highest filled level, 4.153 eV, is taken away. The shares are from VASP's projections on the atoms.

| Band | Level (eV) | Filling | Atoms spanned | Largest shares |
|---|---|---|---|---|
| 211 | 0.17 | 1.00 | 15.5 | Ag53 16%, B11 12%, Ag55 11% |
| 212 | 1.46 | 0.00 | 25.9 | B11 10%, Ag43 8%, Ag55 7% |

VASP's potentials at the atoms were these, in eV.

```
       1 -29.2493       2 -30.7094       3 -30.8712       4 -30.6702       5 -29.3725
       6 -30.6014       7 -30.4970       8 -30.8114       9 -30.5308      10 -30.6801
      11 -28.3106      12 -79.3816      13 -79.2797      14 -90.7757      15 -90.6689
      16 -90.2419      17 -90.1881      18 -90.5117      19 -90.4840      20 -90.7447
      21 -90.6897      22 -90.8285      23 -90.5455      24 -90.1073      25 -90.0766
      26 -90.2340      27 -90.7498      28 -90.5683      29 -57.7945      30 -57.9266
      31 -57.7613      32 -58.5001      33 -57.9956      34 -58.1557      35 -57.6796
      36 -57.8766      37 -57.5779      38 -58.3149      39 -58.1307      40 -57.9038
      41 -78.8958      42 -78.8785      43 -79.0598      44 -79.1026      45 -78.9233
      46 -78.7731      47 -79.2477      48 -78.7814      49 -79.0284      50 -79.3521
      51 -78.8547      52 -78.8123      53 -79.0353      54 -78.8456      55 -78.8526
      56 -78.7085      57 -78.9913      58 -78.6458      59 -79.0959      60 -79.3867
```

The point-charge model gives +0.145 eV for the images. Beyond 4.89 Å the 33 far atoms' potentials differ from the model's by +0.074 V, with a scatter of 0.064 V. So E_corr = 0.145 − (−1)(0.074) = +0.219 eV.

E_defect − E_perfect = −813.2039 − (−821.2556) = 8.052 eV.

With the second sampling of k the same atoms gave this.

```
   1 F= -.81338419E+03 E0= -.81338419E+03  d E =-.236635E-16
```

There the difference is −813.3842 − (−821.4370) = 8.053 eV. The error bar is √(0.001² + 0.064² + 0.002²), which is rounded to 0.07 eV.

Against the pure elements, with E_F = 0, E_f = 8.052 + (0.219) − (−7.321) + (−7.878) + (−1)(3.940) = 3.77 ± 0.07 eV. It becomes 3.77 − (−0.61) + (−0.30) = 4.09 eV when S-rich and 3.77 − (−0.45) + (−0.40) = 3.82 eV when S-poor.

##### Charge −2

VASP printed this energy after each step of the relaxation, in eV, and then these last iterations.

```
   1 F= -.80600672E+03 E0= -.80600672E+03  d E =-.153891E-16  mag=     1.0000
   1 F= -.80683096E+03 E0= -.80683096E+03  d E =-.806831E+03  mag=     1.0004
   2 F= -.80733705E+03 E0= -.80733705E+03  d E =-.807337E+03  mag=     1.0000
   3 F= -.80759741E+03 E0= -.80759741E+03  d E =-.807597E+03  mag=     1.0000
   4 F= -.80763440E+03 E0= -.80763440E+03  d E =-.807634E+03  mag=     1.0000
   5 F= -.80767762E+03 E0= -.80767762E+03  d E =-.807678E+03  mag=     1.0000
   6 F= -.80770108E+03 E0= -.80770108E+03  d E =-.807701E+03  mag=     1.0000
   7 F= -.80771548E+03 E0= -.80771548E+03  d E =-.807715E+03  mag=     1.0000
   8 F= -.80772361E+03 E0= -.80772361E+03  d E =-.807724E+03  mag=     1.0000
   9 F= -.80773090E+03 E0= -.80773090E+03  d E =-.807731E+03  mag=     1.0000
  10 F= -.80773432E+03 E0= -.80773432E+03  d E =-.807734E+03  mag=     1.0000
  11 F= -.80773687E+03 E0= -.80773687E+03  d E =-.807737E+03  mag=     1.0000
  12 F= -.80773750E+03 E0= -.80773750E+03  d E =-.807737E+03  mag=     1.0000
  13 F= -.80774036E+03 E0= -.80774036E+03  d E =-.807740E+03  mag=     1.0000
  14 F= -.80770822E+03 E0= -.80770822E+03  d E =-.807708E+03  mag=     1.0000
  15 F= -.80774516E+03 E0= -.80774516E+03  d E =-.807745E+03  mag=     1.0000
  16 F= -.80774764E+03 E0= -.80774764E+03  d E =-.807748E+03  mag=     1.0000
  17 F= -.80775199E+03 E0= -.80775199E+03  d E =-.807752E+03  mag=     1.0000
  18 F= -.80765242E+03 E0= -.80765242E+03  d E =-.807652E+03  mag=     1.0000
  19 F= -.80775890E+03 E0= -.80775890E+03  d E =-.807759E+03  mag=     1.0000
  20 F= -.80776819E+03 E0= -.80776819E+03  d E =-.807768E+03  mag=     1.0000
  21 F= -.80776139E+03 E0= -.80776139E+03  d E =-.807761E+03  mag=     1.0000
  22 F= -.80778048E+03 E0= -.80778048E+03  d E =-.807780E+03  mag=     1.0000
  23 F= -.80778490E+03 E0= -.80778490E+03  d E =-.807785E+03  mag=     1.0000
  24 F= -.80778925E+03 E0= -.80778925E+03  d E =-.807789E+03  mag=     1.0000
  25 F= -.80779181E+03 E0= -.80779181E+03  d E =-.807792E+03  mag=     1.0000
  26 F= -.80776924E+03 E0= -.80776924E+03  d E =-.807769E+03  mag=     1.0000
  27 F= -.80779350E+03 E0= -.80779350E+03  d E =-.807794E+03  mag=     1.0000
  28 F= -.80779496E+03 E0= -.80779496E+03  d E =-.807795E+03  mag=     1.0000
  29 F= -.80779354E+03 E0= -.80779354E+03  d E =-.807794E+03  mag=     1.0000
   1 F= -.80779543E+03 E0= -.80779543E+03  d E =-.716606E-18  mag=     1.0000
   1 F= -.80767613E+03 E0= -.80767613E+03  d E =-.776977E-13  mag=     1.0000
   1 F= -.80779506E+03 E0= -.80779506E+03  d E =-.339516E-17  mag=     1.0001

       N       E                     dE             d eps       ncg     rms          rms(c)
...
DAV:   5    -0.807828275476E+03   -0.13920E-01   -0.27104E+00   960   0.723E+00    0.351E+00
DAV:   6    -0.807824097452E+03    0.41780E-02   -0.30021E-01  1008   0.132E+00    0.299E+00
DAV:   7    -0.807795123679E+03    0.28974E-01   -0.87357E-02  1048   0.855E-01    0.171E+00
DAV:   8    -0.807795177842E+03   -0.54163E-04   -0.64746E-02   976   0.522E-01    0.504E-01
DAV:   9    -0.807795108540E+03    0.69302E-04   -0.46930E-03   960   0.191E-01    0.523E-01
DAV:  10    -0.807795055193E+03    0.53347E-04   -0.55282E-04   712   0.523E-02
   1 F= -.80779506E+03 E0= -.80779506E+03  d E =-.339516E-17  mag=     1.0001

  free  energy   TOTEN  =      -807.79505519 eV
  energy  without entropy=     -807.79505519  energy(sigma->0) =     -807.79505519
```

It started from the perfect crystal's positions, slightly shaken. In 33 steps F fell by 1.79 eV, E0 ended at −807.7951 eV, and the largest force ended at 0.043 eV/Å. The cell's moment is 1.00 μB. The relaxation and the second sampling of k took 43 min of wall time on 16 CPU cores.

Its atoms are B 1 to 11, Al 12 to 13, S 14 to 28, Se 29 to 40 and Ag 41 to 60. These are the relaxed atoms nearest to the defect, and any others that moved far or hold much spin, with the moments that VASP found in their spheres.

| Atom | From the defect (Å) | Offset x, y, z (Å) | Moved (Å) | Moment (μB) |
|---|---|---|---|---|
| B11 (the defect's) | 0.00 | 0.00 0.00 0.00 | 0.30 | 0.02 |
| B1 | 1.67 | 1.28 0.93 0.56 | 0.30 | 0.00 |
| B5 | 1.71 | −0.10 −1.64 0.44 | 0.11 | 0.00 |
| Ag53 | 2.23 | −1.97 0.61 −0.84 | 1.01 | 0.00 |
| Ag55 | 2.41 | 0.27 0.33 −2.37 | 0.39 | 0.01 |
| Se30 | 2.87 | 2.73 0.32 −0.83 | 0.32 | 0.00 |
| S14 | 2.90 | −0.21 −2.62 −1.21 | 0.19 | 0.03 |
| S28 | 3.07 | 1.86 0.59 2.37 | 0.14 | 0.00 |
| Se34 | 3.10 | −1.83 −1.92 1.62 | 0.06 | 0.01 |
| S26 | 3.19 | 1.28 −2.48 1.53 | 0.26 | 0.00 |
| S19 | 3.22 | 1.34 2.88 0.57 | 0.21 | 0.00 |
| Ag41 | 3.40 | −2.76 0.50 1.92 | 0.26 | 0.00 |
| B7 | 3.46 | 1.84 −1.21 2.67 | 0.14 | 0.00 |
| Ag57 | 3.53 | −1.31 3.27 0.24 | 0.68 | 0.00 |
| Ag54 | 4.05 | 3.52 −2.00 0.23 | 0.31 | 0.00 |
| Ag56 | 4.43 | 0.16 1.58 4.14 | 0.45 | 0.01 |
| S17 | 5.07 | −1.27 −0.44 4.89 | 0.40 | 0.04 |
| B4 | 5.74 | −2.44 −4.09 −3.20 | 0.18 | 0.14 |
| Ag58 | 5.86 | 0.54 4.46 3.77 | 0.53 | 0.00 |

These pairs are much closer than any of their kind in the perfect crystal: B–B at 1.67 Å and B–B at 1.71 Å.

VASP's levels round the last filled one were these, in eV.

```
 spin component 1
 k-point     1 :       0.2300   -0.2300    0.2500
  band No.  band energies     occupation
    207       3.7839      1.00000
    208       3.8231      1.00000
    209       3.8968      1.00000
    210       3.9981      1.00000
    211       4.2714      1.00000
    212       5.1653      1.00000
    213       5.7297      0.00000
    214       6.1326      0.00000
    215       6.1971      0.00000
    216       6.3964      0.00000
    217       6.4246      0.00000
    218       6.4978      0.00000
 spin component 2
 k-point     1 :       0.2300   -0.2300    0.2500
  band No.  band energies     occupation
    206       3.7037      1.00000
    207       3.7964      1.00000
    208       3.8344      1.00000
    209       3.9114      1.00000
    210       4.0186      1.00000
    211       4.2906      1.00000
    212       5.4875      0.00000
    213       5.9690      0.00000
    214       6.1749      0.00000
    215       6.2229      0.00000
    216       6.4198      0.00000
    217       6.4574      0.00000
```

The mean potential at the atoms differs from the perfect cell's so that +0.036 eV is added to each, and the perfect cell's highest filled level, 4.153 eV, is taken away. The shares are from VASP's projections on the atoms.

| Spin | Band | Level (eV) | Filling | Atoms spanned | Largest shares |
|---|---|---|---|---|---|
| up | 211 | 0.15 | 1.00 | 14.8 | Ag53 17%, B11 12%, Ag55 11% |
| up | 212 | 1.05 | 1.00 | 15.3 | Ag50 16%, B4 12%, S17 7% |
| up | 213 | 1.61 | 0.00 | 29.9 | B11 8%, Ag50 6%, Ag55 6% |
| down | 211 | 0.17 | 1.00 | 14.9 | Ag53 17%, B11 11%, Ag55 11% |
| down | 212 | 1.37 | 0.00 | 27.6 | Ag50 8%, Ag43 8%, Ag48 6% |

VASP's potentials at the atoms were these, in eV.

```
       1 -29.2882       2 -30.7377       3 -30.7051       4 -29.9955       5 -29.2692
       6 -30.6083       7 -30.5352       8 -30.8842       9 -30.5640      10 -30.7030
      11 -28.2035      12 -79.3765      13 -79.3531      14 -90.5947      15 -90.4691
      16 -90.2149      17 -89.9557      18 -90.5086      19 -90.5083      20 -90.7735
      21 -90.6595      22 -90.8968      23 -90.5737      24 -90.1180      25 -90.0726
      26 -90.2614      27 -90.7049      28 -90.6128      29 -57.8203      30 -57.9967
      31 -57.7482      32 -58.3118      33 -57.9707      34 -58.0229      35 -57.7644
      36 -57.8574      37 -57.5121      38 -58.3091      39 -58.2152      40 -57.9196
      41 -78.9063      42 -78.8902      43 -79.0349      44 -79.0638      45 -78.9139
      46 -78.8320      47 -79.1480      48 -78.7106      49 -79.0361      50 -79.1952
      51 -78.8825      52 -78.8802      53 -79.0579      54 -78.9148      55 -78.8492
      56 -78.7735      57 -79.0528      58 -78.6358      59 -79.1196      60 -79.4337
```

The point-charge model gives +0.580 eV for the images. Beyond 4.89 Å the 34 far atoms' potentials differ from the model's by −0.012 V, with a scatter of 0.117 V. So E_corr = 0.580 − (−2)(−0.012) = +0.556 eV.

E_defect − E_perfect = −807.7951 − (−821.2556) = 13.461 eV.

With the second sampling of k the same atoms gave this.

```
   1 F= -.80783543E+03 E0= -.80783543E+03  d E =-.160190E-13  mag=     1.0000
```

There the difference is −807.8354 − (−821.4370) = 13.602 eV. The error bar is √(0.141² + 0.233² + 0.002²), which is rounded to 0.27 eV.

Against the pure elements, with E_F = 0, E_f = 13.461 + (0.556) − (−7.321) + (−7.878) + (−2)(3.940) = 5.58 ± 0.27 eV. It becomes 5.58 − (−0.61) + (−0.30) = 5.90 eV when S-rich and 5.58 − (−0.45) + (−0.40) = 5.63 eV when S-poor.

##### Charge −3

VASP printed this energy after each step of the relaxation, in eV, and then these last iterations.

```
   1 F= -.80024527E+03 E0= -.80024527E+03  d E =-.204340E-25
   1 F= -.80115329E+03 E0= -.80115329E+03  d E =-.801153E+03
   2 F= -.80169852E+03 E0= -.80169852E+03  d E =-.801699E+03
   3 F= -.80201343E+03 E0= -.80201343E+03  d E =-.802013E+03
   4 F= -.80207658E+03 E0= -.80207658E+03  d E =-.802077E+03
   5 F= -.80214651E+03 E0= -.80214651E+03  d E =-.802147E+03
   6 F= -.80223539E+03 E0= -.80223539E+03  d E =-.802235E+03
   7 F= -.80226044E+03 E0= -.80226044E+03  d E =-.802260E+03
   8 F= -.80235327E+03 E0= -.80235327E+03  d E =-.802353E+03
   9 F= -.80241321E+03 E0= -.80241321E+03  d E =-.802413E+03
  10 F= -.80245005E+03 E0= -.80245005E+03  d E =-.802450E+03
  11 F= -.80247383E+03 E0= -.80247383E+03  d E =-.802474E+03
  12 F= -.80248975E+03 E0= -.80248975E+03  d E =-.802490E+03
  13 F= -.80249996E+03 E0= -.80249996E+03  d E =-.802500E+03
  14 F= -.80250467E+03 E0= -.80250467E+03  d E =-.802505E+03
  15 F= -.80250824E+03 E0= -.80250824E+03  d E =-.802508E+03
  16 F= -.80251054E+03 E0= -.80251054E+03  d E =-.802511E+03
  17 F= -.80251153E+03 E0= -.80251153E+03  d E =-.802512E+03
  18 F= -.80251369E+03 E0= -.80251369E+03  d E =-.802514E+03
  19 F= -.80251497E+03 E0= -.80251497E+03  d E =-.802515E+03
   1 F= -.80251598E+03 E0= -.80251598E+03  d E =-.136297E-24

       N       E                     dE             d eps       ncg     rms          rms(c)
DAV:   1    -0.802581353728E+03   -0.80258E+03   -0.56784E+00   464   0.490E+00    0.262E+00
DAV:   2    -0.802522529745E+03    0.58824E-01   -0.26257E-01   456   0.157E+00    0.930E-01
DAV:   3    -0.802513814517E+03    0.87152E-02   -0.77170E-02   488   0.593E-01    0.439E-01
DAV:   4    -0.802515845796E+03   -0.20313E-02   -0.20543E-02   520   0.277E-01    0.300E-01
DAV:   5    -0.802515980733E+03   -0.13494E-03   -0.13810E-03   448   0.982E-02    0.189E-01
DAV:   6    -0.802515980381E+03    0.35191E-06   -0.41533E-04   328   0.450E-02
   1 F= -.80251598E+03 E0= -.80251598E+03  d E =-.136297E-24

  free  energy   TOTEN  =      -802.51598038 eV
  energy  without entropy=     -802.51598038  energy(sigma->0) =     -802.51598038
```

It started from the perfect crystal's positions, slightly shaken. In 21 steps F fell by 2.27 eV, E0 ended at −802.5160 eV, and the largest force ended at 0.035 eV/Å. Its electrons are even in number, and this run had no unpaired spins. The relaxation and the second sampling of k took 16 min of wall time on 16 CPU cores.

Its atoms are B 1 to 11, Al 12 to 13, S 14 to 28, Se 29 to 40 and Ag 41 to 60. These are the relaxed atoms nearest to the defect, and any others that moved far.

| Atom | From the defect (Å) | Offset x, y, z (Å) | Moved (Å) |
|---|---|---|---|
| B11 (the defect's) | 0.00 | 0.00 0.00 0.00 | 0.29 |
| B1 | 1.67 | 1.27 0.94 0.55 | 0.34 |
| B5 | 1.71 | −0.08 −1.65 0.43 | 0.10 |
| Ag53 | 2.22 | −1.99 0.59 −0.80 | 0.97 |
| Ag55 | 2.42 | 0.20 0.31 −2.39 | 0.37 |
| Se30 | 2.84 | 2.69 0.33 −0.86 | 0.35 |
| S14 | 2.88 | −0.19 −2.59 −1.23 | 0.18 |
| S28 | 3.07 | 1.89 0.60 2.35 | 0.15 |
| Se34 | 3.10 | −1.81 −1.95 1.58 | 0.07 |
| S26 | 3.19 | 1.31 −2.47 1.52 | 0.27 |
| S19 | 3.22 | 1.32 2.88 0.55 | 0.26 |
| Ag41 | 3.31 | −2.60 0.48 2.00 | 0.34 |
| B7 | 3.46 | 1.86 −1.20 2.65 | 0.15 |
| Ag57 | 3.54 | −1.37 3.26 0.22 | 0.73 |
| Ag56 | 4.28 | 0.09 1.36 4.05 | 0.64 |
| S17 | 5.03 | −1.31 −0.70 4.81 | 0.66 |
| Ag43 | 5.33 | 5.05 1.49 −0.82 | 0.33 |
| B4 | 5.69 | −2.37 −3.95 −3.34 | 0.37 |
| Ag58 | 5.73 | 0.55 4.32 3.72 | 0.64 |
| Ag60 | 6.10 | 5.04 −1.95 −2.82 | 0.41 |
| Ag52 | 6.27 | 3.91 0.64 4.86 | 0.32 |

These pairs are much closer than any of their kind in the perfect crystal: B–B at 1.67 Å and B–B at 1.71 Å.

VASP's levels round the last filled one were these, in eV.

```
 k-point     1 :       0.2300   -0.2300    0.2500
  band No.  band energies     occupation
    207       3.7926      2.00000
    208       3.8381      2.00000
    209       3.9036      2.00000
    210       4.0382      2.00000
    211       4.2737      2.00000
    212       5.0089      2.00000
    213       5.7273      0.00000
    214       6.0963      0.00000
    215       6.1815      0.00000
    216       6.3484      0.00000
    217       6.4285      0.00000
    218       6.5003      0.00000
```

The mean potential at the atoms differs from the perfect cell's so that +0.017 eV is added to each, and the perfect cell's highest filled level, 4.153 eV, is taken away. The shares are from VASP's projections on the atoms.

| Band | Level (eV) | Filling | Atoms spanned | Largest shares |
|---|---|---|---|---|
| 211 | 0.14 | 1.00 | 14.8 | Ag53 17%, Ag55 11%, B11 11% |
| 212 | 0.87 | 1.00 | 14.2 | Ag50 18%, B4 11%, S17 8% |
| 213 | 1.59 | 0.00 | 31.8 | B11 8%, Ag55 6%, Ag50 5% |

VASP's potentials at the atoms were these, in eV.

```
       1 -29.3067       2 -30.7710       3 -30.5924       4 -29.5260       5 -29.2050
       6 -30.6090       7 -30.5697       8 -30.9583       9 -30.6522      10 -30.7194
      11 -28.1763      12 -79.3712      13 -79.4325      14 -90.3781      15 -90.3072
      16 -90.2126      17 -89.6814      18 -90.4738      19 -90.5802      20 -90.7623
      21 -90.5916      22 -90.9619      23 -90.6537      24 -90.1642      25 -90.0725
      26 -90.2821      27 -90.6289      28 -90.7328      29 -57.8480      30 -58.0063
      31 -57.7253      32 -58.0509      33 -57.9333      34 -57.9439      35 -57.9186
      36 -57.8287      37 -57.4176      38 -58.4703      39 -58.2727      40 -57.9181
      41 -78.9461      42 -78.8907      43 -78.9706      44 -78.9684      45 -78.8599
      46 -78.9180      47 -79.0550      48 -78.6542      49 -79.0327      50 -78.9203
      51 -78.9280      52 -78.9458      53 -79.0764      54 -78.9936      55 -78.8433
      56 -78.7275      57 -79.1385      58 -78.6037      59 -79.1655      60 -79.4443
```

The point-charge model gives +1.305 eV for the images. Beyond 4.89 Å the 34 far atoms' potentials differ from the model's by −0.099 V, with a scatter of 0.213 V. So E_corr = 1.305 − (−3)(−0.099) = +1.007 eV.

E_defect − E_perfect = −802.5160 − (−821.2556) = 18.740 eV.

With the second sampling of k the same atoms gave this.

```
   1 F= -.80239822E+03 E0= -.80239822E+03  d E =-.100674E-12
```

There the difference is −802.3982 − (−821.4370) = 19.039 eV. The error bar is √(0.299² + 0.639² + 0.001²), which is rounded to 0.71 eV.

Against the pure elements, with E_F = 0, E_f = 18.740 + (1.007) − (−7.321) + (−7.878) + (−3)(3.940) = 7.37 ± 0.71 eV. It becomes 7.37 − (−0.61) + (−0.30) = 7.69 eV when S-rich and 7.37 − (−0.45) + (−0.40) = 7.42 eV when S-poor.

##### Its transition levels

Its lowest states cross where E_F = (3.77 − (3.15))/1 = 0.62 eV, from 0 to −1.

#### The Se vacancy, on site Se2

##### Charge +2

VASP printed this energy after each step of the relaxation, in eV, and then these last iterations.

```
   1 F= -.81266286E+03 E0= -.81266286E+03  d E =-.147572E-19
   1 F= -.81350306E+03 E0= -.81350306E+03  d E =-.813503E+03
   2 F= -.81405511E+03 E0= -.81405511E+03  d E =-.814055E+03
   3 F= -.81411637E+03 E0= -.81411637E+03  d E =-.814116E+03
   4 F= -.81418699E+03 E0= -.81418699E+03  d E =-.814187E+03
   5 F= -.81422167E+03 E0= -.81422167E+03  d E =-.814222E+03
   6 F= -.81424908E+03 E0= -.81424908E+03  d E =-.814249E+03
   7 F= -.81426665E+03 E0= -.81426665E+03  d E =-.814267E+03
   8 F= -.81427886E+03 E0= -.81427886E+03  d E =-.814279E+03
   9 F= -.81428894E+03 E0= -.81428894E+03  d E =-.814289E+03
  10 F= -.81429580E+03 E0= -.81429580E+03  d E =-.814296E+03
  11 F= -.81430124E+03 E0= -.81430124E+03  d E =-.814301E+03
  12 F= -.81430806E+03 E0= -.81430806E+03  d E =-.814308E+03
  13 F= -.81431235E+03 E0= -.81431235E+03  d E =-.814312E+03
  14 F= -.81431661E+03 E0= -.81431661E+03  d E =-.814317E+03
  15 F= -.81431338E+03 E0= -.81431338E+03  d E =-.814313E+03
  16 F= -.81432406E+03 E0= -.81432406E+03  d E =-.814324E+03
  17 F= -.81431845E+03 E0= -.81431845E+03  d E =-.814318E+03
  18 F= -.81432675E+03 E0= -.81432675E+03  d E =-.814327E+03
  19 F= -.81429745E+03 E0= -.81429745E+03  d E =-.814297E+03
  20 F= -.81433045E+03 E0= -.81433045E+03  d E =-.814330E+03
  21 F= -.81433039E+03 E0= -.81433039E+03  d E =-.814330E+03
  22 F= -.81430151E+03 E0= -.81430151E+03  d E =-.814302E+03
  23 F= -.81432535E+03 E0= -.81432535E+03  d E =-.814325E+03
  24 F= -.81432853E+03 E0= -.81432853E+03  d E =-.814329E+03
  25 F= -.81431213E+03 E0= -.81431213E+03  d E =-.814312E+03
   1 F= -.81431213E+03 E0= -.81431213E+03  d E =-.666370E-18
   1 F= -.81433042E+03 E0= -.81433042E+03  d E =-.203365E-22

       N       E                     dE             d eps       ncg     rms          rms(c)
...
DAV:   4    -0.814285365213E+03   -0.23630E+00   -0.26842E+00   496   0.655E+00    0.404E+00
DAV:   5    -0.814329168630E+03   -0.43803E-01   -0.92787E-01   472   0.391E+00    0.208E+00
DAV:   6    -0.814334791297E+03   -0.56227E-02   -0.92425E-02   472   0.799E-01    0.164E+00
DAV:   7    -0.814329345682E+03    0.54456E-02   -0.39054E-02   560   0.457E-01    0.746E-01
DAV:   8    -0.814330517774E+03   -0.11721E-02   -0.13277E-02   464   0.333E-01    0.287E-01
DAV:   9    -0.814330421613E+03    0.96161E-04   -0.57117E-04   368   0.849E-02
   1 F= -.81433042E+03 E0= -.81433042E+03  d E =-.203365E-22

  free  energy   TOTEN  =      -814.33042161 eV
  energy  without entropy=     -814.33042161  energy(sigma->0) =     -814.33042161
```

At this charge every ion could keep its nominal one. It started from the perfect crystal's positions, slightly shaken. In 28 steps F fell by 1.67 eV, E0 ended at −814.3304 eV, and the largest force ended at 0.053 eV/Å. Its electrons are even in number, and this run had no unpaired spins. The relaxation and the second sampling of k took 23 min of wall time on 16 CPU cores.

Its atoms are B 1 to 10, Al 11 to 12, S 13 to 28, Se 29 to 39 and Ag 40 to 59. These are the relaxed atoms nearest to the defect, and any others that moved far.

| Atom | From the defect (Å) | Offset x, y, z (Å) | Moved (Å) |
|---|---|---|---|
| Ag43 | 2.06 | 0.72 −1.84 0.61 | 0.61 |
| Ag52 | 2.31 | 2.19 0.74 0.04 | 0.63 |
| B6 | 2.54 | −1.74 0.64 1.73 | 0.47 |
| Ag44 | 2.88 | −2.35 −0.18 −1.65 | 0.46 |
| S26 | 3.02 | −1.14 2.36 1.52 | 0.25 |
| S20 | 3.08 | −2.97 −0.26 0.77 | 0.18 |
| Se36 | 3.10 | 1.79 0.01 −2.53 | 0.32 |
| Ag48 | 3.32 | −0.96 −2.77 −1.57 | 0.53 |
| Ag40 | 3.34 | 1.65 0.15 2.90 | 0.34 |
| S14 | 3.43 | −1.91 2.33 −1.64 | 0.10 |
| S19 | 3.50 | −1.07 0.09 3.33 | 0.07 |
| B3 | 3.53 | −1.59 3.15 −0.05 | 0.09 |
| S17 | 3.73 | −1.39 −2.80 2.03 | 0.39 |
| Ag49 | 3.79 | 2.21 −2.41 −1.90 | 0.24 |
| Se34 | 4.26 | 2.58 −2.26 2.54 | 0.30 |
| Ag46 | 4.99 | 1.53 −4.48 1.57 | 0.33 |
| Ag57 | 5.72 | 3.43 1.03 −4.46 | 0.47 |
| Ag41 | 5.81 | −0.55 −4.10 −4.08 | 0.38 |
| Ag45 | 6.08 | −2.62 2.07 5.08 | 0.58 |
| Ag55 | 6.32 | 3.49 −1.92 −4.91 | 0.36 |
| Ag47 | 6.52 | −4.18 1.29 −4.83 | 0.59 |

VASP's levels round the last filled one were these, in eV.

```
 k-point     1 :       0.2300   -0.2300    0.2500
  band No.  band energies     occupation
    203       3.4639      2.00000
    204       3.6393      2.00000
    205       3.7105      2.00000
    206       3.8201      2.00000
    207       3.8636      2.00000
    208       4.0452      2.00000
    209       4.9456      0.00000
    210       5.4622      0.00000
    211       5.8793      0.00000
    212       6.0882      0.00000
    213       6.2029      0.00000
    214       6.3455      0.00000
```

The mean potential at the atoms differs from the perfect cell's so that +0.198 eV is added to each, and the perfect cell's highest filled level, 4.153 eV, is taken away. The shares are from VASP's projections on the atoms.

| Band | Level (eV) | Filling | Atoms spanned | Largest shares |
|---|---|---|---|---|
| 208 | 0.09 | 1.00 | 16.4 | Se31 13%, Ag45 11%, Se29 9% |
| 209 | 0.99 | 0.00 | 17.3 | Ag43 15%, Ag52 11%, Se36 7% |
| 210 | 1.51 | 0.00 | 13.1 | B6 20%, B3 16%, B2 4% |

VASP's potentials at the atoms were these, in eV.

```
       1 -30.4664       2 -30.9305       3 -31.1098       4 -30.7398       5 -30.7125
       6 -31.2616       7 -30.6487       8 -30.8600       9 -30.5641      10 -30.8553
      11 -79.3090      12 -79.4174      13 -90.9041      14 -90.8024      15 -90.4435
      16 -90.2149      17 -90.5960      18 -90.5484      19 -91.1044      20 -91.3444
      21 -90.9414      22 -90.5664      23 -90.2214      24 -90.0606      25 -90.4497
      26 -90.9646      27 -90.5657      28 -90.6101      29 -57.8274      30 -57.8299
      31 -57.6374      32 -58.6869      33 -58.1154      34 -58.4427      35 -57.8032
      36 -58.0550      37 -58.3380      38 -58.2202      39 -57.9693      40 -79.1897
      41 -78.8942      42 -78.9174      43 -79.3592      44 -79.1964      45 -78.6225
      46 -79.1332      47 -78.7978      48 -79.3607      49 -79.4545      50 -78.7635
      51 -78.7232      52 -79.2286      53 -78.8382      54 -78.8560      55 -78.6675
      56 -79.0137      57 -78.7669      58 -78.9502      59 -79.2437
```

The point-charge model gives +0.580 eV for the images. Beyond 4.89 Å the 36 far atoms' potentials differ from the model's by +0.192 V, with a scatter of 0.083 V. So E_corr = 0.580 − (+2)(0.192) = +0.195 eV.

E_defect − E_perfect = −814.3304 − (−821.2556) = 6.925 eV.

With the second sampling of k the same atoms gave this.

```
   1 F= -.81445823E+03 E0= -.81445823E+03  d E =-.143307E-16
```

There the difference is −814.4582 − (−821.4370) = 6.979 eV. The error bar is √(0.054² + 0.165² + 0.006²), which is rounded to 0.18 eV.

Against the pure elements, with E_F = 0, E_f = 6.925 + (0.195) + (−14.159) + (+2)(3.940) = 0.84 ± 0.18 eV. It becomes 0.84 + (0.06) = 0.90 eV when S-rich and 0.84 + (−0.05) = 0.79 eV when S-poor.

##### Charge +1

VASP printed this energy after each step of the relaxation, in eV, and then these last iterations.

```
   1 F= -.80846909E+03 E0= -.80846909E+03  d E =-.147174E-15  mag=     1.0002
   1 F= -.80891382E+03 E0= -.80891382E+03  d E =-.808914E+03  mag=     1.0000
   2 F= -.80916632E+03 E0= -.80916632E+03  d E =-.809166E+03  mag=     1.0000
   3 F= -.80936330E+03 E0= -.80936330E+03  d E =-.809363E+03  mag=     1.0000
   4 F= -.80938361E+03 E0= -.80938361E+03  d E =-.809384E+03  mag=     1.0000
   5 F= -.80942122E+03 E0= -.80942122E+03  d E =-.809421E+03  mag=     1.0000
   6 F= -.80948718E+03 E0= -.80948718E+03  d E =-.809487E+03  mag=     1.0000
   7 F= -.80951716E+03 E0= -.80951716E+03  d E =-.809517E+03  mag=     1.0000
   8 F= -.80953982E+03 E0= -.80953982E+03  d E =-.809540E+03  mag=     1.0000
   9 F= -.80956099E+03 E0= -.80956099E+03  d E =-.809561E+03  mag=     1.0000
  10 F= -.80957784E+03 E0= -.80957784E+03  d E =-.809578E+03  mag=     1.0000
  11 F= -.80959037E+03 E0= -.80959037E+03  d E =-.809590E+03  mag=     1.0000
  12 F= -.80960055E+03 E0= -.80960055E+03  d E =-.809601E+03  mag=     1.0000
  13 F= -.80961106E+03 E0= -.80961106E+03  d E =-.809611E+03  mag=     1.0000
  14 F= -.80962277E+03 E0= -.80962277E+03  d E =-.809623E+03  mag=     1.0000
  15 F= -.80963748E+03 E0= -.80963748E+03  d E =-.809637E+03  mag=     1.0000
  16 F= -.80966760E+03 E0= -.80966760E+03  d E =-.809668E+03  mag=     1.0000
  17 F= -.80970519E+03 E0= -.80970519E+03  d E =-.809705E+03  mag=     1.0000
  18 F= -.80971701E+03 E0= -.80971701E+03  d E =-.809717E+03  mag=     1.0000
  19 F= -.80971807E+03 E0= -.80971807E+03  d E =-.809718E+03  mag=     1.0000
  20 F= -.80980068E+03 E0= -.80980068E+03  d E =-.809801E+03  mag=     1.0000
  21 F= -.80982619E+03 E0= -.80982619E+03  d E =-.809826E+03  mag=     1.0000
  22 F= -.80986344E+03 E0= -.80986344E+03  d E =-.809863E+03  mag=     1.0000
  23 F= -.80988304E+03 E0= -.80988304E+03  d E =-.809883E+03  mag=     1.0000
  24 F= -.80989729E+03 E0= -.80989729E+03  d E =-.809897E+03  mag=     1.0000
  25 F= -.80989350E+03 E0= -.80989350E+03  d E =-.809893E+03  mag=     1.0000
  26 F= -.80990771E+03 E0= -.80990771E+03  d E =-.809908E+03  mag=     1.0000
  27 F= -.80991654E+03 E0= -.80991654E+03  d E =-.809917E+03  mag=     1.0000
  28 F= -.80992219E+03 E0= -.80992219E+03  d E =-.809922E+03  mag=     1.0000
  29 F= -.80992449E+03 E0= -.80992449E+03  d E =-.809924E+03  mag=     1.0000
  30 F= -.80992673E+03 E0= -.80992673E+03  d E =-.809927E+03  mag=     1.0000
  31 F= -.80992992E+03 E0= -.80992992E+03  d E =-.809930E+03  mag=     1.0000
  32 F= -.80993253E+03 E0= -.80993253E+03  d E =-.809933E+03  mag=     1.0000
  33 F= -.80993441E+03 E0= -.80993441E+03  d E =-.809934E+03  mag=     1.0000
  34 F= -.80993749E+03 E0= -.80993749E+03  d E =-.809937E+03  mag=     1.0000
  35 F= -.80992223E+03 E0= -.80992223E+03  d E =-.809922E+03  mag=     1.0000
  36 F= -.80993898E+03 E0= -.80993898E+03  d E =-.809939E+03  mag=     1.0000
  37 F= -.80993467E+03 E0= -.80993467E+03  d E =-.809935E+03  mag=     1.0000
  38 F= -.80994018E+03 E0= -.80994018E+03  d E =-.809940E+03  mag=     1.0000
  39 F= -.80992721E+03 E0= -.80992721E+03  d E =-.809927E+03  mag=     1.0000
  40 F= -.80994182E+03 E0= -.80994182E+03  d E =-.809942E+03  mag=     1.0000
  41 F= -.80993858E+03 E0= -.80993858E+03  d E =-.809939E+03  mag=     1.0000
   1 F= -.80994029E+03 E0= -.80994029E+03  d E =-.450418E-12  mag=     1.0000

       N       E                     dE             d eps       ncg     rms          rms(c)
...
DAV:   2    -0.809955454281E+03    0.76843E-01   -0.37725E-01   928   0.220E+00    0.118E+00
DAV:   3    -0.809938739741E+03    0.16715E-01   -0.99051E-02   984   0.802E-01    0.568E-01
DAV:   4    -0.809940179759E+03   -0.14400E-02   -0.40256E-02  1056   0.494E-01    0.412E-01
DAV:   5    -0.809940575198E+03   -0.39544E-03   -0.53137E-03   960   0.185E-01    0.274E-01
DAV:   6    -0.809940363363E+03    0.21183E-03   -0.63694E-04   784   0.757E-02    0.159E-01
DAV:   7    -0.809940290716E+03    0.72647E-04   -0.55431E-04   752   0.617E-02
   1 F= -.80994029E+03 E0= -.80994029E+03  d E =-.450418E-12  mag=     1.0000

  free  energy   TOTEN  =      -809.94029072 eV
  energy  without entropy=     -809.94029072  energy(sigma->0) =     -809.94029072
```

It has 1 electron more than the nominal charges would give. It started from the perfect crystal's positions, slightly shaken. In 43 steps F fell by 1.47 eV, E0 ended at −809.9403 eV, and the largest force ended at 0.047 eV/Å. The cell's moment is 1.00 μB. The relaxation and the second sampling of k took 27 min of wall time on 16 CPU cores.

Its atoms are B 1 to 10, Al 11 to 12, S 13 to 28, Se 29 to 39 and Ag 40 to 59. These are the relaxed atoms nearest to the defect, and any others that moved far or hold much spin, with the moments that VASP found in their spheres.

| Atom | From the defect (Å) | Offset x, y, z (Å) | Moved (Å) | Moment (μB) |
|---|---|---|---|---|
| Ag44 | 1.44 | −0.77 −0.16 −1.21 | 2.08 | 0.05 |
| Ag52 | 1.91 | 1.82 0.50 −0.27 | 1.09 | 0.06 |
| Ag43 | 1.95 | 0.47 −1.72 0.79 | 0.61 | 0.05 |
| B6 | 2.64 | −1.82 0.66 1.79 | 0.58 | 0.00 |
| S20 | 2.97 | −2.89 −0.26 0.67 | 0.30 | 0.03 |
| Ag40 | 3.11 | 1.54 0.15 2.70 | 0.49 | 0.03 |
| S26 | 3.18 | −1.29 2.41 1.63 | 0.11 | 0.00 |
| S14 | 3.32 | −1.81 2.30 −1.56 | 0.21 | 0.00 |
| Ag49 | 3.42 | 1.91 −2.37 −1.54 | 0.68 | 0.03 |
| Ag48 | 3.49 | −1.05 −2.95 −1.55 | 0.72 | 0.01 |
| B3 | 3.56 | −1.61 3.17 0.03 | 0.07 | 0.00 |
| Se36 | 3.58 | 2.09 −0.14 −2.91 | 0.32 | 0.10 |
| S19 | 3.63 | −1.21 0.10 3.42 | 0.24 | 0.00 |
| S17 | 3.84 | −1.51 −2.82 2.13 | 0.22 | 0.01 |
| Se34 | 4.27 | 2.45 −2.34 2.60 | 0.32 | 0.04 |
| Ag46 | 4.90 | 1.27 −4.50 1.47 | 0.53 | 0.01 |
| Se32 | 4.99 | 0.62 −4.85 −1.00 | 0.33 | 0.03 |
| B4 | 5.09 | −3.35 3.10 −2.24 | 0.30 | 0.00 |
| Ag41 | 5.34 | −0.09 −3.32 −4.18 | 0.82 | 0.00 |
| S25 | 5.76 | 0.08 5.17 2.53 | 0.30 | 0.00 |
| Ag57 | 6.05 | 3.61 1.09 −4.73 | 0.41 | 0.03 |
| Ag45 | 6.12 | −2.55 2.19 5.11 | 0.70 | 0.00 |
| Ag53 | 6.27 | 2.38 5.65 1.34 | 0.38 | 0.00 |
| S16 | 6.30 | 2.12 −4.45 −3.92 | 0.37 | 0.01 |

VASP's levels round the last filled one were these, in eV.

```
 spin component 1
 k-point     1 :       0.2300   -0.2300    0.2500
  band No.  band energies     occupation
    204       3.5846      1.00000
    205       3.6675      1.00000
    206       3.7860      1.00000
    207       3.8495      1.00000
    208       4.0628      1.00000
    209       4.3241      1.00000
    210       5.4933      0.00000
    211       5.8209      0.00000
    212       5.9465      0.00000
    213       6.2080      0.00000
    214       6.2698      0.00000
    215       6.3400      0.00000
 spin component 2
 k-point     1 :       0.2300   -0.2300    0.2500
  band No.  band energies     occupation
    203       3.4825      1.00000
    204       3.6046      1.00000
    205       3.6985      1.00000
    206       3.8111      1.00000
    207       3.8780      1.00000
    208       4.0810      1.00000
    209       4.5209      0.00000
    210       5.5045      0.00000
    211       5.8630      0.00000
    212       5.9773      0.00000
    213       6.2284      0.00000
    214       6.2963      0.00000
```

The mean potential at the atoms differs from the perfect cell's so that +0.196 eV is added to each, and the perfect cell's highest filled level, 4.153 eV, is taken away. The shares are from VASP's projections on the atoms.

| Spin | Band | Level (eV) | Filling | Atoms spanned | Largest shares |
|---|---|---|---|---|---|
| up | 208 | 0.11 | 1.00 | 12.3 | Se31 17%, Ag45 16%, Se29 11% |
| up | 209 | 0.37 | 1.00 | 19.7 | Se36 11%, Ag52 9%, Ag44 8% |
| up | 210 | 1.54 | 0.00 | 12.6 | B3 19%, B6 18%, B2 5% |
| down | 208 | 0.12 | 1.00 | 12.5 | Se31 17%, Ag45 15%, Se29 11% |
| down | 209 | 0.56 | 0.00 | 17.9 | Se36 12%, Ag52 10%, Ag43 9% |
| down | 210 | 1.55 | 0.00 | 12 | B6 19%, B3 19%, B2 5% |

VASP's potentials at the atoms were these, in eV.

```
       1 -30.5436       2 -30.8416       3 -31.0764       4 -30.8846       5 -30.6855
       6 -31.2253       7 -30.6943       8 -30.9504       9 -30.5823      10 -30.8722
      11 -79.1398      12 -79.4014      13 -90.8800      14 -90.7032      15 -90.0626
      16 -90.1907      17 -90.6714      18 -90.7608      19 -91.0282      20 -91.1728
      21 -91.0653      22 -90.5649      23 -90.1952      24 -90.1530      25 -90.5693
      26 -90.8746      27 -90.6553      28 -90.5097      29 -57.7033      30 -57.9130
      31 -57.5323      32 -58.6962      33 -58.0737      34 -58.2601      35 -57.9088
      36 -58.0836      37 -58.3515      38 -58.1249      39 -58.1523      40 -79.0720
      41 -78.9433      42 -78.9892      43 -79.3122      44 -79.1000      45 -78.6337
      46 -79.0565      47 -78.7777      48 -79.3178      49 -79.2946      50 -78.8283
      51 -78.8229      52 -79.1191      53 -78.9665      54 -78.8315      55 -78.7249
      56 -79.2521      57 -78.8822      58 -79.0076      59 -79.2715
```

The point-charge model gives +0.145 eV for the images. Beyond 4.89 Å the 37 far atoms' potentials differ from the model's by +0.179 V, with a scatter of 0.100 V. So E_corr = 0.145 − (+1)(0.179) = −0.034 eV.

E_defect − E_perfect = −809.9403 − (−821.2556) = 11.315 eV.

With the second sampling of k the same atoms gave this.

```
   1 F= -.81003777E+03 E0= -.81003777E+03  d E =-.224917E-11  mag=     1.0000
```

There the difference is −810.0378 − (−821.4370) = 11.399 eV. The error bar is √(0.084² + 0.100² + 0.007²), which is rounded to 0.13 eV.

Against the pure elements, with E_F = 0, E_f = 11.315 + (−0.034) + (−14.159) + (+1)(3.940) = 1.06 ± 0.13 eV. It becomes 1.06 + (0.06) = 1.12 eV when S-rich and 1.06 + (−0.05) = 1.01 eV when S-poor.

##### Charge 0

VASP printed this energy after each step of the relaxation, in eV, and then these last iterations.

```
   1 F= -.80462237E+03 E0= -.80462237E+03  d E =-.233770E-22
   1 F= -.80479880E+03 E0= -.80479880E+03  d E =-.804799E+03
   2 F= -.80489041E+03 E0= -.80489041E+03  d E =-.804890E+03
   3 F= -.80493129E+03 E0= -.80493129E+03  d E =-.804931E+03
   4 F= -.80496239E+03 E0= -.80496239E+03  d E =-.804962E+03
   5 F= -.80499810E+03 E0= -.80499810E+03  d E =-.804998E+03
   6 F= -.80501297E+03 E0= -.80501297E+03  d E =-.805013E+03
   7 F= -.80503547E+03 E0= -.80503547E+03  d E =-.805035E+03
   8 F= -.80504807E+03 E0= -.80504807E+03  d E =-.805048E+03
   9 F= -.80506443E+03 E0= -.80506443E+03  d E =-.805064E+03
  10 F= -.80508039E+03 E0= -.80508039E+03  d E =-.805080E+03
  11 F= -.80510213E+03 E0= -.80510213E+03  d E =-.805102E+03
  12 F= -.80512813E+03 E0= -.80512813E+03  d E =-.805128E+03
  13 F= -.80514900E+03 E0= -.80514900E+03  d E =-.805149E+03
  14 F= -.80519012E+03 E0= -.80519012E+03  d E =-.805190E+03
  15 F= -.80523642E+03 E0= -.80523642E+03  d E =-.805236E+03
  16 F= -.80528032E+03 E0= -.80528032E+03  d E =-.805280E+03
  17 F= -.80534852E+03 E0= -.80534852E+03  d E =-.805349E+03
  18 F= -.80541826E+03 E0= -.80541826E+03  d E =-.805418E+03
  19 F= -.80544769E+03 E0= -.80544769E+03  d E =-.805448E+03
  20 F= -.80547166E+03 E0= -.80547166E+03  d E =-.805472E+03
  21 F= -.80548315E+03 E0= -.80548315E+03  d E =-.805483E+03
  22 F= -.80549211E+03 E0= -.80549211E+03  d E =-.805492E+03
  23 F= -.80549919E+03 E0= -.80549919E+03  d E =-.805499E+03
  24 F= -.80550614E+03 E0= -.80550614E+03  d E =-.805506E+03
  25 F= -.80551264E+03 E0= -.80551264E+03  d E =-.805513E+03
  26 F= -.80551777E+03 E0= -.80551777E+03  d E =-.805518E+03
  27 F= -.80551826E+03 E0= -.80551826E+03  d E =-.805518E+03
  28 F= -.80552306E+03 E0= -.80552306E+03  d E =-.805523E+03
  29 F= -.80552463E+03 E0= -.80552463E+03  d E =-.805525E+03
   1 F= -.80552606E+03 E0= -.80552606E+03  d E =-.156629E-22
   1 F= -.80550309E+03 E0= -.80550309E+03  d E =-.338110E-26
   1 F= -.80552768E+03 E0= -.80552768E+03  d E =-.246537E-22

       N       E                     dE             d eps       ncg     rms          rms(c)
...
DAV:   5    -0.805533910936E+03   -0.36146E-01   -0.58275E-01   488   0.318E+00    0.153E+00
DAV:   6    -0.805532083222E+03    0.18277E-02   -0.58242E-02   480   0.649E-01    0.139E+00
DAV:   7    -0.805528326301E+03    0.37569E-02   -0.16644E-02   480   0.281E-01    0.853E-01
DAV:   8    -0.805527711069E+03    0.61523E-03   -0.60286E-03   504   0.287E-01    0.288E-01
DAV:   9    -0.805527612972E+03    0.98097E-04   -0.22538E-03   504   0.120E-01    0.205E-01
DAV:  10    -0.805527678562E+03   -0.65591E-04   -0.62121E-04   360   0.490E-02
   1 F= -.80552768E+03 E0= -.80552768E+03  d E =-.246537E-22

  free  energy   TOTEN  =      -805.52767856 eV
  energy  without entropy=     -805.52767856  energy(sigma->0) =     -805.52767856
```

It has 2 electrons more than the nominal charges would give. It started from PET-MAD's structure, slightly shaken. In 33 steps F fell by 0.91 eV, E0 ended at −805.5277 eV, and the largest force ended at 0.025 eV/Å. Its electrons are even in number, and this run had no unpaired spins. The relaxation and the second sampling of k took 29 min of wall time on 16 CPU cores.

Its atoms are B 1 to 10, Al 11 to 12, S 13 to 28, Se 29 to 39 and Ag 40 to 59. These are the relaxed atoms nearest to the defect, and any others that moved far.

| Atom | From the defect (Å) | Offset x, y, z (Å) | Moved (Å) |
|---|---|---|---|
| Ag44 | 1.41 | −0.74 −0.14 −1.19 | 2.12 |
| Ag52 | 1.87 | 1.79 0.49 −0.28 | 1.10 |
| Ag43 | 1.90 | 0.38 −1.66 0.84 | 0.67 |
| B6 | 2.69 | −1.88 0.66 1.80 | 0.63 |
| Ag40 | 3.02 | 1.44 0.18 2.65 | 0.56 |
| S20 | 3.05 | −2.97 −0.24 0.68 | 0.24 |
| Ag49 | 3.22 | 1.85 −2.23 −1.42 | 0.82 |
| S26 | 3.24 | −1.38 2.42 1.66 | 0.11 |
| S14 | 3.34 | −1.84 2.32 −1.55 | 0.20 |
| Ag48 | 3.42 | −1.04 −2.89 −1.52 | 0.64 |
| B3 | 3.60 | −1.67 3.19 0.04 | 0.09 |
| S19 | 3.66 | −1.27 0.10 3.43 | 0.29 |
| Se36 | 3.76 | 2.20 −0.12 −3.05 | 0.42 |
| S17 | 3.88 | −1.58 −2.81 2.15 | 0.18 |
| Se34 | 4.27 | 2.42 −2.33 2.65 | 0.31 |
| Ag46 | 4.81 | 1.23 −4.42 1.45 | 0.60 |
| Se32 | 4.99 | 0.59 −4.85 −1.03 | 0.33 |
| Ag41 | 5.25 | −0.03 −3.21 −4.16 | 0.93 |
| S25 | 5.77 | 0.04 5.18 2.54 | 0.34 |
| Ag45 | 6.05 | −2.53 2.19 5.04 | 0.70 |
| Ag57 | 6.18 | 3.65 1.04 −4.88 | 0.38 |
| Ag53 | 6.19 | 2.29 5.60 1.29 | 0.41 |
| S16 | 6.29 | 2.10 −4.44 −3.92 | 0.35 |
| Ag47 | 6.50 | −4.24 1.29 −4.75 | 0.62 |

VASP's levels round the last filled one were these, in eV.

```
 k-point     1 :       0.2300   -0.2300    0.2500
  band No.  band energies     occupation
    204       3.6252      2.00000
    205       3.7182      2.00000
    206       3.8123      2.00000
    207       3.8752      2.00000
    208       4.0262      2.00000
    209       4.3302      2.00000
    210       5.4794      0.00000
    211       5.8201      0.00000
    212       5.9435      0.00000
    213       6.1952      0.00000
    214       6.2805      0.00000
    215       6.3356      0.00000
```

The mean potential at the atoms differs from the perfect cell's so that +0.180 eV is added to each, and the perfect cell's highest filled level, 4.153 eV, is taken away. The shares are from VASP's projections on the atoms.

| Band | Level (eV) | Filling | Atoms spanned | Largest shares |
|---|---|---|---|---|
| 209 | 0.36 | 1.00 | 19.1 | Se36 12%, Ag52 8%, Ag55 7% |
| 210 | 1.51 | 0.00 | 12.1 | B3 19%, B6 19%, B2 5% |

E_defect − E_perfect = −805.5277 − (−821.2556) = 15.728 eV.

With the second sampling of k the same atoms gave this.

```
   1 F= -.80560497E+03 E0= -.80560497E+03  d E =-.646696E-21
```

There the difference is −805.6050 − (−821.4370) = 15.832 eV. The error bar is √(0.104² + 0.001²), which is rounded to 0.11 eV.

Against the pure elements, with E_F = 0, E_f = 15.728 + (−14.159) = 1.57 ± 0.11 eV. It becomes 1.57 + (0.06) = 1.63 eV when S-rich and 1.57 + (−0.05) = 1.52 eV when S-poor.

##### Its transition levels

Its lowest states cross where E_F = (1.06 − (0.84))/1 = 0.22 eV, from +2 to +1 and E_F = (1.57 − (1.06))/1 = 0.51 eV, from +1 to 0.

#### The Se interstitial, from void 2

##### Charge 0

VASP printed this energy after each step of the relaxation, in eV, and then these last iterations.

```
   1 F= -.83472338E+03 E0= -.83472338E+03  d E =-.579347E-18  mag=     0.0001
   1 F= -.83478864E+03 E0= -.83478864E+03  d E =-.834789E+03  mag=     0.0000
   2 F= -.83487014E+03 E0= -.83487014E+03  d E =-.834870E+03  mag=     0.0000
   3 F= -.83488409E+03 E0= -.83488409E+03  d E =-.834884E+03  mag=     0.0000
   4 F= -.83489362E+03 E0= -.83489362E+03  d E =-.834894E+03  mag=    -0.0000
   5 F= -.83489844E+03 E0= -.83489844E+03  d E =-.834898E+03  mag=     0.0000
   6 F= -.83490160E+03 E0= -.83490160E+03  d E =-.834902E+03  mag=    -0.0000
   7 F= -.83490396E+03 E0= -.83490396E+03  d E =-.834904E+03  mag=     0.0000
   8 F= -.83490537E+03 E0= -.83490537E+03  d E =-.834905E+03  mag=     0.0000
   9 F= -.83490610E+03 E0= -.83490610E+03  d E =-.834906E+03  mag=    -0.0000
   1 F= -.83490664E+03 E0= -.83490664E+03  d E =-.291078E-18  mag=     0.0000

       N       E                     dE             d eps       ncg     rms          rms(c)
DAV:   1    -0.834939600907E+03   -0.83494E+03   -0.40129E+00   960   0.400E+00    0.197E+00
DAV:   2    -0.834909413179E+03    0.30188E-01   -0.14413E-01   936   0.100E+00    0.751E-01
DAV:   3    -0.834905300038E+03    0.41131E-02   -0.36057E-02  1008   0.417E-01    0.367E-01
DAV:   4    -0.834906600151E+03   -0.13001E-02   -0.14240E-02  1120   0.256E-01    0.219E-01
DAV:   5    -0.834906687423E+03   -0.87271E-04   -0.12507E-03   848   0.771E-02    0.172E-01
DAV:   6    -0.834906639973E+03    0.47450E-04   -0.33496E-04   640   0.419E-02
   1 F= -.83490664E+03 E0= -.83490664E+03  d E =-.291078E-18  mag=     0.0000

  free  energy   TOTEN  =      -834.90663997 eV
  energy  without entropy=     -834.90663997  energy(sigma->0) =     -834.90663997
```

It has 2 holes more than the nominal charges would give. It started from PET-MAD's structure, slightly shaken. In 11 steps F fell by 0.18 eV, E0 ended at −834.9066 eV, and the largest force ended at 0.021 eV/Å. The cell's moment is 0.00 μB. The relaxation and the second sampling of k took 16 min of wall time on 16 CPU cores.

Its atoms are B 1 to 10, Al 11 to 12, S 13 to 28, Se 29 to 41 and Ag 42 to 61. These are the relaxed atoms nearest to the defect, and any others that moved far or hold much spin, with the moments that VASP found in their spheres.

| Atom | From the defect (Å) | Offset x, y, z (Å) | Moved (Å) | Moment (μB) |
|---|---|---|---|---|
| Se41 (the defect's) | 0.00 | 0.00 0.00 0.00 |  | 0.00 |
| Se33 | 2.39 | 0.43 2.26 −0.65 | 1.08 | 0.00 |
| Ag53 | 2.56 | 1.96 −1.54 −0.54 | 0.44 | 0.00 |
| Ag60 | 2.63 | 1.56 0.10 2.11 | 0.21 | 0.00 |
| Ag57 | 2.73 | −2.13 −0.12 −1.71 | 0.56 | 0.00 |
| Ag51 | 3.12 | −2.85 0.16 1.27 | 0.14 | 0.00 |
| Ag56 | 3.24 | −0.76 2.55 1.86 | 0.29 | 0.00 |
| S13 | 3.42 | −1.09 −0.47 3.21 | 0.12 | 0.00 |
| S27 | 3.44 | −0.21 −1.12 −3.24 | 0.06 | 0.00 |
| S23 | 3.70 | 0.29 −3.45 −1.32 | 0.08 | 0.00 |
| S14 | 3.83 | −1.55 −3.05 1.73 | 0.03 | 0.00 |
| Al11 | 3.90 | 2.76 2.52 −1.11 | 0.25 | 0.00 |
| Ag59 | 3.91 | −1.88 2.96 −1.74 | 0.44 | 0.00 |
| S16 | 4.05 | −3.45 −2.04 −0.51 | 0.36 | 0.00 |

These pairs are much closer than any of their kind in the perfect crystal: Se–Se at 2.39 Å.

VASP's levels round the last filled one were these, in eV. The second spin's were the same.

```
 spin component 1
 k-point     1 :       0.2300   -0.2300    0.2500
  band No.  band energies     occupation
    210       3.9947      1.00000
    211       4.0366      1.00000
    212       4.1021      1.00000
    213       4.1789      1.00000
    214       4.2982      1.00000
    215       4.4301      1.00000
    216       6.1203      0.00000
    217       6.2511      0.00000
    218       6.4551      0.00000
    219       6.5722      0.00000
    220       6.5892      0.00000
    221       6.7387      0.00000
```

The mean potential at the atoms differs from the perfect cell's so that −0.161 eV is added to each, and the perfect cell's highest filled level, 4.153 eV, is taken away. The shares are from VASP's projections on the atoms.

| Band | Level (eV) | Filling | Atoms spanned | Largest shares |
|---|---|---|---|---|
| 215 | 0.12 | 1.00 | 12.3 | Se41 20%, Se33 14%, Ag60 8% |
| 216 | 1.81 | 0.00 | 28.9 | Ag51 8%, Se32 6%, Ag49 6% |

E_defect − E_perfect = −834.9066 − (−821.2556) = −13.651 eV.

With the second sampling of k the same atoms gave this.

```
   1 F= -.83501083E+03 E0= -.83501083E+03  d E =-.194740E-18  mag=     0.0000
```

There the difference is −835.0108 − (−821.4370) = −13.574 eV. The error bar is √(0.077² + 0.001²), which is rounded to 0.08 eV.

Against the pure elements, with E_F = 0, E_f = −13.651 − (−14.159) = 0.51 ± 0.08 eV. It becomes 0.51 − (0.06) = 0.45 eV when S-rich and 0.51 − (−0.05) = 0.56 eV when S-poor.

##### Charge −1

VASP printed this energy after each step of the relaxation, in eV, and then these last iterations.

```
   1 F= -.82850737E+03 E0= -.82850737E+03  d E =-.776777E-06  mag=     0.9999
   1 F= -.82858319E+03 E0= -.82858319E+03  d E =-.828583E+03  mag=     0.9999
   2 F= -.82872605E+03 E0= -.82872605E+03  d E =-.828726E+03  mag=     1.0000
   3 F= -.82885017E+03 E0= -.82885017E+03  d E =-.828850E+03  mag=     1.0001
   4 F= -.82902425E+03 E0= -.82902425E+03  d E =-.829024E+03  mag=     1.0000
   5 F= -.82906039E+03 E0= -.82906039E+03  d E =-.829060E+03  mag=     1.0001
   6 F= -.82909510E+03 E0= -.82909510E+03  d E =-.829095E+03  mag=     1.0000
   7 F= -.82910942E+03 E0= -.82910942E+03  d E =-.829109E+03  mag=     1.0000
   8 F= -.82911901E+03 E0= -.82911901E+03  d E =-.829119E+03  mag=     1.0000
   9 F= -.82912781E+03 E0= -.82912781E+03  d E =-.829128E+03  mag=     1.0000
  10 F= -.82913259E+03 E0= -.82913259E+03  d E =-.829133E+03  mag=     1.0000
  11 F= -.82913604E+03 E0= -.82913604E+03  d E =-.829136E+03  mag=     1.0000
  12 F= -.82913812E+03 E0= -.82913812E+03  d E =-.829138E+03  mag=     1.0000
  13 F= -.82913941E+03 E0= -.82913941E+03  d E =-.829139E+03  mag=     1.0000
  14 F= -.82913844E+03 E0= -.82913844E+03  d E =-.829138E+03  mag=     1.0000
  15 F= -.82914047E+03 E0= -.82914047E+03  d E =-.829140E+03  mag=     1.0000
   1 F= -.82914075E+03 E0= -.82914075E+03  d E =-.724845E-27  mag=     1.0000

       N       E                     dE             d eps       ncg     rms          rms(c)
DAV:   1    -0.829271178899E+03   -0.82927E+03   -0.12884E+01   960   0.736E+00    0.307E+00
DAV:   2    -0.829147508507E+03    0.12367E+00   -0.55518E-01   936   0.244E+00    0.128E+00
DAV:   3    -0.829135863339E+03    0.11645E-01   -0.14459E-01  1024   0.878E-01    0.684E-01
DAV:   4    -0.829140483782E+03   -0.46204E-02   -0.43307E-02  1088   0.429E-01    0.382E-01
DAV:   5    -0.829140768256E+03   -0.28447E-03   -0.35982E-03   976   0.170E-01    0.271E-01
DAV:   6    -0.829140753562E+03    0.14693E-04   -0.89785E-04   888   0.666E-02
   1 F= -.82914075E+03 E0= -.82914075E+03  d E =-.724845E-27  mag=     1.0000

  free  energy   TOTEN  =      -829.14075356 eV
  energy  without entropy=     -829.14075356  energy(sigma->0) =     -829.14075356
```

It has 1 hole more than the nominal charges would give. It started from PET-MAD's structure, with the bonds round one or two ions bent to hold the extra charge, slightly shaken. In 17 steps F fell by 0.63 eV, E0 ended at −829.1408 eV, and the largest force ended at 0.022 eV/Å. The cell's moment is 1.00 μB. The relaxation and the second sampling of k took 13 min of wall time on 16 CPU cores.

Its atoms are B 1 to 10, Al 11 to 12, S 13 to 28, Se 29 to 41 and Ag 42 to 61. These are the relaxed atoms nearest to the defect, and any others that moved far or hold much spin, with the moments that VASP found in their spheres.

| Atom | From the defect (Å) | Offset x, y, z (Å) | Moved (Å) | Moment (μB) |
|---|---|---|---|---|
| Se41 (the defect's) | 0.00 | 0.00 0.00 0.00 |  | 0.01 |
| Se33 | 2.39 | 0.45 2.24 −0.69 | 1.12 | 0.00 |
| Ag53 | 2.54 | 2.06 −1.36 −0.59 | 0.43 | 0.00 |
| Ag60 | 2.65 | 1.57 0.03 2.13 | 0.25 | 0.01 |
| Ag57 | 2.75 | −2.17 −0.29 −1.66 | 0.66 | 0.01 |
| Ag56 | 3.17 | −0.78 2.39 1.92 | 0.38 | 0.00 |
| Ag51 | 3.18 | −2.92 0.23 1.24 | 0.18 | 0.13 |
| S27 | 3.41 | −0.16 −1.13 −3.21 | 0.07 | 0.00 |
| S13 | 3.43 | −1.00 −0.47 3.25 | 0.16 | 0.02 |
| S23 | 3.70 | 0.42 −3.44 −1.29 | 0.14 | 0.00 |
| S14 | 3.75 | −1.54 −2.97 1.68 | 0.16 | 0.01 |
| Ag59 | 3.87 | −1.85 2.86 −1.82 | 0.49 | 0.00 |
| B4 | 3.87 | −3.09 −2.02 1.17 | 0.21 | 0.16 |
| Al11 | 3.88 | 2.78 2.47 −1.14 | 0.25 | 0.00 |
| S16 | 4.17 | −3.44 −2.27 −0.61 | 0.53 | 0.05 |
| S24 | 4.85 | 4.42 −1.93 −0.50 | 0.33 | 0.00 |

These pairs are much closer than any of their kind in the perfect crystal: Se–Se at 2.39 Å.

VASP's levels round the last filled one were these, in eV.

```
 spin component 1
 k-point     1 :       0.2300   -0.2300    0.2500
  band No.  band energies     occupation
    211       4.0197      1.00000
    212       4.0817      1.00000
    213       4.1951      1.00000
    214       4.2777      1.00000
    215       4.3997      1.00000
    216       5.4480      1.00000
    217       6.1954      0.00000
    218       6.4440      0.00000
    219       6.5336      0.00000
    220       6.6043      0.00000
    221       6.7444      0.00000
    222       6.8012      0.00000
 spin component 2
 k-point     1 :       0.2300   -0.2300    0.2500
  band No.  band energies     occupation
    210       4.0032      1.00000
    211       4.0383      1.00000
    212       4.0943      1.00000
    213       4.2135      1.00000
    214       4.3048      1.00000
    215       4.4176      1.00000
    216       5.9523      0.00000
    217       6.2643      0.00000
    218       6.4576      0.00000
    219       6.5400      0.00000
    220       6.6655      0.00000
    221       6.7754      0.00000
```

The mean potential at the atoms differs from the perfect cell's so that −0.184 eV is added to each, and the perfect cell's highest filled level, 4.153 eV, is taken away. The shares are from VASP's projections on the atoms.

| Spin | Band | Level (eV) | Filling | Atoms spanned | Largest shares |
|---|---|---|---|---|---|
| up | 216 | 1.11 | 1.00 | 11.1 | Ag51 21%, B4 14%, Se32 10% |
| up | 217 | 1.86 | 0.00 | 29 | B8 12%, Ag50 6%, Ag58 4% |
| down | 215 | 0.08 | 1.00 | 15.5 | Se41 17%, Se33 12%, Ag57 8% |
| down | 216 | 1.62 | 0.00 | 17 | Ag51 16%, B4 9%, Se32 8% |

VASP's potentials at the atoms were these, in eV.

```
       1 -30.2948       2 -30.4315       3 -30.3489       4 -29.4704       5 -30.2725
       6 -30.2518       7 -30.3909       8 -30.6559       9 -30.3618      10 -30.4650
      11 -78.9843      12 -79.0580      13 -90.2229      14 -90.1008      15 -89.9426
      16 -89.4994      17 -90.1687      18 -90.5151      19 -90.4818      20 -90.3971
      21 -90.6233      22 -90.2721      23 -89.8118      24 -89.9614      25 -90.2683
      26 -90.2688      27 -90.4851      28 -90.4483      29 -57.5419      30 -57.7067
      31 -57.4754      32 -57.8591      33 -58.1267      34 -57.6642      35 -57.6027
      36 -57.6633      37 -57.3070      38 -58.1241      39 -57.9446      40 -57.9256
      41 -58.1197      42 -78.6263      43 -78.6168      44 -78.7146      45 -78.6840
      46 -78.5601      47 -78.5444      48 -78.7247      49 -78.4439      50 -78.7391
      51 -78.7642      52 -78.6912      53 -78.6143      54 -78.8738      55 -78.8506
      56 -78.5832      57 -78.4027      58 -79.0525      59 -78.4400      60 -78.7128
      61 -79.1170
```

The point-charge model gives +0.145 eV for the images. Beyond 4.89 Å the 37 far atoms' potentials differ from the model's by −0.197 V, with a scatter of 0.111 V. So E_corr = 0.145 − (−1)(−0.197) = −0.052 eV.

E_defect − E_perfect = −829.1408 − (−821.2556) = −7.885 eV.

With the second sampling of k the same atoms gave this.

```
   1 F= -.82917431E+03 E0= -.82917431E+03  d E =-.338962E-17  mag=     1.0001
```

There the difference is −829.1743 − (−821.4370) = −7.737 eV. The error bar is √(0.148² + 0.111² + 0.001²), which is rounded to 0.19 eV.

Against the pure elements, with E_F = 0, E_f = −7.885 + (−0.052) − (−14.159) + (−1)(3.940) = 2.28 ± 0.19 eV. It becomes 2.28 − (0.06) = 2.23 eV when S-rich and 2.28 − (−0.05) = 2.33 eV when S-poor.

##### Charge −2, started in void 2, away from the host's anions

VASP printed this energy after each step of the relaxation, in eV, and then these last iterations.

```
   1 F= -.82053102E+03 E0= -.82053102E+03  d E =-.179571E-13
   1 F= -.82192481E+03 E0= -.82192481E+03  d E =-.821925E+03
   2 F= -.82273529E+03 E0= -.82273529E+03  d E =-.822735E+03
   3 F= -.82315479E+03 E0= -.82315479E+03  d E =-.823155E+03
   4 F= -.82332021E+03 E0= -.82332021E+03  d E =-.823320E+03
   5 F= -.82347308E+03 E0= -.82347308E+03  d E =-.823473E+03
   6 F= -.82359310E+03 E0= -.82359310E+03  d E =-.823593E+03
   7 F= -.82371539E+03 E0= -.82371539E+03  d E =-.823715E+03
   8 F= -.82380016E+03 E0= -.82380016E+03  d E =-.823800E+03
   9 F= -.82387200E+03 E0= -.82387200E+03  d E =-.823872E+03
  10 F= -.82393212E+03 E0= -.82393212E+03  d E =-.823932E+03
  11 F= -.82395934E+03 E0= -.82395934E+03  d E =-.823959E+03
  12 F= -.82398838E+03 E0= -.82398838E+03  d E =-.823988E+03
  13 F= -.82400327E+03 E0= -.82400327E+03  d E =-.824003E+03
  14 F= -.82401842E+03 E0= -.82401842E+03  d E =-.824018E+03
  15 F= -.82402966E+03 E0= -.82402966E+03  d E =-.824030E+03
  16 F= -.82403675E+03 E0= -.82403675E+03  d E =-.824037E+03
  17 F= -.82404231E+03 E0= -.82404231E+03  d E =-.824042E+03
  18 F= -.82404526E+03 E0= -.82404526E+03  d E =-.824045E+03
  19 F= -.82404763E+03 E0= -.82404763E+03  d E =-.824048E+03
  20 F= -.82404884E+03 E0= -.82404884E+03  d E =-.824049E+03
   1 F= -.82405083E+03 E0= -.82405083E+03  d E =-.500466E-17
   1 F= -.82402189E+03 E0= -.82402189E+03  d E =-.603641E-13
   1 F= -.82405160E+03 E0= -.82405160E+03  d E =-.124786E-15

       N       E                     dE             d eps       ncg     rms          rms(c)
...
DAV:   4    -0.824051258850E+03   -0.11574E+00   -0.10100E+00   520   0.223E+00    0.283E+00
DAV:   5    -0.824058578122E+03   -0.73193E-02   -0.84770E-02   480   0.825E-01    0.179E+00
DAV:   6    -0.824053966944E+03    0.46112E-02   -0.17329E-02   544   0.282E-01    0.970E-01
DAV:   7    -0.824051474069E+03    0.24929E-02   -0.17114E-02   504   0.269E-01    0.278E-01
DAV:   8    -0.824051660872E+03   -0.18680E-03   -0.27439E-03   480   0.126E-01    0.306E-01
DAV:   9    -0.824051600231E+03    0.60641E-04   -0.29073E-04   264   0.392E-02
   1 F= -.82405160E+03 E0= -.82405160E+03  d E =-.124786E-15

  free  energy   TOTEN  =      -824.05160023 eV
  energy  without entropy=     -824.05160023  energy(sigma->0) =     -824.05160023
```

At this charge every ion could keep its nominal one. It started from the perfect crystal's positions, slightly shaken. In 24 steps F fell by 3.52 eV, E0 ended at −824.0516 eV, and the largest force ended at 0.062 eV/Å. Its electrons are even in number, and this run had no unpaired spins. The relaxation and the second sampling of k took 19 min of wall time on 16 CPU cores.

Its atoms are B 1 to 10, Al 11 to 12, S 13 to 28, Se 29 to 41 and Ag 42 to 61. These are the relaxed atoms nearest to the defect, and any others that moved far.

| Atom | From the defect (Å) | Offset x, y, z (Å) | Moved (Å) |
|---|---|---|---|
| Se41 (the defect's) | 0.00 | 0.00 0.00 0.00 |  |
| Ag53 | 2.45 | 2.17 −0.40 −1.06 | 0.79 |
| Ag60 | 2.54 | 1.64 1.72 0.90 | 0.98 |
| Ag57 | 2.74 | −1.48 1.19 −1.98 | 0.54 |
| Ag51 | 2.93 | −2.69 1.03 0.53 | 0.51 |
| S13 | 3.18 | −1.56 0.28 2.75 | 0.38 |
| S23 | 3.40 | −0.04 −2.81 −1.91 | 0.39 |
| Ag56 | 3.47 | −0.76 3.17 1.18 | 0.23 |
| S14 | 3.47 | −2.03 −2.40 1.48 | 0.34 |
| Se33 | 3.66 | −0.20 3.40 −1.34 | 1.54 |
| S27 | 3.79 | −0.54 −0.46 −3.72 | 0.28 |
| B3 | 3.79 | −1.72 −1.49 3.03 | 0.28 |
| Se38 | 3.81 | 2.90 −1.42 2.01 | 0.41 |
| S16 | 3.90 | −3.64 −1.13 −0.83 | 0.30 |
| B7 | 4.22 | −0.56 −2.27 −3.52 | 0.33 |
| Ag55 | 4.39 | 2.60 0.83 3.43 | 0.71 |
| S24 | 4.69 | 4.51 −0.98 −0.86 | 0.61 |
| Ag59 | 4.77 | 3.15 −3.15 −1.71 | 0.91 |
| B9 | 4.86 | 4.56 −1.45 0.88 | 0.44 |
| Se37 | 5.01 | 1.89 −4.63 0.22 | 0.31 |
| S25 | 5.04 | 0.49 0.40 5.00 | 0.35 |
| Se35 | 5.34 | −3.96 1.71 −3.16 | 0.32 |
| Ag46 | 5.72 | −2.47 −4.96 1.40 | 0.32 |
| Ag47 | 5.83 | 5.31 1.49 −1.90 | 0.36 |

VASP's levels round the last filled one were these, in eV.

```
 k-point     1 :       0.2300   -0.2300    0.2500
  band No.  band energies     occupation
    211       4.0711      2.00000
    212       4.1187      2.00000
    213       4.2526      2.00000
    214       4.3467      2.00000
    215       4.7115      2.00000
    216       5.1146      2.00000
    217       6.0825      0.00000
    218       6.3496      0.00000
    219       6.4319      0.00000
    220       6.5151      0.00000
    221       6.6735      0.00000
    222       6.8320      0.00000
```

The mean potential at the atoms differs from the perfect cell's so that −0.146 eV is added to each, and the perfect cell's highest filled level, 4.153 eV, is taken away. The shares are from VASP's projections on the atoms.

| Band | Level (eV) | Filling | Atoms spanned | Largest shares |
|---|---|---|---|---|
| 215 | 0.41 | 1.00 | 8.6 | Se41 29%, Ag53 10%, Ag60 9% |
| 216 | 0.82 | 1.00 | 5.5 | Se41 34%, Se33 21%, Ag57 13% |
| 217 | 1.78 | 0.00 | 33 | Ag50 8%, B8 6%, Ag49 6% |

VASP's potentials at the atoms were these, in eV.

```
       1 -30.3685       2 -30.4545       3 -30.5567       4 -30.3595       5 -30.4183
       6 -30.3222       7 -30.3559       8 -30.6384       9 -30.3675      10 -30.4671
      11 -78.9540      12 -78.8597      13 -90.3009      14 -90.3200      15 -89.8866
      16 -89.7906      17 -90.3875      18 -90.4991      19 -90.4489      20 -90.5620
      21 -90.5589      22 -90.1657      23 -89.6052      24 -90.0715      25 -90.1700
      26 -90.4228      27 -90.4923      28 -90.5653      29 -57.6475      30 -57.6912
      31 -57.6438      32 -58.0913      33 -56.8764      34 -57.8616      35 -57.4835
      36 -57.8499      37 -57.2542      38 -57.9776      39 -57.9936      40 -57.7020
      41 -56.4354      42 -78.6785      43 -78.7829      44 -78.8971      45 -78.9904
      46 -78.8751      47 -78.6100      48 -78.9893      49 -78.6463      50 -78.8918
      51 -78.8773      52 -78.6853      53 -78.6011      54 -78.8430      55 -78.8286
      56 -78.4534      57 -78.0324      58 -78.8802      59 -78.3807      60 -78.7559
      61 -79.2843
```

The point-charge model gives +0.580 eV for the images. Beyond 4.89 Å the 36 far atoms' potentials differ from the model's by −0.188 V, with a scatter of 0.128 V. So E_corr = 0.580 − (−2)(−0.188) = +0.205 eV.

E_defect − E_perfect = −824.0516 − (−821.2556) = −2.796 eV.

With the second sampling of k the same atoms gave this.

```
   1 F= -.82426517E+03 E0= -.82426517E+03  d E =-.156689E-15
```

There the difference is −824.2652 − (−821.4370) = −2.828 eV. The error bar is √(0.032² + 0.257² + 0.003²), which is rounded to 0.26 eV.

Against the pure elements, with E_F = 0, E_f = −2.796 + (0.205) − (−14.159) + (−2)(3.940) = 3.69 ± 0.26 eV. It becomes 3.69 − (0.06) = 3.63 eV when S-rich and 3.69 − (−0.05) = 3.74 eV when S-poor.

##### Charge −2, another start

VASP printed this energy after each step of the relaxation, in eV, and then these last iterations.

```
   1 F= -.82243123E+03 E0= -.82243123E+03  d E =-.283331E-07
   1 F= -.82269038E+03 E0= -.82269038E+03  d E =-.822690E+03
   2 F= -.82289402E+03 E0= -.82289402E+03  d E =-.822894E+03
   3 F= -.82302602E+03 E0= -.82302602E+03  d E =-.823026E+03
   4 F= -.82323313E+03 E0= -.82323313E+03  d E =-.823233E+03
   5 F= -.82334259E+03 E0= -.82334259E+03  d E =-.823343E+03
   6 F= -.82338969E+03 E0= -.82338969E+03  d E =-.823390E+03
   7 F= -.82342048E+03 E0= -.82342048E+03  d E =-.823420E+03
   8 F= -.82344129E+03 E0= -.82344129E+03  d E =-.823441E+03
   9 F= -.82345377E+03 E0= -.82345377E+03  d E =-.823454E+03
  10 F= -.82346114E+03 E0= -.82346114E+03  d E =-.823461E+03
  11 F= -.82346839E+03 E0= -.82346839E+03  d E =-.823468E+03
  12 F= -.82347425E+03 E0= -.82347425E+03  d E =-.823474E+03
  13 F= -.82347664E+03 E0= -.82347664E+03  d E =-.823477E+03
  14 F= -.82347915E+03 E0= -.82347915E+03  d E =-.823479E+03
  15 F= -.82348058E+03 E0= -.82348058E+03  d E =-.823481E+03
  16 F= -.82348247E+03 E0= -.82348247E+03  d E =-.823482E+03
  17 F= -.82348370E+03 E0= -.82348370E+03  d E =-.823484E+03
  18 F= -.82348521E+03 E0= -.82348521E+03  d E =-.823485E+03
  19 F= -.82348505E+03 E0= -.82348505E+03  d E =-.823485E+03
  20 F= -.82348742E+03 E0= -.82348742E+03  d E =-.823487E+03
  21 F= -.82348646E+03 E0= -.82348646E+03  d E =-.823486E+03
  22 F= -.82348910E+03 E0= -.82348910E+03  d E =-.823489E+03
  23 F= -.82348950E+03 E0= -.82348950E+03  d E =-.823490E+03
   1 F= -.82349105E+03 E0= -.82349105E+03  d E =-.873948E-13
   1 F= -.82340843E+03 E0= -.82340843E+03  d E =-.212038E-17
   1 F= -.82349100E+03 E0= -.82349100E+03  d E =-.571602E-15

       N       E                     dE             d eps       ncg     rms          rms(c)
DAV:   1    -0.823491001061E+03   -0.82349E+03   -0.94678E-05   264   0.242E-02    0.121E-02
DAV:   2    -0.823491002640E+03   -0.15789E-05   -0.17521E-05   264   0.928E-03    0.105E-02
DAV:   3    -0.823491003115E+03   -0.47523E-06   -0.53912E-06   240   0.421E-03
   1 F= -.82349100E+03 E0= -.82349100E+03  d E =-.571602E-15

  free  energy   TOTEN  =      -823.49100312 eV
  energy  without entropy=     -823.49100312  energy(sigma->0) =     -823.49100312
```

At this charge every ion could keep its nominal one. It started from PET-MAD's structure, slightly shaken. In 27 steps F fell by 1.06 eV, E0 ended at −823.4910 eV, and the largest force ended at 0.020 eV/Å. Its electrons are even in number, and this run had no unpaired spins. The relaxation and the second sampling of k took 14 min of wall time on 16 CPU cores.

Its atoms are B 1 to 10, Al 11 to 12, S 13 to 28, Se 29 to 41 and Ag 42 to 61. These are the relaxed atoms nearest to the defect, and any others that moved far.

| Atom | From the defect (Å) | Offset x, y, z (Å) | Moved (Å) |
|---|---|---|---|
| Se41 (the defect's) | 0.00 | 0.00 0.00 0.00 |  |
| Se33 | 2.38 | 0.45 2.20 −0.79 | 1.16 |
| Ag53 | 2.55 | 2.08 −1.32 −0.64 | 0.48 |
| Ag60 | 2.65 | 1.66 0.00 2.06 | 0.26 |
| Ag57 | 2.80 | −2.20 −0.42 −1.67 | 0.71 |
| Ag56 | 3.06 | −0.89 2.19 1.95 | 0.53 |
| Ag51 | 3.25 | −3.07 0.29 1.04 | 0.40 |
| S27 | 3.40 | −0.14 −1.15 −3.20 | 0.15 |
| S13 | 3.43 | −0.90 −0.50 3.27 | 0.25 |
| S14 | 3.69 | −1.61 −2.89 1.62 | 0.31 |
| S23 | 3.70 | 0.44 −3.45 −1.26 | 0.21 |
| B4 | 3.82 | −3.15 −1.87 1.09 | 0.43 |
| Ag59 | 3.85 | −1.85 2.78 −1.91 | 0.52 |
| Al11 | 3.86 | 2.77 2.39 −1.22 | 0.26 |
| S16 | 4.29 | −3.50 −2.39 −0.69 | 0.60 |
| S24 | 4.90 | 4.42 −2.04 −0.53 | 0.36 |
| S28 | 5.15 | −0.85 2.20 4.58 | 0.38 |
| Ag55 | 5.43 | 2.76 0.05 4.68 | 0.41 |
| Ag45 | 5.66 | −4.10 0.37 3.89 | 0.61 |
| S25 | 5.81 | −0.96 −4.20 −3.89 | 0.39 |
| Ag46 | 6.05 | −2.44 −5.31 1.57 | 0.37 |
| Ag49 | 6.05 | −3.39 −4.84 −1.29 | 0.36 |
| Ag48 | 6.50 | −3.83 −2.27 4.73 | 0.42 |
| Ag44 | 6.65 | 4.51 3.41 3.51 | 0.36 |

These pairs are much closer than any of their kind in the perfect crystal: Se–Se at 2.38 Å.

VASP's levels round the last filled one were these, in eV.

```
 k-point     1 :       0.2300   -0.2300    0.2500
  band No.  band energies     occupation
    211       4.0542      2.00000
    212       4.0703      2.00000
    213       4.2357      2.00000
    214       4.2750      2.00000
    215       4.3928      2.00000
    216       5.3835      2.00000
    217       6.1975      0.00000
    218       6.4574      0.00000
    219       6.5157      0.00000
    220       6.6333      0.00000
    221       6.7209      0.00000
    222       6.8146      0.00000
```

The mean potential at the atoms differs from the perfect cell's so that −0.200 eV is added to each, and the perfect cell's highest filled level, 4.153 eV, is taken away. The shares are from VASP's projections on the atoms.

| Band | Level (eV) | Filling | Atoms spanned | Largest shares |
|---|---|---|---|---|
| 216 | 1.03 | 1.00 | 11.8 | Ag51 21%, B4 12%, Se32 11% |
| 217 | 1.85 | 0.00 | 21.6 | B8 17%, Ag50 5%, Ag58 5% |

VASP's potentials at the atoms were these, in eV.

```
       1 -30.3316       2 -30.4454       3 -30.2293       4 -28.9796       5 -30.2457
       6 -30.2707       7 -30.4218       8 -30.7361       9 -30.4317      10 -30.5032
      11 -79.0101      12 -79.1405      13 -90.0692      14 -89.9095      15 -89.9692
      16 -89.2802      17 -90.0530      18 -90.5753      19 -90.5412      20 -90.3746
      21 -90.6734      22 -90.3086      23 -89.8076      24 -90.0030      25 -90.3591
      26 -90.1650      27 -90.5580      28 -90.4749      29 -57.6033      30 -57.6964
      31 -57.4561      32 -57.4743      33 -58.0850      34 -57.6440      35 -57.6399
      36 -57.6661      37 -57.2891      38 -58.1368      39 -57.9447      40 -57.9323
      41 -58.1394      42 -78.6430      43 -78.5837      44 -78.6779      45 -78.6117
      46 -78.5180      47 -78.6395      48 -78.5688      49 -78.3972      50 -78.6502
      51 -78.6114      52 -78.7409      53 -78.6738      54 -78.9826      55 -78.8864
      56 -78.6377      57 -78.3886      58 -79.1336      59 -78.4825      60 -78.7589
      61 -79.1913
```

The point-charge model gives +0.580 eV for the images. Beyond 4.89 Å the 37 far atoms' potentials differ from the model's by −0.246 V, with a scatter of 0.201 V. So E_corr = 0.580 − (−2)(−0.246) = +0.088 eV.

E_defect − E_perfect = −823.4910 − (−821.2556) = −2.235 eV.

With the second sampling of k the same atoms gave this.

```
   1 F= -.82342171E+03 E0= -.82342171E+03  d E =-.243921E-26
```

There the difference is −823.4217 − (−821.4370) = −1.985 eV. The error bar is √(0.251² + 0.402² + 0.001²), which is rounded to 0.48 eV.

Against the pure elements, with E_F = 0, E_f = −2.235 + (0.088) − (−14.159) + (−2)(3.940) = 4.13 ± 0.48 eV. It becomes 4.13 − (0.06) = 4.08 eV when S-rich and 4.13 − (−0.05) = 4.18 eV when S-poor. The first start shown for this charge has a formation energy lower by 0.444 eV, and that one counts.

##### Its transition levels

Its lowest states cross where E_F = (3.69 − (0.51))/2 = 1.59 eV, from 0 to −2.

#### The Se-on-B antisite, on site B4

##### Charge +3

VASP printed this energy after each step of the relaxation, in eV, and then these last iterations.

```
   1 F= -.83223491E+03 E0= -.83223491E+03  d E =-.524086E-18
   1 F= -.83702813E+03 E0= -.83702813E+03  d E =-.837028E+03
   2 F= -.83859704E+03 E0= -.83859704E+03  d E =-.838597E+03
   3 F= -.83882856E+03 E0= -.83882856E+03  d E =-.838829E+03
   4 F= -.83909312E+03 E0= -.83909312E+03  d E =-.839093E+03
   5 F= -.83917589E+03 E0= -.83917589E+03  d E =-.839176E+03
   6 F= -.83924973E+03 E0= -.83924973E+03  d E =-.839250E+03
   7 F= -.83928787E+03 E0= -.83928787E+03  d E =-.839288E+03
   8 F= -.83931070E+03 E0= -.83931070E+03  d E =-.839311E+03
   9 F= -.83932936E+03 E0= -.83932936E+03  d E =-.839329E+03
  10 F= -.83934152E+03 E0= -.83934152E+03  d E =-.839342E+03
  11 F= -.83935379E+03 E0= -.83935379E+03  d E =-.839354E+03
  12 F= -.83936818E+03 E0= -.83936818E+03  d E =-.839368E+03
  13 F= -.83939645E+03 E0= -.83939645E+03  d E =-.839396E+03
  14 F= -.83942825E+03 E0= -.83942825E+03  d E =-.839428E+03
  15 F= -.83951960E+03 E0= -.83951960E+03  d E =-.839520E+03
  16 F= -.83956851E+03 E0= -.83956851E+03  d E =-.839569E+03
  17 F= -.83960306E+03 E0= -.83960306E+03  d E =-.839603E+03
  18 F= -.83963571E+03 E0= -.83963571E+03  d E =-.839636E+03
  19 F= -.83966877E+03 E0= -.83966877E+03  d E =-.839669E+03
  20 F= -.83970076E+03 E0= -.83970076E+03  d E =-.839701E+03
  21 F= -.83973752E+03 E0= -.83973752E+03  d E =-.839738E+03
  22 F= -.83977281E+03 E0= -.83977281E+03  d E =-.839773E+03
  23 F= -.83975910E+03 E0= -.83975910E+03  d E =-.839759E+03
  24 F= -.83980329E+03 E0= -.83980329E+03  d E =-.839803E+03
  25 F= -.83981250E+03 E0= -.83981250E+03  d E =-.839813E+03
  26 F= -.83983504E+03 E0= -.83983504E+03  d E =-.839835E+03
  27 F= -.83983667E+03 E0= -.83983667E+03  d E =-.839837E+03
  28 F= -.83984955E+03 E0= -.83984955E+03  d E =-.839850E+03
  29 F= -.83985248E+03 E0= -.83985248E+03  d E =-.839852E+03
  30 F= -.83985777E+03 E0= -.83985777E+03  d E =-.839858E+03
  31 F= -.83985931E+03 E0= -.83985931E+03  d E =-.839859E+03
  32 F= -.83986135E+03 E0= -.83986135E+03  d E =-.839861E+03
  33 F= -.83986092E+03 E0= -.83986092E+03  d E =-.839861E+03
   1 F= -.83986272E+03 E0= -.83986272E+03  d E =-.143544E-16

       N       E                     dE             d eps       ncg     rms          rms(c)
DAV:   1    -0.839977854845E+03   -0.83998E+03   -0.77596E+00   464   0.590E+00    0.332E+00
DAV:   2    -0.839875097825E+03    0.10276E+00   -0.44016E-01   456   0.253E+00    0.125E+00
DAV:   3    -0.839859684793E+03    0.15413E-01   -0.13896E-01   472   0.824E-01    0.576E-01
DAV:   4    -0.839862561071E+03   -0.28763E-02   -0.32713E-02   536   0.362E-01    0.394E-01
DAV:   5    -0.839862743101E+03   -0.18203E-03   -0.21938E-03   472   0.146E-01    0.239E-01
DAV:   6    -0.839862724818E+03    0.18283E-04   -0.61069E-04   368   0.598E-02
   1 F= -.83986272E+03 E0= -.83986272E+03  d E =-.143544E-16

  free  energy   TOTEN  =      -839.86272482 eV
  energy  without entropy=     -839.86272482  energy(sigma->0) =     -839.86272482
```

It started from the perfect crystal's positions, slightly shaken. In 35 steps F fell by 7.63 eV, E0 ended at −839.8627 eV, and the largest force ended at 0.027 eV/Å. Its electrons are even in number, and this run had no unpaired spins. The relaxation and the second sampling of k took 16 min of wall time on 16 CPU cores.

Its atoms are B 1 to 9, Al 10 to 11, S 12 to 27, Se 28 to 40 and Ag 41 to 60. These are the relaxed atoms nearest to the defect, and any others that moved far.

| Atom | From the defect (Å) | Offset x, y, z (Å) | Moved (Å) |
|---|---|---|---|
| Se34 (the defect's) | 0.00 | 0.00 0.00 0.00 | 0.38 |
| S23 | 2.17 | −0.74 −0.26 −2.02 | 1.15 |
| Se38 | 2.44 | −1.94 0.12 1.47 | 0.40 |
| Ag60 | 2.59 | 0.42 2.55 0.18 | 0.30 |
| Ag55 | 3.36 | 0.76 −3.16 0.85 | 0.17 |
| S21 | 3.36 | 2.78 −1.36 1.32 | 1.48 |
| B8 | 3.42 | 2.23 −0.17 2.59 | 0.47 |
| S20 | 3.49 | 2.22 1.62 2.16 | 0.25 |
| Ag52 | 3.60 | −2.97 1.10 −1.71 | 0.36 |
| Se37 | 3.79 | −2.04 −3.17 −0.36 | 0.09 |
| Ag57 | 3.87 | −0.83 −0.24 3.77 | 0.62 |
| Ag58 | 3.99 | −1.15 −2.61 −2.79 | 0.72 |
| Ag53 | 4.00 | −1.76 −2.63 2.44 | 0.73 |
| Ag59 | 4.07 | −3.27 2.30 0.78 | 0.50 |
| Ag54 | 4.14 | −1.56 2.37 3.02 | 0.54 |
| Ag46 | 4.37 | 1.48 3.05 −2.76 | 0.64 |
| Ag51 | 4.61 | −1.50 1.09 −4.22 | 0.54 |
| S17 | 4.63 | 1.75 −0.73 4.22 | 0.37 |
| Se40 | 5.37 | −1.13 −1.27 −5.09 | 0.48 |
| Se29 | 5.37 | 3.52 −2.99 2.75 | 0.33 |
| Se36 | 5.84 | −4.18 −3.38 2.28 | 0.31 |
| Ag48 | 6.44 | 1.24 5.94 −2.16 | 0.46 |

These pairs are much closer than any of their kind in the perfect crystal: Se–S at 2.17 Å, Se–S at 2.29 Å and Se–Se at 2.44 Å.

VASP's levels round the last filled one were these, in eV.

```
 k-point     1 :       0.2300   -0.2300    0.2500
  band No.  band energies     occupation
    207       3.7530      2.00000
    208       3.8375      2.00000
    209       3.8957      2.00000
    210       3.9728      2.00000
    211       4.0773      2.00000
    212       4.2057      2.00000
    213       4.5877      0.00000
    214       5.4976      0.00000
    215       5.8975      0.00000
    216       6.1750      0.00000
    217       6.4337      0.00000
    218       6.5897      0.00000
```

The mean potential at the atoms differs from the perfect cell's so that −0.034 eV is added to each, and the perfect cell's highest filled level, 4.153 eV, is taken away. The shares are from VASP's projections on the atoms.

| Band | Level (eV) | Filling | Atoms spanned | Largest shares |
|---|---|---|---|---|
| 212 | 0.02 | 1.00 | 19.7 | Ag46 9%, Se33 9%, Se30 9% |
| 213 | 0.40 | 0.00 | 17.6 | Ag58 13%, Se37 10%, S23 9% |
| 214 | 1.31 | 0.00 | 10 | Se29 22%, S21 16%, Se38 9% |

VASP's potentials at the atoms were these, in eV.

```
       1 -30.4368       2 -30.3447       3 -30.5541       4 -30.2137       5 -30.4097
       6 -30.3703       7 -30.3602       8 -30.5393       9 -30.5646      10 -78.9979
      11 -79.0730      12 -90.6250      13 -90.2212      14 -89.8356      15 -89.9184
      16 -90.1412      17 -90.3555      18 -90.4082      19 -90.7778      20 -90.5430
      21 -90.7961      22 -89.8638      23 -90.6324      24 -90.1688      25 -90.3852
      26 -90.4406      27 -90.6227      28 -57.6071      29 -59.0943      30 -57.4392
      31 -58.0405      32 -57.8454      33 -57.8100      34 -59.4539      35 -57.8508
      36 -58.0199      37 -57.8488      38 -58.7630      39 -57.8311      40 -58.2146
      41 -78.6142      42 -78.4506      43 -78.9675      44 -78.6686      45 -78.6113
      46 -78.4221      47 -78.8640      48 -78.3844      49 -78.7311      50 -79.0142
      51 -79.0063      52 -78.6074      53 -79.1889      54 -79.0529      55 -78.6890
      56 -78.4944      57 -78.8941      58 -79.3536      59 -78.9732      60 -78.7785
```

The point-charge model gives +1.305 eV for the images. Beyond 4.89 Å the 38 far atoms' potentials differ from the model's by +0.077 V, with a scatter of 0.250 V. So E_corr = 1.305 − (+3)(0.077) = +1.075 eV.

E_defect − E_perfect = −839.8627 − (−821.2556) = −18.607 eV.

With the second sampling of k the same atoms gave this.

```
   1 F= -.83979846E+03 E0= -.83979846E+03  d E =-.100981E-16
```

There the difference is −839.7985 − (−821.4370) = −18.361 eV. The error bar is √(0.246² + 0.750² + 0.002²), which is rounded to 0.79 eV.

Against the pure elements, with E_F = 0, E_f = −18.607 + (1.075) + (−7.321) − (−14.159) + (+3)(3.940) = 1.12 ± 0.79 eV. It becomes 1.12 + (−0.61) − (0.06) = 0.46 eV when S-rich and 1.12 + (−0.45) − (−0.05) = 0.72 eV when S-poor.

##### Charge +2

VASP printed this energy after each step of the relaxation, in eV, and then these last iterations.

```
   1 F= -.82771165E+03 E0= -.82771165E+03  d E =-.145515E-17  mag=     1.0000
   1 F= -.83262698E+03 E0= -.83262698E+03  d E =-.832627E+03  mag=     1.0000
   2 F= -.83418550E+03 E0= -.83418548E+03  d E =-.834186E+03  mag=     0.9991
   3 F= -.83458628E+03 E0= -.83458626E+03  d E =-.834586E+03  mag=     0.9993
   4 F= -.83480293E+03 E0= -.83480291E+03  d E =-.834803E+03  mag=     0.9993
   5 F= -.83489733E+03 E0= -.83489730E+03  d E =-.834897E+03  mag=     0.9990
   6 F= -.83496940E+03 E0= -.83496935E+03  d E =-.834969E+03  mag=     0.9982
   7 F= -.83501123E+03 E0= -.83501119E+03  d E =-.835011E+03  mag=     0.9981
   8 F= -.83503304E+03 E0= -.83503299E+03  d E =-.835033E+03  mag=     0.9979
   9 F= -.83505505E+03 E0= -.83505500E+03  d E =-.835055E+03  mag=     0.9977
  10 F= -.83507275E+03 E0= -.83507270E+03  d E =-.835073E+03  mag=     0.9981
  11 F= -.83509383E+03 E0= -.83509380E+03  d E =-.835094E+03  mag=     0.9988
  12 F= -.83511534E+03 E0= -.83511533E+03  d E =-.835115E+03  mag=     0.9996
  13 F= -.83513755E+03 E0= -.83513754E+03  d E =-.835138E+03  mag=     0.9997
  14 F= -.83515518E+03 E0= -.83515517E+03  d E =-.835155E+03  mag=     0.9997
  15 F= -.83516522E+03 E0= -.83516522E+03  d E =-.835165E+03  mag=     0.9998
  16 F= -.83517294E+03 E0= -.83517294E+03  d E =-.835173E+03  mag=     0.9999
  17 F= -.83517899E+03 E0= -.83517899E+03  d E =-.835179E+03  mag=     0.9999
  18 F= -.83518241E+03 E0= -.83518240E+03  d E =-.835182E+03  mag=     1.0000
  19 F= -.83518660E+03 E0= -.83518660E+03  d E =-.835187E+03  mag=     1.0000
  20 F= -.83519288E+03 E0= -.83519288E+03  d E =-.835193E+03  mag=     1.0000
  21 F= -.83520214E+03 E0= -.83520214E+03  d E =-.835202E+03  mag=     1.0000
  22 F= -.83522369E+03 E0= -.83522369E+03  d E =-.835224E+03  mag=     1.0000
  23 F= -.83522891E+03 E0= -.83522891E+03  d E =-.835229E+03  mag=     1.0000
  24 F= -.83523730E+03 E0= -.83523730E+03  d E =-.835237E+03  mag=     1.0000
  25 F= -.83525490E+03 E0= -.83525490E+03  d E =-.835255E+03  mag=     1.0000
  26 F= -.83529917E+03 E0= -.83529917E+03  d E =-.835299E+03  mag=     1.0000
  27 F= -.83530169E+03 E0= -.83530169E+03  d E =-.835302E+03  mag=     1.0000
  28 F= -.83532953E+03 E0= -.83532953E+03  d E =-.835330E+03  mag=     1.0000
  29 F= -.83533916E+03 E0= -.83533916E+03  d E =-.835339E+03  mag=     1.0000
  30 F= -.83535511E+03 E0= -.83535511E+03  d E =-.835355E+03  mag=     1.0000
  31 F= -.83535003E+03 E0= -.83535003E+03  d E =-.835350E+03  mag=     1.0000
  32 F= -.83536752E+03 E0= -.83536752E+03  d E =-.835368E+03  mag=     1.0000
  33 F= -.83536507E+03 E0= -.83536507E+03  d E =-.835365E+03  mag=     1.0000
  34 F= -.83537369E+03 E0= -.83537369E+03  d E =-.835374E+03  mag=     1.0000
  35 F= -.83537311E+03 E0= -.83537311E+03  d E =-.835373E+03  mag=     1.0000
  36 F= -.83537836E+03 E0= -.83537836E+03  d E =-.835378E+03  mag=     1.0000
   1 F= -.83537952E+03 E0= -.83537952E+03  d E =-.282259E-12  mag=     1.0000
   1 F= -.83526592E+03 E0= -.83526592E+03  d E =-.199287E-11  mag=     1.0000
   1 F= -.83537901E+03 E0= -.83537901E+03  d E =-.356494E-11  mag=     1.0000

       N       E                     dE             d eps       ncg     rms          rms(c)
...
DAV:   8    -0.835378752867E+03    0.88476E-02   -0.67148E-02  1080   0.755E-01    0.622E-01
DAV:   9    -0.835379593289E+03   -0.84042E-03   -0.15198E-02   976   0.329E-01    0.783E-01
DAV:  10    -0.835379634614E+03   -0.41324E-04   -0.18129E-03  1072   0.959E-02    0.647E-01
DAV:  11    -0.835378939004E+03    0.69561E-03   -0.17687E-03  1080   0.152E-01    0.157E-01
DAV:  12    -0.835379071119E+03   -0.13212E-03   -0.33160E-03  1024   0.109E-01    0.253E-01
DAV:  13    -0.835379010033E+03    0.61086E-04   -0.32699E-04   608   0.443E-02
   1 F= -.83537901E+03 E0= -.83537901E+03  d E =-.356494E-11  mag=     1.0000

  free  energy   TOTEN  =      -835.37901003 eV
  energy  without entropy=     -835.37901003  energy(sigma->0) =     -835.37901003
```

It started from the perfect crystal's positions, slightly shaken. In 40 steps F fell by 7.67 eV, E0 ended at −835.3790 eV, and the largest force ended at 0.073 eV/Å. The cell's moment is 1.00 μB. The relaxation and the second sampling of k took 52 min of wall time on 16 CPU cores.

Its atoms are B 1 to 9, Al 10 to 11, S 12 to 27, Se 28 to 40 and Ag 41 to 60. These are the relaxed atoms nearest to the defect, and any others that moved far or hold much spin, with the moments that VASP found in their spheres.

| Atom | From the defect (Å) | Offset x, y, z (Å) | Moved (Å) | Moment (μB) |
|---|---|---|---|---|
| Se34 (the defect's) | 0.00 | 0.00 0.00 0.00 | 0.48 | 0.03 |
| S23 | 2.16 | −0.79 −0.25 −2.00 | 1.11 | 0.11 |
| Se38 | 2.46 | −1.95 0.04 1.49 | 0.36 | 0.00 |
| Ag60 | 2.58 | 0.38 2.53 0.29 | 0.32 | 0.02 |
| S21 | 3.28 | 2.59 −1.47 1.37 | 1.41 | 0.01 |
| B8 | 3.42 | 2.13 −0.25 2.66 | 0.47 | 0.00 |
| Ag55 | 3.45 | 0.55 −3.28 0.91 | 0.08 | 0.00 |
| S20 | 3.48 | 2.16 1.53 2.26 | 0.28 | 0.01 |
| Ag52 | 3.58 | −3.03 0.99 −1.62 | 0.33 | 0.01 |
| Se37 | 3.91 | −2.15 −3.26 −0.30 | 0.10 | 0.10 |
| Ag57 | 3.92 | −0.79 −0.13 3.84 | 0.43 | 0.01 |
| S14 | 3.95 | 3.18 −1.13 −2.05 | 0.08 | 0.00 |
| Ag58 | 3.97 | −1.16 −2.68 −2.69 | 0.64 | 0.11 |
| Ag53 | 4.14 | −1.84 −2.49 2.74 | 0.43 | 0.02 |
| Ag59 | 4.15 | −3.45 2.14 0.85 | 0.60 | 0.00 |
| Ag54 | 4.15 | −1.67 2.36 2.98 | 0.64 | 0.01 |
| Ag46 | 4.19 | 1.31 2.96 −2.65 | 0.60 | 0.00 |
| S17 | 4.72 | 1.71 −0.82 4.32 | 0.33 | 0.00 |
| Se40 | 5.38 | 0.22 2.38 4.82 | 0.56 | 0.05 |
| Se29 | 5.39 | 3.43 −3.06 2.81 | 0.33 | 0.01 |
| Ag48 | 6.32 | 1.20 5.85 −2.07 | 0.46 | 0.00 |
| Ag44 | 7.39 | 5.75 2.45 3.94 | 0.36 | 0.01 |

These pairs are much closer than any of their kind in the perfect crystal: Se–S at 2.16 Å, Se–S at 2.30 Å and Se–Se at 2.46 Å.

VASP's levels round the last filled one were these, in eV.

```
 spin component 1
 k-point     1 :       0.2300   -0.2300    0.2500
  band No.  band energies     occupation
    208       3.8666      1.00000
    209       3.9108      1.00000
    210       4.0207      1.00000
    211       4.0722      1.00000
    212       4.1949      1.00000
    213       4.4004      1.00000
    214       5.4348      0.00000
    215       5.8390      0.00000
    216       6.1654      0.00000
    217       6.4197      0.00000
    218       6.5568      0.00000
    219       6.6396      0.00000
 spin component 2
 k-point     1 :       0.2300   -0.2300    0.2500
  band No.  band energies     occupation
    207       3.7603      1.00000
    208       3.9046      1.00000
    209       3.9501      1.00000
    210       4.0625      1.00000
    211       4.0930      1.00000
    212       4.2250      1.00000
    213       4.6006      0.00000
    214       5.4710      0.00000
    215       5.8540      0.00000
    216       6.1782      0.00000
    217       6.4292      0.00000
    218       6.5666      0.00000
```

The mean potential at the atoms differs from the perfect cell's so that −0.055 eV is added to each, and the perfect cell's highest filled level, 4.153 eV, is taken away. The shares are from VASP's projections on the atoms.

| Spin | Band | Level (eV) | Filling | Atoms spanned | Largest shares |
|---|---|---|---|---|---|
| up | 213 | 0.19 | 1.00 | 21 | Ag58 11%, S23 8%, Se37 8% |
| up | 214 | 1.23 | 0.00 | 10.7 | Se29 21%, S21 16%, Se38 9% |
| up | 215 | 1.63 | 0.00 | 7.7 | Se34 26%, Se38 22%, S21 5% |
| down | 212 | 0.02 | 1.00 | 21.8 | Ag46 10%, Se28 7%, Se33 7% |
| down | 213 | 0.39 | 0.00 | 14.8 | Ag58 16%, Se37 11%, S23 11% |
| down | 214 | 1.26 | 0.00 | 11.1 | Se29 20%, S21 15%, Se38 9% |
| down | 215 | 1.65 | 0.00 | 7.8 | Se34 26%, Se38 22%, S21 5% |

VASP's potentials at the atoms were these, in eV.

```
       1 -30.4828       2 -30.3635       3 -30.6235       4 -30.2835       5 -30.4679
       6 -30.2905       7 -30.4238       8 -30.5796       9 -30.5366      10 -79.0293
      11 -79.0366      12 -90.7275      13 -90.3209      14 -89.8544      15 -89.9569
      16 -90.2349      17 -90.4104      18 -90.3747      19 -90.5606      20 -90.5504
      21 -90.7658      22 -89.8994      23 -90.4132      24 -90.1890      25 -90.4354
      26 -90.5863      27 -90.6063      28 -57.5429      29 -59.1118      30 -57.4442
      31 -58.0463      32 -57.8756      33 -57.8050      34 -59.3913      35 -57.6828
      36 -57.7110      37 -57.5977      38 -58.7402      39 -57.8004      40 -58.0632
      41 -78.5424      42 -78.4690      43 -78.9539      44 -78.6146      45 -78.5769
      46 -78.4175      47 -78.9094      48 -78.4278      49 -78.6898      50 -79.0317
      51 -78.8665      52 -78.6590      53 -78.9375      54 -79.1067      55 -78.6606
      56 -78.5224      57 -78.8751      58 -78.9313      59 -79.0515      60 -78.7998
```

The point-charge model gives +0.580 eV for the images. Beyond 4.89 Å the 40 far atoms' potentials differ from the model's by +0.016 V, with a scatter of 0.231 V. So E_corr = 0.580 − (+2)(0.016) = +0.547 eV.

E_defect − E_perfect = −835.3790 − (−821.2556) = −14.123 eV.

With the second sampling of k the same atoms gave this.

```
   1 F= -.83534630E+03 E0= -.83534630E+03  d E =-.245090E-12  mag=     1.0000
```

There the difference is −835.3463 − (−821.4370) = −13.909 eV. The error bar is √(0.214² + 0.462² + 0.002²), which is rounded to 0.51 eV.

Against the pure elements, with E_F = 0, E_f = −14.123 + (0.547) + (−7.321) − (−14.159) + (+2)(3.940) = 1.14 ± 0.51 eV. It becomes 1.14 + (−0.61) − (0.06) = 0.47 eV when S-rich and 1.14 + (−0.45) − (−0.05) = 0.74 eV when S-poor.

##### Charge +1

VASP printed this energy after each step of the relaxation, in eV, and then these last iterations.

```
   1 F= -.82287607E+03 E0= -.82287607E+03  d E =-.128387E-12
   1 F= -.82806182E+03 E0= -.82806182E+03  d E =-.828062E+03
   2 F= -.82968117E+03 E0= -.82968117E+03  d E =-.829681E+03
   3 F= -.83026006E+03 E0= -.83026006E+03  d E =-.830260E+03
   4 F= -.83043255E+03 E0= -.83043255E+03  d E =-.830433E+03
   5 F= -.83055533E+03 E0= -.83055533E+03  d E =-.830555E+03
   6 F= -.83065069E+03 E0= -.83065069E+03  d E =-.830651E+03
   7 F= -.83069702E+03 E0= -.83069702E+03  d E =-.830697E+03
   8 F= -.83073071E+03 E0= -.83073071E+03  d E =-.830731E+03
   9 F= -.83075738E+03 E0= -.83075738E+03  d E =-.830757E+03
  10 F= -.83077792E+03 E0= -.83077792E+03  d E =-.830778E+03
  11 F= -.83080345E+03 E0= -.83080345E+03  d E =-.830803E+03
  12 F= -.83080605E+03 E0= -.83080605E+03  d E =-.830806E+03
  13 F= -.83082856E+03 E0= -.83082856E+03  d E =-.830829E+03
  14 F= -.83083417E+03 E0= -.83083417E+03  d E =-.830834E+03
  15 F= -.83083735E+03 E0= -.83083735E+03  d E =-.830837E+03
  16 F= -.83083860E+03 E0= -.83083860E+03  d E =-.830839E+03
  17 F= -.83083962E+03 E0= -.83083962E+03  d E =-.830840E+03
   1 F= -.83083883E+03 E0= -.83083883E+03  d E =-.240715E-19

       N       E                     dE             d eps       ncg     rms          rms(c)
...
DAV:   2    -0.830832580029E+03    0.24953E+00   -0.11706E+00   468   0.381E+00    0.220E+00
DAV:   3    -0.830825948280E+03    0.66317E-02   -0.28801E-01   496   0.121E+00    0.111E+00
DAV:   4    -0.830838034942E+03   -0.12087E-01   -0.76337E-02   544   0.580E-01    0.607E-01
DAV:   5    -0.830838927153E+03   -0.89221E-03   -0.73025E-03   488   0.241E-01    0.381E-01
DAV:   6    -0.830838895798E+03    0.31355E-04   -0.16989E-03   520   0.844E-02    0.234E-01
DAV:   7    -0.830838826432E+03    0.69366E-04   -0.54416E-04   352   0.495E-02
   1 F= -.83083883E+03 E0= -.83083883E+03  d E =-.240715E-19

  free  energy   TOTEN  =      -830.83882643 eV
  energy  without entropy=     -830.83882643  energy(sigma->0) =     -830.83882643
```

It started from the perfect crystal's positions, slightly shaken. In 19 steps F fell by 7.96 eV, E0 ended at −830.8388 eV, and the largest force ended at 0.033 eV/Å. Its electrons are even in number, and this run had no unpaired spins. The relaxation and the second sampling of k took 20 min of wall time on 16 CPU cores.

Its atoms are B 1 to 9, Al 10 to 11, S 12 to 27, Se 28 to 40 and Ag 41 to 60. These are the relaxed atoms nearest to the defect, and any others that moved far.

| Atom | From the defect (Å) | Offset x, y, z (Å) | Moved (Å) |
|---|---|---|---|
| Se34 (the defect's) | 0.00 | 0.00 0.00 0.00 | 0.65 |
| S23 | 2.12 | −0.74 −0.58 −1.90 | 0.94 |
| Se38 | 2.47 | −1.89 −0.31 1.56 | 0.23 |
| S21 | 2.66 | 1.80 −1.65 1.06 | 0.58 |
| Ag60 | 2.68 | 0.37 2.49 0.94 | 0.70 |
| B8 | 3.20 | 1.83 −0.63 2.55 | 0.19 |
| S20 | 3.33 | 2.06 1.19 2.32 | 0.17 |
| Ag52 | 3.49 | −3.21 0.44 −1.30 | 0.27 |
| Ag46 | 3.84 | 1.26 2.55 −2.59 | 0.60 |
| Ag55 | 3.86 | 0.27 −3.75 0.86 | 0.24 |
| Ag59 | 3.98 | −3.21 2.09 1.07 | 0.20 |
| Ag57 | 3.99 | −0.69 −0.49 3.90 | 0.26 |
| Ag58 | 4.06 | −0.78 −3.18 −2.40 | 0.20 |
| S14 | 4.08 | 3.13 −1.60 −2.07 | 0.06 |
| Ag48 | 5.94 | 1.21 5.41 −2.14 | 0.43 |

These pairs are much closer than any of their kind in the perfect crystal: Se–S at 2.12 Å, Se–Se at 2.47 Å and Se–S at 2.66 Å.

VASP's levels round the last filled one were these, in eV.

```
 k-point     1 :       0.2300   -0.2300    0.2500
  band No.  band energies     occupation
    208       3.8079      2.00000
    209       3.8713      2.00000
    210       4.0689      2.00000
    211       4.1649      2.00000
    212       4.2065      2.00000
    213       4.2938      2.00000
    214       5.1125      0.00000
    215       5.6422      0.00000
    216       6.0621      0.00000
    217       6.3763      0.00000
    218       6.5038      0.00000
    219       6.6019      0.00000
```

The mean potential at the atoms differs from the perfect cell's so that −0.093 eV is added to each, and the perfect cell's highest filled level, 4.153 eV, is taken away. The shares are from VASP's projections on the atoms.

| Band | Level (eV) | Filling | Atoms spanned | Largest shares |
|---|---|---|---|---|
| 213 | 0.05 | 1.00 | 29.9 | Se36 8%, Se35 6%, Se33 5% |
| 214 | 0.87 | 0.00 | 10.8 | S21 18%, Se34 17%, Se29 10% |
| 215 | 1.40 | 0.00 | 4.9 | Se34 33%, Se38 29%, S23 7% |

VASP's potentials at the atoms were these, in eV.

```
       1 -30.2927       2 -30.3367       3 -30.6427       4 -30.3336       5 -30.4093
       6 -30.2417       7 -30.4348       8 -30.5454       9 -30.4875      10 -79.0408
      11 -79.0686      12 -90.6463      13 -90.4126      14 -89.8812      15 -89.9748
      16 -90.2376      17 -90.3677      18 -90.3875      19 -90.4282      20 -90.7132
      21 -90.3804      22 -90.0054      23 -90.5254      24 -90.1784      25 -90.4519
      26 -90.5307      27 -90.3856      28 -57.5550      29 -58.1436      30 -57.3681
      31 -58.0893      32 -57.8779      33 -57.8089      34 -59.9987      35 -57.4815
      36 -57.6602      37 -57.4437      38 -58.6832      39 -57.8220      40 -58.0425
      41 -78.4907      42 -78.4889      43 -78.7799      44 -78.6929      45 -78.6306
      46 -78.4050      47 -78.9432      48 -78.4688      49 -78.7378      50 -79.0870
      51 -78.9193      52 -78.6970      53 -78.8284      54 -79.0689      55 -78.6419
      56 -78.4996      57 -78.9865      58 -78.5427      59 -78.9042      60 -79.1204
```

The point-charge model gives +0.145 eV for the images. Beyond 4.89 Å the 35 far atoms' potentials differ from the model's by −0.067 V, with a scatter of 0.089 V. So E_corr = 0.145 − (+1)(−0.067) = +0.212 eV.

E_defect − E_perfect = −830.8388 − (−821.2556) = −9.583 eV.

With the second sampling of k the same atoms gave this.

```
   1 F= -.83053765E+03 E0= -.83053765E+03  d E =-.813590E-22
```

There the difference is −830.5376 − (−821.4370) = −9.101 eV. The error bar is √(0.482² + 0.089² + 0.002²), which is rounded to 0.49 eV.

Against the pure elements, with E_F = 0, E_f = −9.583 + (0.212) + (−7.321) − (−14.159) + (+1)(3.940) = 1.41 ± 0.49 eV. It becomes 1.41 + (−0.61) − (0.06) = 0.74 eV when S-rich and 1.41 + (−0.45) − (−0.05) = 1.00 eV when S-poor.

##### Charge 0

VASP printed this energy after each step of the relaxation, in eV, and then these last iterations.

```
   1 F= -.82571018E+03 E0= -.82571018E+03  d E =-.181440E-06  mag=     1.0000
   1 F= -.82582014E+03 E0= -.82582014E+03  d E =-.825820E+03  mag=     1.0000
   2 F= -.82585951E+03 E0= -.82585951E+03  d E =-.825860E+03  mag=     1.0000
   3 F= -.82587468E+03 E0= -.82587468E+03  d E =-.825875E+03  mag=     1.0000
   4 F= -.82588293E+03 E0= -.82588293E+03  d E =-.825883E+03  mag=     1.0000
   5 F= -.82588848E+03 E0= -.82588848E+03  d E =-.825888E+03  mag=     1.0000
   6 F= -.82589167E+03 E0= -.82589167E+03  d E =-.825892E+03  mag=     1.0000
   7 F= -.82589401E+03 E0= -.82589401E+03  d E =-.825894E+03  mag=     1.0000
   8 F= -.82589543E+03 E0= -.82589543E+03  d E =-.825895E+03  mag=     1.0000
   9 F= -.82589595E+03 E0= -.82589595E+03  d E =-.825896E+03  mag=     1.0000
  10 F= -.82589716E+03 E0= -.82589716E+03  d E =-.825897E+03  mag=     1.0000
  11 F= -.82589741E+03 E0= -.82589741E+03  d E =-.825897E+03  mag=     1.0000
  12 F= -.82590004E+03 E0= -.82590004E+03  d E =-.825900E+03  mag=     1.0000
  13 F= -.82590186E+03 E0= -.82590186E+03  d E =-.825902E+03  mag=     1.0000
  14 F= -.82590334E+03 E0= -.82590334E+03  d E =-.825903E+03  mag=     1.0000
  15 F= -.82590405E+03 E0= -.82590405E+03  d E =-.825904E+03  mag=     1.0000
  16 F= -.82590525E+03 E0= -.82590525E+03  d E =-.825905E+03  mag=     1.0000
  17 F= -.82590619E+03 E0= -.82590619E+03  d E =-.825906E+03  mag=     1.0000
  18 F= -.82590770E+03 E0= -.82590770E+03  d E =-.825908E+03  mag=     1.0000
  19 F= -.82590203E+03 E0= -.82590203E+03  d E =-.825902E+03  mag=     1.0000
  20 F= -.82590909E+03 E0= -.82590909E+03  d E =-.825909E+03  mag=     1.0000
   1 F= -.82590958E+03 E0= -.82590958E+03  d E =-.142530E-07  mag=     1.0000

       N       E                     dE             d eps       ncg     rms          rms(c)
DAV:   1    -0.825970350368E+03   -0.82597E+03   -0.55419E+00   920   0.477E+00    0.276E+00
DAV:   2    -0.825913320924E+03    0.57029E-01   -0.24896E-01   920   0.169E+00    0.122E+00
DAV:   3    -0.825907977713E+03    0.53432E-02   -0.71669E-02   960   0.587E-01    0.568E-01
DAV:   4    -0.825909256174E+03   -0.12785E-02   -0.16231E-02  1040   0.257E-01    0.290E-01
DAV:   5    -0.825909551866E+03   -0.29569E-03   -0.25519E-03   976   0.127E-01    0.172E-01
DAV:   6    -0.825909576080E+03   -0.24214E-04   -0.24219E-04   600   0.356E-02
   1 F= -.82590958E+03 E0= -.82590958E+03  d E =-.142530E-07  mag=     1.0000

  free  energy   TOTEN  =      -825.90957608 eV
  energy  without entropy=     -825.90957607  energy(sigma->0) =     -825.90957607
```

It started from PET-MAD's structure, slightly shaken. In 22 steps F fell by 0.20 eV, E0 ended at −825.9096 eV, and the largest force ended at 0.015 eV/Å. The cell's moment is 1.00 μB. The relaxation and the second sampling of k took 24 min of wall time on 16 CPU cores.

Its atoms are B 1 to 9, Al 10 to 11, S 12 to 27, Se 28 to 40 and Ag 41 to 60. These are the relaxed atoms nearest to the defect, and any others that moved far or hold much spin, with the moments that VASP found in their spheres.

| Atom | From the defect (Å) | Offset x, y, z (Å) | Moved (Å) | Moment (μB) |
|---|---|---|---|---|
| Se34 (the defect's) | 0.00 | 0.00 0.00 0.00 | 0.26 | 0.10 |
| S23 | 2.21 | −0.33 0.26 −2.17 | 0.54 | 0.09 |
| Se38 | 2.42 | −2.04 0.19 1.28 | 0.67 | 0.06 |
| Ag60 | 2.68 | 0.55 2.62 0.23 | 0.31 | 0.03 |
| S21 | 2.87 | 2.79 −0.67 0.21 | 1.11 | 0.04 |
| B8 | 3.10 | 2.52 0.02 1.82 | 0.53 | 0.00 |
| Ag55 | 3.10 | 1.36 −2.78 0.28 | 0.68 | 0.02 |
| Ag57 | 3.34 | −0.21 0.03 3.33 | 0.21 | 0.01 |
| S20 | 3.57 | 2.48 1.88 1.76 | 0.23 | 0.03 |
| Ag52 | 3.63 | −2.71 1.22 −2.08 | 0.26 | 0.01 |
| Se37 | 3.67 | −1.84 −3.07 −0.80 | 0.04 | 0.02 |
| Ag53 | 3.74 | −1.57 −2.28 2.52 | 0.17 | 0.02 |
| Ag58 | 3.78 | −0.52 −2.33 −2.93 | 0.19 | 0.04 |
| Ag46 | 3.89 | 1.17 2.35 −2.86 | 0.38 | 0.02 |
| Ag54 | 3.96 | −1.41 2.40 2.82 | 0.33 | 0.02 |
| S14 | 4.90 | 3.86 −1.08 −2.82 | 0.37 | 0.00 |
| Ag48 | 6.31 | 1.63 5.27 −3.06 | 0.39 | 0.00 |

These pairs are much closer than any of their kind in the perfect crystal: Se–S at 2.21 Å and Se–Se at 2.42 Å.

VASP's levels round the last filled one were these, in eV.

```
 spin component 1
 k-point     1 :       0.2300   -0.2300    0.2500
  band No.  band energies     occupation
    209       3.9122      1.00000
    210       3.9868      1.00000
    211       4.0790      1.00000
    212       4.1669      1.00000
    213       4.2596      1.00000
    214       4.4113      1.00000
    215       5.9143      0.00000
    216       6.2017      0.00000
    217       6.3401      0.00000
    218       6.4923      0.00000
    219       6.5315      0.00000
    220       6.7031      0.00000
 spin component 2
 k-point     1 :       0.2300   -0.2300    0.2500
  band No.  band energies     occupation
    208       3.8808      1.00000
    209       3.9373      1.00000
    210       4.0126      1.00000
    211       4.1262      1.00000
    212       4.2036      1.00000
    213       4.3369      1.00000
    214       4.5587      0.00000
    215       5.9424      0.00000
    216       6.2335      0.00000
    217       6.3648      0.00000
    218       6.5042      0.00000
    219       6.5446      0.00000
```

The mean potential at the atoms differs from the perfect cell's so that −0.113 eV is added to each, and the perfect cell's highest filled level, 4.153 eV, is taken away. The shares are from VASP's projections on the atoms.

| Spin | Band | Level (eV) | Filling | Atoms spanned | Largest shares |
|---|---|---|---|---|---|
| up | 214 | 0.14 | 1.00 | 27.8 | Se34 7%, Se38 7%, Se29 6% |
| up | 215 | 1.65 | 0.00 | 17.3 | Se34 15%, Se38 13%, Ag59 7% |
| down | 213 | 0.07 | 1.00 | 14.2 | Se29 18%, Se40 10%, Ag54 10% |
| down | 214 | 0.29 | 0.00 | 20.8 | Se34 12%, S23 10%, Se38 7% |
| down | 215 | 1.68 | 0.00 | 19.7 | Se34 13%, Se38 12%, Ag59 7% |

The orbital that holds the hole, or part of it, spans 20.8 atoms and lies near the valence band's edge, so the hole has gone to the band. From this start the defect doesn't localise that carrier, so this isn't counted as a charge state of its own. The carrier is taken as free, which leaves out any weaker binding.

##### Charge −1

VASP printed this energy after each step of the relaxation, in eV, and then these last iterations.

```
   1 F= -.81130727E+03 E0= -.81130727E+03  d E =-.247575E-13
   1 F= -.81723960E+03 E0= -.81723960E+03  d E =-.817240E+03
   2 F= -.81969963E+03 E0= -.81969963E+03  d E =-.819700E+03
   3 F= -.82072911E+03 E0= -.82072911E+03  d E =-.820729E+03
   4 F= -.82103565E+03 E0= -.82103565E+03  d E =-.821036E+03
   5 F= -.82115641E+03 E0= -.82115641E+03  d E =-.821156E+03
   6 F= -.82120958E+03 E0= -.82120958E+03  d E =-.821210E+03
   7 F= -.82123168E+03 E0= -.82123168E+03  d E =-.821232E+03
   8 F= -.82123967E+03 E0= -.82123967E+03  d E =-.821240E+03
   9 F= -.82124542E+03 E0= -.82124542E+03  d E =-.821245E+03
  10 F= -.82124981E+03 E0= -.82124981E+03  d E =-.821250E+03
  11 F= -.82125391E+03 E0= -.82125391E+03  d E =-.821254E+03
  12 F= -.82125709E+03 E0= -.82125709E+03  d E =-.821257E+03
  13 F= -.82126222E+03 E0= -.82126222E+03  d E =-.821262E+03
  14 F= -.82126981E+03 E0= -.82126981E+03  d E =-.821270E+03
  15 F= -.82128416E+03 E0= -.82128416E+03  d E =-.821284E+03
  16 F= -.82127633E+03 E0= -.82127633E+03  d E =-.821276E+03
  17 F= -.82131300E+03 E0= -.82131300E+03  d E =-.821313E+03
  18 F= -.82132530E+03 E0= -.82132530E+03  d E =-.821325E+03
  19 F= -.82134406E+03 E0= -.82134406E+03  d E =-.821344E+03
  20 F= -.82135028E+03 E0= -.82135028E+03  d E =-.821350E+03
  21 F= -.82135795E+03 E0= -.82135795E+03  d E =-.821358E+03
  22 F= -.82135489E+03 E0= -.82135489E+03  d E =-.821355E+03
  23 F= -.82136623E+03 E0= -.82136623E+03  d E =-.821366E+03
  24 F= -.82136613E+03 E0= -.82136613E+03  d E =-.821366E+03
  25 F= -.82137005E+03 E0= -.82137005E+03  d E =-.821370E+03
  26 F= -.82136745E+03 E0= -.82136745E+03  d E =-.821367E+03
  27 F= -.82137278E+03 E0= -.82137278E+03  d E =-.821373E+03
  28 F= -.82137171E+03 E0= -.82137171E+03  d E =-.821372E+03
  29 F= -.82137577E+03 E0= -.82137577E+03  d E =-.821376E+03
   1 F= -.82137525E+03 E0= -.82137525E+03  d E =-.102498E-11
   1 F= -.82132427E+03 E0= -.82132427E+03  d E =-.343934E-26
   1 F= -.82137534E+03 E0= -.82137534E+03  d E =-.528033E-12

       N       E                     dE             d eps       ncg     rms          rms(c)
...
DAV:   5    -0.821386689666E+03   -0.59567E-01   -0.10344E+00   496   0.392E+00    0.232E+00
DAV:   6    -0.821384038307E+03    0.26514E-02   -0.85330E-02   504   0.789E-01    0.196E+00
DAV:   7    -0.821374869150E+03    0.91692E-02   -0.31125E-02   504   0.399E-01    0.111E+00
DAV:   8    -0.821375451878E+03   -0.58273E-03   -0.23033E-02   504   0.366E-01    0.376E-01
DAV:   9    -0.821375343494E+03    0.10838E-03   -0.16373E-03   488   0.153E-01    0.375E-01
DAV:  10    -0.821375338128E+03    0.53659E-05   -0.28486E-04   288   0.366E-02
   1 F= -.82137534E+03 E0= -.82137534E+03  d E =-.528033E-12

  free  energy   TOTEN  =      -821.37533813 eV
  energy  without entropy=     -821.37533813  energy(sigma->0) =     -821.37533813
```

It started from the perfect crystal's positions, slightly shaken. In 33 steps F fell by 10.07 eV, E0 ended at −821.3753 eV, and the largest force ended at 0.078 eV/Å. Its electrons are even in number, and this run had no unpaired spins. The relaxation and the second sampling of k took 28 min of wall time on 16 CPU cores.

Its atoms are B 1 to 9, Al 10 to 11, S 12 to 27, Se 28 to 40 and Ag 41 to 60. These are the relaxed atoms nearest to the defect, and any others that moved far.

| Atom | From the defect (Å) | Offset x, y, z (Å) | Moved (Å) |
|---|---|---|---|
| Se34 (the defect's) | 0.00 | 0.00 0.00 0.00 | 0.29 |
| S23 | 2.24 | −0.30 0.30 −2.20 | 0.53 |
| Se38 | 2.43 | −2.09 0.20 1.22 | 0.69 |
| Ag60 | 2.71 | 0.49 2.66 0.23 | 0.32 |
| S21 | 2.94 | 2.89 −0.51 0.14 | 1.26 |
| Ag55 | 3.02 | 1.44 −2.65 0.16 | 0.82 |
| B8 | 3.09 | 2.55 0.13 1.75 | 0.60 |
| Ag57 | 3.30 | −0.26 0.09 3.29 | 0.23 |
| S20 | 3.63 | 2.49 1.98 1.73 | 0.28 |
| Ag52 | 3.63 | −2.67 1.26 −2.11 | 0.23 |
| Se37 | 3.66 | −1.89 −3.02 −0.84 | 0.06 |
| Ag58 | 3.76 | −0.52 −2.27 −2.95 | 0.17 |
| Ag53 | 3.77 | −1.57 −2.25 2.59 | 0.22 |
| Ag46 | 3.88 | 1.17 2.39 −2.83 | 0.40 |
| Ag54 | 3.88 | −1.43 2.44 2.65 | 0.44 |
| Ag59 | 4.00 | −2.98 2.65 0.35 | 0.30 |
| S14 | 4.93 | 3.87 −1.05 −2.87 | 0.42 |
| Ag48 | 6.35 | 1.62 5.31 −3.10 | 0.42 |

These pairs are much closer than any of their kind in the perfect crystal: Se–S at 2.24 Å and Se–Se at 2.43 Å.

VASP's levels round the last filled one were these, in eV.

```
 k-point     1 :       0.2300   -0.2300    0.2500
  band No.  band energies     occupation
    209       3.9281      2.00000
    210       4.0117      2.00000
    211       4.1037      2.00000
    212       4.1868      2.00000
    213       4.3571      2.00000
    214       4.5218      2.00000
    215       5.9318      0.00000
    216       6.2406      0.00000
    217       6.3221      0.00000
    218       6.4777      0.00000
    219       6.5213      0.00000
    220       6.7062      0.00000
```

The mean potential at the atoms differs from the perfect cell's so that −0.131 eV is added to each, and the perfect cell's highest filled level, 4.153 eV, is taken away. The shares are from VASP's projections on the atoms.

| Band | Level (eV) | Filling | Atoms spanned | Largest shares |
|---|---|---|---|---|
| 214 | 0.24 | 1.00 | 18.1 | Se34 13%, S23 11%, Ag58 8% |
| 215 | 1.65 | 0.00 | 22 | Se34 12%, Se38 11%, Ag59 7% |

VASP's potentials at the atoms were these, in eV.

```
       1 -30.3587       2 -30.4650       3 -30.8071       4 -30.3797       5 -30.5472
       6 -30.3929       7 -30.4787       8 -30.2046       9 -30.3663      10 -79.1124
      11 -79.0065      12 -90.6817      13 -90.4689      14 -89.9496      15 -89.8789
      16 -90.3694      17 -90.3572      18 -90.5399      19 -90.4400      20 -90.4292
      21 -89.1801      22 -89.9609      23 -90.0964      24 -90.2662      25 -90.6029
      26 -90.5713      27 -90.5058      28 -57.5277      29 -57.6404      30 -57.4850
      31 -58.1316      32 -58.0601      33 -58.0019      34 -59.0887      35 -57.4511
      36 -57.7356      37 -57.2853      38 -58.3124      39 -57.6858      40 -57.7531
      41 -78.6677      42 -78.5519      43 -78.8375      44 -78.8590      45 -78.6263
      46 -78.4213      47 -79.1380      48 -78.5135      49 -78.8040      50 -79.1351
      51 -78.6573      52 -78.7203      53 -78.8335      54 -78.9088      55 -78.4373
      56 -78.5141      57 -78.8489      58 -78.3319      59 -78.8787      60 -78.7811
```

The point-charge model gives +0.145 eV for the images. Beyond 4.89 Å the 41 far atoms' potentials differ from the model's by −0.139 V, with a scatter of 0.075 V. So E_corr = 0.145 − (−1)(−0.139) = +0.006 eV.

E_defect − E_perfect = −821.3753 − (−821.2556) = −0.120 eV.

With the second sampling of k the same atoms gave this.

```
   1 F= -.82157472E+03 E0= -.82157472E+03  d E =-.648758E-17
```

There the difference is −821.5747 − (−821.4370) = −0.138 eV. The error bar is √(0.018² + 0.075² + 0.003²), which is rounded to 0.08 eV.

Against the pure elements, with E_F = 0, E_f = −0.120 + (0.006) + (−7.321) − (−14.159) + (−1)(3.940) = 2.78 ± 0.08 eV. It becomes 2.78 + (−0.61) − (0.06) = 2.12 eV when S-rich and 2.78 + (−0.45) − (−0.05) = 2.38 eV when S-poor.

##### Its transition levels

Its lowest states cross where E_F = (1.14 − (1.12))/1 = 0.02 eV, from +3 to +2, E_F = (1.41 − (1.14))/1 = 0.27 eV, from +2 to +1 and E_F = (2.78 − (1.41))/2 = 0.69 eV, from +1 to −1.

#### The Se-on-S antisite, on site S4

##### Charge +1

VASP printed this energy after each step of the relaxation, in eV, and then these last iterations.

```
   1 F= -.83123955E+03 E0= -.83123876E+03  d E =-.157113E-02  mag=     0.9993
   1 F= -.83138024E+03 E0= -.83138023E+03  d E =-.831380E+03  mag=     0.9997
   2 F= -.83142852E+03 E0= -.83142851E+03  d E =-.831429E+03  mag=     0.9997
   3 F= -.83143955E+03 E0= -.83143954E+03  d E =-.831440E+03  mag=     0.9997
   4 F= -.83144463E+03 E0= -.83144462E+03  d E =-.831445E+03  mag=     0.9997
   5 F= -.83144866E+03 E0= -.83144865E+03  d E =-.831449E+03  mag=     0.9997
   6 F= -.83145142E+03 E0= -.83145142E+03  d E =-.831451E+03  mag=     0.9998
   7 F= -.83145313E+03 E0= -.83145312E+03  d E =-.831453E+03  mag=     0.9998
   8 F= -.83145612E+03 E0= -.83145611E+03  d E =-.831456E+03  mag=     0.9998
   9 F= -.83145498E+03 E0= -.83145498E+03  d E =-.831455E+03  mag=     0.9998
  10 F= -.83145745E+03 E0= -.83145745E+03  d E =-.831457E+03  mag=     0.9998
   1 F= -.83145760E+03 E0= -.83145759E+03  d E =-.104332E-04  mag=     0.9998

       N       E                     dE             d eps       ncg     rms          rms(c)
DAV:   1    -0.831609212633E+03   -0.83161E+03   -0.11213E+01   928   0.702E+00    0.360E+00
DAV:   2    -0.831469740019E+03    0.13947E+00   -0.60279E-01   912   0.270E+00    0.138E+00
DAV:   3    -0.831452775125E+03    0.16965E-01   -0.19750E-01   944   0.938E-01    0.713E-01
DAV:   4    -0.831457460596E+03   -0.46855E-02   -0.43716E-02  1016   0.435E-01    0.508E-01
DAV:   5    -0.831457639791E+03   -0.17919E-03   -0.49716E-03   960   0.191E-01    0.257E-01
DAV:   6    -0.831457598460E+03    0.41330E-04   -0.88225E-04   944   0.672E-02
   1 F= -.83145760E+03 E0= -.83145759E+03  d E =-.104332E-04  mag=     0.9998

  free  energy   TOTEN  =      -831.45759846 eV
  energy  without entropy=     -831.45758803  energy(sigma->0) =     -831.45759324
```

It started from the perfect crystal's positions, with the bonds round one or two ions bent to hold the extra charge, slightly shaken. In 12 steps F fell by 0.22 eV, E0 ended at −831.4576 eV, and the largest force ended at 0.039 eV/Å. The cell's moment is 1.00 μB. The relaxation and the second sampling of k took 22 min of wall time on 16 CPU cores.

Its atoms are B 1 to 10, Al 11 to 12, S 13 to 27, Se 28 to 40 and Ag 41 to 60. These are the relaxed atoms nearest to the defect, and any others that moved far or hold much spin, with the moments that VASP found in their spheres.

| Atom | From the defect (Å) | Offset x, y, z (Å) | Moved (Å) | Moment (μB) |
|---|---|---|---|---|
| Se34 (the defect's) | 0.00 | 0.00 0.00 0.00 | 0.14 | 0.02 |
| B9 | 1.93 | 0.27 −0.41 1.87 | 0.07 | 0.00 |
| Ag52 | 2.64 | −2.59 0.48 0.04 | 0.16 | 0.00 |
| Ag60 | 2.78 | 0.61 1.98 1.85 | 0.05 | 0.01 |
| Ag46 | 2.83 | 1.58 2.13 −1.00 | 0.06 | 0.01 |
| Ag58 | 3.21 | −0.16 −3.06 −0.94 | 0.10 | 0.00 |
| S22 | 3.22 | 1.82 −1.31 2.30 | 0.04 | 0.00 |
| Ag51 | 3.35 | −1.73 0.49 −2.83 | 0.07 | 0.02 |
| Se38 | 3.41 | −1.25 −0.24 3.16 | 0.08 | 0.03 |
| Se28 | 3.68 | −0.64 2.79 −2.32 | 0.06 | 0.04 |
| Se40 | 3.74 | −0.52 −1.81 −3.23 | 0.04 | 0.05 |
| S15 | 4.05 | 3.64 −1.61 −0.76 | 0.04 | 0.00 |
| B2 | 4.07 | 3.10 −1.10 −2.40 | 0.02 | 0.00 |
| Ag59 | 4.08 | −2.53 2.05 2.45 | 0.05 | 0.01 |

VASP's levels round the last filled one were these, in eV.

```
 spin component 1
 k-point     1 :       0.2300   -0.2300    0.2500
  band No.  band energies     occupation
    207       3.7779      1.00000
    208       3.8004      1.00000
    209       3.8402      1.00000
    210       3.9689      1.00000
    211       3.9945      1.00000
    212       4.1065      0.99991
    213       5.9710      0.00000
    214       6.1742      0.00000
    215       6.3073      0.00000
    216       6.4480      0.00000
    217       6.4680      0.00000
    218       6.6250      0.00000
 spin component 2
 k-point     1 :       0.2300   -0.2300    0.2500
  band No.  band energies     occupation
    206       3.7330      1.00000
    207       3.7978      1.00000
    208       3.8272      1.00000
    209       3.8726      1.00000
    210       3.9952      1.00000
    211       4.0428      1.00000
    212       4.2122      0.00009
    213       5.9829      0.00000
    214       6.1898      0.00000
    215       6.3210      0.00000
    216       6.4565      0.00000
    217       6.4826      0.00000
```

The mean potential at the atoms differs from the perfect cell's so that +0.019 eV is added to each, and the perfect cell's highest filled level, 4.153 eV, is taken away. The shares are from VASP's projections on the atoms.

| Spin | Band | Level (eV) | Filling | Atoms spanned | Largest shares |
|---|---|---|---|---|---|
| up | 212 | −0.03 | 1.00 | 29.3 | Se29 6%, Se33 6%, Se40 6% |
| up | 213 | 1.84 | 0.00 | 37.8 | Ag59 6%, Ag49 5%, B8 5% |
| down | 211 | −0.09 | 1.00 | 32.9 | Se30 6%, Se28 6%, Se35 5% |
| down | 212 | 0.08 | 0.00 | 28.1 | Se29 6%, Se33 6%, Se40 6% |

The orbital that holds the hole, or part of it, spans 28.1 atoms and lies near the valence band's edge, so the hole has gone to the band. From this start the defect doesn't localise that carrier, so this isn't counted as a charge state of its own. The carrier is taken as free, which leaves out any weaker binding.

##### Charge 0

VASP printed this energy after each step of the relaxation, in eV, and then these last iterations.

```
   1 F= -.82722672E+03 E0= -.82722672E+03  d E =-.222992E-11
   1 F= -.82724767E+03 E0= -.82724767E+03  d E =-.827248E+03
   2 F= -.82726428E+03 E0= -.82726428E+03  d E =-.827264E+03
   3 F= -.82726745E+03 E0= -.82726745E+03  d E =-.827267E+03
   4 F= -.82726902E+03 E0= -.82726902E+03  d E =-.827269E+03
   5 F= -.82726966E+03 E0= -.82726966E+03  d E =-.827270E+03
   6 F= -.82727127E+03 E0= -.82727127E+03  d E =-.827271E+03
   7 F= -.82727185E+03 E0= -.82727185E+03  d E =-.827272E+03
   8 F= -.82727262E+03 E0= -.82727262E+03  d E =-.827273E+03
   1 F= -.82727283E+03 E0= -.82727283E+03  d E =-.111918E-24

       N       E                     dE             d eps       ncg     rms          rms(c)
DAV:   1    -0.827349161325E+03   -0.82735E+03   -0.96949E+00   464   0.629E+00    0.276E+00
DAV:   2    -0.827276984807E+03    0.72177E-01   -0.34329E-01   456   0.170E+00    0.113E+00
DAV:   3    -0.827269258469E+03    0.77263E-02   -0.87454E-02   496   0.667E-01    0.559E-01
DAV:   4    -0.827272889401E+03   -0.36309E-02   -0.31413E-02   544   0.333E-01    0.321E-01
DAV:   5    -0.827272922641E+03   -0.33240E-04   -0.18209E-03   456   0.950E-02    0.235E-01
DAV:   6    -0.827272833909E+03    0.88732E-04   -0.11402E-03   472   0.676E-02
   1 F= -.82727283E+03 E0= -.82727283E+03  d E =-.111918E-24

  free  energy   TOTEN  =      -827.27283391 eV
  energy  without entropy=     -827.27283391  energy(sigma->0) =     -827.27283391
```

At this charge every ion could keep its nominal one. It started from PET-MAD's structure, slightly shaken. In 10 steps F fell by 0.05 eV, E0 ended at −827.2728 eV, and the largest force ended at 0.029 eV/Å. Its electrons are even in number, and this run had no unpaired spins. The relaxation and the second sampling of k took 8 min of wall time on 16 CPU cores.

Its atoms are B 1 to 10, Al 11 to 12, S 13 to 27, Se 28 to 40 and Ag 41 to 60. These are the relaxed atoms nearest to the defect, and any others that moved far.

| Atom | From the defect (Å) | Offset x, y, z (Å) | Moved (Å) |
|---|---|---|---|
| Se34 (the defect's) | 0.00 | 0.00 0.00 0.00 | 0.14 |
| B9 | 1.94 | 0.24 −0.41 1.88 | 0.05 |
| Ag52 | 2.65 | −2.60 0.50 0.07 | 0.09 |
| Ag60 | 2.78 | 0.57 1.98 1.87 | 0.06 |
| Ag46 | 2.87 | 1.53 2.21 −1.00 | 0.16 |
| Ag58 | 3.15 | −0.27 −3.00 −0.91 | 0.01 |
| S22 | 3.22 | 1.78 −1.32 2.34 | 0.03 |
| Ag51 | 3.33 | −1.75 0.52 −2.78 | 0.02 |
| Se38 | 3.40 | −1.32 −0.29 3.12 | 0.01 |
| Se28 | 3.71 | −0.70 2.84 −2.30 | 0.06 |
| Se40 | 3.74 | −0.64 −1.81 −3.21 | 0.02 |
| B2 | 3.98 | 3.03 −1.09 −2.34 | 0.02 |
| S15 | 4.01 | 3.61 −1.60 −0.71 | 0.02 |
| S19 | 4.12 | 3.08 0.70 −2.64 | 0.01 |

VASP's levels round the last filled one were these, in eV.

```
 k-point     1 :       0.2300   -0.2300    0.2500
  band No.  band energies     occupation
    207       3.8069      2.00000
    208       3.8519      2.00000
    209       3.8992      2.00000
    210       4.0083      2.00000
    211       4.0632      2.00000
    212       4.1628      2.00000
    213       5.9626      0.00000
    214       6.1520      0.00000
    215       6.2504      0.00000
    216       6.4310      0.00000
    217       6.4724      0.00000
    218       6.6274      0.00000
```

The mean potential at the atoms differs from the perfect cell's so that −0.008 eV is added to each, and the perfect cell's highest filled level, 4.153 eV, is taken away. The shares are from VASP's projections on the atoms.

| Band | Level (eV) | Filling | Atoms spanned | Largest shares |
|---|---|---|---|---|
| 212 | 0.00 | 1.00 | 28.1 | Se33 6%, Se40 6%, Se28 6% |
| 213 | 1.80 | 0.00 | 37.5 | Ag59 6%, B3 5%, Ag49 5% |

E_defect − E_perfect = −827.2728 − (−821.2556) = −6.017 eV.

With the second sampling of k the same atoms gave this.

```
   1 F= -.82745108E+03 E0= -.82745108E+03  d E =-.496392E-25
```

There the difference is −827.4511 − (−821.4370) = −6.014 eV. The error bar is √(0.003² + 0.001²), which is rounded to 0.01 eV.

Against the pure elements, with E_F = 0, E_f = −6.017 − (−14.159) + (−7.878) = 0.26 ± 0.01 eV. It becomes 0.26 − (0.06) + (−0.30) = −0.09 eV when S-rich and 0.26 − (−0.05) + (−0.40) = −0.09 eV when S-poor.

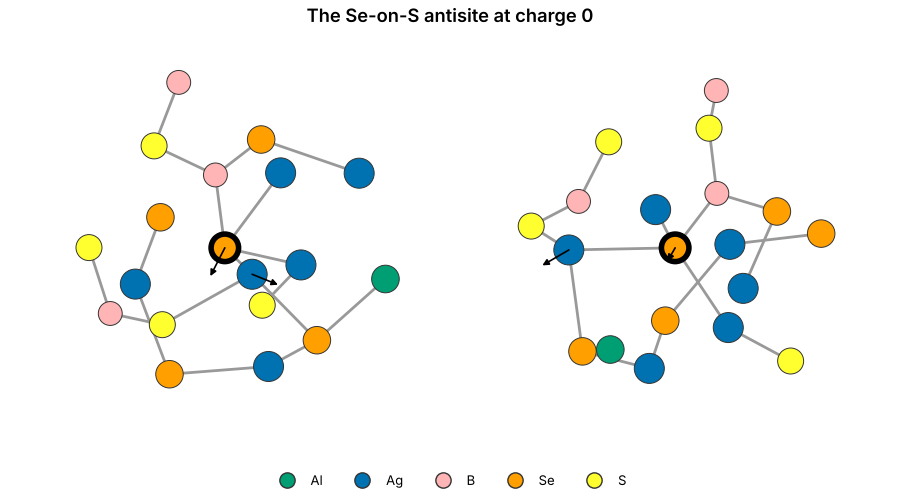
The relaxed atoms within 4.5 Å of the Se-on-S antisite at charge 0, in two views. The defect's own atom has a thick black ring. An arrow starts at an atom's new place and shows the move that brought it there, 6 times enlarged, where that is over 0.1 Å.

##### Its transition levels

Only charge 0 counts as a state of its own, so no level is found.

#### The S vacancy, on site S5

##### Charge +2

VASP printed this energy after each step of the relaxation, in eV, and then these last iterations.

```
   1 F= -.81712955E+03 E0= -.81712782E+03  d E =-.345565E-02
   1 F= -.81773125E+03 E0= -.81773125E+03  d E =-.817731E+03
   2 F= -.81803824E+03 E0= -.81803824E+03  d E =-.818038E+03
   3 F= -.81827149E+03 E0= -.81827149E+03  d E =-.818271E+03
   4 F= -.81843299E+03 E0= -.81843299E+03  d E =-.818433E+03
   5 F= -.81855779E+03 E0= -.81855779E+03  d E =-.818558E+03
   6 F= -.81868009E+03 E0= -.81868009E+03  d E =-.818680E+03
   7 F= -.81867641E+03 E0= -.81867641E+03  d E =-.818676E+03
   8 F= -.81877014E+03 E0= -.81877014E+03  d E =-.818770E+03
   9 F= -.81876075E+03 E0= -.81876075E+03  d E =-.818761E+03
  10 F= -.81883613E+03 E0= -.81883613E+03  d E =-.818836E+03
  11 F= -.81885218E+03 E0= -.81885218E+03  d E =-.818852E+03
  12 F= -.81890417E+03 E0= -.81890417E+03  d E =-.818904E+03
  13 F= -.81893589E+03 E0= -.81893589E+03  d E =-.818936E+03
  14 F= -.81897177E+03 E0= -.81897177E+03  d E =-.818972E+03
  15 F= -.81899636E+03 E0= -.81899636E+03  d E =-.818996E+03
  16 F= -.81900712E+03 E0= -.81900712E+03  d E =-.819007E+03
  17 F= -.81901529E+03 E0= -.81901529E+03  d E =-.819015E+03
  18 F= -.81901867E+03 E0= -.81901867E+03  d E =-.819019E+03
  19 F= -.81902158E+03 E0= -.81902158E+03  d E =-.819022E+03
  20 F= -.81902228E+03 E0= -.81902228E+03  d E =-.819022E+03
  21 F= -.81902482E+03 E0= -.81902482E+03  d E =-.819025E+03
  22 F= -.81902642E+03 E0= -.81902642E+03  d E =-.819026E+03
   1 F= -.81902779E+03 E0= -.81902779E+03  d E =-.470062E-17

       N       E                     dE             d eps       ncg     rms          rms(c)
...
DAV:   2    -0.819043736682E+03    0.95105E-01   -0.39199E-01   452   0.227E+00    0.131E+00
DAV:   3    -0.819024374814E+03    0.19362E-01   -0.14092E-01   472   0.879E-01    0.563E-01
DAV:   4    -0.819027984639E+03   -0.36098E-02   -0.40158E-02   480   0.417E-01    0.442E-01
DAV:   5    -0.819027959756E+03    0.24883E-04   -0.32148E-03   472   0.175E-01    0.231E-01
DAV:   6    -0.819027825120E+03    0.13464E-03   -0.84078E-04   448   0.683E-02    0.119E-01
DAV:   7    -0.819027790227E+03    0.34894E-04   -0.36482E-04   296   0.405E-02
   1 F= -.81902779E+03 E0= -.81902779E+03  d E =-.470062E-17

  free  energy   TOTEN  =      -819.02779023 eV
  energy  without entropy=     -819.02779023  energy(sigma->0) =     -819.02779023
```

At this charge every ion could keep its nominal one. It started from the perfect crystal's positions, slightly shaken. In 24 steps F fell by 1.90 eV, E0 ended at −819.0278 eV, and the largest force ended at 0.056 eV/Å. Its electrons are even in number, and this run had no unpaired spins. The relaxation and the second sampling of k took 30 min of wall time on 16 CPU cores.

Its atoms are B 1 to 10, Al 11 to 12, S 13 to 27, Se 28 to 39 and Ag 40 to 59. These are the relaxed atoms nearest to the defect, and any others that moved far.

| Atom | From the defect (Å) | Offset x, y, z (Å) | Moved (Å) |
|---|---|---|---|
| B7 | 1.78 | 0.92 1.17 0.97 | 0.48 |
| S23 | 2.04 | 0.36 −0.12 2.01 | 1.43 |
| Ag53 | 2.27 | 2.03 0.51 −0.90 | 0.49 |
| B5 | 2.60 | −2.06 1.05 −1.19 | 0.69 |
| S26 | 2.95 | 0.23 2.81 0.87 | 0.43 |
| S13 | 3.08 | −1.69 −0.08 −2.58 | 0.05 |
| Se33 | 3.09 | −3.03 0.50 0.40 | 0.09 |
| S25 | 3.18 | −1.56 −2.68 −0.71 | 0.11 |
| B1 | 3.49 | 0.10 3.35 −0.99 | 0.17 |
| B3 | 3.57 | −1.97 −1.92 −2.28 | 0.10 |
| S27 | 3.66 | −1.67 2.81 −1.64 | 0.35 |
| Ag47 | 3.72 | −2.16 −0.43 3.00 | 0.72 |
| Ag58 | 3.72 | 0.63 0.54 −3.63 | 0.24 |
| Se29 | 3.82 | 1.54 2.67 −2.26 | 0.26 |
| Al12 | 3.87 | 1.53 −1.89 3.01 | 0.35 |
| Ag50 | 4.00 | 2.85 2.66 0.92 | 0.43 |
| Se34 | 4.25 | 2.50 −3.19 1.29 | 0.31 |
| Ag52 | 4.40 | 1.74 −3.74 −1.53 | 0.49 |
| Ag54 | 5.29 | −1.45 2.90 −4.19 | 0.33 |
| Ag55 | 5.42 | −0.79 4.76 2.48 | 0.44 |
| Ag57 | 5.51 | 4.64 −0.34 2.95 | 0.40 |
| Ag51 | 5.80 | 2.91 3.36 3.72 | 0.70 |
| Ag49 | 5.92 | −3.57 0.61 −4.69 | 0.33 |
| Ag44 | 6.18 | −1.24 −1.49 5.87 | 0.33 |

VASP's levels round the last filled one were these, in eV.

```
 k-point     1 :       0.2300   -0.2300    0.2500
  band No.  band energies     occupation
    203       3.5550      2.00000
    204       3.5747      2.00000
    205       3.7057      2.00000
    206       3.8503      2.00000
    207       3.9237      2.00000
    208       4.0073      2.00000
    209       4.6542      0.00000
    210       5.3769      0.00000
    211       5.8960      0.00000
    212       6.0222      0.00000
    213       6.1558      0.00000
    214       6.2114      0.00000
```

The mean potential at the atoms differs from the perfect cell's so that +0.236 eV is added to each, and the perfect cell's highest filled level, 4.153 eV, is taken away. The shares are from VASP's projections on the atoms.

| Band | Level (eV) | Filling | Atoms spanned | Largest shares |
|---|---|---|---|---|
| 208 | 0.09 | 1.00 | 15.3 | Ag45 16%, Se30 13%, Se28 12% |
| 209 | 0.74 | 0.00 | 10.3 | Ag53 21%, B7 16%, S23 9% |
| 210 | 1.46 | 0.00 | 16.2 | B5 19%, B7 9%, B3 6% |

VASP's potentials at the atoms were these, in eV.

```
       1 -30.9273       2 -30.6531       3 -30.9898       4 -30.6102       5 -31.1018
       6 -30.5310       7 -31.2488       8 -30.9071       9 -30.6563      10 -30.7816
      11 -79.3352      12 -79.3063      13 -91.1885      14 -90.5994      15 -90.1978
      16 -90.1564      17 -90.5352      18 -90.8223      19 -90.6702      20 -90.6002
      21 -90.8630      22 -90.5977      23 -90.7987      24 -90.2865      25 -90.8317
      26 -91.2856      27 -90.8477      28 -57.7502      29 -58.2245      30 -57.6348
      31 -58.4279      32 -58.2693      33 -58.3199      34 -57.9317      35 -57.8367
      36 -57.8408      37 -58.4232      38 -58.0076      39 -58.4212      40 -78.8653
      41 -78.7211      42 -78.8863      43 -79.0587      44 -78.7636      45 -78.4902
      46 -79.3591      47 -78.8344      48 -78.9954      49 -79.2669      50 -79.6224
      51 -79.2056      52 -78.8530      53 -79.9518      54 -78.8988      55 -79.0112
      56 -79.3531      57 -78.8851      58 -79.0914      59 -79.2335
```

The point-charge model gives +0.580 eV for the images. Beyond 4.89 Å the 36 far atoms' potentials differ from the model's by +0.244 V, with a scatter of 0.110 V. So E_corr = 0.580 − (+2)(0.244) = +0.092 eV.

E_defect − E_perfect = −819.0278 − (−821.2556) = 2.228 eV.

With the second sampling of k the same atoms gave this.

```
   1 F= -.81903544E+03 E0= -.81903544E+03  d E =-.472634E-24
```

There the difference is −819.0354 − (−821.4370) = 2.402 eV. The error bar is √(0.174² + 0.221² + 0.002²), which is rounded to 0.28 eV.

Against the pure elements, with E_F = 0, E_f = 2.228 + (0.092) + (−7.878) + (+2)(3.940) = 2.32 ± 0.28 eV. It becomes 2.32 + (−0.30) = 2.03 eV when S-rich and 2.32 + (−0.40) = 1.92 eV when S-poor.

##### Charge +1

VASP printed this energy after each step of the relaxation, in eV, and then these last iterations.

```
   1 F= -.81326420E+03 E0= -.81326420E+03  d E =-.850540E-15  mag=     1.0000
   1 F= -.81380949E+03 E0= -.81380949E+03  d E =-.813809E+03  mag=     1.0000
   2 F= -.81399485E+03 E0= -.81399485E+03  d E =-.813995E+03  mag=     1.0000
   3 F= -.81415116E+03 E0= -.81415116E+03  d E =-.814151E+03  mag=     1.0000
   4 F= -.81430725E+03 E0= -.81430725E+03  d E =-.814307E+03  mag=     1.0000
   5 F= -.81437798E+03 E0= -.81437798E+03  d E =-.814378E+03  mag=     1.0000
   6 F= -.81419721E+03 E0= -.81419721E+03  d E =-.814197E+03  mag=     1.0000
   7 F= -.81448486E+03 E0= -.81448486E+03  d E =-.814485E+03  mag=     1.0000
   8 F= -.81451633E+03 E0= -.81451633E+03  d E =-.814516E+03  mag=     1.0000
   9 F= -.81453748E+03 E0= -.81453748E+03  d E =-.814537E+03  mag=     1.0000
  10 F= -.81455281E+03 E0= -.81455281E+03  d E =-.814553E+03  mag=     1.0000
  11 F= -.81456389E+03 E0= -.81456389E+03  d E =-.814564E+03  mag=     1.0000
  12 F= -.81457101E+03 E0= -.81457101E+03  d E =-.814571E+03  mag=     1.0000
  13 F= -.81457655E+03 E0= -.81457655E+03  d E =-.814577E+03  mag=     1.0000
  14 F= -.81457724E+03 E0= -.81457724E+03  d E =-.814577E+03  mag=     1.0000
  15 F= -.81458620E+03 E0= -.81458620E+03  d E =-.814586E+03  mag=     1.0000
  16 F= -.81458868E+03 E0= -.81458868E+03  d E =-.814589E+03  mag=     1.0000
  17 F= -.81459310E+03 E0= -.81459310E+03  d E =-.814593E+03  mag=     1.0000
  18 F= -.81458443E+03 E0= -.81458443E+03  d E =-.814584E+03  mag=     1.0000
  19 F= -.81459658E+03 E0= -.81459658E+03  d E =-.814597E+03  mag=     1.0000
  20 F= -.81459414E+03 E0= -.81459414E+03  d E =-.814594E+03  mag=     1.0000
  21 F= -.81459732E+03 E0= -.81459732E+03  d E =-.814597E+03  mag=     1.0000
  22 F= -.81458692E+03 E0= -.81458692E+03  d E =-.814587E+03  mag=     1.0000
  23 F= -.81459873E+03 E0= -.81459873E+03  d E =-.814599E+03  mag=     1.0000
   1 F= -.81459809E+03 E0= -.81459809E+03  d E =-.381203E-21  mag=     1.0000

       N       E                     dE             d eps       ncg     rms          rms(c)
...
DAV:   2    -0.814586291460E+03    0.40023E+00   -0.17936E+00   912   0.416E+00    0.273E+00
DAV:   3    -0.814577751550E+03    0.85399E-02   -0.40404E-01   944   0.139E+00    0.134E+00
DAV:   4    -0.814597341287E+03   -0.19590E-01   -0.11879E-01  1072   0.702E-01    0.690E-01
DAV:   5    -0.814598160643E+03   -0.81936E-03   -0.80804E-03   976   0.224E-01    0.502E-01
DAV:   6    -0.814598164257E+03   -0.36133E-05   -0.29470E-03  1008   0.108E-01    0.283E-01
DAV:   7    -0.814598093486E+03    0.70771E-04   -0.63440E-04   736   0.576E-02
   1 F= -.81459809E+03 E0= -.81459809E+03  d E =-.381203E-21  mag=     1.0000

  free  energy   TOTEN  =      -814.59809349 eV
  energy  without entropy=     -814.59809349  energy(sigma->0) =     -814.59809349
```

It has 1 electron more than the nominal charges would give. It started from the perfect crystal's positions, slightly shaken. In 25 steps F fell by 1.33 eV, E0 ended at −814.5981 eV, and the largest force ended at 0.045 eV/Å. The cell's moment is 1.00 μB. The relaxation and the second sampling of k took 32 min of wall time on 16 CPU cores.

Its atoms are B 1 to 10, Al 11 to 12, S 13 to 27, Se 28 to 39 and Ag 40 to 59. These are the relaxed atoms nearest to the defect, and any others that moved far or hold much spin, with the moments that VASP found in their spheres.

| Atom | From the defect (Å) | Offset x, y, z (Å) | Moved (Å) | Moment (μB) |
|---|---|---|---|---|
| B7 | 1.72 | 0.86 1.14 0.96 | 0.44 | 0.18 |
| Ag53 | 2.07 | 1.83 0.43 −0.89 | 0.63 | 0.16 |
| B5 | 2.58 | −2.01 1.06 −1.23 | 0.67 | 0.00 |
| S23 | 2.77 | 0.72 0.47 2.64 | 0.49 | 0.04 |
| S26 | 2.95 | 0.22 2.82 0.81 | 0.42 | 0.02 |
| Se33 | 3.01 | −2.93 0.54 0.40 | 0.20 | 0.01 |
| S13 | 3.07 | −1.64 −0.09 −2.60 | 0.08 | 0.00 |
| S25 | 3.16 | −1.53 −2.68 −0.70 | 0.16 | 0.00 |
| B1 | 3.50 | 0.11 3.34 −1.05 | 0.17 | 0.01 |
| B3 | 3.55 | −1.96 −1.91 −2.27 | 0.12 | 0.00 |
| S27 | 3.70 | −1.65 2.81 −1.75 | 0.41 | 0.00 |
| Ag47 | 3.73 | −2.14 −0.45 3.03 | 0.78 | 0.00 |
| Al12 | 3.82 | 1.52 −1.68 3.08 | 0.10 | 0.00 |
| Se29 | 3.87 | 1.56 2.68 −2.31 | 0.20 | 0.06 |
| Ag50 | 4.05 | 2.86 2.74 0.83 | 0.35 | 0.00 |
| Ag52 | 4.41 | 1.80 −3.76 −1.41 | 0.54 | 0.00 |
| Ag51 | 4.99 | 2.24 2.46 3.71 | 0.39 | 0.01 |
| Ag54 | 5.31 | −1.16 2.85 −4.32 | 0.32 | 0.00 |
| Ag55 | 5.42 | −0.84 4.76 2.45 | 0.46 | 0.01 |
| Ag57 | 5.50 | 4.68 −0.33 2.88 | 0.41 | 0.00 |

VASP's levels round the last filled one were these, in eV.

```
 spin component 1
 k-point     1 :       0.2300   -0.2300    0.2500
  band No.  band energies     occupation
    204       3.6344      1.00000
    205       3.6676      1.00000
    206       3.7682      1.00000
    207       3.8693      1.00000
    208       3.9523      1.00000
    209       4.1259      1.00000
    210       5.4261      0.00000
    211       5.9312      0.00000
    212       6.0108      0.00000
    213       6.1194      0.00000
    214       6.2006      0.00000
    215       6.3500      0.00000
 spin component 2
 k-point     1 :       0.2300   -0.2300    0.2500
  band No.  band energies     occupation
    203       3.5614      1.00000
    204       3.6681      1.00000
    205       3.7012      1.00000
    206       3.8111      1.00000
    207       3.8855      1.00000
    208       3.9931      1.00000
    209       4.6730      0.00000
    210       5.4475      0.00000
    211       5.9542      0.00000
    212       6.0388      0.00000
    213       6.1488      0.00000
    214       6.2249      0.00000
```

The mean potential at the atoms differs from the perfect cell's so that +0.186 eV is added to each, and the perfect cell's highest filled level, 4.153 eV, is taken away. The shares are from VASP's projections on the atoms.

| Spin | Band | Level (eV) | Filling | Atoms spanned | Largest shares |
|---|---|---|---|---|---|
| up | 209 | 0.16 | 1.00 | 16.2 | Ag53 16%, B7 10%, Se39 8% |
| up | 210 | 1.46 | 0.00 | 15.4 | B5 20%, B3 9%, Ag47 5% |
| down | 208 | 0.03 | 1.00 | 30.4 | Se28 6%, Se30 5%, Se34 5% |
| down | 209 | 0.71 | 0.00 | 8 | Ag53 28%, B7 17%, Se29 8% |
| down | 210 | 1.48 | 0.00 | 15 | B5 20%, B3 9%, Ag47 5% |

VASP's potentials at the atoms were these, in eV.

```
       1 -30.7344       2 -30.7151       3 -31.0469       4 -30.6864       5 -31.1441
       6 -30.6144       7 -30.5237       8 -30.9239       9 -30.5986      10 -30.7389
      11 -79.3309      12 -79.3209      13 -91.1849      14 -90.7087      15 -90.2618
      16 -90.2230      17 -90.5065      18 -90.7895      19 -90.7677      20 -90.6496
      21 -90.8597      22 -90.6413      23 -90.5398      24 -90.1422      25 -90.9245
      26 -90.8896      27 -90.8005      28 -57.6713      29 -57.9697      30 -57.6222
      31 -58.5142      32 -58.1294      33 -58.3861      34 -57.9376      35 -57.8605
      36 -57.7383      37 -58.3930      38 -58.0689      39 -58.1223      40 -78.9510
      41 -78.8169      42 -78.8808      43 -79.1200      44 -78.8731      45 -78.5278
      46 -79.4582      47 -78.7540      48 -79.0459      49 -79.3362      50 -79.1794
      51 -78.8343      52 -78.8858      53 -79.4195      54 -78.8231      55 -78.8263
      56 -79.2665      57 -78.8025      58 -79.0423      59 -79.2951
```

The point-charge model gives +0.145 eV for the images. Beyond 4.89 Å the 36 far atoms' potentials differ from the model's by +0.190 V, with a scatter of 0.058 V. So E_corr = 0.145 − (+1)(0.190) = −0.045 eV.

E_defect − E_perfect = −814.5981 − (−821.2556) = 6.658 eV.

With the second sampling of k the same atoms gave this.

```
   1 F= -.81470894E+03 E0= -.81470894E+03  d E =-.119703E-15  mag=     1.0000
```

There the difference is −814.7089 − (−821.4370) = 6.728 eV. The error bar is √(0.070² + 0.058² + 0.005²), which is rounded to 0.09 eV.

Against the pure elements, with E_F = 0, E_f = 6.658 + (−0.045) + (−7.878) + (+1)(3.940) = 2.67 ± 0.09 eV. It becomes 2.67 + (−0.30) = 2.38 eV when S-rich and 2.67 + (−0.40) = 2.27 eV when S-poor.

##### Charge 0

VASP printed this energy after each step of the relaxation, in eV, and then these last iterations.

```
   1 F= -.81106170E+03 E0= -.81106170E+03  d E =-.446099E-27
   1 F= -.81127048E+03 E0= -.81127048E+03  d E =-.811270E+03
   2 F= -.81136914E+03 E0= -.81136914E+03  d E =-.811369E+03
   3 F= -.81139904E+03 E0= -.81139904E+03  d E =-.811399E+03
   4 F= -.81141763E+03 E0= -.81141763E+03  d E =-.811418E+03
   5 F= -.81143078E+03 E0= -.81143078E+03  d E =-.811431E+03
   6 F= -.81143994E+03 E0= -.81143994E+03  d E =-.811440E+03
   7 F= -.81144671E+03 E0= -.81144671E+03  d E =-.811447E+03
   8 F= -.81145551E+03 E0= -.81145551E+03  d E =-.811456E+03
   9 F= -.81145993E+03 E0= -.81145993E+03  d E =-.811460E+03
  10 F= -.81146277E+03 E0= -.81146277E+03  d E =-.811463E+03
  11 F= -.81146373E+03 E0= -.81146373E+03  d E =-.811464E+03
  12 F= -.81146449E+03 E0= -.81146449E+03  d E =-.811464E+03
  13 F= -.81146458E+03 E0= -.81146458E+03  d E =-.811465E+03
  14 F= -.81146597E+03 E0= -.81146597E+03  d E =-.811466E+03
   1 F= -.81146651E+03 E0= -.81146651E+03  d E =-.234036E-21

       N       E                     dE             d eps       ncg     rms          rms(c)
...
DAV:   3    -0.811461241929E+03    0.24625E-01   -0.21696E-01   472   0.115E+00    0.796E-01
DAV:   4    -0.811466563861E+03   -0.53219E-02   -0.68105E-02   528   0.611E-01    0.547E-01
DAV:   5    -0.811466843909E+03   -0.28005E-03   -0.69337E-03   472   0.277E-01    0.378E-01
DAV:   6    -0.811466650064E+03    0.19385E-03   -0.13676E-03   504   0.105E-01    0.243E-01
DAV:   7    -0.811466507085E+03    0.14298E-03   -0.79985E-04   416   0.704E-02    0.976E-02
DAV:   8    -0.811466512111E+03   -0.50260E-05   -0.15030E-04   264   0.298E-02
   1 F= -.81146651E+03 E0= -.81146651E+03  d E =-.234036E-21

  free  energy   TOTEN  =      -811.46651211 eV
  energy  without entropy=     -811.46651211  energy(sigma->0) =     -811.46651211
```

It has 2 electrons more than the nominal charges would give. It started from PET-MAD's structure, slightly shaken. In 16 steps F fell by 0.40 eV, E0 ended at −811.4665 eV, and the largest force ended at 0.027 eV/Å. Its electrons are even in number, and this run had no unpaired spins. The relaxation and the second sampling of k took 17 min of wall time on 16 CPU cores.

Its atoms are B 1 to 10, Al 11 to 12, S 13 to 27, Se 28 to 39 and Ag 40 to 59. These are the relaxed atoms nearest to the defect, and any others that moved far.

| Atom | From the defect (Å) | Offset x, y, z (Å) | Moved (Å) |
|---|---|---|---|
| B7 | 1.18 | −0.31 0.99 0.56 | 1.05 |
| B5 | 1.92 | −1.54 0.94 −0.64 | 0.31 |
| S23 | 2.01 | −0.14 −0.12 2.00 | 1.68 |
| S13 | 2.76 | −1.51 −0.07 −2.32 | 0.37 |
| S26 | 2.76 | 0.55 2.61 0.70 | 0.44 |
| Ag53 | 3.22 | 2.66 1.02 −1.51 | 0.62 |
| S25 | 3.25 | −1.65 −2.72 −0.68 | 0.12 |
| Se33 | 3.34 | −3.28 0.50 0.43 | 0.13 |
| B3 | 3.42 | −1.79 −1.86 −2.25 | 0.26 |
| S27 | 3.47 | −1.62 2.72 −1.44 | 0.14 |
| B1 | 3.56 | 0.11 3.41 −1.01 | 0.10 |
| Al12 | 3.58 | 1.25 −1.75 2.86 | 0.35 |
| Ag56 | 3.67 | 3.19 −1.62 −0.80 | 0.26 |
| Ag58 | 3.70 | 0.66 0.66 −3.58 | 0.25 |
| Se38 | 4.95 | −0.56 −3.03 3.87 | 0.31 |
| S14 | 5.13 | −2.05 −2.55 −3.95 | 0.32 |
| Ag54 | 5.18 | −1.79 2.75 −4.01 | 0.56 |
| Se36 | 5.44 | 2.81 −0.99 4.55 | 0.52 |
| Ag51 | 5.74 | 2.77 3.41 3.69 | 0.72 |
| Ag44 | 6.06 | −1.15 −1.34 5.80 | 0.49 |
| Ag49 | 6.26 | −3.90 0.81 −4.83 | 0.63 |

These pairs are much closer than any of their kind in the perfect crystal: B–B at 1.73 Å.

VASP's levels round the last filled one were these, in eV.

```
 k-point     1 :       0.2300   -0.2300    0.2500
  band No.  band energies     occupation
    204       3.5729      2.00000
    205       3.6050      2.00000
    206       3.7033      2.00000
    207       3.8493      2.00000
    208       3.9132      2.00000
    209       4.0694      2.00000
    210       5.7057      0.00000
    211       5.9003      0.00000
    212       6.0704      0.00000
    213       6.1305      0.00000
    214       6.2326      0.00000
    215       6.3211      0.00000
```

The mean potential at the atoms differs from the perfect cell's so that +0.140 eV is added to each, and the perfect cell's highest filled level, 4.153 eV, is taken away. The shares are from VASP's projections on the atoms.

| Band | Level (eV) | Filling | Atoms spanned | Largest shares |
|---|---|---|---|---|
| 209 | 0.06 | 1.00 | 20.5 | Se35 11%, Se33 10%, Ag43 6% |
| 210 | 1.69 | 0.00 | 31.5 | B7 10%, B8 5%, Ag55 5% |

E_defect − E_perfect = −811.4665 − (−821.2556) = 9.789 eV.

With the second sampling of k the same atoms gave this.

```
   1 F= -.81154987E+03 E0= -.81154987E+03  d E =-.518942E-14
```

There the difference is −811.5499 − (−821.4370) = 9.887 eV. The error bar is √(0.098² + 0.001²), which is rounded to 0.10 eV.

Against the pure elements, with E_F = 0, E_f = 9.789 + (−7.878) = 1.91 ± 0.10 eV. It becomes 1.91 + (−0.30) = 1.62 eV when S-rich and 1.91 + (−0.40) = 1.51 eV when S-poor.

##### Its transition levels

Of these states, that at 0 is lowest for every Fermi level in the gap.

#### The S interstitial, from void 4

##### Charge 0

VASP printed this energy after each step of the relaxation, in eV, and then these last iterations.

```
   1 F= -.82866083E+03 E0= -.82866083E+03  d E =-.183916E-20  mag=     0.0001
   1 F= -.82875932E+03 E0= -.82875932E+03  d E =-.828759E+03  mag=     0.0000
   2 F= -.82881811E+03 E0= -.82881811E+03  d E =-.828818E+03  mag=    -0.0000
   3 F= -.82883656E+03 E0= -.82883656E+03  d E =-.828837E+03  mag=    -0.0000
   4 F= -.82884811E+03 E0= -.82884811E+03  d E =-.828848E+03  mag=    -0.0000
   5 F= -.82885840E+03 E0= -.82885840E+03  d E =-.828858E+03  mag=    -0.0000
   6 F= -.82885859E+03 E0= -.82885859E+03  d E =-.828859E+03  mag=    -0.0000
   7 F= -.82886825E+03 E0= -.82886825E+03  d E =-.828868E+03  mag=     0.0000
   8 F= -.82886885E+03 E0= -.82886885E+03  d E =-.828869E+03  mag=    -0.0000
   9 F= -.82887240E+03 E0= -.82887240E+03  d E =-.828872E+03  mag=    -0.0000
  10 F= -.82887112E+03 E0= -.82887112E+03  d E =-.828871E+03  mag=    -0.0000
  11 F= -.82887470E+03 E0= -.82887470E+03  d E =-.828875E+03  mag=     0.0000
  12 F= -.82887458E+03 E0= -.82887458E+03  d E =-.828875E+03  mag=     0.0000
  13 F= -.82887705E+03 E0= -.82887705E+03  d E =-.828877E+03  mag=     0.0000
  14 F= -.82886921E+03 E0= -.82886921E+03  d E =-.828869E+03  mag=     0.0000
  15 F= -.82887793E+03 E0= -.82887793E+03  d E =-.828878E+03  mag=    -0.0000
   1 F= -.82887794E+03 E0= -.82887794E+03  d E =-.374122E-17  mag=    -0.0000

       N       E                     dE             d eps       ncg     rms          rms(c)
...
DAV:   2    -0.828879027747E+03    0.90779E-01   -0.45118E-01   936   0.213E+00    0.131E+00
DAV:   3    -0.828873471105E+03    0.55566E-02   -0.10268E-01  1024   0.750E-01    0.670E-01
DAV:   4    -0.828877761514E+03   -0.42904E-02   -0.36152E-02  1104   0.417E-01    0.379E-01
DAV:   5    -0.828878088962E+03   -0.32745E-03   -0.36223E-03   976   0.140E-01    0.255E-01
DAV:   6    -0.828877964097E+03    0.12486E-03   -0.82851E-04   880   0.653E-02    0.140E-01
DAV:   7    -0.828877935673E+03    0.28424E-04   -0.34621E-04   592   0.394E-02
   1 F= -.82887794E+03 E0= -.82887794E+03  d E =-.374122E-17  mag=    -0.0000

  free  energy   TOTEN  =      -828.87793567 eV
  energy  without entropy=     -828.87793567  energy(sigma->0) =     -828.87793567
```

It has 2 holes more than the nominal charges would give. It started from PET-MAD's structure, slightly shaken. In 17 steps F fell by 0.22 eV, E0 ended at −828.8779 eV, and the largest force ended at 0.022 eV/Å. The cell's moment is 0.00 μB. The relaxation and the second sampling of k took 18 min of wall time on 16 CPU cores.

Its atoms are B 1 to 10, Al 11 to 12, S 13 to 29, Se 30 to 41 and Ag 42 to 61. These are the relaxed atoms nearest to the defect, and any others that moved far or hold much spin, with the moments that VASP found in their spheres.

| Atom | From the defect (Å) | Offset x, y, z (Å) | Moved (Å) | Moment (μB) |
|---|---|---|---|---|
| S29 (the defect's) | 0.00 | 0.00 0.00 0.00 |  | 0.00 |
| Se40 | 2.24 | −0.38 −1.50 1.63 | 1.00 | 0.00 |
| Al12 | 2.26 | 2.20 0.50 0.21 | 0.27 | 0.00 |
| Ag49 | 2.53 | −2.02 1.52 0.14 | 0.31 | 0.00 |
| Ag47 | 3.34 | −2.58 −2.11 0.14 | 0.55 | 0.00 |
| S25 | 3.43 | 0.65 2.02 −2.69 | 0.05 | 0.00 |
| S23 | 3.43 | 2.00 2.79 0.05 | 0.35 | 0.00 |
| S19 | 3.54 | −0.72 −3.06 −1.63 | 0.10 | 0.00 |
| Ag46 | 3.55 | −1.09 0.50 3.34 | 0.19 | 0.00 |
| Se36 | 3.57 | 3.15 −1.04 −1.33 | 0.17 | 0.00 |
| S26 | 3.65 | −1.11 −0.74 −3.39 | 0.09 | 0.00 |
| B7 | 3.77 | 1.23 3.24 −1.50 | 0.13 | 0.00 |
| Ag43 | 3.82 | 1.37 −3.39 1.11 | 0.27 | 0.00 |
| Ag50 | 4.03 | 1.64 −1.48 3.37 | 0.65 | 0.00 |
| Ag61 | 4.94 | −3.48 −1.79 3.00 | 0.32 | 0.00 |
| S24 | 5.76 | −3.90 −4.14 0.94 | 0.46 | 0.00 |

These pairs are much closer than any of their kind in the perfect crystal: Se–S at 2.24 Å.

VASP's levels round the last filled one were these, in eV. The second spin's were the same.

```
 spin component 1
 k-point     1 :       0.2300   -0.2300    0.2500
  band No.  band energies     occupation
    210       3.9603      1.00000
    211       4.0340      1.00000
    212       4.0760      1.00000
    213       4.1632      1.00000
    214       4.2441      1.00000
    215       4.3074      1.00000
    216       6.0657      0.00000
    217       6.2743      0.00000
    218       6.4362      0.00000
    219       6.5580      0.00000
    220       6.5936      0.00000
    221       6.6730      0.00000
```

The mean potential at the atoms differs from the perfect cell's so that −0.149 eV is added to each, and the perfect cell's highest filled level, 4.153 eV, is taken away. The shares are from VASP's projections on the atoms.

| Band | Level (eV) | Filling | Atoms spanned | Largest shares |
|---|---|---|---|---|
| 215 | 0.01 | 1.00 | 34.2 | Se41 5%, Se31 5%, Se35 5% |
| 216 | 1.76 | 0.00 | 30.9 | Ag59 7%, Ag61 7%, Se39 6% |

E_defect − E_perfect = −828.8779 − (−821.2556) = −7.622 eV.

With the second sampling of k the same atoms gave this.

```
   1 F= -.82895747E+03 E0= -.82895747E+03  d E =-.160011E-17  mag=     0.0000
```

There the difference is −828.9575 − (−821.4370) = −7.521 eV. The error bar is √(0.102² + 0.001²), which is rounded to 0.10 eV.

Against the pure elements, with E_F = 0, E_f = −7.622 − (−7.878) = 0.26 ± 0.10 eV. It becomes 0.26 − (−0.30) = 0.55 eV when S-rich and 0.26 − (−0.40) = 0.66 eV when S-poor.

##### Charge −1

VASP printed this energy after each step of the relaxation, in eV, and then these last iterations.

```
   1 F= -.82242290E+03 E0= -.82242286E+03  d E =-.743022E-04  mag=     1.0006
   1 F= -.82266723E+03 E0= -.82266723E+03  d E =-.822667E+03  mag=     1.0000
   2 F= -.82295363E+03 E0= -.82295363E+03  d E =-.822954E+03  mag=     1.0000
   3 F= -.82303352E+03 E0= -.82303352E+03  d E =-.823034E+03  mag=     1.0000
   4 F= -.82308932E+03 E0= -.82308932E+03  d E =-.823089E+03  mag=     1.0000
   5 F= -.82310460E+03 E0= -.82310460E+03  d E =-.823105E+03  mag=     1.0000
   6 F= -.82311720E+03 E0= -.82311720E+03  d E =-.823117E+03  mag=     1.0000
   7 F= -.82312691E+03 E0= -.82312691E+03  d E =-.823127E+03  mag=     1.0000
   8 F= -.82313282E+03 E0= -.82313282E+03  d E =-.823133E+03  mag=     1.0000
   9 F= -.82313832E+03 E0= -.82313832E+03  d E =-.823138E+03  mag=     1.0000
  10 F= -.82314082E+03 E0= -.82314082E+03  d E =-.823141E+03  mag=     1.0000
  11 F= -.82314318E+03 E0= -.82314318E+03  d E =-.823143E+03  mag=     1.0000
  12 F= -.82314531E+03 E0= -.82314531E+03  d E =-.823145E+03  mag=     1.0000
  13 F= -.82314662E+03 E0= -.82314662E+03  d E =-.823147E+03  mag=     1.0000
  14 F= -.82314642E+03 E0= -.82314642E+03  d E =-.823146E+03  mag=     1.0000
  15 F= -.82314787E+03 E0= -.82314787E+03  d E =-.823148E+03  mag=     1.0000
  16 F= -.82314787E+03 E0= -.82314787E+03  d E =-.823148E+03  mag=     1.0000
   1 F= -.82314815E+03 E0= -.82314815E+03  d E =-.122957E-17  mag=     1.0000

       N       E                     dE             d eps       ncg     rms          rms(c)
DAV:   1    -0.823164473715E+03   -0.82316E+03   -0.25334E+00   936   0.318E+00    0.148E+00
DAV:   2    -0.823148626003E+03    0.15848E-01   -0.79786E-02   936   0.852E-01    0.589E-01
DAV:   3    -0.823147277436E+03    0.13486E-02   -0.18967E-02   952   0.311E-01    0.282E-01
DAV:   4    -0.823148096173E+03   -0.81874E-03   -0.64692E-03  1096   0.171E-01    0.163E-01
DAV:   5    -0.823148147788E+03   -0.51614E-04   -0.51771E-04   680   0.541E-02
   1 F= -.82314815E+03 E0= -.82314815E+03  d E =-.122957E-17  mag=     1.0000

  free  energy   TOTEN  =      -823.14814779 eV
  energy  without entropy=     -823.14814779  energy(sigma->0) =     -823.14814779
```

It has 1 hole more than the nominal charges would give. It started from PET-MAD's structure, with the bonds round one or two ions bent to hold the extra charge, slightly shaken. In 18 steps F fell by 0.73 eV, E0 ended at −823.1481 eV, and the largest force ended at 0.018 eV/Å. The cell's moment is 1.00 μB. The relaxation and the second sampling of k took 22 min of wall time on 16 CPU cores.

Its atoms are B 1 to 10, Al 11 to 12, S 13 to 29, Se 30 to 41 and Ag 42 to 61. These are the relaxed atoms nearest to the defect, and any others that moved far or hold much spin, with the moments that VASP found in their spheres.

| Atom | From the defect (Å) | Offset x, y, z (Å) | Moved (Å) | Moment (μB) |
|---|---|---|---|---|
| S29 (the defect's) | 0.00 | 0.00 0.00 0.00 |  | 0.00 |
| Se40 | 2.24 | −0.37 −1.52 1.60 | 1.03 | 0.01 |
| Al12 | 2.26 | 2.20 0.50 0.22 | 0.24 | 0.00 |
| Ag49 | 2.53 | −2.01 1.54 0.07 | 0.29 | 0.00 |
| Ag47 | 3.43 | −2.55 −2.29 0.01 | 0.68 | 0.02 |
| S23 | 3.43 | 2.00 2.78 0.04 | 0.32 | 0.00 |
| S25 | 3.44 | 0.67 2.01 −2.71 | 0.04 | 0.00 |
| S19 | 3.52 | −0.63 −3.06 −1.61 | 0.13 | 0.00 |
| Ag46 | 3.59 | −1.08 0.41 3.40 | 0.28 | 0.00 |
| Se36 | 3.61 | 3.21 −1.02 −1.30 | 0.18 | 0.00 |
| S26 | 3.63 | −1.05 −0.76 −3.39 | 0.08 | 0.00 |
| Ag43 | 3.78 | 1.46 −3.34 1.00 | 0.28 | 0.00 |
| B7 | 3.78 | 1.25 3.23 −1.52 | 0.12 | 0.00 |
| Ag50 | 3.98 | 1.71 −1.49 3.27 | 0.70 | 0.01 |
| Se38 | 4.21 | 3.57 0.47 2.18 | 0.36 | 0.01 |
| Ag61 | 4.69 | −3.37 −1.72 2.77 | 0.18 | 0.13 |
| Ag59 | 5.56 | 5.40 1.31 0.31 | 0.30 | 0.04 |
| S24 | 5.83 | −3.89 −4.25 0.90 | 0.58 | 0.04 |
| B9 | 5.95 | −3.52 −3.98 2.67 | 0.19 | 0.15 |

These pairs are much closer than any of their kind in the perfect crystal: Se–S at 2.24 Å.

VASP's levels round the last filled one were these, in eV.

```
 spin component 1
 k-point     1 :       0.2300   -0.2300    0.2500
  band No.  band energies     occupation
    211       4.0306      1.00000
    212       4.0796      1.00000
    213       4.1743      1.00000
    214       4.1960      1.00000
    215       4.2677      1.00000
    216       5.3837      1.00000
    217       6.1654      0.00000
    218       6.4101      0.00000
    219       6.5302      0.00000
    220       6.5815      0.00000
    221       6.7205      0.00000
    222       6.7768      0.00000
 spin component 2
 k-point     1 :       0.2300   -0.2300    0.2500
  band No.  band energies     occupation
    210       3.9707      1.00000
    211       4.0465      1.00000
    212       4.0939      1.00000
    213       4.1884      1.00000
    214       4.2099      1.00000
    215       4.3028      1.00000
    216       5.8497      0.00000
    217       6.2400      0.00000
    218       6.4211      0.00000
    219       6.5472      0.00000
    220       6.6321      0.00000
    221       6.7433      0.00000
```

The mean potential at the atoms differs from the perfect cell's so that −0.171 eV is added to each, and the perfect cell's highest filled level, 4.153 eV, is taken away. The shares are from VASP's projections on the atoms.

| Spin | Band | Level (eV) | Filling | Atoms spanned | Largest shares |
|---|---|---|---|---|---|
| up | 216 | 1.06 | 1.00 | 11.7 | Ag61 20%, B9 13%, Se39 10% |
| up | 217 | 1.84 | 0.00 | 29.4 | B3 12%, Ag60 5%, Ag48 4% |
| down | 215 | −0.02 | 1.00 | 26.9 | Se41 8%, Se39 7%, Se31 6% |
| down | 216 | 1.53 | 0.00 | 16.9 | Ag61 16%, B9 8%, Se39 8% |

VASP's potentials at the atoms were these, in eV.

```
       1 -30.2294       2 -30.4168       3 -30.7649       4 -30.4649       5 -30.5163
       6 -30.2956       7 -30.3804       8 -30.2959       9 -29.5018      10 -30.2887
      11 -79.0718      12 -78.9600      13 -90.7412      14 -90.4602      15 -89.9061
      16 -90.0262      17 -90.2847      18 -90.1940      19 -90.5220      20 -90.4082
      21 -90.1142      22 -90.0436      23 -89.8346      24 -89.5455      25 -90.1819
      26 -90.5125      27 -90.4833      28 -90.4067      29 -90.0388      30 -57.4506
      31 -57.6776      32 -57.3100      33 -58.1171      34 -58.0019      35 -57.7871
      36 -57.5137      37 -57.6318      38 -57.5843      39 -57.8178      40 -58.5492
      41 -57.6785      42 -78.6006      43 -78.6540      44 -78.8201      45 -78.7581
      46 -78.6087      47 -78.3553      48 -78.9897      49 -78.3121      50 -78.7830
      51 -79.2943      52 -78.5661      53 -78.6081      54 -78.7325      55 -78.7651
      56 -78.6599      57 -78.6808      58 -78.7067      59 -78.5074      60 -78.7575
      61 -78.8190
```

The point-charge model gives +0.145 eV for the images. Beyond 4.89 Å the 36 far atoms' potentials differ from the model's by −0.260 V, with a scatter of 0.222 V. So E_corr = 0.145 − (−1)(−0.260) = −0.115 eV.

E_defect − E_perfect = −823.1481 − (−821.2556) = −1.893 eV.

With the second sampling of k the same atoms gave this.

```
   1 F= -.82314140E+03 E0= -.82314140E+03  d E =-.203846E-12  mag=     1.0000
```

There the difference is −823.1414 − (−821.4370) = −1.704 eV. The error bar is √(0.188² + 0.222² + 0.001²), which is rounded to 0.29 eV.

Against the pure elements, with E_F = 0, E_f = −1.893 + (−0.115) − (−7.878) + (−1)(3.940) = 1.93 ± 0.29 eV. It becomes 1.93 − (−0.30) = 2.23 eV when S-rich and 1.93 − (−0.40) = 2.33 eV when S-poor.

##### Charge −2

VASP printed this energy after each step of the relaxation, in eV, and then these last iterations.

```
   1 F= -.81643625E+03 E0= -.81643625E+03  d E =-.149374E-06
   1 F= -.81679652E+03 E0= -.81679652E+03  d E =-.816797E+03
   2 F= -.81706506E+03 E0= -.81706506E+03  d E =-.817065E+03
   3 F= -.81716669E+03 E0= -.81716669E+03  d E =-.817167E+03
   4 F= -.81737177E+03 E0= -.81737177E+03  d E =-.817372E+03
   5 F= -.81745192E+03 E0= -.81745192E+03  d E =-.817452E+03
   6 F= -.81750154E+03 E0= -.81750154E+03  d E =-.817502E+03
   7 F= -.81752159E+03 E0= -.81752159E+03  d E =-.817522E+03
   8 F= -.81753974E+03 E0= -.81753974E+03  d E =-.817540E+03
   9 F= -.81754720E+03 E0= -.81754720E+03  d E =-.817547E+03
  10 F= -.81755442E+03 E0= -.81755442E+03  d E =-.817554E+03
  11 F= -.81755859E+03 E0= -.81755859E+03  d E =-.817559E+03
  12 F= -.81756415E+03 E0= -.81756415E+03  d E =-.817564E+03
  13 F= -.81756716E+03 E0= -.81756716E+03  d E =-.817567E+03
  14 F= -.81757034E+03 E0= -.81757034E+03  d E =-.817570E+03
  15 F= -.81756241E+03 E0= -.81756241E+03  d E =-.817562E+03
  16 F= -.81757671E+03 E0= -.81757671E+03  d E =-.817577E+03
  17 F= -.81755983E+03 E0= -.81755983E+03  d E =-.817560E+03
  18 F= -.81757332E+03 E0= -.81757332E+03  d E =-.817573E+03
  19 F= -.81754159E+03 E0= -.81754159E+03  d E =-.817542E+03
  20 F= -.81757832E+03 E0= -.81757832E+03  d E =-.817578E+03
  21 F= -.81757994E+03 E0= -.81757994E+03  d E =-.817580E+03
  22 F= -.81756962E+03 E0= -.81756962E+03  d E =-.817570E+03
  23 F= -.81758011E+03 E0= -.81758011E+03  d E =-.817580E+03
   1 F= -.81758010E+03 E0= -.81758010E+03  d E =-.323944E-24

       N       E                     dE             d eps       ncg     rms          rms(c)
DAV:   1    -0.817580105757E+03   -0.81758E+03   -0.44720E-05   240   0.386E-02    0.169E-02
DAV:   2    -0.817580104970E+03    0.78713E-06   -0.23275E-05   240   0.263E-02    0.667E-03
DAV:   3    -0.817580104233E+03    0.73693E-06   -0.18914E-06   240   0.556E-03    0.652E-03
DAV:   4    -0.817580103700E+03    0.53340E-06   -0.15145E-06   240   0.366E-03
   1 F= -.81758010E+03 E0= -.81758010E+03  d E =-.323944E-24

  free  energy   TOTEN  =      -817.58010370 eV
  energy  without entropy=     -817.58010370  energy(sigma->0) =     -817.58010370
```

At this charge every ion could keep its nominal one. It started from PET-MAD's structure, slightly shaken. In 25 steps F fell by 1.14 eV, E0 ended at −817.5801 eV, and the largest force ended at 0.029 eV/Å. Its electrons are even in number, and this run had no unpaired spins. The relaxation and the second sampling of k took 17 min of wall time on 16 CPU cores.

Its atoms are B 1 to 10, Al 11 to 12, S 13 to 29, Se 30 to 41 and Ag 42 to 61. These are the relaxed atoms nearest to the defect, and any others that moved far.

| Atom | From the defect (Å) | Offset x, y, z (Å) | Moved (Å) |
|---|---|---|---|
| S29 (the defect's) | 0.00 | 0.00 0.00 0.00 |  |
| Se40 | 2.24 | −0.41 −1.51 1.60 | 1.05 |
| Al12 | 2.26 | 2.19 0.50 0.23 | 0.24 |
| Ag49 | 2.52 | −1.97 1.57 0.04 | 0.31 |
| S23 | 3.43 | 2.01 2.79 0.03 | 0.31 |
| S25 | 3.46 | 0.69 2.02 −2.72 | 0.05 |
| S19 | 3.47 | −0.58 −3.03 −1.57 | 0.16 |
| Ag47 | 3.51 | −2.58 −2.37 −0.05 | 0.79 |
| S26 | 3.60 | −1.01 −0.75 −3.37 | 0.08 |
| Se36 | 3.63 | 3.24 −0.98 −1.30 | 0.19 |
| Ag46 | 3.69 | −1.19 0.36 3.47 | 0.42 |
| Ag43 | 3.74 | 1.48 −3.29 1.01 | 0.27 |
| B7 | 3.80 | 1.26 3.24 −1.53 | 0.14 |
| Ag50 | 3.94 | 1.68 −1.46 3.25 | 0.67 |
| Se38 | 4.18 | 3.52 0.45 2.20 | 0.44 |
| Ag61 | 4.60 | −3.44 −1.59 2.61 | 0.37 |
| Ag58 | 5.10 | 3.64 0.24 −3.57 | 0.41 |
| Ag59 | 5.66 | 5.50 1.28 0.39 | 0.39 |
| S20 | 5.79 | −2.74 −3.42 −3.79 | 0.32 |
| B9 | 5.80 | −3.54 −3.77 2.64 | 0.39 |
| S24 | 5.89 | −3.91 −4.32 0.89 | 0.68 |
| Ag55 | 6.14 | 3.33 2.91 −4.26 | 0.57 |
| Ag45 | 6.60 | −4.74 2.44 −3.89 | 0.30 |
| Ag56 | 7.17 | 6.37 0.81 3.18 | 0.34 |

These pairs are much closer than any of their kind in the perfect crystal: Se–S at 2.24 Å.

VASP's levels round the last filled one were these, in eV.

```
 k-point     1 :       0.2300   -0.2300    0.2500
  band No.  band energies     occupation
    211       4.0246      2.00000
    212       4.0796      2.00000
    213       4.1834      2.00000
    214       4.2143      2.00000
    215       4.2888      2.00000
    216       5.3352      2.00000
    217       6.1618      0.00000
    218       6.3622      0.00000
    219       6.5191      0.00000
    220       6.5831      0.00000
    221       6.7413      0.00000
    222       6.7532      0.00000
```

The mean potential at the atoms differs from the perfect cell's so that −0.189 eV is added to each, and the perfect cell's highest filled level, 4.153 eV, is taken away. The shares are from VASP's projections on the atoms.

| Band | Level (eV) | Filling | Atoms spanned | Largest shares |
|---|---|---|---|---|
| 216 | 0.99 | 1.00 | 12.1 | Ag61 21%, B9 12%, Se39 10% |
| 217 | 1.82 | 0.00 | 22.1 | B3 16%, B4 5%, Ag48 5% |

VASP's potentials at the atoms were these, in eV.

```
       1 -30.2583       2 -30.4245       3 -30.8403       4 -30.5558       5 -30.5411
       6 -30.3153       7 -30.4081       8 -30.1699       9 -28.9978      10 -30.2488
      11 -79.1665      12 -78.9730      13 -90.7925      14 -90.5029      15 -89.9248
      16 -90.0978      17 -90.3110      18 -90.1078      19 -90.5883      20 -90.4394
      21 -89.9407      22 -89.8476      23 -89.8616      24 -89.3056      25 -90.1175
      26 -90.5905      27 -90.5312      28 -90.4040      29 -90.0702      30 -57.4944
      31 -57.7002      32 -57.3081      33 -58.1576      34 -57.9827      35 -57.8199
      36 -57.5429      37 -57.6101      38 -57.5333      39 -57.4490      40 -58.5052
      41 -57.6548      42 -78.6392      43 -78.7052      44 -78.9196      45 -78.7882
      46 -78.6633      47 -78.3108      48 -79.1048      49 -78.3716      50 -78.7736
      51 -79.3409      52 -78.6000      53 -78.5634      54 -78.7163      55 -78.7338
      56 -78.6024      57 -78.7528      58 -78.5684      59 -78.4429      60 -78.6503
      61 -78.6009
```

The point-charge model gives +0.580 eV for the images. Beyond 4.89 Å the 37 far atoms' potentials differ from the model's by −0.341 V, with a scatter of 0.349 V. So E_corr = 0.580 − (−2)(−0.341) = −0.102 eV.

E_defect − E_perfect = −817.5801 − (−821.2556) = 3.676 eV.

With the second sampling of k the same atoms gave this.

```
   1 F= -.81744680E+03 E0= -.81744680E+03  d E =-.657036E-17
```

There the difference is −817.4468 − (−821.4370) = 3.990 eV. The error bar is √(0.315² + 0.698² + 0.006²), which is rounded to 0.77 eV.

Against the pure elements, with E_F = 0, E_f = 3.676 + (−0.102) − (−7.878) + (−2)(3.940) = 3.57 ± 0.77 eV. It becomes 3.57 − (−0.30) = 3.87 eV when S-rich and 3.57 − (−0.40) = 3.97 eV when S-poor.

##### Charge −2, another start, started in void 2, away from the host's anions

VASP printed this energy after each step of the relaxation, in eV, and then these last iterations.

```
   1 F= -.81495829E+03 E0= -.81495829E+03  d E =-.378231E-15
   1 F= -.81608422E+03 E0= -.81608422E+03  d E =-.816084E+03
   2 F= -.81679148E+03 E0= -.81679148E+03  d E =-.816791E+03
   3 F= -.81714299E+03 E0= -.81714299E+03  d E =-.817143E+03
   4 F= -.81728497E+03 E0= -.81728497E+03  d E =-.817285E+03
   5 F= -.81740797E+03 E0= -.81740797E+03  d E =-.817408E+03
   6 F= -.81753375E+03 E0= -.81753375E+03  d E =-.817534E+03
   7 F= -.81763372E+03 E0= -.81763372E+03  d E =-.817634E+03
   8 F= -.81771193E+03 E0= -.81771193E+03  d E =-.817712E+03
   9 F= -.81777135E+03 E0= -.81777135E+03  d E =-.817771E+03
  10 F= -.81781362E+03 E0= -.81781362E+03  d E =-.817814E+03
  11 F= -.81784169E+03 E0= -.81784169E+03  d E =-.817842E+03
  12 F= -.81785936E+03 E0= -.81785936E+03  d E =-.817859E+03
  13 F= -.81787142E+03 E0= -.81787142E+03  d E =-.817871E+03
  14 F= -.81788160E+03 E0= -.81788160E+03  d E =-.817882E+03
  15 F= -.81788937E+03 E0= -.81788937E+03  d E =-.817889E+03
  16 F= -.81789304E+03 E0= -.81789304E+03  d E =-.817893E+03
  17 F= -.81789592E+03 E0= -.81789592E+03  d E =-.817896E+03
  18 F= -.81789764E+03 E0= -.81789764E+03  d E =-.817898E+03
   1 F= -.81789723E+03 E0= -.81789723E+03  d E =-.204633E-15

       N       E                     dE             d eps       ncg     rms          rms(c)
...
DAV:   3    -0.817888978797E+03    0.17212E-01   -0.20693E-01   520   0.102E+00    0.908E-01
DAV:   4    -0.817897020465E+03   -0.80417E-02   -0.77368E-02   544   0.561E-01    0.671E-01
DAV:   5    -0.817897692576E+03   -0.67211E-03   -0.63740E-03   480   0.167E-01    0.422E-01
DAV:   6    -0.817897284721E+03    0.40786E-03   -0.16863E-03   520   0.882E-02    0.232E-01
DAV:   7    -0.817897219673E+03    0.65047E-04   -0.13801E-03   496   0.748E-02    0.745E-02
DAV:   8    -0.817897227287E+03   -0.76134E-05   -0.16596E-04   256   0.326E-02
   1 F= -.81789723E+03 E0= -.81789723E+03  d E =-.204633E-15

  free  energy   TOTEN  =      -817.89722729 eV
  energy  without entropy=     -817.89722729  energy(sigma->0) =     -817.89722729
```

At this charge every ion could keep its nominal one. It started from the perfect crystal's positions, slightly shaken. In 20 steps F fell by 2.94 eV, E0 ended at −817.8972 eV, and the largest force ended at 0.037 eV/Å. Its electrons are even in number, and this run had no unpaired spins. The relaxation and the second sampling of k took 17 min of wall time on 16 CPU cores.

Its atoms are B 1 to 10, Al 11 to 12, S 13 to 29, Se 30 to 41 and Ag 42 to 61. These are the relaxed atoms nearest to the defect, and any others that moved far.

| Atom | From the defect (Å) | Offset x, y, z (Å) | Moved (Å) |
|---|---|---|---|
| S29 (the defect's) | 0.00 | 0.00 0.00 0.00 |  |
| Ag53 | 2.34 | 2.12 −0.51 −0.83 | 0.60 |
| Ag60 | 2.43 | 1.48 1.57 1.12 | 0.76 |
| Ag57 | 2.61 | −1.36 1.16 −1.90 | 0.53 |
| Ag51 | 2.78 | −2.53 0.96 0.65 | 0.53 |
| S13 | 3.16 | −1.34 0.23 2.86 | 0.29 |
| S23 | 3.36 | 0.17 −2.84 −1.79 | 0.37 |
| S14 | 3.45 | −1.85 −2.45 1.57 | 0.31 |
| Se34 | 3.54 | −0.01 3.34 −1.17 | 1.47 |
| Ag56 | 3.59 | −0.76 3.24 1.34 | 0.22 |
| S27 | 3.68 | −0.34 −0.48 −3.63 | 0.27 |
| S16 | 3.75 | −3.48 −1.19 −0.73 | 0.32 |
| B3 | 3.81 | −1.55 −1.54 3.13 | 0.24 |
| B4 | 3.81 | −3.34 −1.53 1.00 | 0.26 |
| Se39 | 3.94 | 2.96 −1.45 2.16 | 0.35 |
| B7 | 4.11 | −0.38 −2.29 −3.39 | 0.31 |
| Ag55 | 4.58 | 2.73 0.80 3.59 | 0.67 |
| S24 | 4.65 | 4.48 −0.98 −0.73 | 0.45 |
| Se38 | 4.86 | −3.51 3.34 0.32 | 0.30 |
| B9 | 4.93 | 4.60 −1.46 1.00 | 0.35 |
| Ag59 | 4.94 | 3.35 −3.25 −1.62 | 0.80 |
| Se36 | 5.14 | −3.81 1.65 −3.04 | 0.35 |
| S25 | 5.22 | 0.62 0.35 5.17 | 0.31 |
| Ag50 | 5.77 | −5.38 1.38 1.57 | 0.72 |

VASP's levels round the last filled one were these, in eV.

```
 k-point     1 :       0.2300   -0.2300    0.2500
  band No.  band energies     occupation
    211       4.0598      2.00000
    212       4.0891      2.00000
    213       4.2475      2.00000
    214       4.3153      2.00000
    215       4.6513      2.00000
    216       5.0595      2.00000
    217       6.0936      0.00000
    218       6.3584      0.00000
    219       6.3946      0.00000
    220       6.5280      0.00000
    221       6.6459      0.00000
    222       6.8319      0.00000
```

The mean potential at the atoms differs from the perfect cell's so that −0.143 eV is added to each, and the perfect cell's highest filled level, 4.153 eV, is taken away. The shares are from VASP's projections on the atoms.

| Band | Level (eV) | Filling | Atoms spanned | Largest shares |
|---|---|---|---|---|
| 215 | 0.35 | 1.00 | 9.8 | S29 25%, Ag60 10%, Ag53 9% |
| 216 | 0.76 | 1.00 | 5.4 | S29 33%, Se34 22%, Ag57 14% |
| 217 | 1.80 | 0.00 | 33.1 | B8 8%, Ag50 7%, Ag49 5% |

VASP's potentials at the atoms were these, in eV.

```
       1 -30.3772       2 -30.4589       3 -30.5232       4 -30.3410       5 -30.4049
       6 -30.3164       7 -30.3727       8 -30.6622       9 -30.4153      10 -30.4738
      11 -78.9256      12 -78.9193      13 -90.2702      14 -90.2839      15 -89.8793
      16 -89.7658      17 -90.4001      18 -90.5195      19 -90.4488      20 -90.5610
      21 -90.5706      22 -90.2353      23 -89.6437      24 -90.1363      25 -90.1939
      26 -90.4067      27 -90.4956      28 -90.5591      29 -88.2562      30 -57.6054
      31 -57.7475      32 -57.5619      33 -58.1072      34 -56.8689      35 -57.8533
      36 -57.5297      37 -57.8364      38 -57.3022      39 -58.0516      40 -57.9809
      41 -57.7487      42 -78.6843      43 -78.7863      44 -78.8926      45 -78.9820
      46 -78.8311      47 -78.5896      48 -78.9790      49 -78.6277      50 -78.8714
      51 -78.8352      52 -78.6844      53 -78.5980      54 -78.8962      55 -78.8779
      56 -78.5269      57 -77.9985      58 -78.9067      59 -78.3929      60 -78.6106
      61 -79.2663
```

The point-charge model gives +0.580 eV for the images. Beyond 4.89 Å the 37 far atoms' potentials differ from the model's by −0.178 V, with a scatter of 0.116 V. So E_corr = 0.580 − (−2)(−0.178) = +0.225 eV.

E_defect − E_perfect = −817.8972 − (−821.2556) = 3.358 eV.

With the second sampling of k the same atoms gave this.

```
   1 F= -.81812364E+03 E0= -.81812364E+03  d E =-.304378E-14
```

There the difference is −818.1236 − (−821.4370) = 3.313 eV. The error bar is √(0.045² + 0.232² + 0.002²), which is rounded to 0.24 eV.

Against the pure elements, with E_F = 0, E_f = 3.358 + (0.225) − (−7.878) + (−2)(3.940) = 3.58 ± 0.24 eV. It becomes 3.58 − (−0.30) = 3.88 eV when S-rich and 3.58 − (−0.40) = 3.98 eV when S-poor. The first start shown for this charge has a formation energy lower by 0.009 eV, and that one counts.

##### Its transition levels

Its lowest states cross where E_F = (3.57 − (0.26))/2 = 1.66 eV, from 0 to −2.

#### The S-on-B antisite, on site B4

##### Charge +3

VASP printed this energy after each step of the relaxation, in eV, and then these last iterations.

```
   1 F= -.82976423E+03 E0= -.82976423E+03  d E =-.747068E-13
   1 F= -.83201039E+03 E0= -.83201039E+03  d E =-.832010E+03
   2 F= -.83261230E+03 E0= -.83261230E+03  d E =-.832612E+03
   3 F= -.83273638E+03 E0= -.83273638E+03  d E =-.832736E+03
   4 F= -.83286027E+03 E0= -.83286027E+03  d E =-.832860E+03
   5 F= -.83293035E+03 E0= -.83293035E+03  d E =-.832930E+03
   6 F= -.83296501E+03 E0= -.83296501E+03  d E =-.832965E+03
   7 F= -.83298422E+03 E0= -.83298422E+03  d E =-.832984E+03
   8 F= -.83299534E+03 E0= -.83299534E+03  d E =-.832995E+03
   9 F= -.83300295E+03 E0= -.83300295E+03  d E =-.833003E+03
  10 F= -.83300881E+03 E0= -.83300881E+03  d E =-.833009E+03
  11 F= -.83301541E+03 E0= -.83301541E+03  d E =-.833015E+03
  12 F= -.83302366E+03 E0= -.83302366E+03  d E =-.833024E+03
  13 F= -.83303753E+03 E0= -.83303746E+03  d E =-.833038E+03
  14 F= -.83302174E+03 E0= -.83302171E+03  d E =-.833022E+03
  15 F= -.83305193E+03 E0= -.83305180E+03  d E =-.833052E+03
  16 F= -.83306046E+03 E0= -.83306043E+03  d E =-.833060E+03
  17 F= -.83306944E+03 E0= -.83306941E+03  d E =-.833069E+03
  18 F= -.83306841E+03 E0= -.83306841E+03  d E =-.833068E+03
  19 F= -.83308233E+03 E0= -.83308233E+03  d E =-.833082E+03
  20 F= -.83308591E+03 E0= -.83308591E+03  d E =-.833086E+03
  21 F= -.83308861E+03 E0= -.83308861E+03  d E =-.833089E+03
  22 F= -.83309465E+03 E0= -.83309465E+03  d E =-.833095E+03
  23 F= -.83309563E+03 E0= -.83309563E+03  d E =-.833096E+03
  24 F= -.83309884E+03 E0= -.83309884E+03  d E =-.833099E+03
   1 F= -.83309925E+03 E0= -.83309925E+03  d E =-.693027E-07

       N       E                     dE             d eps       ncg     rms          rms(c)
...
DAV:   2    -0.833116570084E+03    0.23365E+00   -0.13656E+00   456   0.460E+00    0.205E+00
DAV:   3    -0.833098233799E+03    0.18336E-01   -0.37380E-01   472   0.185E+00    0.118E+00
DAV:   4    -0.833096940020E+03    0.12938E-02   -0.13916E-01   520   0.121E+00    0.706E-01
DAV:   5    -0.833099030572E+03   -0.20906E-02   -0.31365E-02   480   0.501E-01    0.441E-01
DAV:   6    -0.833099339766E+03   -0.30919E-03   -0.31765E-03   480   0.155E-01    0.322E-01
DAV:   7    -0.833099249887E+03    0.89879E-04   -0.42140E-04   280   0.556E-02
   1 F= -.83309925E+03 E0= -.83309925E+03  d E =-.693027E-07

  free  energy   TOTEN  =      -833.09924989 eV
  energy  without entropy=     -833.09924982  energy(sigma->0) =     -833.09924985
```

It started from the perfect crystal's positions, slightly shaken. In 26 steps F fell by 3.34 eV, E0 ended at −833.0992 eV, and the largest force ended at 0.038 eV/Å. Its electrons are even in number, and this run had no unpaired spins. The relaxation and the second sampling of k took 23 min of wall time on 16 CPU cores.

Its atoms are B 1 to 9, Al 10 to 11, S 12 to 28, Se 29 to 40 and Ag 41 to 60. These are the relaxed atoms nearest to the defect, and any others that moved far.

| Atom | From the defect (Å) | Offset x, y, z (Å) | Moved (Å) |
|---|---|---|---|
| S20 (the defect's) | 0.00 | 0.00 0.00 0.00 | 0.46 |
| S24 | 1.96 | −0.52 −0.52 −1.82 | 0.75 |
| S22 | 2.33 | 1.63 −1.45 0.80 | 0.20 |
| Se38 | 2.34 | −1.78 −0.25 1.51 | 0.23 |
| Ag60 | 2.64 | 0.67 2.48 0.62 | 0.64 |
| B8 | 3.05 | 1.88 −0.52 2.35 | 0.03 |
| S21 | 3.34 | 2.22 1.27 2.14 | 0.13 |
| Ag52 | 3.38 | −3.03 0.47 −1.43 | 0.30 |
| Ag59 | 3.80 | −3.00 2.11 1.00 | 0.17 |
| Ag55 | 3.84 | 0.41 −3.76 0.67 | 0.29 |
| Ag57 | 3.86 | −0.51 −0.24 3.81 | 0.26 |
| Ag46 | 3.95 | 1.35 2.83 −2.40 | 0.77 |
| Ag58 | 4.02 | −0.66 −3.10 −2.47 | 0.19 |
| Se37 | 4.22 | −2.14 −3.62 −0.35 | 0.18 |
| Ag54 | 4.26 | −1.30 2.39 3.28 | 0.34 |
| Ag45 | 5.24 | 3.02 4.23 0.74 | 0.44 |
| Ag48 | 6.30 | 1.41 5.70 −2.29 | 0.67 |

These pairs are much closer than any of their kind in the perfect crystal: S–S at 1.96 Å, S–S at 2.33 Å and S–Se at 2.34 Å.

VASP's levels round the last filled one were these, in eV.

```
 k-point     1 :       0.2300   -0.2300    0.2500
  band No.  band energies     occupation
    207       3.6927      2.00000
    208       3.7789      2.00000
    209       3.8596      2.00000
    210       4.0671      2.00000
    211       4.0980      2.00000
    212       4.1905      2.00000
    213       4.3331      0.00000
    214       5.2232      0.00000
    215       5.7356      0.00000
    216       6.1150      0.00000
    217       6.3969      0.00000
    218       6.5837      0.00000
```

The mean potential at the atoms differs from the perfect cell's so that −0.023 eV is added to each, and the perfect cell's highest filled level, 4.153 eV, is taken away. The shares are from VASP's projections on the atoms.

| Band | Level (eV) | Filling | Atoms spanned | Largest shares |
|---|---|---|---|---|
| 212 | 0.01 | 1.00 | 21.3 | Ag46 12%, Se31 11%, Se29 7% |
| 213 | 0.16 | 0.00 | 32.2 | Se36 7%, Se31 5%, Se30 5% |
| 214 | 1.05 | 0.00 | 9.5 | S20 21%, S22 18%, Se38 10% |
| 215 | 1.56 | 0.00 | 6.1 | S20 30%, Se38 25%, S24 7% |

The orbital that holds the hole, or part of it, spans 32.2 atoms and lies near the valence band's edge, so the hole has gone to the band. From this start the defect doesn't localise that carrier, so this isn't counted as a charge state of its own. The carrier is taken as free, which leaves out any weaker binding.

##### Charge +2

VASP printed this energy after each step of the relaxation, in eV, and then these last iterations.

```
   1 F= -.82533605E+03 E0= -.82533605E+03  d E =-.126122E-10  mag=     1.0000
   1 F= -.82765062E+03 E0= -.82765062E+03  d E =-.827651E+03  mag=     1.0000
   2 F= -.82833717E+03 E0= -.82833714E+03  d E =-.828337E+03  mag=     0.9992
   3 F= -.82846147E+03 E0= -.82846145E+03  d E =-.828461E+03  mag=     0.9992
   4 F= -.82858121E+03 E0= -.82858119E+03  d E =-.828581E+03  mag=     0.9992
   5 F= -.82865263E+03 E0= -.82865260E+03  d E =-.828653E+03  mag=     0.9989
   6 F= -.82869056E+03 E0= -.82869052E+03  d E =-.828691E+03  mag=     0.9984
   7 F= -.82871496E+03 E0= -.82871491E+03  d E =-.828715E+03  mag=     0.9979
   8 F= -.82872845E+03 E0= -.82872840E+03  d E =-.828728E+03  mag=     0.9978
   9 F= -.82873933E+03 E0= -.82873928E+03  d E =-.828739E+03  mag=     0.9977
  10 F= -.82874917E+03 E0= -.82874912E+03  d E =-.828749E+03  mag=     0.9978
  11 F= -.82876361E+03 E0= -.82876356E+03  d E =-.828764E+03  mag=     0.9982
  12 F= -.82876560E+03 E0= -.82876557E+03  d E =-.828766E+03  mag=     0.9986
  13 F= -.82878495E+03 E0= -.82878491E+03  d E =-.828785E+03  mag=     0.9985
  14 F= -.82879072E+03 E0= -.82879068E+03  d E =-.828791E+03  mag=     0.9985
  15 F= -.82879328E+03 E0= -.82879324E+03  d E =-.828793E+03  mag=     0.9986
  16 F= -.82880149E+03 E0= -.82880145E+03  d E =-.828801E+03  mag=     0.9985
  17 F= -.82880384E+03 E0= -.82880381E+03  d E =-.828804E+03  mag=     0.9985
  18 F= -.82880631E+03 E0= -.82880627E+03  d E =-.828806E+03  mag=     0.9986
  19 F= -.82880787E+03 E0= -.82880784E+03  d E =-.828808E+03  mag=     0.9989
  20 F= -.82880942E+03 E0= -.82880939E+03  d E =-.828809E+03  mag=     0.9990
  21 F= -.82881309E+03 E0= -.82881307E+03  d E =-.828813E+03  mag=     0.9990
  22 F= -.82881575E+03 E0= -.82881572E+03  d E =-.828816E+03  mag=     0.9989
  23 F= -.82881968E+03 E0= -.82881965E+03  d E =-.828820E+03  mag=     0.9987
  24 F= -.82882413E+03 E0= -.82882409E+03  d E =-.828824E+03  mag=     0.9986
  25 F= -.82883086E+03 E0= -.82883082E+03  d E =-.828831E+03  mag=     0.9986
  26 F= -.82884388E+03 E0= -.82884387E+03  d E =-.828844E+03  mag=     0.9994
  27 F= -.82887565E+03 E0= -.82887565E+03  d E =-.828876E+03  mag=     1.0000
  28 F= -.82885843E+03 E0= -.82885843E+03  d E =-.828858E+03  mag=     1.0000
  29 F= -.82888103E+03 E0= -.82888103E+03  d E =-.828881E+03  mag=     1.0000
  30 F= -.82893454E+03 E0= -.82893454E+03  d E =-.828935E+03  mag=     1.0000
  31 F= -.82898279E+03 E0= -.82898279E+03  d E =-.828983E+03  mag=     1.0000
  32 F= -.82897957E+03 E0= -.82897957E+03  d E =-.828980E+03  mag=     1.0000
  33 F= -.82903532E+03 E0= -.82903532E+03  d E =-.829035E+03  mag=     1.0000
  34 F= -.82905398E+03 E0= -.82905398E+03  d E =-.829054E+03  mag=     1.0000
  35 F= -.82906398E+03 E0= -.82906398E+03  d E =-.829064E+03  mag=     1.0000
  36 F= -.82907779E+03 E0= -.82907779E+03  d E =-.829078E+03  mag=     1.0000
  37 F= -.82908015E+03 E0= -.82908015E+03  d E =-.829080E+03  mag=     1.0000
  38 F= -.82908461E+03 E0= -.82908461E+03  d E =-.829085E+03  mag=     1.0000
  39 F= -.82908672E+03 E0= -.82908672E+03  d E =-.829087E+03  mag=     1.0000
   1 F= -.82908792E+03 E0= -.82908792E+03  d E =-.105996E-11  mag=     1.0000

       N       E                     dE             d eps       ncg     rms          rms(c)
...
DAV:   3    -0.829078032342E+03    0.24021E-01   -0.26827E-01   968   0.110E+00    0.106E+00
DAV:   4    -0.829087379522E+03   -0.93472E-02   -0.74565E-02  1104   0.565E-01    0.657E-01
DAV:   5    -0.829088110900E+03   -0.73138E-03   -0.60340E-03   992   0.262E-01    0.409E-01
DAV:   6    -0.829088077207E+03    0.33693E-04   -0.12604E-03  1024   0.764E-02    0.210E-01
DAV:   7    -0.829087927065E+03    0.15014E-03   -0.51183E-04   752   0.506E-02    0.681E-02
DAV:   8    -0.829087923981E+03    0.30838E-05   -0.16329E-04   520   0.312E-02
   1 F= -.82908792E+03 E0= -.82908792E+03  d E =-.105996E-11  mag=     1.0000

  free  energy   TOTEN  =      -829.08792398 eV
  energy  without entropy=     -829.08792398  energy(sigma->0) =     -829.08792398
```

It started from the perfect crystal's positions, slightly shaken. In 41 steps F fell by 3.75 eV, E0 ended at −829.0879 eV, and the largest force ended at 0.056 eV/Å. The cell's moment is 1.00 μB. The relaxation and the second sampling of k took 68 min of wall time on 16 CPU cores.

Its atoms are B 1 to 9, Al 10 to 11, S 12 to 28, Se 29 to 40 and Ag 41 to 60. These are the relaxed atoms nearest to the defect, and any others that moved far or hold much spin, with the moments that VASP found in their spheres.

| Atom | From the defect (Å) | Offset x, y, z (Å) | Moved (Å) | Moment (μB) |
|---|---|---|---|---|
| S20 (the defect's) | 0.00 | 0.00 0.00 0.00 | 0.39 | 0.04 |
| S24 | 2.01 | −0.66 −0.27 −1.88 | 0.97 | 0.12 |
| Se38 | 2.32 | −1.81 0.00 1.45 | 0.33 | 0.01 |
| Ag60 | 2.50 | 0.51 2.43 0.30 | 0.27 | 0.02 |
| S22 | 3.34 | 2.68 −1.52 1.29 | 1.37 | 0.01 |
| B8 | 3.43 | 2.23 −0.31 2.58 | 0.45 | 0.00 |
| Ag55 | 3.47 | 0.64 −3.31 0.84 | 0.11 | 0.00 |
| S21 | 3.48 | 2.25 1.48 2.19 | 0.26 | 0.01 |
| Ag52 | 3.51 | −2.97 0.91 −1.64 | 0.31 | 0.01 |
| Ag57 | 3.86 | −0.65 −0.17 3.80 | 0.40 | 0.01 |
| Se37 | 3.88 | −2.03 −3.29 −0.32 | 0.07 | 0.09 |
| Ag58 | 3.92 | −0.96 −2.71 −2.67 | 0.52 | 0.10 |
| Ag59 | 4.01 | −3.31 2.11 0.83 | 0.56 | 0.00 |
| Ag54 | 4.08 | −1.53 2.33 2.98 | 0.57 | 0.01 |
| Ag53 | 4.14 | −1.73 −2.54 2.77 | 0.36 | 0.02 |
| Ag46 | 4.18 | 1.45 2.88 −2.66 | 0.56 | 0.00 |
| S17 | 4.71 | 1.84 −0.87 4.25 | 0.31 | 0.00 |
| Se40 | 5.36 | −1.13 −1.43 −5.04 | 0.47 | 0.04 |
| Se30 | 5.44 | 3.54 −3.11 2.72 | 0.32 | 0.01 |
| Ag48 | 6.30 | 1.33 5.78 −2.12 | 0.44 | 0.00 |

These pairs are much closer than any of their kind in the perfect crystal: S–S at 2.01 Å, Se–S at 2.30 Å and S–Se at 2.32 Å.

VASP's levels round the last filled one were these, in eV.

```
 spin component 1
 k-point     1 :       0.2300   -0.2300    0.2500
  band No.  band energies     occupation
    208       3.8516      1.00000
    209       3.8988      1.00000
    210       3.9984      1.00000
    211       4.0692      1.00000
    212       4.1837      1.00000
    213       4.3786      1.00000
    214       5.4498      0.00000
    215       5.8887      0.00000
    216       6.1678      0.00000
    217       6.4186      0.00000
    218       6.5678      0.00000
    219       6.6221      0.00000
 spin component 2
 k-point     1 :       0.2300   -0.2300    0.2500
  band No.  band energies     occupation
    207       3.7466      1.00000
    208       3.8881      1.00000
    209       3.9381      1.00000
    210       4.0432      1.00000
    211       4.0899      1.00000
    212       4.2164      1.00000
    213       4.5778      0.00000
    214       5.4868      0.00000
    215       5.9078      0.00000
    216       6.1805      0.00000
    217       6.4288      0.00000
    218       6.5767      0.00000
```

The mean potential at the atoms differs from the perfect cell's so that −0.044 eV is added to each, and the perfect cell's highest filled level, 4.153 eV, is taken away. The shares are from VASP's projections on the atoms.

| Spin | Band | Level (eV) | Filling | Atoms spanned | Largest shares |
|---|---|---|---|---|---|
| up | 213 | 0.18 | 1.00 | 21.9 | Ag58 10%, S24 9%, Se37 8% |
| up | 214 | 1.25 | 0.00 | 8.9 | Se30 24%, S22 20%, Ag54 8% |
| up | 215 | 1.69 | 0.00 | 7.1 | Se38 26%, S20 25%, S24 6% |
| down | 212 | 0.02 | 1.00 | 22.3 | Ag46 9%, Se31 8%, Se29 7% |
| down | 213 | 0.38 | 0.00 | 15.6 | Ag58 15%, S24 13%, Se37 10% |
| down | 214 | 1.29 | 0.00 | 9.3 | Se30 23%, S22 19%, Ag54 8% |

VASP's potentials at the atoms were these, in eV.

```
       1 -30.4889       2 -30.3651       3 -30.6237       4 -30.2833       5 -30.4809
       6 -30.2887       7 -30.4641       8 -30.5987       9 -30.5511      10 -79.0317
      11 -79.0525      12 -90.7226      13 -90.3092      14 -89.8738      15 -89.9409
      16 -90.2169      17 -90.4191      18 -90.3795      19 -90.5563      20 -91.5320
      21 -90.5938      22 -90.8071      23 -89.9483      24 -90.5541      25 -90.2220
      26 -90.4124      27 -90.6158      28 -90.5981      29 -57.5527      30 -59.1277
      31 -57.4580      32 -58.0460      33 -57.8905      34 -57.8219      35 -57.6496
      36 -57.7419      37 -57.5974      38 -58.8356      39 -57.7965      40 -58.0550
      41 -78.5414      42 -78.4686      43 -78.9517      44 -78.6466      45 -78.5726
      46 -78.4192      47 -78.8824      48 -78.4326      49 -78.6919      50 -79.0396
      51 -78.8412      52 -78.7054      53 -78.9438      54 -79.1383      55 -78.6382
      56 -78.5298      57 -78.9002      58 -78.8970      59 -79.0605      60 -78.8423
```

The point-charge model gives +0.580 eV for the images. Beyond 4.89 Å the 39 far atoms' potentials differ from the model's by +0.024 V, with a scatter of 0.233 V. So E_corr = 0.580 − (+2)(0.024) = +0.533 eV.

E_defect − E_perfect = −829.0879 − (−821.2556) = −7.832 eV.

With the second sampling of k the same atoms gave this.

```
   1 F= -.82906094E+03 E0= -.82906094E+03  d E =-.492639E-23  mag=     1.0001
```

There the difference is −829.0609 − (−821.4370) = −7.624 eV. The error bar is √(0.208² + 0.466² + 0.002²), which is rounded to 0.51 eV.

Against the pure elements, with E_F = 0, E_f = −7.832 + (0.533) + (−7.321) − (−7.878) + (+2)(3.940) = 1.14 ± 0.51 eV. It becomes 1.14 + (−0.61) − (−0.30) = 0.82 eV when S-rich and 1.14 + (−0.45) − (−0.40) = 1.09 eV when S-poor.

##### Charge +1

VASP printed this energy after each step of the relaxation, in eV, and then these last iterations.

```
   1 F= -.82068904E+03 E0= -.82068904E+03  d E =-.277495E-32
   1 F= -.82318543E+03 E0= -.82318543E+03  d E =-.823185E+03
   2 F= -.82398095E+03 E0= -.82398095E+03  d E =-.823981E+03
   3 F= -.82410710E+03 E0= -.82410710E+03  d E =-.824107E+03
   4 F= -.82424010E+03 E0= -.82424010E+03  d E =-.824240E+03
   5 F= -.82431299E+03 E0= -.82431299E+03  d E =-.824313E+03
   6 F= -.82436808E+03 E0= -.82436808E+03  d E =-.824368E+03
   7 F= -.82440620E+03 E0= -.82440620E+03  d E =-.824406E+03
   8 F= -.82443272E+03 E0= -.82443272E+03  d E =-.824433E+03
   9 F= -.82444985E+03 E0= -.82444985E+03  d E =-.824450E+03
  10 F= -.82446594E+03 E0= -.82446594E+03  d E =-.824466E+03
  11 F= -.82448042E+03 E0= -.82448042E+03  d E =-.824480E+03
  12 F= -.82449419E+03 E0= -.82449419E+03  d E =-.824494E+03
  13 F= -.82449866E+03 E0= -.82449866E+03  d E =-.824499E+03
  14 F= -.82450471E+03 E0= -.82450471E+03  d E =-.824505E+03
  15 F= -.82450495E+03 E0= -.82450495E+03  d E =-.824505E+03
  16 F= -.82450993E+03 E0= -.82450993E+03  d E =-.824510E+03
  17 F= -.82451279E+03 E0= -.82451279E+03  d E =-.824513E+03
  18 F= -.82451528E+03 E0= -.82451528E+03  d E =-.824515E+03
  19 F= -.82451999E+03 E0= -.82451999E+03  d E =-.824520E+03
  20 F= -.82452027E+03 E0= -.82452027E+03  d E =-.824520E+03
  21 F= -.82452606E+03 E0= -.82452606E+03  d E =-.824526E+03
  22 F= -.82452804E+03 E0= -.82452804E+03  d E =-.824528E+03
  23 F= -.82452996E+03 E0= -.82452996E+03  d E =-.824530E+03
  24 F= -.82453247E+03 E0= -.82453247E+03  d E =-.824532E+03
   1 F= -.82453374E+03 E0= -.82453374E+03  d E =-.749039E-24
   1 F= -.82451839E+03 E0= -.82451839E+03  d E =-.276254E-23
   1 F= -.82453537E+03 E0= -.82453537E+03  d E =-.771101E-24
   1 F= -.82453516E+03 E0= -.82453516E+03  d E =-.485307E-24

       N       E                     dE             d eps       ncg     rms          rms(c)
...
DAV:   4    -0.824534833463E+03   -0.63173E-01   -0.62015E-01   520   0.215E+00    0.240E+00
DAV:   5    -0.824540869766E+03   -0.60363E-02   -0.10810E-01   488   0.121E+00    0.107E+00
DAV:   6    -0.824536708784E+03    0.41610E-02   -0.12958E-02   528   0.275E-01    0.747E-01
DAV:   7    -0.824535109364E+03    0.15994E-02   -0.14192E-02   504   0.316E-01    0.252E-01
DAV:   8    -0.824535247061E+03   -0.13770E-03   -0.26566E-03   480   0.123E-01    0.141E-01
DAV:   9    -0.824535161187E+03    0.85874E-04   -0.44373E-04   352   0.644E-02
   1 F= -.82453516E+03 E0= -.82453516E+03  d E =-.485307E-24

  free  energy   TOTEN  =      -824.53516119 eV
  energy  without entropy=     -824.53516119  energy(sigma->0) =     -824.53516119
```

It started from the perfect crystal's positions, slightly shaken. In 29 steps F fell by 3.85 eV, E0 ended at −824.5352 eV, and the largest force ended at 0.058 eV/Å. Its electrons are even in number, and this run had no unpaired spins. The relaxation and the second sampling of k took 26 min of wall time on 16 CPU cores.

Its atoms are B 1 to 9, Al 10 to 11, S 12 to 28, Se 29 to 40 and Ag 41 to 60. These are the relaxed atoms nearest to the defect, and any others that moved far.

| Atom | From the defect (Å) | Offset x, y, z (Å) | Moved (Å) |
|---|---|---|---|
| S20 (the defect's) | 0.00 | 0.00 0.00 0.00 | 0.57 |
| S24 | 1.97 | −0.65 −0.53 −1.78 | 0.85 |
| Se38 | 2.33 | −1.76 −0.24 1.51 | 0.22 |
| Ag60 | 2.54 | 0.53 2.40 0.66 | 0.50 |
| S22 | 2.76 | 1.95 −1.63 1.06 | 0.65 |
| B8 | 3.24 | 1.93 −0.59 2.53 | 0.21 |
| S21 | 3.35 | 2.14 1.23 2.27 | 0.16 |
| Ag52 | 3.48 | −3.21 0.48 −1.26 | 0.38 |
| Ag55 | 3.77 | 0.36 −3.66 0.82 | 0.25 |
| Ag59 | 3.90 | −3.03 2.20 1.07 | 0.18 |
| Ag46 | 3.91 | 1.36 2.58 −2.60 | 0.58 |
| Ag57 | 3.93 | −0.60 −0.41 3.86 | 0.26 |
| Ag58 | 4.00 | −0.65 −3.12 −2.41 | 0.17 |
| S14 | 4.15 | 3.20 −1.56 −2.12 | 0.06 |
| Ag48 | 6.01 | 1.28 5.46 −2.15 | 0.43 |

These pairs are much closer than any of their kind in the perfect crystal: S–S at 1.97 Å and S–Se at 2.33 Å.

VASP's levels round the last filled one were these, in eV.

```
 k-point     1 :       0.2300   -0.2300    0.2500
  band No.  band energies     occupation
    208       3.8067      2.00000
    209       3.8581      2.00000
    210       4.0430      2.00000
    211       4.1325      2.00000
    212       4.1788      2.00000
    213       4.2898      2.00000
    214       4.9771      0.00000
    215       5.7866      0.00000
    216       6.0648      0.00000
    217       6.3720      0.00000
    218       6.5202      0.00000
    219       6.6036      0.00000
```

The mean potential at the atoms differs from the perfect cell's so that −0.079 eV is added to each, and the perfect cell's highest filled level, 4.153 eV, is taken away. The shares are from VASP's projections on the atoms.

| Band | Level (eV) | Filling | Atoms spanned | Largest shares |
|---|---|---|---|---|
| 213 | 0.06 | 1.00 | 31.3 | Se36 7%, Se35 5%, Se37 5% |
| 214 | 0.75 | 0.00 | 10.8 | S22 20%, Se30 13%, S20 13% |
| 215 | 1.56 | 0.00 | 5.5 | Se38 30%, S20 29%, S24 7% |

VASP's potentials at the atoms were these, in eV.

```
       1 -30.3160       2 -30.3578       3 -30.6446       4 -30.3328       5 -30.4284
       6 -30.2430       7 -30.4745       8 -30.4711       9 -30.4989      10 -79.0821
      11 -79.0996      12 -90.6314      13 -90.4108      14 -89.9183      15 -89.9806
      16 -90.2196      17 -90.3298      18 -90.3999      19 -90.4208      20 -91.9864
      21 -90.6528      22 -90.2500      23 -90.0564      24 -90.6196      25 -90.2151
      26 -90.4465      27 -90.5521      28 -90.3850      29 -57.6268      30 -58.3233
      31 -57.4183      32 -58.0910      33 -57.8977      34 -57.8429      35 -57.4907
      36 -57.6579      37 -57.4640      38 -58.7399      39 -57.8412      40 -58.0823
      41 -78.5131      42 -78.4996      43 -78.7963      44 -78.7146      45 -78.6218
      46 -78.4574      47 -78.9515      48 -78.4966      49 -78.7255      50 -79.0945
      51 -78.9387      52 -78.7372      53 -78.8129      54 -79.0956      55 -78.6324
      56 -78.5102      57 -78.9955      58 -78.5992      59 -78.9258      60 -79.0460
```

The point-charge model gives +0.145 eV for the images. Beyond 4.89 Å the 36 far atoms' potentials differ from the model's by −0.054 V, with a scatter of 0.116 V. So E_corr = 0.145 − (+1)(−0.054) = +0.199 eV.

E_defect − E_perfect = −824.5352 − (−821.2556) = −3.280 eV.

With the second sampling of k the same atoms gave this.

```
   1 F= -.82420073E+03 E0= -.82420073E+03  d E =-.513909E-11
```

There the difference is −824.2007 − (−821.4370) = −2.764 eV. The error bar is √(0.516² + 0.116² + 0.004²), which is rounded to 0.53 eV.

Against the pure elements, with E_F = 0, E_f = −3.280 + (0.199) + (−7.321) − (−7.878) + (+1)(3.940) = 1.42 ± 0.53 eV. It becomes 1.42 + (−0.61) − (−0.30) = 1.10 eV when S-rich and 1.42 + (−0.45) − (−0.40) = 1.37 eV when S-poor.

##### Charge 0

VASP printed this energy after each step of the relaxation, in eV, and then these last iterations.

```
   1 F= -.81955723E+03 E0= -.81955723E+03  d E =-.651663E-19  mag=     1.0000
   1 F= -.81965310E+03 E0= -.81965310E+03  d E =-.819653E+03  mag=     1.0000
   2 F= -.81968232E+03 E0= -.81968232E+03  d E =-.819682E+03  mag=     1.0000
   3 F= -.81969906E+03 E0= -.81969906E+03  d E =-.819699E+03  mag=     1.0000
   4 F= -.81970922E+03 E0= -.81970922E+03  d E =-.819709E+03  mag=     1.0000
   5 F= -.81972252E+03 E0= -.81972252E+03  d E =-.819723E+03  mag=     1.0000
   6 F= -.81973749E+03 E0= -.81973749E+03  d E =-.819737E+03  mag=     1.0000
   7 F= -.81974613E+03 E0= -.81974613E+03  d E =-.819746E+03  mag=     1.0000
   8 F= -.81974651E+03 E0= -.81974651E+03  d E =-.819747E+03  mag=     1.0000
   9 F= -.81975040E+03 E0= -.81975040E+03  d E =-.819750E+03  mag=     1.0000
  10 F= -.81974714E+03 E0= -.81974714E+03  d E =-.819747E+03  mag=     1.0000
  11 F= -.81975181E+03 E0= -.81975181E+03  d E =-.819752E+03  mag=     1.0000
  12 F= -.81974990E+03 E0= -.81974990E+03  d E =-.819750E+03  mag=     1.0000
  13 F= -.81975279E+03 E0= -.81975279E+03  d E =-.819753E+03  mag=     1.0000
   1 F= -.81975274E+03 E0= -.81975274E+03  d E =-.311294E-18  mag=     1.0000

       N       E                     dE             d eps       ncg     rms          rms(c)
...
DAV:   2    -0.819767711834E+03    0.13005E+00   -0.62261E-01   936   0.297E+00    0.129E+00
DAV:   3    -0.819749734171E+03    0.17978E-01   -0.15393E-01   960   0.102E+00    0.746E-01
DAV:   4    -0.819752420138E+03   -0.26860E-02   -0.62763E-02  1088   0.605E-01    0.417E-01
DAV:   5    -0.819753040084E+03   -0.61995E-03   -0.90459E-03   992   0.271E-01    0.323E-01
DAV:   6    -0.819752851624E+03    0.18846E-03   -0.10425E-03   976   0.860E-02    0.203E-01
DAV:   7    -0.819752739061E+03    0.11256E-03   -0.47613E-04   744   0.612E-02
   1 F= -.81975274E+03 E0= -.81975274E+03  d E =-.311294E-18  mag=     1.0000

  free  energy   TOTEN  =      -819.75273906 eV
  energy  without entropy=     -819.75273906  energy(sigma->0) =     -819.75273906
```

It started from PET-MAD's structure, slightly shaken. In 15 steps F fell by 0.20 eV, E0 ended at −819.7527 eV, and the largest force ended at 0.029 eV/Å. The cell's moment is 1.00 μB. The relaxation and the second sampling of k took 25 min of wall time on 16 CPU cores.

Its atoms are B 1 to 9, Al 10 to 11, S 12 to 28, Se 29 to 40 and Ag 41 to 60. These are the relaxed atoms nearest to the defect, and any others that moved far or hold much spin, with the moments that VASP found in their spheres.

| Atom | From the defect (Å) | Offset x, y, z (Å) | Moved (Å) | Moment (μB) |
|---|---|---|---|---|
| S20 (the defect's) | 0.00 | 0.00 0.00 0.00 | 0.52 | 0.11 |
| S24 | 1.99 | −0.59 −0.46 −1.85 | 0.85 | 0.08 |
| Se38 | 2.30 | −1.71 −0.30 1.51 | 0.33 | 0.02 |
| Ag60 | 2.49 | 0.72 2.33 0.53 | 0.42 | 0.01 |
| S22 | 2.96 | 2.43 −1.47 0.81 | 0.76 | 0.17 |
| B8 | 3.34 | 2.30 −0.61 2.34 | 0.32 | 0.00 |
| Ag52 | 3.39 | −2.99 0.58 −1.48 | 0.40 | 0.01 |
| S21 | 3.47 | 2.40 1.25 2.18 | 0.15 | 0.01 |
| Ag55 | 3.60 | 0.84 −3.43 0.70 | 0.35 | 0.00 |
| Ag59 | 3.77 | −2.91 2.21 0.93 | 0.29 | 0.01 |
| Ag57 | 3.80 | −0.26 −0.54 3.75 | 0.26 | 0.01 |
| Ag54 | 3.96 | −1.34 1.90 3.21 | 0.32 | 0.03 |
| Ag58 | 3.96 | −0.37 −3.04 −2.51 | 0.09 | 0.03 |
| Ag46 | 4.03 | 1.61 2.56 −2.67 | 0.56 | 0.00 |
| Ag53 | 4.14 | −1.49 −2.81 2.65 | 0.34 | 0.00 |
| Ag48 | 6.13 | 1.54 5.46 −2.31 | 0.43 | 0.00 |

These pairs are much closer than any of their kind in the perfect crystal: S–S at 1.99 Å and S–Se at 2.30 Å.

VASP's levels round the last filled one were these, in eV.

```
 spin component 1
 k-point     1 :       0.2300   -0.2300    0.2500
  band No.  band energies     occupation
    209       3.8663      1.00000
    210       4.0298      1.00000
    211       4.1181      1.00000
    212       4.1483      1.00000
    213       4.2608      1.00000
    214       4.6521      1.00000
    215       5.9250      0.00000
    216       6.1021      0.00000
    217       6.3331      0.00000
    218       6.4605      0.00000
    219       6.6170      0.00000
    220       6.7382      0.00000
 spin component 2
 k-point     1 :       0.2300   -0.2300    0.2500
  band No.  band energies     occupation
    208       3.8505      1.00000
    209       3.9108      1.00000
    210       4.0440      1.00000
    211       4.1456      1.00000
    212       4.1811      1.00000
    213       4.3560      1.00000
    214       4.9872      0.00000
    215       5.9585      0.00000
    216       6.1452      0.00000
    217       6.3388      0.00000
    218       6.4705      0.00000
    219       6.6315      0.00000
```

The mean potential at the atoms differs from the perfect cell's so that −0.096 eV is added to each, and the perfect cell's highest filled level, 4.153 eV, is taken away. The shares are from VASP's projections on the atoms.

| Spin | Band | Level (eV) | Filling | Atoms spanned | Largest shares |
|---|---|---|---|---|---|
| up | 214 | 0.40 | 1.00 | 14.5 | S22 12%, S20 12%, S24 11% |
| up | 215 | 1.68 | 0.00 | 13.4 | Se38 18%, S20 17%, S24 4% |
| down | 213 | 0.11 | 1.00 | 27.1 | Se30 9%, S22 9%, S24 5% |
| down | 214 | 0.74 | 0.00 | 11.6 | S22 18%, S20 13%, Se30 12% |

E_defect − E_perfect = −819.7527 − (−821.2556) = 1.503 eV.

With the second sampling of k the same atoms gave this.

```
   1 F= -.81968399E+03 E0= -.81968399E+03  d E =-.187800E-13  mag=     1.0000
```

There the difference is −819.6840 − (−821.4370) = 1.753 eV. The error bar is √(0.250² + 0.001²), which is rounded to 0.25 eV.

Against the pure elements, with E_F = 0, E_f = 1.503 + (−7.321) − (−7.878) = 2.06 ± 0.25 eV. It becomes 2.06 + (−0.61) − (−0.30) = 1.74 eV when S-rich and 2.06 + (−0.45) − (−0.40) = 2.01 eV when S-poor.

##### Charge −1

VASP printed this energy after each step of the relaxation, in eV, and then these last iterations.

```
   1 F= -.80928336E+03 E0= -.80928336E+03  d E =-.439159E-15
   1 F= -.81252872E+03 E0= -.81252872E+03  d E =-.812529E+03
   2 F= -.81398392E+03 E0= -.81398392E+03  d E =-.813984E+03
   3 F= -.81457519E+03 E0= -.81457519E+03  d E =-.814575E+03
   4 F= -.81475473E+03 E0= -.81475473E+03  d E =-.814755E+03
   5 F= -.81481954E+03 E0= -.81481954E+03  d E =-.814820E+03
   6 F= -.81485654E+03 E0= -.81485654E+03  d E =-.814857E+03
   7 F= -.81487567E+03 E0= -.81487567E+03  d E =-.814876E+03
   8 F= -.81489310E+03 E0= -.81489310E+03  d E =-.814893E+03
   9 F= -.81491040E+03 E0= -.81491040E+03  d E =-.814910E+03
  10 F= -.81493288E+03 E0= -.81493288E+03  d E =-.814933E+03
  11 F= -.81496802E+03 E0= -.81496802E+03  d E =-.814968E+03
  12 F= -.81501472E+03 E0= -.81501472E+03  d E =-.815015E+03
  13 F= -.81506606E+03 E0= -.81506606E+03  d E =-.815066E+03
  14 F= -.81507964E+03 E0= -.81507964E+03  d E =-.815080E+03
  15 F= -.81512281E+03 E0= -.81512281E+03  d E =-.815123E+03
  16 F= -.81514406E+03 E0= -.81514406E+03  d E =-.815144E+03
  17 F= -.81516433E+03 E0= -.81516433E+03  d E =-.815164E+03
  18 F= -.81517941E+03 E0= -.81517941E+03  d E =-.815179E+03
  19 F= -.81519178E+03 E0= -.81519178E+03  d E =-.815192E+03
  20 F= -.81519987E+03 E0= -.81519987E+03  d E =-.815200E+03
  21 F= -.81520480E+03 E0= -.81520480E+03  d E =-.815205E+03
  22 F= -.81520500E+03 E0= -.81520500E+03  d E =-.815205E+03
  23 F= -.81520812E+03 E0= -.81520812E+03  d E =-.815208E+03
  24 F= -.81518672E+03 E0= -.81518672E+03  d E =-.815187E+03
  25 F= -.81521005E+03 E0= -.81521005E+03  d E =-.815210E+03
  26 F= -.81521082E+03 E0= -.81521082E+03  d E =-.815211E+03
   1 F= -.81521249E+03 E0= -.81521249E+03  d E =-.151386E-17
   1 F= -.81520267E+03 E0= -.81520267E+03  d E =-.307162E-17
   1 F= -.81521130E+03 E0= -.81521130E+03  d E =-.715028E-18
   1 F= -.81504463E+03 E0= -.81504463E+03  d E =-.105352E-18
   1 F= -.81521247E+03 E0= -.81521247E+03  d E =-.725165E-18

       N       E                     dE             d eps       ncg     rms          rms(c)
DAV:   1    -0.815212466354E+03   -0.81521E+03   -0.91031E-05   264   0.222E-02    0.126E-02
DAV:   2    -0.815212467989E+03   -0.16345E-05   -0.17839E-05   264   0.897E-03    0.109E-02
DAV:   3    -0.815212468478E+03   -0.48946E-06   -0.55202E-06   240   0.412E-03
   1 F= -.81521247E+03 E0= -.81521247E+03  d E =-.725165E-18

  free  energy   TOTEN  =      -815.21246848 eV
  energy  without entropy=     -815.21246848  energy(sigma->0) =     -815.21246848
```

It started from the perfect crystal's positions, slightly shaken. In 32 steps F fell by 5.93 eV, E0 ended at −815.2125 eV, and the largest force ended at 0.038 eV/Å. Its electrons are even in number, and this run had no unpaired spins. The relaxation and the second sampling of k took 20 min of wall time on 16 CPU cores.

Its atoms are B 1 to 9, Al 10 to 11, S 12 to 28, Se 29 to 40 and Ag 41 to 60. These are the relaxed atoms nearest to the defect, and any others that moved far.

| Atom | From the defect (Å) | Offset x, y, z (Å) | Moved (Å) |
|---|---|---|---|
| S20 (the defect's) | 0.00 | 0.00 0.00 0.00 | 0.59 |
| S24 | 2.05 | −0.21 −0.10 −2.04 | 1.05 |
| S22 | 2.24 | 1.84 −0.96 0.83 | 0.75 |
| Ag60 | 2.50 | −0.09 2.46 0.47 | 0.02 |
| Ag52 | 2.85 | −2.65 −0.33 −1.00 | 1.43 |
| B8 | 2.96 | 1.71 −0.07 2.41 | 0.30 |
| Se38 | 3.33 | −2.85 0.10 1.72 | 0.88 |
| S21 | 3.40 | 1.86 1.75 2.25 | 0.19 |
| Ag57 | 3.59 | −0.89 −0.09 3.48 | 0.59 |
| Ag55 | 3.60 | 0.70 −3.39 0.97 | 0.46 |
| Ag59 | 3.79 | −3.08 2.20 0.24 | 0.90 |
| Ag58 | 3.80 | −0.81 −2.63 −2.62 | 0.31 |
| Ag53 | 3.80 | −1.92 −2.41 2.23 | 0.86 |
| Ag46 | 3.86 | 0.94 2.73 −2.56 | 0.29 |
| S14 | 4.15 | 3.27 −1.12 −2.30 | 0.37 |
| Ag54 | 4.25 | −2.03 2.37 2.89 | 0.69 |
| Ag51 | 4.56 | −2.34 0.74 −3.84 | 0.47 |
| Se33 | 4.67 | 1.23 −4.30 −1.36 | 0.34 |
| Se40 | 5.41 | −0.02 2.29 4.90 | 0.44 |
| Ag43 | 6.76 | 5.29 −2.12 3.62 | 0.56 |

These pairs are much closer than any of their kind in the perfect crystal: S–S at 2.05 Å and S–S at 2.24 Å.

VASP's levels round the last filled one were these, in eV.

```
 k-point     1 :       0.2300   -0.2300    0.2500
  band No.  band energies     occupation
    209       3.9581      2.00000
    210       4.0459      2.00000
    211       4.1256      2.00000
    212       4.2207      2.00000
    213       4.2596      2.00000
    214       4.4449      2.00000
    215       5.7063      0.00000
    216       6.1307      0.00000
    217       6.3131      0.00000
    218       6.4763      0.00000
    219       6.6794      0.00000
    220       6.7109      0.00000
```

The mean potential at the atoms differs from the perfect cell's so that −0.106 eV is added to each, and the perfect cell's highest filled level, 4.153 eV, is taken away. The shares are from VASP's projections on the atoms.

| Band | Level (eV) | Filling | Atoms spanned | Largest shares |
|---|---|---|---|---|
| 214 | 0.19 | 1.00 | 15.9 | S24 15%, S20 13%, Ag58 10% |
| 215 | 1.45 | 0.00 | 10 | S20 22%, S22 15%, B8 11% |

VASP's potentials at the atoms were these, in eV.

```
       1 -30.3681       2 -30.4682       3 -30.6859       4 -30.4265       5 -30.4832
       6 -30.3398       7 -30.5472       8 -30.6763       9 -30.4414      10 -79.1151
      11 -79.1200      12 -90.4690      13 -90.3996      14 -89.9545      15 -90.0146
      16 -90.3731      17 -90.5248      18 -90.4536      19 -90.4108      20 -91.2274
      21 -90.5757      22 -90.6187      23 -90.1660      24 -90.2641      25 -90.1639
      26 -90.4378      27 -90.5663      28 -90.5737      29 -57.7151      30 -57.5425
      31 -57.5571      32 -58.0608      33 -57.7132      34 -57.9503      35 -57.3634
      36 -57.6114      37 -57.5315      38 -57.6036      39 -57.9497      40 -57.6292
      41 -78.5210      42 -78.6926      43 -78.6738      44 -78.8511      45 -78.6395
      46 -78.5135      47 -78.9669      48 -78.6094      49 -78.8275      50 -79.1863
      51 -78.7009      52 -78.7929      53 -78.7630      54 -78.7159      55 -78.6452
      56 -78.4930      57 -78.8580      58 -78.2766      59 -78.8941      60 -78.9631
```

The point-charge model gives +0.145 eV for the images. Beyond 4.89 Å the 35 far atoms' potentials differ from the model's by −0.164 V, with a scatter of 0.096 V. So E_corr = 0.145 − (−1)(−0.164) = −0.019 eV.

E_defect − E_perfect = −815.2125 − (−821.2556) = 6.043 eV.

With the second sampling of k the same atoms gave this.

```
   1 F= -.81521739E+03 E0= -.81521739E+03  d E =-.585538E-12
```

There the difference is −815.2174 − (−821.4370) = 6.220 eV. The error bar is √(0.176² + 0.096² + 0.001²), which is rounded to 0.20 eV.

Against the pure elements, with E_F = 0, E_f = 6.043 + (−0.019) + (−7.321) − (−7.878) + (−1)(3.940) = 2.64 ± 0.20 eV. It becomes 2.64 + (−0.61) − (−0.30) = 2.32 eV when S-rich and 2.64 + (−0.45) − (−0.40) = 2.59 eV when S-poor.

##### Its transition levels

Its lowest states cross where E_F = (1.42 − (1.14))/1 = 0.28 eV, from +2 to +1 and E_F = (2.64 − (1.42))/2 = 0.61 eV, from +1 to −1.

#### The S-on-Se antisite, on site Se2

##### Charge 0

VASP printed this energy after each step of the relaxation, in eV, and then these last iterations.

```
   1 F= -.81516596E+03 E0= -.81516596E+03  d E =-.695866E-18
   1 F= -.81520252E+03 E0= -.81520252E+03  d E =-.815203E+03
   2 F= -.81522408E+03 E0= -.81522408E+03  d E =-.815224E+03
   3 F= -.81522768E+03 E0= -.81522768E+03  d E =-.815228E+03
   4 F= -.81523036E+03 E0= -.81523036E+03  d E =-.815230E+03
   5 F= -.81523081E+03 E0= -.81523081E+03  d E =-.815231E+03
   6 F= -.81523282E+03 E0= -.81523282E+03  d E =-.815233E+03
   7 F= -.81523369E+03 E0= -.81523369E+03  d E =-.815234E+03
   8 F= -.81523444E+03 E0= -.81523444E+03  d E =-.815234E+03
   9 F= -.81523459E+03 E0= -.81523459E+03  d E =-.815235E+03
   1 F= -.81523436E+03 E0= -.81523436E+03  d E =-.218731E-18

       N       E                     dE             d eps       ncg     rms          rms(c)
DAV:   1    -0.815314586796E+03   -0.81531E+03   -0.14241E+01   456   0.743E+00    0.276E+00
DAV:   2    -0.815227432683E+03    0.87154E-01   -0.40487E-01   456   0.193E+00    0.122E+00
DAV:   3    -0.815229399335E+03   -0.19667E-02   -0.86615E-02   472   0.650E-01    0.635E-01
DAV:   4    -0.815234127692E+03   -0.47284E-02   -0.25368E-02   536   0.349E-01    0.382E-01
DAV:   5    -0.815234419699E+03   -0.29201E-03   -0.22727E-03   488   0.117E-01    0.227E-01
DAV:   6    -0.815234361453E+03    0.58246E-04   -0.66196E-04   376   0.558E-02
   1 F= -.81523436E+03 E0= -.81523436E+03  d E =-.218731E-18

  free  energy   TOTEN  =      -815.23436145 eV
  energy  without entropy=     -815.23436145  energy(sigma->0) =     -815.23436145
```

At this charge every ion could keep its nominal one. It started from PET-MAD's structure, slightly shaken. In 11 steps F fell by 0.07 eV, E0 ended at −815.2344 eV, and the largest force ended at 0.025 eV/Å. Its electrons are even in number, and this run had no unpaired spins. The relaxation and the second sampling of k took 8 min of wall time on 16 CPU cores.

Its atoms are B 1 to 10, Al 11 to 12, S 13 to 29, Se 30 to 40 and Ag 41 to 60. These are the relaxed atoms nearest to the defect, and any others that moved far.

| Atom | From the defect (Å) | Offset x, y, z (Å) | Moved (Å) |
|---|---|---|---|
| S29 (the defect's) | 0.00 | 0.00 0.00 0.00 | 0.13 |
| B6 | 1.89 | −1.30 0.52 1.27 | 0.07 |
| Ag53 | 2.46 | 2.21 1.04 0.35 | 0.14 |
| Ag44 | 2.49 | 0.70 −2.19 0.96 | 0.04 |
| Ag49 | 2.74 | −0.67 −2.18 −1.53 | 0.11 |
| S26 | 3.11 | −1.28 2.45 1.42 | 0.06 |
| S20 | 3.12 | −3.01 −0.21 0.80 | 0.02 |
| Ag45 | 3.27 | −2.76 −0.03 −1.76 | 0.04 |
| S19 | 3.30 | −0.94 0.15 3.16 | 0.03 |
| Se37 | 3.47 | 1.99 0.16 −2.84 | 0.07 |
| Ag41 | 3.48 | 1.68 0.00 3.05 | 0.05 |
| S14 | 3.57 | −1.91 2.44 −1.78 | 0.02 |
| B3 | 3.60 | −1.58 3.23 −0.16 | 0.03 |
| B10 | 3.93 | −3.07 −2.06 1.33 | 0.01 |

VASP's levels round the last filled one were these, in eV.

```
 k-point     1 :       0.2300   -0.2300    0.2500
  band No.  band energies     occupation
    207       3.7575      2.00000
    208       3.7846      2.00000
    209       3.8299      2.00000
    210       3.9479      2.00000
    211       4.0204      2.00000
    212       4.1132      2.00000
    213       5.9265      0.00000
    214       6.1837      0.00000
    215       6.2876      0.00000
    216       6.4551      0.00000
    217       6.4770      0.00000
    218       6.5881      0.00000
```

The mean potential at the atoms differs from the perfect cell's so that +0.004 eV is added to each, and the perfect cell's highest filled level, 4.153 eV, is taken away. The shares are from VASP's projections on the atoms.

| Band | Level (eV) | Filling | Atoms spanned | Largest shares |
|---|---|---|---|---|
| 212 | −0.04 | 1.00 | 25.9 | Se30 7%, Se35 7%, Se31 6% |
| 213 | 1.78 | 0.00 | 37.2 | Ag49 6%, Ag59 5%, B8 5% |

E_defect − E_perfect = −815.2344 − (−821.2556) = 6.021 eV.

With the second sampling of k the same atoms gave this.

```
   1 F= -.81542024E+03 E0= -.81542024E+03  d E =-.120813E-25
```

There the difference is −815.4202 − (−821.4370) = 6.017 eV. The error bar is √(0.005² + 0.001²), which is rounded to 0.01 eV.

Against the pure elements, with E_F = 0, E_f = 6.021 + (−14.159) − (−7.878) = −0.26 ± 0.01 eV. It becomes −0.26 + (0.06) − (−0.30) = 0.09 eV when S-rich and −0.26 + (−0.05) − (−0.40) = 0.09 eV when S-poor.

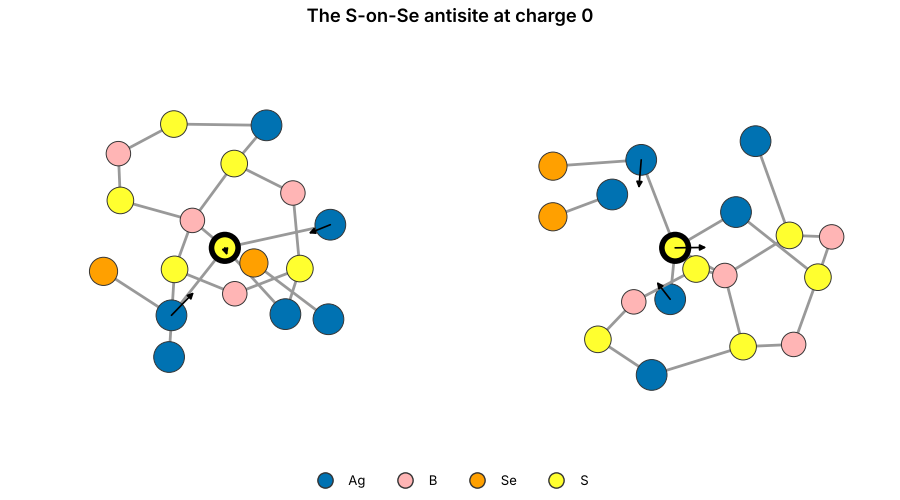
The relaxed atoms within 4.4 Å of the S-on-Se antisite at charge 0, in two views. The defect's own atom has a thick black ring. An arrow starts at an atom's new place and shows the move that brought it there, 6 times enlarged, where that is over 0.1 Å.

##### Its transition levels

Only charge 0 counts as a state of its own, so no level is found.

### Self-trapping

A carrier can trap itself in the perfect crystal, if the ions' relaxation pays for its confinement. To test that, it's added to the perfect supercell and started on one ion of the kind that makes up its band's edge, which needn't be the best site.

#### An added hole

VASP printed this energy after each step of the relaxation, in eV, and then these last iterations.

```
   1 F= -.82519677E+03 E0= -.82519670E+03  d E =-.130317E-03  mag=     1.0000
   1 F= -.82523942E+03 E0= -.82523939E+03  d E =-.825239E+03  mag=     0.9999
   2 F= -.82538747E+03 E0= -.82538746E+03  d E =-.825387E+03  mag=     0.9998
   3 F= -.82539489E+03 E0= -.82539488E+03  d E =-.825395E+03  mag=     0.9998
   4 F= -.82541509E+03 E0= -.82541508E+03  d E =-.825415E+03  mag=     0.9998
   5 F= -.82541805E+03 E0= -.82541804E+03  d E =-.825418E+03  mag=     0.9998
   6 F= -.82542441E+03 E0= -.82542441E+03  d E =-.825424E+03  mag=     0.9998
   7 F= -.82542833E+03 E0= -.82542833E+03  d E =-.825428E+03  mag=     0.9999
   8 F= -.82543142E+03 E0= -.82543142E+03  d E =-.825431E+03  mag=     0.9999
   9 F= -.82543352E+03 E0= -.82543352E+03  d E =-.825434E+03  mag=     0.9999
  10 F= -.82543522E+03 E0= -.82543522E+03  d E =-.825435E+03  mag=     0.9999
  11 F= -.82543209E+03 E0= -.82543209E+03  d E =-.825432E+03  mag=     0.9999
  12 F= -.82543613E+03 E0= -.82543613E+03  d E =-.825436E+03  mag=     0.9999
  13 F= -.82543074E+03 E0= -.82543074E+03  d E =-.825431E+03  mag=     0.9999
  14 F= -.82543653E+03 E0= -.82543653E+03  d E =-.825437E+03  mag=     0.9999
  15 F= -.82542408E+03 E0= -.82542408E+03  d E =-.825424E+03  mag=     0.9999
   1 F= -.82542412E+03 E0= -.82542412E+03  d E =-.759442E-05  mag=     0.9999

       N       E                     dE             d eps       ncg     rms          rms(c)
DAV:   1    -0.825424139569E+03   -0.82542E+03   -0.21369E-04   560   0.812E-02    0.342E-02
DAV:   2    -0.825424127878E+03    0.11690E-04   -0.10748E-04   496   0.531E-02    0.124E-02
DAV:   3    -0.825424124598E+03    0.32800E-05   -0.11413E-05   496   0.121E-02    0.113E-02
DAV:   4    -0.825424123811E+03    0.78735E-06   -0.91150E-06   496   0.773E-03
   1 F= -.82542412E+03 E0= -.82542412E+03  d E =-.759442E-05  mag=     0.9999

  free  energy   TOTEN  =      -825.42412381 eV
  energy  without entropy=     -825.42411622  energy(sigma->0) =     -825.42412001
```

It started from the perfect crystal's positions, with the bonds round one or two ions bent to hold the extra charge, slightly shaken. In 17 steps F fell by 0.23 eV, E0 ended at −825.4241 eV, and the largest force ended at 0.080 eV/Å. The cell's moment is 1.00 μB. The relaxation and the second sampling of k took 19 min of wall time on 16 CPU cores.

Its atoms are B 1 to 10, Al 11 to 12, S 13 to 28, Se 29 to 40 and Ag 41 to 60. None ended more than 0.26 Å from its place in the perfect crystal.

VASP's levels round the last filled one were these, in eV.

```
 spin component 1
 k-point     1 :       0.2300   -0.2300    0.2500
  band No.  band energies     occupation
    207       3.7170      1.00000
    208       3.7744      1.00000
    209       3.8177      1.00000
    210       3.9246      1.00000
    211       3.9628      1.00000
    212       4.1078      0.99993
    213       5.9410      0.00000
    214       6.2347      0.00000
    215       6.3473      0.00000
    216       6.4458      0.00000
    217       6.4937      0.00000
    218       6.5989      0.00000
 spin component 2
 k-point     1 :       0.2300   -0.2300    0.2500
  band No.  band energies     occupation
    206       3.7115      1.00000
    207       3.7355      1.00000
    208       3.7978      1.00000
    209       3.8522      1.00000
    210       3.9515      1.00000
    211       4.0144      1.00000
    212       4.2159      0.00007
    213       5.9518      0.00000
    214       6.2500      0.00000
    215       6.3578      0.00000
    216       6.4565      0.00000
    217       6.5143      0.00000
```

The mean potential at the atoms differs from the perfect cell's so that +0.028 eV is added to each, and the perfect cell's highest filled level, 4.153 eV, is taken away. The shares are from VASP's projections on the atoms.

| Spin | Band | Level (eV) | Filling | Atoms spanned | Largest shares |
|---|---|---|---|---|---|
| up | 212 | −0.02 | 1.00 | 29 | Se30 6%, Se36 6%, Se40 6% |
| up | 213 | 1.82 | 0.00 | 36.6 | Ag59 6%, Ag49 6%, B8 5% |
| down | 211 | −0.11 | 1.00 | 32.4 | Se29 6%, Se35 6%, Se37 5% |
| down | 212 | 0.09 | 0.00 | 27.9 | Se36 6%, Se30 6%, Se40 6% |

The orbital that holds the hole, or part of it, spans 27.9 atoms and lies near the valence band's edge, so the hole has gone to the band. It didn't trap itself from this one start, though another start might find a trapped state.

#### An added electron

VASP printed this energy after each step of the relaxation, in eV, and then these last iterations.

```
   1 F= -.81509745E+03 E0= -.81509745E+03  d E =-.271948E-06  mag=     1.0012
   1 F= -.81514668E+03 E0= -.81514668E+03  d E =-.815147E+03  mag=     1.0001
   2 F= -.81535025E+03 E0= -.81535025E+03  d E =-.815350E+03  mag=     1.0000
   3 F= -.81536902E+03 E0= -.81536902E+03  d E =-.815369E+03  mag=     1.0000
   4 F= -.81538590E+03 E0= -.81538590E+03  d E =-.815386E+03  mag=     1.0000
   5 F= -.81539337E+03 E0= -.81539337E+03  d E =-.815393E+03  mag=     1.0000
   6 F= -.81540120E+03 E0= -.81540120E+03  d E =-.815401E+03  mag=     1.0000
   7 F= -.81540567E+03 E0= -.81540567E+03  d E =-.815406E+03  mag=     1.0000
   8 F= -.81540929E+03 E0= -.81540929E+03  d E =-.815409E+03  mag=     1.0000
   9 F= -.81541127E+03 E0= -.81541127E+03  d E =-.815411E+03  mag=     1.0000
  10 F= -.81541266E+03 E0= -.81541266E+03  d E =-.815413E+03  mag=     1.0000
   1 F= -.81541293E+03 E0= -.81541293E+03  d E =-.696895E-12  mag=     1.0000
   1 F= -.81524865E+03 E0= -.81524865E+03  d E =-.162874E-11  mag=     1.0000
   1 F= -.81541229E+03 E0= -.81541229E+03  d E =-.680429E-13  mag=     1.0000

       N       E                     dE             d eps       ncg     rms          rms(c)
DAV:   1    -0.815412279753E+03   -0.81541E+03   -0.33527E-04   528   0.416E-02    0.231E-02
DAV:   2    -0.815412284890E+03   -0.51371E-05   -0.67530E-05   528   0.168E-02    0.200E-02
DAV:   3    -0.815412286410E+03   -0.15194E-05   -0.19523E-05   512   0.756E-03
   1 F= -.81541229E+03 E0= -.81541229E+03  d E =-.680429E-13  mag=     1.0000

  free  energy   TOTEN  =      -815.41228641 eV
  energy  without entropy=     -815.41228641  energy(sigma->0) =     -815.41228641
```

It started from the perfect crystal's positions, with the bonds round one or two ions bent to hold the extra charge, slightly shaken. In 14 steps F fell by 0.31 eV, E0 ended at −815.4123 eV, and the largest force ended at 0.059 eV/Å. The cell's moment is 1.00 μB. The relaxation and the second sampling of k took 26 min of wall time on 16 CPU cores.

Its atoms are B 1 to 10, Al 11 to 12, S 13 to 28, Se 29 to 40 and Ag 41 to 60. None ended more than 0.18 Å from its place in the perfect crystal.

VASP's levels round the last filled one were these, in eV.

```
 spin component 1
 k-point     1 :       0.2300   -0.2300    0.2500
  band No.  band energies     occupation
    208       3.7815      1.00000
    209       3.8811      1.00000
    210       3.9558      1.00000
    211       4.0279      1.00000
    212       4.1376      1.00000
    213       5.6810      1.00000
    214       6.0572      0.00000
    215       6.2204      0.00000
    216       6.2970      0.00000
    217       6.4455      0.00000
    218       6.5752      0.00000
    219       6.6976      0.00000
 spin component 2
 k-point     1 :       0.2300   -0.2300    0.2500
  band No.  band energies     occupation
    207       3.7872      1.00000
    208       3.7920      1.00000
    209       3.8961      1.00000
    210       3.9677      1.00000
    211       4.0364      1.00000
    212       4.1475      1.00000
    213       5.8994      0.00000
    214       6.2908      0.00000
    215       6.3188      0.00000
    216       6.4113      0.00000
    217       6.5187      0.00000
    218       6.6216      0.00000
```

The mean potential at the atoms differs from the perfect cell's so that −0.021 eV is added to each, and the perfect cell's highest filled level, 4.153 eV, is taken away. The shares are from VASP's projections on the atoms.

| Spin | Band | Level (eV) | Filling | Atoms spanned | Largest shares |
|---|---|---|---|---|---|
| up | 213 | 1.51 | 1.00 | 25.4 | B3 10%, Ag47 8%, B8 7% |
| up | 214 | 1.88 | 0.00 | 16.2 | B8 14%, B3 11%, Ag57 9% |
| down | 212 | −0.03 | 1.00 | 28.1 | Se36 7%, Se30 6%, Se34 6% |
| down | 213 | 1.72 | 0.00 | 36 | Ag49 6%, Ag59 6%, B8 5% |

The orbital that holds the electron, or part of it, spans 25.4 atoms and lies near the conduction band's edge, so the electron has gone to the band. It didn't trap itself from this one start, though another start might find a trapped state.

### All the formation energies

| Defect | Charge | S-rich (eV) | S-poor (eV) | Error bar (eV) |
|---|---|---|---|---|
| Al vacancy | 0 | 1.28 | 1.44 | 0.17 |
| Al vacancy | −1 | 1.93 | 2.09 | 0.19 |
| Al vacancy | −2 | 2.73 | 2.89 | 0.27 |
| Al vacancy | −3 | 3.33 | 3.49 | 0.50 |
| Al interstitial | +3 | 1.53 | 1.37 | 0.35 |
| Al interstitial | +2 | 1.92 | 1.76 | 0.23 |
| Al interstitial | +1 | 2.48 | 2.32 | 0.22 |
| Al-on-Ag antisite | +2 | 0.50 | 0.39 | 0.11 |
| Al-on-Ag antisite | +1 | 1.57 | 1.46 | 0.04 |
| Al-on-Ag antisite | 0 | 2.45 | 2.34 | 0.08 |
| Al-on-B antisite | 0 | 0.38 | 0.38 | 0.01 |
| Ag vacancy | −1 | 0.82 | 0.87 | 0.06 |
| Ag interstitial | +1 | −0.26 | −0.31 | 0.06 |
| Ag interstitial | 0 | 1.27 | 1.22 | 0.13 |
| Ag interstitial | −1 | 2.76 | 2.70 | 0.31 |
| Ag-on-Al antisite | −2 | 2.11 | 2.21 | 0.25 |
| Ag-on-B antisite | −1 | 1.65 | 1.75 | 0.11 |
| Ag-on-B antisite | −2 | 2.50 | 2.61 | 0.22 |
| B vacancy | −1 | 1.56 | 1.72 | 0.09 |
| B vacancy | −2 | 2.93 | 3.09 | 0.18 |
| B vacancy | −3 | 4.33 | 4.49 | 0.38 |
| B interstitial | +1 | 1.84 | 1.68 | 0.17 |
| B-on-Al antisite | 0 | 0.75 | 0.75 | 0.05 |
| B-on-Al antisite | −1 | 2.60 | 2.60 | 0.18 |
| B-on-Al antisite | −2 | 4.25 | 4.25 | 0.56 |
| B-on-Ag antisite | 0 | 1.80 | 1.70 | 0.05 |
| B-on-Se antisite | +1 | 2.92 | 2.65 | 0.12 |
| B-on-Se antisite | 0 | 3.59 | 3.32 | 0.16 |
| B-on-Se antisite | −1 | 4.95 | 4.68 | 0.10 |
| B-on-Se antisite | −2 | 6.89 | 6.62 | 0.23 |
| B-on-Se antisite | −3 | 8.64 | 8.37 | 0.96 |
| B-on-S antisite | 0 | 3.47 | 3.20 | 0.03 |
| B-on-S antisite | −1 | 4.09 | 3.82 | 0.07 |
| B-on-S antisite | −2 | 5.90 | 5.63 | 0.27 |
| B-on-S antisite | −3 | 7.69 | 7.42 | 0.71 |
| Se vacancy | +2 | 0.90 | 0.79 | 0.18 |
| Se vacancy | +1 | 1.12 | 1.01 | 0.13 |
| Se vacancy | 0 | 1.63 | 1.52 | 0.11 |
| Se interstitial | 0 | 0.45 | 0.56 | 0.08 |
| Se interstitial | −1 | 2.23 | 2.33 | 0.19 |
| Se interstitial | −2 | 3.63 | 3.74 | 0.26 |
| Se-on-B antisite | +3 | 0.46 | 0.72 | 0.79 |
| Se-on-B antisite | +2 | 0.47 | 0.74 | 0.51 |
| Se-on-B antisite | +1 | 0.74 | 1.00 | 0.49 |
| Se-on-B antisite | −1 | 2.12 | 2.38 | 0.08 |
| Se-on-S antisite | 0 | −0.09 | −0.09 | 0.01 |
| S vacancy | +2 | 2.03 | 1.92 | 0.28 |
| S vacancy | +1 | 2.38 | 2.27 | 0.09 |
| S vacancy | 0 | 1.62 | 1.51 | 0.10 |
| S interstitial | 0 | 0.55 | 0.66 | 0.10 |
| S interstitial | −1 | 2.23 | 2.33 | 0.29 |
| S interstitial | −2 | 3.87 | 3.97 | 0.77 |
| S-on-B antisite | +2 | 0.82 | 1.09 | 0.51 |
| S-on-B antisite | +1 | 1.10 | 1.37 | 0.53 |
| S-on-B antisite | 0 | 1.74 | 2.01 | 0.25 |
| S-on-B antisite | −1 | 2.32 | 2.59 | 0.20 |
| S-on-Se antisite | 0 | 0.09 | 0.09 | 0.01 |

These are for a Fermi level at the valence band's top, and each grows by its charge times the Fermi level.

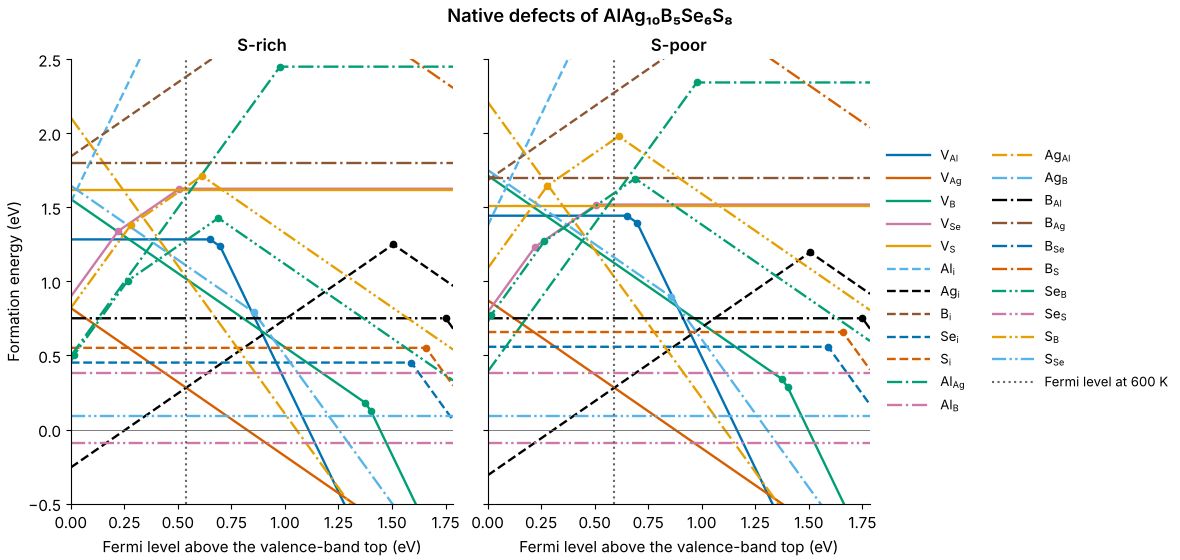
Each defect's formation energy against the Fermi level, in the lowest of the charge states that gave an energy, under S-rich and S-poor conditions. A line's slope is the charge, and a dot is a transition level. Vacancies (V) are solid, interstitials (i) dashed and antisites dash-dotted. The dotted line is the Fermi level at which the undoped crystal is neutral at 600 K. Lines above 2.5 eV or below −0.5 eV are cut off.

| Defect | Transition levels (eV above the valence band's top) |
|---|---|
| Al vacancy | (0/−1) at 0.65 ± 0.15; (−1/−3) at 0.70 ± 0.24 |
| Al interstitial | (+3/+2) at 0.38 ± 0.40; (+2/+1) at 0.56 ± 0.22 |
| Al-on-Ag antisite | (+2/0) at 0.98 ± 0.06 |
| Al-on-B antisite | 0 throughout, of the charges tried |
| Ag vacancy | −1 throughout, of the charges tried |
| Ag interstitial | (+1/−1) at 1.51 ± 0.14 |
| Ag-on-Al antisite | −2 throughout, of the charges tried |
| Ag-on-B antisite | (−1/−2) at 0.86 ± 0.21 |
| B vacancy | (−1/−2) at 1.37 ± 0.19; (−2/−3) at 1.40 ± 0.40 |
| B interstitial | +1 throughout, of the charges tried |
| B-on-Al antisite | (0/−2) at 1.75 ± 0.28 |
| B-on-Ag antisite | 0 throughout, of the charges tried |
| B-on-Se antisite | (+1/0) at 0.67 ± 0.10; (0/−1) at 1.36 ± 0.19 |
| B-on-S antisite | (0/−1) at 0.62 ± 0.07 |
| Se vacancy | (+2/+1) at 0.22 ± 0.20; (+1/0) at 0.51 ± 0.10 |
| Se interstitial | (0/−2) at 1.59 ± 0.14 |
| Se-on-B antisite | (+3/+2) at 0.02 ± 0.88; (+2/+1) at 0.27 ± 0.54; (+1/−1) at 0.69 ± 0.26 |
| Se-on-S antisite | 0 throughout, of the charges tried |
| S vacancy | 0 throughout, of the charges tried |
| S interstitial | (0/−2) at 1.66 ± 0.37 |
| S-on-B antisite | (+2/+1) at 0.28 ± 0.57; (+1/−1) at 0.61 ± 0.19 |
| S-on-Se antisite | 0 throughout, of the charges tried |

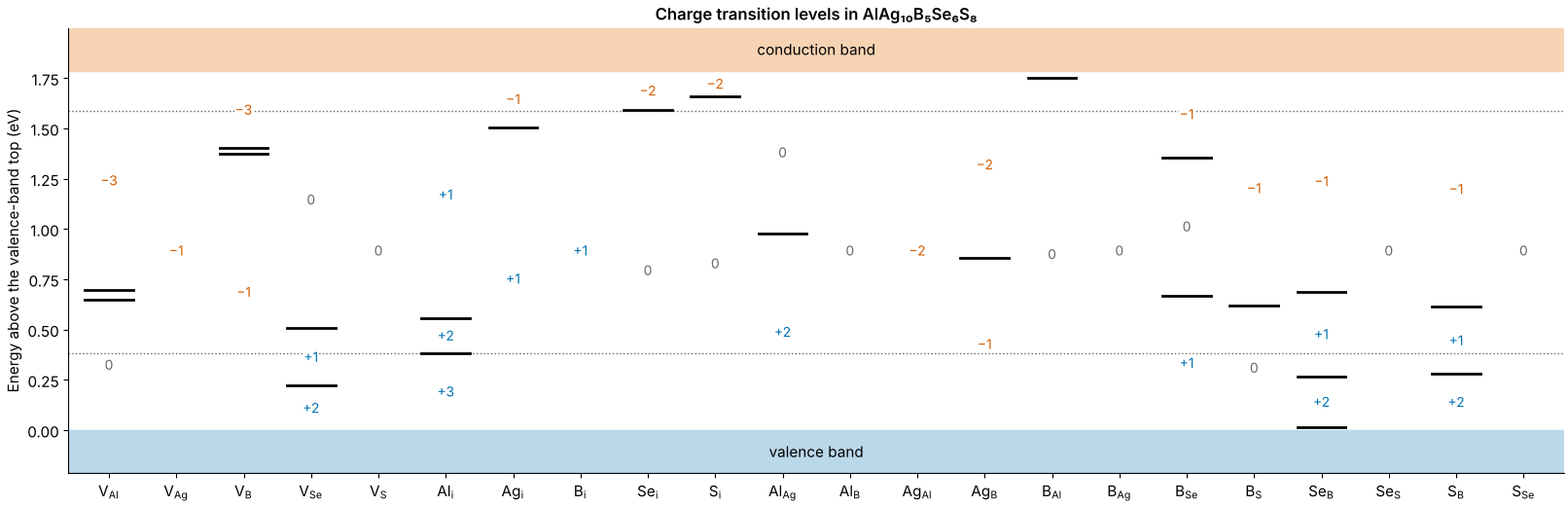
Each defect's transition levels in the gap, as black bars, with the charge that it takes for a Fermi level between them. Only some charges were tried, so a level can be missing, most of all for a dear defect. A defect without a bar keeps one of those charges across the gap, and a range too narrow for a label has none. The band edges are HSE06's, and the dotted lines are those of r²SCAN+rVV10.

### Disorder that keeps the composition

A set of defects that changes neither the composition nor the charge has an energy that depends on no chemical potential or band edge. Its members are far apart, and take the cheapest of their calculated charges that cancel, one for each kind. Where a charge gave no energy, that can force unlikely ones, and the sum is only an upper bound. In its error bar their changes with k add with their signs.

| Set | Defects | Their E_f against the pure elements (eV) | Sum (eV) | For each defect (eV) |
|---|---|---|---|---|
| Se–S exchange | Se-on-S antisite at 0, S-on-Se antisite at 0 | (0.26) + (−0.26) | 0.00 ± 0.01 | 0.00 |
| Ag Frenkel pair | Ag vacancy at −1, Ag interstitial at +1 | (0.95) + (−0.38) | 0.56 ± 0.10 | 0.28 |
| Al–B exchange | Al-on-B antisite at 0, B-on-Al antisite at 0 | (−1.63) + (2.76) | 1.13 ± 0.05 | 0.57 |
| Se Frenkel pair | Se vacancy at 0, Se interstitial at 0 | (1.57) + (0.51) | 2.08 ± 0.19 | 1.04 |
| S Frenkel pair | S vacancy at 0, S interstitial at 0 | (1.91) + (0.26) | 2.17 ± 0.20 | 1.08 |
| Al–Ag exchange | Al-on-Ag antisite at +2, Ag-on-Al antisite at −2 | (−2.00) + (4.60) | 2.60 ± 0.29 | 1.30 |
| Schottky set | 10 × Ag vacancy at −1, Al vacancy at −1, 5 × B vacancy at −1, 8 × S vacancy at +2, 6 × Se vacancy at 0 | 10 × (0.95) + (4.56) + 5 × (2.17) + 8 × (2.32) + 6 × (1.57), with 30 atoms returned to the crystal at −0.299 each | 43.87 ± 3.19 | 1.46 |
| B Frenkel pair | B vacancy at −1, B interstitial at +1 | (2.17) + (1.23) | 3.40 ± 0.21 | 1.70 |
| Al Frenkel pair | Al vacancy at −1, Al interstitial at +1 | (4.56) + (−0.15) | 4.41 ± 0.36 | 2.20 |
| B–Se exchange | B-on-Se antisite at +1, Se-on-B antisite at −1 | (2.25) + (2.78) | 5.04 ± 0.14 | 2.52 |
| B–S exchange | B-on-S antisite at −1, S-on-B antisite at +1 | (3.77) + (1.42) | 5.19 ± 0.54 | 2.60 |

### A larger supercell

The error bars leave out the supercell's size, so the leading defects were relaxed again in 120 atoms, a cell with edges of 13.30, 13.88 and 15.30 Å. Only the directions in which it grew are tested. Each started from the smaller cell's displacements, with the k-point (0.230, −0.230, −0.292).

The perfect supercell's runs took 16 min of wall time on 16 CPU cores. VASP's last iterations for it, and its energy in eV, were these.

```
       N       E                     dE             d eps       ncg     rms          rms(c)
DAV:   1    -0.164247323239E+04   -0.16425E+04   -0.88887E+00   896   0.446E+00    0.279E+00
DAV:   2    -0.164240616642E+04    0.67066E-01   -0.35694E-01   888   0.140E+00    0.112E+00
DAV:   3    -0.164239544483E+04    0.10722E-01   -0.88035E-02   912   0.523E-01    0.574E-01
DAV:   4    -0.164239831969E+04   -0.28749E-02   -0.40342E-02  1056   0.295E-01    0.359E-01
DAV:   5    -0.164239865776E+04   -0.33807E-03   -0.42730E-03   904   0.979E-02    0.263E-01
DAV:   6    -0.164239849722E+04    0.16055E-03   -0.69244E-04   544   0.434E-02
   1 F= -.16423985E+04 E0= -.16423985E+04  d E =-.123372E-12

  free  energy   TOTEN  =     -1642.39849722 eV
  energy  without entropy=    -1642.39849722  energy(sigma->0) =    -1642.39849722
```

It printed this electrostatic potential at each atom, as an electron's energy in eV. Its atoms are B 1 to 20, Al 21 to 24, S 25 to 56, Se 57 to 80 and Ag 81 to 120.

```
       1 -30.4391       2 -30.5569       3 -30.7900       4 -30.5050       5 -30.5924
       6 -30.4414       7 -30.5628       8 -30.7905       9 -30.5046      10 -30.5909
      11 -30.4391      12 -30.5569      13 -30.7901      14 -30.5052      15 -30.5927
      16 -30.4413      17 -30.5629      18 -30.7907      19 -30.5047      20 -30.5909
      21 -79.2024      22 -79.2083      23 -79.2020      24 -79.2084      25 -90.7795
      26 -90.5131      27 -90.0873      28 -90.0439      29 -90.3622      30 -90.6497
      31 -90.6227      32 -90.5481      33 -90.7793      34 -90.5105      35 -90.0997
      36 -90.0391      37 -90.3715      38 -90.6547      39 -90.6313      40 -90.5396
      41 -90.7796      42 -90.5134      43 -90.0873      44 -90.0439      45 -90.3622
      46 -90.6498      47 -90.6229      48 -90.5479      49 -90.7798      50 -90.5106
      51 -90.0998      52 -90.0393      53 -90.3716      54 -90.6550      55 -90.6311
      56 -90.5395      57 -57.5699      58 -57.7715      59 -57.5634      60 -58.3141
      61 -57.9293      62 -57.9490      63 -57.5739      64 -57.7712      65 -57.5659
      66 -58.3175      67 -57.9357      68 -57.9476      69 -57.5698      70 -57.7717
      71 -57.5636      72 -58.3143      73 -57.9288      74 -57.9494      75 -57.5740
      76 -57.7711      77 -57.5659      78 -58.3177      79 -57.9359      80 -57.9477
      81 -78.7061      82 -78.6817      83 -78.8699      84 -78.8680      85 -78.7182
      86 -78.5836      87 -79.1234      88 -78.5726      89 -78.8998      90 -79.2464
      91 -78.7092      92 -78.6795      93 -78.8655      94 -78.8682      95 -78.7202
      96 -78.5815      97 -79.1236      98 -78.5753      99 -78.9020     100 -79.2450
     101 -78.7061     102 -78.6816     103 -78.8698     104 -78.8680     105 -78.7183
     106 -78.5835     107 -79.1234     108 -78.5727     109 -78.8998     110 -79.2463
     111 -78.7092     112 -78.6796     113 -78.8656     114 -78.8682     115 -78.7202
     116 -78.5814     117 -79.1237     118 -78.5754     119 -78.9020     120 -79.2451
```

#### The Se-on-S antisite at 0

VASP's energies, step by step, were these.

```
   1 F= -.16483708E+04 E0= -.16483708E+04  d E =-.389751E-15
   1 F= -.16483842E+04 E0= -.16483842E+04  d E =-.164838E+04
   2 F= -.16484006E+04 E0= -.16484006E+04  d E =-.164840E+04
   3 F= -.16484028E+04 E0= -.16484028E+04  d E =-.164840E+04
   4 F= -.16484046E+04 E0= -.16484046E+04  d E =-.164840E+04
   5 F= -.16484049E+04 E0= -.16484049E+04  d E =-.164840E+04
   6 F= -.16484036E+04 E0= -.16484036E+04  d E =-.164840E+04
   7 F= -.16484060E+04 E0= -.16484060E+04  d E =-.164841E+04
   1 F= -.16484060E+04 E0= -.16484060E+04  d E =-.295901E-11

  free  energy   TOTEN  =     -1648.40596458 eV
  energy  without entropy=    -1648.40596458  energy(sigma->0) =    -1648.40596458
```

The difference from the perfect cell is −1648.4060 − (−1642.3985) = −6.007 eV. So the formation energy changes by (−6.007) − (−6.017) = +0.01 eV. The relaxation took 15 min of wall time on 16 CPU cores.

#### The S-on-Se antisite at 0

VASP's energies, step by step, were these.

```
   1 F= -.16363437E+04 E0= -.16363437E+04  d E =-.495716E-11
   1 F= -.16363611E+04 E0= -.16363611E+04  d E =-.163636E+04
   2 F= -.16363828E+04 E0= -.16363828E+04  d E =-.163638E+04
   3 F= -.16363839E+04 E0= -.16363839E+04  d E =-.163638E+04
   4 F= -.16363863E+04 E0= -.16363863E+04  d E =-.163639E+04
   5 F= -.16363863E+04 E0= -.16363863E+04  d E =-.163639E+04
   6 F= -.16363859E+04 E0= -.16363859E+04  d E =-.163639E+04
   7 F= -.16363870E+04 E0= -.16363870E+04  d E =-.163639E+04
   8 F= -.16363863E+04 E0= -.16363863E+04  d E =-.163639E+04
   9 F= -.16363866E+04 E0= -.16363866E+04  d E =-.163639E+04
  10 F= -.16363867E+04 E0= -.16363867E+04  d E =-.163639E+04
   1 F= -.16363872E+04 E0= -.16363872E+04  d E =-.121738E-16

  free  energy   TOTEN  =     -1636.38724392 eV
  energy  without entropy=    -1636.38724392  energy(sigma->0) =    -1636.38724392
```

The difference from the perfect cell is −1636.3872 − (−1642.3985) = 6.011 eV. So the formation energy changes by (6.011) − (6.021) = −0.01 eV. The relaxation took 14 min of wall time on 16 CPU cores.

The tables and diagrams keep the smaller cell's energies, so that all the defects are treated alike.

### Equilibrium

A charge state's concentration is its sites per cm³ times exp(−E_f/kT), held below the number of sites, which a defect's charges share, and the Fermi level is where all charges cancel. Different defects don't compete for a site. Only the chosen site and its equivalents are counted. The entropy of vibrations and of spins is left out, as are clusters of defects. Free carriers follow Boltzmann's statistics in one parabolic valley, whose mass comes from the curvatures along x, y and z at the band's very edge. Those are taken from the calculation that relaxed the crystal. In a band this undercounts the states, and so the carriers, if there are several valleys, other bands near the edge, or a heavy direction between the axes. For holes the inverse masses along x, y and z are 0.808, 0.819 and 0.892, so the mass is (1² × 1.24 × 1.22 × 1.12)^(1/3) = 1.19, where the first factor is the edge's degeneracy. For electrons the inverse masses along x, y and z are 3.475, 3.202 and 3.286, so the mass is (1² × 0.29 × 0.31 × 0.30)^(1/3) = 0.30, where the first factor is the edge's degeneracy. A band then offers 2(2πmkT/h²)^(3/2) states, which at 600 K is 9.2×10¹⁹ cm⁻³ for holes and 1.2×10¹⁹ cm⁻³ for electrons. The temperatures are chosen to show the trend, and aren't a recipe for growth. The crystal may not survive the higher ones.

#### S-rich

|  | 450 K | 600 K | 750 K | 900 K | E_f at 600 K (eV) |
|---|---|---|---|---|---|
| Fermi level (eV) | 0.54 | 0.54 | 0.54 | 0.54 |  |
| Se-on-S antisite at 0 (cm⁻³) | 1.5×10²¹ | 1.4×10²¹ | 1.3×10²¹ | 1.3×10²¹ | −0.09 |
| S-on-Se antisite at 0 (cm⁻³) | 1.4×10²⁰ | 2.4×10²⁰ | 3.3×10²⁰ | 3.9×10²⁰ | 0.09 |
| Ag vacancy at −1 (cm⁻³) | 1.2×10¹⁸ | 7.2×10¹⁸ | 2.1×10¹⁹ | 4.3×10¹⁹ | 0.28 |
| Ag interstitial at +1 (cm⁻³) | 1.2×10¹⁸ | 7.2×10¹⁸ | 2.1×10¹⁹ | 4.3×10¹⁹ | 0.28 |
| Al-on-B antisite at 0 (cm⁻³) | 9.6×10¹⁶ | 1.1×10¹⁸ | 4.8×10¹⁸ | 1.3×10¹⁹ | 0.38 |
| Se interstitial at 0 (cm⁻³) | 1.5×10¹⁶ | 2.7×10¹⁷ | 1.6×10¹⁸ | 5.0×10¹⁸ | 0.45 |
| S interstitial at 0 (cm⁻³) | 1.1×10¹⁵ | 4.0×10¹⁶ | 3.3×10¹⁷ | 1.4×10¹⁸ | 0.55 |
| B-on-Al antisite at 0 (cm⁻³) | 6.6×10¹² | 8.3×10¹⁴ | 1.5×10¹⁶ | 1.1×10¹⁷ | 0.75 |
| B vacancy at −1 (cm⁻³) | 6.9×10⁹ | 4.9×10¹² | 2.5×10¹⁴ | 3.4×10¹⁵ | 1.02 |
| Ag-on-Al antisite at −2 (cm⁻³) | 5.0×10⁹ | 3.8×10¹² | 2.1×10¹⁴ | 2.9×10¹⁵ | 1.03 |
| Ag-on-B antisite at −1 (cm⁻³) | 6.7×10⁸ | 8.4×10¹¹ | 6.1×10¹³ | 1.1×10¹⁵ | 1.11 |
| Ag interstitial at 0 (cm⁻³) | 1.0×10⁷ | 3.6×10¹⁰ | 4.9×10¹² | 1.3×10¹⁴ | 1.27 |
| Se-on-B antisite at +1 (cm⁻³) | 8.5×10⁶ | 3.2×10¹⁰ | 4.5×10¹² | 1.2×10¹⁴ | 1.28 |
| Al vacancy at 0 (cm⁻³) | 7.2×10⁶ | 2.8×10¹⁰ | 4.0×10¹² | 1.1×10¹⁴ | 1.28 |
| Free holes (cm⁻³) | 5.6×10¹³ | 2.8×10¹⁵ | 3.1×10¹⁶ | 1.6×10¹⁷ |  |
| Free electrons (cm⁻³) | 8.2×10⁴ | 3.9×10⁸ | 6.8×10¹⁰ | 2.2×10¹² |  |
| Fermi level after cooling to 300 K (eV) | 0.34 | 0.24 | 0.18 | 0.14 |  |
| Free holes after cooling (cm⁻³) | 5.6×10¹³ | 2.8×10¹⁵ | 3.1×10¹⁶ | 1.6×10¹⁷ |  |
| Free electrons after cooling (cm⁻³) | under 1 | under 1 | under 1 | under 1 |  |

The neutrality was solved again 300 times, with each formation energy drawn independently from its error bar. The middle 68% of those put the Fermi level at 600 K at 0.50 to 0.59 eV and the Se-on-S antisite at 0 at 1.4×10²¹ to 1.5×10²¹ cm⁻³, and after cooling gave 7.6×10¹⁴ to 5.7×10¹⁵ free holes and under 1 free electrons per cm³.

When S-rich, the Se-on-S antisite at 0 fills 85% of the sites equivalent to its own at 600 K, which is beyond the dilute limit, so the figures only show that such disorder is easy.

#### S-poor

|  | 450 K | 600 K | 750 K | 900 K | E_f at 600 K (eV) |
|---|---|---|---|---|---|
| Fermi level (eV) | 0.59 | 0.59 | 0.59 | 0.59 |  |
| Se-on-S antisite at 0 (cm⁻³) | 1.5×10²¹ | 1.4×10²¹ | 1.3×10²¹ | 1.3×10²¹ | −0.09 |
| S-on-Se antisite at 0 (cm⁻³) | 1.4×10²⁰ | 2.4×10²⁰ | 3.3×10²⁰ | 3.9×10²⁰ | 0.09 |
| Ag vacancy at −1 (cm⁻³) | 1.2×10¹⁸ | 7.2×10¹⁸ | 2.1×10¹⁹ | 4.3×10¹⁹ | 0.28 |
| Ag interstitial at +1 (cm⁻³) | 1.2×10¹⁸ | 7.2×10¹⁸ | 2.1×10¹⁹ | 4.3×10¹⁹ | 0.28 |
| Al-on-B antisite at 0 (cm⁻³) | 9.6×10¹⁶ | 1.1×10¹⁸ | 4.8×10¹⁸ | 1.3×10¹⁹ | 0.38 |
| Se interstitial at 0 (cm⁻³) | 9.4×10¹⁴ | 3.4×10¹⁶ | 3.0×10¹⁷ | 1.3×10¹⁸ | 0.56 |
| S interstitial at 0 (cm⁻³) | 7.2×10¹³ | 5.0×10¹⁵ | 6.4×10¹⁶ | 3.5×10¹⁷ | 0.66 |
| B-on-Al antisite at 0 (cm⁻³) | 6.6×10¹² | 8.3×10¹⁴ | 1.5×10¹⁶ | 1.1×10¹⁷ | 0.75 |
| Ag-on-Al antisite at −2 (cm⁻³) | 5.0×10⁹ | 3.8×10¹² | 2.0×10¹⁴ | 2.9×10¹⁵ | 1.03 |
| B vacancy at −1 (cm⁻³) | 4.4×10⁸ | 6.2×10¹¹ | 4.8×10¹³ | 8.6×10¹⁴ | 1.12 |
| Ag-on-B antisite at −1 (cm⁻³) | 1.7×10⁸ | 3.0×10¹¹ | 2.7×10¹³ | 5.3×10¹⁴ | 1.16 |
| Ag interstitial at 0 (cm⁻³) | 4.0×10⁷ | 1.0×10¹¹ | 1.1×10¹³ | 2.5×10¹⁴ | 1.22 |
| Ag-on-B antisite at −2 (cm⁻³) | 1.9×10⁵ | 1.8×10⁹ | 4.5×10¹¹ | 1.8×10¹³ | 1.42 |
| Al vacancy at 0 (cm⁻³) | 1.2×10⁵ | 1.3×10⁹ | 3.4×10¹¹ | 1.4×10¹³ | 1.44 |
| Free holes (cm⁻³) | 1.4×10¹³ | 9.9×10¹⁴ | 1.4×10¹⁶ | 8.2×10¹⁶ |  |
| Free electrons (cm⁻³) | 3.2×10⁵ | 1.1×10⁹ | 1.6×10¹¹ | 4.5×10¹² |  |
| Fermi level after cooling to 300 K (eV) | 0.38 | 0.27 | 0.20 | 0.15 |  |
| Free holes after cooling (cm⁻³) | 1.4×10¹³ | 9.9×10¹⁴ | 1.4×10¹⁶ | 8.2×10¹⁶ |  |
| Free electrons after cooling (cm⁻³) | under 1 | under 1 | under 1 | under 1 |  |

The neutrality was solved again 300 times, with each formation energy drawn independently from its error bar. The middle 68% of those put the Fermi level at 600 K at 0.55 to 0.64 eV and the Se-on-S antisite at 0 at 1.4×10²¹ to 1.5×10²¹ cm⁻³, and after cooling gave 3.3×10¹⁴ to 2.1×10¹⁵ free holes and under 1 free electrons per cm³.

When S-poor, the Se-on-S antisite at 0 fills 85% of the sites equivalent to its own at 600 K, which is beyond the dilute limit, so the figures only show that such disorder is easy.

In cooling, each kind of defect keeps the number that it had when hot, and only its charge changes.

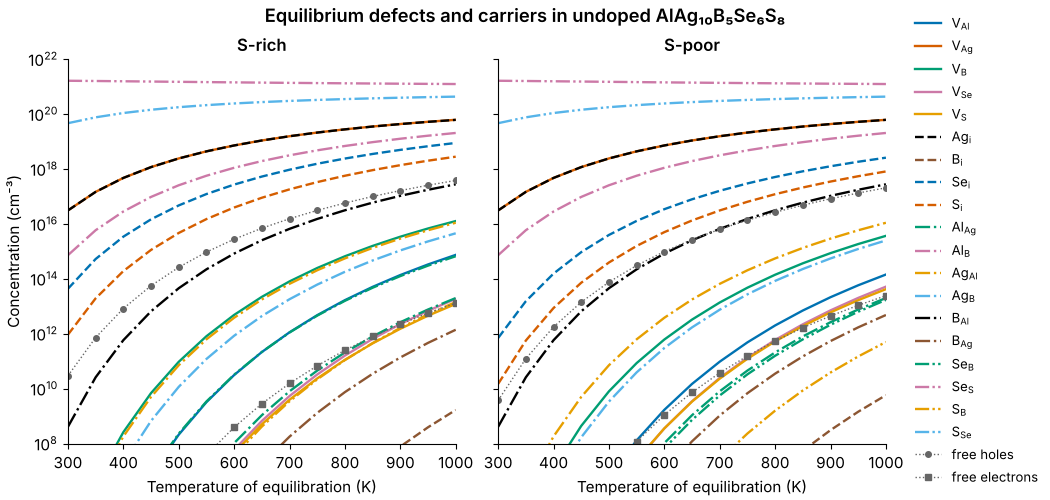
The concentrations of defects, summed over their charge states, and of carriers, if the crystal reaches equilibrium at each temperature. The formation energies and chemical potentials are those at 0 K. Two defects that compensate each other have nearly the same curve, so one can hide the other. What stays below the axis is left out.

#### With the masses of the whole bands

The calculation of the carriers' transport fitted the whole of its own r²SCAN bands, and gave density-of-states masses at 300 K of 1.37 for holes and 0.32 for electrons. Such masses change with the temperature, but held at those values they make 2(2πmkT/h²)^(3/2) at 600 K 1.1×10²⁰ and 1.3×10¹⁹ cm⁻³. Solving the neutrality again with them shows how much the masses matter.

| Condition | Fermi level at 600 K (eV) | Free holes (cm⁻³) | Free electrons (cm⁻³) | Holes after cooling (cm⁻³) | Electrons after cooling (cm⁻³) |
|---|---|---|---|---|---|
| S-rich | 0.54 | 3.4×10¹⁵ | 4.3×10⁸ | 3.4×10¹⁵ | under 1 |
| S-poor | 0.59 | 1.2×10¹⁵ | 1.2×10⁹ | 1.2×10¹⁵ | under 1 |

Everything else here keeps the masses at the edges.

### Limits on doping

Doping moves the Fermi level towards a band, which makes the defects of opposite sign cheaper, and it stops where one of them costs nothing. Each limit is taken at the point of the chemical potentials' region that favours it most, which a linear programme finds, and which can lie between corners. For p-type doping that is Δμ = −2.62 eV for Al, −0.13 eV for Ag, −0.61 eV for B, 0.06 eV for Se and −0.30 eV for S. For n-type doping that is Δμ = −2.46 eV for Al, −0.07 eV for Ag, −0.45 eV for B, −0.05 eV for Se and −0.40 eV for S. Even under the best conditions for p-type doping, the Ag interstitial at +1 costs nothing once the Fermi level falls to 0.26 eV, which is 0.26 eV short of the valence band. Even under the best conditions for n-type doping, the Ag vacancy at −1 costs nothing once the Fermi level rises to 0.87 eV, which is 0.91 eV short of the conduction band. This says nothing of whether a suitable dopant exists.

### Limits

The supercell has 60 atoms. In 120 atoms the energy changed by +0.01 eV for the Se-on-S antisite at 0 and −0.01 eV for the S-on-Se antisite at 0. Each kind was calculated on one site, from one start for each charge, except for the few that were started again, where the lowest corrected formation energy counts. Clusters and impurities are left out, so the commonest defect is only that among defects of single atoms. The crystal has covalent B–S and B–Se bonds, so a defect of a whole bonded group, which wasn't tried, could be cheaper. The error bars cover the k-points, the charge correction and the unfinished relaxation, and leave out the cell's size, the functional and any lower minimum that no start found. The two functionals put the valence and conduction edges 0.38 and 0.20 eV apart. A level's distance from an edge depends on the functional by at least that much, and by more for any that gives a wider gap than HSE06. A level outside the semilocal gap is in the gap only by that shift, and may really be shallow. Charges beyond those listed weren't tried. Semilocal DFT tends to bind holes too weakly. Only one of the polymorph's orderings was used, and it stands for orderings with 94% of the weight at 300 K.

## Dopants and hydrogen in polymorph F1 of AlAg₁₀B₅Se₆S₈

### The set-up

A dopant is useful if it takes a site as an ion of another charge, and leaves its spare electron or hole in a band. For each of the crystal's ions, the ion of one charge more or less that is nearest to it in tabulated radius, from a list of common dopants, was tried where one was near enough. Hydrogen, which gets into most crystals, was put between the sites.

The supercell of 60 atoms, the settings of VASP's r²SCAN+rVV10, the formation energy and the crystal's chemical potentials are those of the native point defects. There the perfect cell's energy was −821.2556 eV, and HSE06's band edges gave E_v = 3.940 eV and a gap of 1.79 eV.

### The dopants' chemical potentials

Each dopant is as rich as it can be without forming its pure element, or one of a few of its binaries with the crystal's elements. Unlike the crystal's own competing phases, these keep their calculated energies. Its other compounds weren't calculated, and any that form first would raise its formation energy, so these values favour dissolving it. The transition levels don't depend on that. A substitute was tried ionised and neutral, and with one more carrier if the neutral one kept its first, since two carriers together can be cheaper than one.

VASP's last line for each pure dopant is this, with the cell that it's for.

```
Ge2     1 F= -.27570389E+02 E0= -.27570388E+02  d E =-.188582E-05
Br4     1 F= -.52251281E+02 E0= -.52251281E+02  d E =-.799729E-36
Cl4     1 F= -.23804712E+02 E0= -.23804712E+02  d E =-.734658E-20
Sr1     1 F= -.14837438E+02 E0= -.14833116E+02  d E =-.864406E-02
Si2     1 F= -.17405182E+02 E0= -.17405182E+02  d E =-.170225E-09
P4      1 F= -.35576741E+02 E0= -.35576741E+02  d E =-.107601E-21
H2      1 F= -.68199768E+01 E0= -.68199768E+01  d E =-.303716E-40
```

So for each atom they have −13.7852 eV for Ge, −13.0628 eV for Br, −5.9512 eV for Cl, −14.8331 eV for Sr, −8.7026 eV for Si, −8.8942 eV for P and −3.4100 eV for H.

For the binaries it printed these.

```
Ge2Se4      1 F= -.86022552E+02 E0= -.86022552E+02  d E =-.277640E-16
Ge2S4       1 F= -.61392434E+02 E0= -.61392434E+02  d E =-.162376E-17
Al4Br12     1 F= -.20304192E+03 E0= -.20304192E+03  d E =-.206262E-17
Br1Ag1      1 F= -.34961000E+02 E0= -.34961000E+02  d E =-.280226E-25
B2Br6       1 F= -.97501976E+02 E0= -.97501976E+02  d E =-.709131E-13
Al2Cl6      1 F= -.62564817E+02 E0= -.62564817E+02  d E =-.849193E-29
Ag1Cl1      1 F= -.28092651E+02 E0= -.28092651E+02  d E =-.964217E-32
B2Cl6       1 F= -.58481369E+02 E0= -.58481369E+02  d E =-.391471E-12
Sr1Se1      1 F= -.33762086E+02 E0= -.33762086E+02  d E =-.161488E-11
S1Sr1       1 F= -.27650327E+02 E0= -.27650327E+02  d E =-.177162E-47
Sr2S4       1 F= -.71020074E+02 E0= -.71020074E+02  d E =-.129067E-15
Si2Se4      1 F= -.76868577E+02 E0= -.76868577E+02  d E =-.228224E-31
Si2S4       1 F= -.53330594E+02 E0= -.53330594E+02  d E =-.151691E-13
Al1P1       1 F= -.17024711E+02 E0= -.17024711E+02  d E =-.100863E-28
Ag4P8       1 F= -.15585575E+03 E0= -.15585575E+03  d E =-.143794E-13
Ag3P11      1 F= -.16163178E+03 E0= -.16163178E+03  d E =-.650608E-20
B1P1        1 F= -.17224247E+02 E0= -.17224247E+02  d E =-.750955E-29
B12P2       1 F= -.11024077E+03 E0= -.11024077E+03  d E =-.133592E-17
Al2H6       1 F= -.34442624E+02 E0= -.34442624E+02  d E =-.440428E-35
B4H12       1 F= -.70816866E+02 E0= -.70816866E+02  d E =-.732580E-30
B5H9        1 F= -.67862493E+02 E0= -.67862493E+02  d E =-.459561E-12
H8Se4       1 F= -.84028982E+02 E0= -.84028982E+02  d E =-.129663E-17
H16S8       1 F= -.12175814E+03 E0= -.12175814E+03  d E =-.142365E-19
```

A binary D_m X_n with a formation energy ΔH from the pure elements allows at most Δμ(D) = (ΔH − n Δμ(X))/m.

| Binary | ΔH (eV for its formula) | Most Δμ of the dopant, S-rich (eV) | Most Δμ of the dopant, S-poor (eV) |
|---|---|---|---|
| GeSe₂ | −0.91 | −1.02 | −0.81 |
| GeS₂ | −1.15 | −0.56 | −0.35 |
| AlBr₃ | −4.90 | −0.76 | −0.81 |
| AgBr | −0.86 | −0.74 | −0.79 |
| BBr₃ | −2.24 | −0.54 | −0.60 |
| AlCl₃ | −6.76 | −1.38 | −1.43 |
| AgCl | −1.11 | −0.98 | −1.03 |
| BCl₃ | −4.07 | −1.15 | −1.20 |
| SrSe | −4.77 | −4.83 | −4.72 |
| SrS | −4.94 | −4.64 | −4.54 |
| SrS₂ | −4.92 | −4.33 | −4.12 |
| SiSe₂ | −1.41 | −1.53 | −1.31 |
| SiS₂ | −2.21 | −1.62 | −1.40 |
| AlP | −1.46 | 1.16 | 1.00 |
| AgP₂ | −0.14 | −0.01 | −0.03 |
| Ag₃P₁₁ | −0.69 | −0.03 | −0.04 |
| BP | −1.01 | −0.40 | −0.56 |
| B₆P | −2.30 | 1.37 | 0.41 |
| AlH₃ | −0.32 | 0.77 | 0.71 |
| BH₃ | −0.15 | 0.15 | 0.10 |
| B₅H₉ | −0.57 | 0.28 | 0.19 |
| H₂Se | −0.03 | −0.04 | 0.01 |
| H₂S | −0.52 | −0.11 | −0.06 |

The lowest limit counts, and the pure element's is 0.

| Dopant | Δμ, S-rich (eV) | Δμ, S-poor (eV) |
|---|---|---|
| Ge | −1.02, by GeSe₂ | −0.81, by GeSe₂ |
| Br | −0.76, by AlBr₃ | −0.81, by AlBr₃ |
| Cl | −1.38, by AlCl₃ | −1.43, by AlCl₃ |
| Sr | −4.83, by SrSe | −4.72, by SrSe |
| Si | −1.62, by SiS₂ | −1.40, by SiS₂ |
| P | −0.40, by BP | −0.56, by BP |
| H | −0.11, by H₂S | −0.06, by H₂S |

### Choosing each dopant's site

Each was first relaxed on every distinct site, neutral, in the potential PET-MAD, which returned these energies in eV. A star marks a relaxation that hadn't ended. An element's distinct sites are numbered, and so are the voids between the atoms, the widest first.

| Dopant | Sites |
|---|---|
| Ge-on-Al substitute | Al1 −276.701 |
| Br-on-Se substitute | Se1 −276.013; Se2 −275.790; Se3 −276.049; Se4 −275.202; Se5 −275.731; Se6 −275.682 |
| Cl-on-S substitute | S1 −274.851; S2 −274.563; S3 −275.195; S4 −275.523; S5 −275.075; S6 −274.647; S7 −274.932; S8 −274.925 |
| Sr-on-Ag substitute | Ag1 −279.749; Ag2 −279.918; Ag3 −279.348; Ag4 −278.660; Ag5 −279.646; Ag6 −280.274; Ag7 −278.775; Ag8 −280.299; Ag9 −279.368; Ag10 −279.252 |
| Si-on-B substitute | B1 −276.810; B2 −275.868; B3 −275.822; B4 −276.533; B5 −276.889 |
| P-on-Se substitute | Se1 −278.411*; Se2 −278.610*; Se3 −278.262; Se4 −279.089; Se5 −278.551; Se6 −278.740 |
| H interstitial | void 1 −281.011; void 2 −280.052; void 3 −280.949; void 4 −280.486; void 5 −280.665; void 6 −280.835; void 7 −280.270*; void 8 −280.856* |

Together these 44 relaxations took 2 min of wall time on 60 CPU cores.

### The dopants, one by one

Each cell's orbitals, correction and error bar are found as for the native defects.

#### The Ge-on-Al substitute, on site Al1

##### Charge +1

VASP printed this energy after each step of the relaxation, in eV, and then these last iterations.

```
   1 F= -.83098099E+03 E0= -.83098099E+03  d E =-.687629E-11
   1 F= -.83101818E+03 E0= -.83101818E+03  d E =-.831018E+03
   2 F= -.83107061E+03 E0= -.83107061E+03  d E =-.831071E+03
   3 F= -.83107337E+03 E0= -.83107337E+03  d E =-.831073E+03
   4 F= -.83108303E+03 E0= -.83108303E+03  d E =-.831083E+03
   5 F= -.83108455E+03 E0= -.83108455E+03  d E =-.831085E+03
   6 F= -.83108723E+03 E0= -.83108723E+03  d E =-.831087E+03
   7 F= -.83108924E+03 E0= -.83108924E+03  d E =-.831089E+03
   8 F= -.83109079E+03 E0= -.83109079E+03  d E =-.831091E+03
   9 F= -.83109130E+03 E0= -.83109130E+03  d E =-.831091E+03
  10 F= -.83108974E+03 E0= -.83108974E+03  d E =-.831090E+03
   1 F= -.83109140E+03 E0= -.83109140E+03  d E =-.297946E-18
   1 F= -.83104147E+03 E0= -.83104147E+03  d E =-.293587E-24
   1 F= -.83109263E+03 E0= -.83109263E+03  d E =-.224389E-20

       N       E                     dE             d eps       ncg     rms          rms(c)
DAV:   1    -0.831092626006E+03   -0.83109E+03   -0.21423E-04   272   0.405E-02    0.238E-02
DAV:   2    -0.831092629057E+03   -0.30509E-05   -0.35111E-05   248   0.135E-02    0.191E-02
DAV:   3    -0.831092629795E+03   -0.73820E-06   -0.98037E-06   248   0.579E-03
   1 F= -.83109263E+03 E0= -.83109263E+03  d E =-.224389E-20

  free  energy   TOTEN  =      -831.09262980 eV
  energy  without entropy=     -831.09262980  energy(sigma->0) =     -831.09262980
```

At this charge every ion could keep its nominal one. It started from the perfect crystal's positions, slightly shaken. In 14 steps F fell by 0.11 eV, E0 ended at −831.0926 eV, and the largest force ended at 0.033 eV/Å. Its electrons are even in number, and this run had no unpaired spins. The relaxation and the second sampling of k took 21 min of wall time on 16 CPU cores.

Its atoms are B 1 to 10, Al 11, S 12 to 27, Ge 28, Se 29 to 40 and Ag 41 to 60. These are the relaxed atoms nearest to the defect, and any others that moved far.

| Atom | From the defect (Å) | Offset x, y, z (Å) | Moved (Å) |
|---|---|---|---|
| Ge28 (the defect's) | 0.00 | 0.00 0.00 0.00 | 0.01 |
| S22 | 2.33 | −0.38 2.29 −0.24 | 0.02 |
| Se37 | 2.38 | 1.70 0.30 1.64 | 0.03 |
| Se35 | 2.39 | 0.91 −1.33 −1.76 | 0.03 |
| Se39 | 2.41 | −2.03 −1.11 0.67 | 0.06 |
| Ag58 | 3.45 | 3.30 0.95 −0.35 | 0.16 |
| B7 | 3.48 | −0.97 2.77 −1.87 | 0.02 |
| Ag56 | 3.77 | 3.11 −2.08 −0.44 | 0.03 |
| S24 | 3.80 | −1.50 1.58 −3.11 | 0.01 |
| Ag42 | 3.81 | −0.98 −3.63 0.61 | 0.06 |
| Ag50 | 3.86 | 2.12 −2.10 2.44 | 0.05 |
| Ag49 | 3.88 | −1.10 −2.11 3.06 | 0.06 |
| Ag45 | 4.13 | −3.06 0.16 2.78 | 0.06 |
| Ag41 | 4.27 | −0.21 −3.62 −2.25 | 0.05 |

VASP's levels round the last filled one were these, in eV.

```
 k-point     1 :       0.2300   -0.2300    0.2500
  band No.  band energies     occupation
    207       3.7374      2.00000
    208       3.7500      2.00000
    209       3.8779      2.00000
    210       3.9272      2.00000
    211       4.0292      2.00000
    212       4.1515      2.00000
    213       5.5404      0.00000
    214       5.9767      0.00000
    215       6.1799      0.00000
    216       6.3039      0.00000
    217       6.4386      0.00000
    218       6.5192      0.00000
```

The mean potential at the atoms differs from the perfect cell's so that +0.038 eV is added to each, and the perfect cell's highest filled level, 4.153 eV, is taken away. The shares are from VASP's projections on the atoms.

| Band | Level (eV) | Filling | Atoms spanned | Largest shares |
|---|---|---|---|---|
| 212 | 0.04 | 1.00 | 26.2 | Se34 7%, Se30 7%, Se29 7% |
| 213 | 1.43 | 0.00 | 12.3 | Ge28 20%, Se35 10%, Se39 10% |

VASP's potentials at the atoms were these, in eV.

```
       1 -30.4640       2 -30.5650       3 -30.7466       4 -30.4299       5 -30.5967
       6 -30.4087       7 -30.6603       8 -30.7824       9 -30.4761      10 -30.5439
      11 -79.2276      12 -90.7445      13 -90.4575      14 -90.1144      15 -89.9971
      16 -90.3049      17 -90.5969      18 -90.6776      19 -90.5209      20 -90.7436
      21 -90.5154      22 -90.5272      23 -90.1218      24 -90.3998      25 -90.5674
      26 -90.6908      27 -90.6248      28 -37.0484      29 -57.5652      30 -57.7970
      31 -57.5907      32 -58.2024      33 -58.0362      34 -57.9744      35 -58.1433
      36 -57.7744      37 -58.0366      38 -58.3028      39 -58.3849      40 -57.9761
      41 -78.8166      42 -78.7354      43 -78.7892      44 -78.8164      45 -78.7164
      46 -78.6818      47 -79.0117      48 -78.5657      49 -78.8874      50 -79.2590
      51 -78.7264      52 -78.7793      53 -78.9173      54 -78.8830      55 -78.8290
      56 -78.6567      57 -79.1440      58 -78.6001      59 -78.8847      60 -79.2261
```

The point-charge model gives +0.145 eV for the images. Beyond 4.89 Å the 39 far atoms' potentials differ from the model's by +0.050 V, with a scatter of 0.048 V. So E_corr = 0.145 − (+1)(0.050) = +0.095 eV.

E_defect − E_perfect = −831.0926 − (−821.2556) = −9.837 eV.

With the second sampling of k the same atoms gave this.

```
   1 F= -.83128957E+03 E0= -.83128957E+03  d E =-.536630E-23
```

There the difference is −831.2896 − (−821.4370) = −9.853 eV. The error bar is √(0.016² + 0.048² + 0.001²), which is rounded to 0.05 eV.

Against the pure elements, with E_F = 0, E_f = −9.837 + (0.095) + (−6.668) − (−13.785) + (+1)(3.940) = 1.31 ± 0.05 eV. It becomes 1.31 + (−2.62) − (−1.02) = −0.29 eV when S-rich and 1.31 + (−2.46) − (−0.81) = −0.34 eV when S-poor.

##### Charge 0

VASP printed this energy after each step of the relaxation, in eV, and then these last iterations.

```
   1 F= -.82571831E+03 E0= -.82571831E+03  d E =-.153209E-19  mag=     1.0000
   1 F= -.82577610E+03 E0= -.82577610E+03  d E =-.825776E+03  mag=     1.0000
   2 F= -.82586734E+03 E0= -.82586734E+03  d E =-.825867E+03  mag=     1.0000
   3 F= -.82587290E+03 E0= -.82587290E+03  d E =-.825873E+03  mag=     1.0000
   4 F= -.82588307E+03 E0= -.82588307E+03  d E =-.825883E+03  mag=     1.0000
   5 F= -.82588603E+03 E0= -.82588603E+03  d E =-.825886E+03  mag=     1.0000
   6 F= -.82588906E+03 E0= -.82588906E+03  d E =-.825889E+03  mag=     1.0000
   7 F= -.82589038E+03 E0= -.82589038E+03  d E =-.825890E+03  mag=     1.0000
   1 F= -.82589136E+03 E0= -.82589136E+03  d E =-.154292E-23  mag=     1.0000

       N       E                     dE             d eps       ncg     rms          rms(c)
DAV:   1    -0.825989024232E+03   -0.82599E+03   -0.11102E+01   960   0.675E+00    0.343E+00
DAV:   2    -0.825899402678E+03    0.89622E-01   -0.41822E-01   936   0.203E+00    0.133E+00
DAV:   3    -0.825886942467E+03    0.12460E-01   -0.11853E-01  1024   0.782E-01    0.615E-01
DAV:   4    -0.825891382146E+03   -0.44397E-02   -0.37825E-02  1072   0.374E-01    0.408E-01
DAV:   5    -0.825891454447E+03   -0.72301E-04   -0.19065E-03   984   0.112E-01    0.266E-01
DAV:   6    -0.825891364526E+03    0.89922E-04   -0.10544E-03   912   0.676E-02
   1 F= -.82589136E+03 E0= -.82589136E+03  d E =-.154292E-23  mag=     1.0000

  free  energy   TOTEN  =      -825.89136453 eV
  energy  without entropy=     -825.89136453  energy(sigma->0) =     -825.89136453
```

It has 1 electron more than the nominal charges would give. It started from PET-MAD's structure, with the bonds round one or two ions bent to hold the extra charge, slightly shaken. In 9 steps F fell by 0.17 eV, E0 ended at −825.8914 eV, and the largest force ended at 0.029 eV/Å. The cell's moment is 1.00 μB. The relaxation and the second sampling of k took 14 min of wall time on 16 CPU cores.

Its atoms are B 1 to 10, Al 11, S 12 to 27, Ge 28, Se 29 to 40 and Ag 41 to 60. These are the relaxed atoms nearest to the defect, and any others that moved far or hold much spin, with the moments that VASP found in their spheres.

| Atom | From the defect (Å) | Offset x, y, z (Å) | Moved (Å) | Moment (μB) |
|---|---|---|---|---|
| Ge28 (the defect's) | 0.00 | 0.00 0.00 0.00 | 0.10 | 0.14 |
| Se35 | 2.50 | 1.05 −1.43 −1.77 | 0.13 | 0.11 |
| Se37 | 2.50 | 1.81 0.29 1.70 | 0.02 | 0.06 |
| S22 | 2.50 | −0.30 2.48 −0.12 | 0.20 | 0.09 |
| Se39 | 2.57 | −2.08 −1.30 0.77 | 0.22 | 0.11 |
| Ag58 | 3.41 | 3.24 1.02 −0.32 | 0.11 | 0.00 |
| B7 | 3.50 | −0.87 2.89 −1.76 | 0.12 | 0.00 |
| S24 | 3.66 | −1.40 1.63 −2.96 | 0.12 | 0.00 |
| Ag56 | 3.82 | 3.23 −2.00 −0.41 | 0.10 | 0.01 |
| Ag42 | 3.84 | −0.84 −3.69 0.64 | 0.07 | 0.00 |
| Ag49 | 3.91 | −1.02 −2.17 3.09 | 0.07 | 0.00 |
| Ag50 | 3.96 | 2.26 −2.13 2.46 | 0.05 | 0.00 |
| Ag45 | 4.10 | −2.99 0.14 2.80 | 0.02 | 0.00 |
| Ag41 | 4.29 | −0.12 −3.65 −2.26 | 0.04 | 0.01 |

VASP's levels round the last filled one were these, in eV.

```
 spin component 1
 k-point     1 :       0.2300   -0.2300    0.2500
  band No.  band energies     occupation
    208       3.7855      1.00000
    209       3.8455      1.00000
    210       3.9397      1.00000
    211       3.9932      1.00000
    212       4.1038      1.00000
    213       4.8817      1.00000
    214       5.9649      0.00000
    215       6.1717      0.00000
    216       6.2581      0.00000
    217       6.4239      0.00000
    218       6.4682      0.00000
    219       6.5627      0.00000
 spin component 2
 k-point     1 :       0.2300   -0.2300    0.2500
  band No.  band energies     occupation
    207       3.7491      1.00000
    208       3.8018      1.00000
    209       3.8550      1.00000
    210       3.9628      1.00000
    211       4.0127      1.00000
    212       4.1182      1.00000
    213       5.2452      0.00000
    214       5.9804      0.00000
    215       6.1865      0.00000
    216       6.2723      0.00000
    217       6.4340      0.00000
    218       6.4831      0.00000
```

The mean potential at the atoms differs from the perfect cell's so that +0.029 eV is added to each, and the perfect cell's highest filled level, 4.153 eV, is taken away. The shares are from VASP's projections on the atoms.

| Spin | Band | Level (eV) | Filling | Atoms spanned | Largest shares |
|---|---|---|---|---|---|
| up | 213 | 0.76 | 1.00 | 10.9 | Ge28 19%, Se39 13%, Se35 12% |
| up | 214 | 1.84 | 0.00 | 37 | B3 7%, Ag59 5%, Ag49 5% |
| down | 212 | −0.01 | 1.00 | 27.6 | Se34 7%, Se29 6%, Se36 5% |
| down | 213 | 1.12 | 0.00 | 10.9 | Ge28 20%, Se35 12%, Se39 12% |

E_defect − E_perfect = −825.8914 − (−821.2556) = −4.636 eV.

With the second sampling of k the same atoms gave this.

```
   1 F= -.82601688E+03 E0= -.82601688E+03  d E =-.673776E-15  mag=     1.0000
```

There the difference is −826.0169 − (−821.4370) = −4.580 eV. The error bar is √(0.056² + 0.003²), which is rounded to 0.06 eV.

Against the pure elements, with E_F = 0, E_f = −4.636 + (−6.668) − (−13.785) = 2.48 ± 0.06 eV. It becomes 2.48 + (−2.62) − (−1.02) = 0.88 eV when S-rich and 2.48 + (−2.46) − (−0.81) = 0.82 eV when S-poor.

##### Charge −1

VASP printed this energy after each step of the relaxation, in eV, and then these last iterations.

```
   1 F= -.82061658E+03 E0= -.82061658E+03  d E =-.647186E-24
   1 F= -.82081469E+03 E0= -.82081469E+03  d E =-.820815E+03
   2 F= -.82087223E+03 E0= -.82087223E+03  d E =-.820872E+03
   3 F= -.82088249E+03 E0= -.82088249E+03  d E =-.820882E+03
   4 F= -.82089451E+03 E0= -.82089451E+03  d E =-.820895E+03
   5 F= -.82090444E+03 E0= -.82090444E+03  d E =-.820904E+03
   6 F= -.82091077E+03 E0= -.82091077E+03  d E =-.820911E+03
   7 F= -.82091688E+03 E0= -.82091688E+03  d E =-.820917E+03
   8 F= -.82092306E+03 E0= -.82092306E+03  d E =-.820923E+03
   9 F= -.82092786E+03 E0= -.82092786E+03  d E =-.820928E+03
  10 F= -.82093234E+03 E0= -.82093234E+03  d E =-.820932E+03
  11 F= -.82093628E+03 E0= -.82093628E+03  d E =-.820936E+03
  12 F= -.82093900E+03 E0= -.82093900E+03  d E =-.820939E+03
  13 F= -.82094128E+03 E0= -.82094128E+03  d E =-.820941E+03
  14 F= -.82094256E+03 E0= -.82094256E+03  d E =-.820943E+03
  15 F= -.82094406E+03 E0= -.82094406E+03  d E =-.820944E+03
  16 F= -.82094303E+03 E0= -.82094303E+03  d E =-.820943E+03
  17 F= -.82094504E+03 E0= -.82094504E+03  d E =-.820945E+03
   1 F= -.82094517E+03 E0= -.82094517E+03  d E =-.219523E-18

       N       E                     dE             d eps       ncg     rms          rms(c)
DAV:   1    -0.821000877503E+03   -0.82100E+03   -0.69923E+00   472   0.531E+00    0.251E+00
DAV:   2    -0.820947506485E+03    0.53371E-01   -0.25247E-01   468   0.154E+00    0.972E-01
DAV:   3    -0.820942486540E+03    0.50199E-02   -0.63398E-02   480   0.571E-01    0.485E-01
DAV:   4    -0.820945039841E+03   -0.25533E-02   -0.20960E-02   536   0.300E-01    0.303E-01
DAV:   5    -0.820945215545E+03   -0.17570E-03   -0.16940E-03   464   0.929E-02    0.219E-01
DAV:   6    -0.820945174203E+03    0.41341E-04   -0.41385E-04   328   0.478E-02
   1 F= -.82094517E+03 E0= -.82094517E+03  d E =-.219523E-18

  free  energy   TOTEN  =      -820.94517420 eV
  energy  without entropy=     -820.94517420  energy(sigma->0) =     -820.94517420
```

It has 2 electrons more than the nominal charges would give. It started from the neutral state's atoms. In 19 steps F fell by 0.33 eV, E0 ended at −820.9452 eV, and the largest force ended at 0.018 eV/Å. Its electrons are even in number, and this run had no unpaired spins. The relaxation and the second sampling of k took 15 min of wall time on 16 CPU cores.

Its atoms are B 1 to 10, Al 11, S 12 to 27, Ge 28, Se 29 to 40 and Ag 41 to 60. These are the relaxed atoms nearest to the defect, and any others that moved far.

| Atom | From the defect (Å) | Offset x, y, z (Å) | Moved (Å) |
|---|---|---|---|
| Ge28 (the defect's) | 0.00 | 0.00 0.00 0.00 | 0.37 |
| S22 | 2.54 | 0.07 2.48 −0.51 | 0.32 |
| Se35 | 2.58 | 1.11 −1.30 −1.94 | 0.12 |
| Se37 | 2.62 | 2.14 0.24 1.49 | 0.23 |
| Se39 | 2.90 | −2.37 −1.59 0.53 | 0.73 |
| Ag42 | 3.46 | −0.54 −3.42 0.20 | 0.32 |
| Ag58 | 3.57 | 3.34 1.09 −0.61 | 0.24 |
| B7 | 3.62 | −0.68 2.89 −2.07 | 0.16 |
| Ag49 | 3.65 | −0.93 −2.21 2.75 | 0.12 |
| Ag45 | 3.78 | −2.85 0.11 2.49 | 0.02 |
| S24 | 3.83 | −1.25 1.62 −3.24 | 0.17 |
| Ag50 | 3.91 | 2.44 −2.21 2.12 | 0.11 |
| Ag56 | 3.92 | 3.37 −1.86 −0.75 | 0.26 |
| S13 | 4.08 | −1.96 2.55 2.51 | 0.04 |
| Ag46 | 5.08 | −4.38 −2.39 −0.95 | 0.42 |

VASP's levels round the last filled one were these, in eV.

```
 k-point     1 :       0.2300   -0.2300    0.2500
  band No.  band energies     occupation
    208       3.8355      2.00000
    209       3.8677      2.00000
    210       3.9619      2.00000
    211       4.0750      2.00000
    212       4.1809      2.00000
    213       4.6140      2.00000
    214       5.9174      0.00000
    215       6.0389      0.00000
    216       6.2543      0.00000
    217       6.3561      0.00000
    218       6.4736      0.00000
    219       6.5359      0.00000
```

The mean potential at the atoms differs from the perfect cell's so that +0.019 eV is added to each, and the perfect cell's highest filled level, 4.153 eV, is taken away. The shares are from VASP's projections on the atoms.

| Band | Level (eV) | Filling | Atoms spanned | Largest shares |
|---|---|---|---|---|
| 213 | 0.48 | 1.00 | 12.1 | Se39 19%, Ge28 14%, Se37 9% |
| 214 | 1.78 | 0.00 | 34.1 | Ag60 7%, Ag53 5%, Ag49 5% |

VASP's potentials at the atoms were these, in eV.

```
       1 -30.4349       2 -30.5537       3 -30.8875       4 -30.5364       5 -30.6819
       6 -30.5005       7 -30.4706       8 -30.7720       9 -30.4992      10 -30.6114
      11 -79.1590      12 -90.8108      13 -90.6392      14 -89.9776      15 -90.0931
      16 -90.4207      17 -90.5975      18 -90.6402      19 -90.6044      20 -90.7003
      21 -90.5664      22 -89.8379      23 -90.0663      24 -90.4487      25 -90.7529
      26 -90.5773      27 -90.6114      28 -36.0364      29 -57.7319      30 -57.8671
      31 -57.4447      32 -58.3245      33 -57.9623      34 -58.0686      35 -57.5460
      36 -57.8984      37 -57.5688      38 -58.3634      39 -57.5442      40 -58.0022
      41 -78.7055      42 -78.7417      43 -78.9716      44 -78.9489      45 -78.7185
      46 -78.6744      47 -79.2127      48 -78.5854      49 -78.8777      50 -79.2954
      51 -78.8189      52 -78.7542      53 -78.9207      54 -78.9665      55 -78.7749
      56 -78.5701      57 -79.0291      58 -78.6345      59 -78.9898      60 -79.1165
```

The point-charge model gives +0.145 eV for the images. Beyond 4.89 Å the 39 far atoms' potentials differ from the model's by −0.013 V, with a scatter of 0.082 V. So E_corr = 0.145 − (−1)(−0.013) = +0.132 eV.

E_defect − E_perfect = −820.9452 − (−821.2556) = 0.310 eV.

With the second sampling of k the same atoms gave this.

```
   1 F= -.82097942E+03 E0= -.82097942E+03  d E =-.107312E-21
```

There the difference is −820.9794 − (−821.4370) = 0.458 eV. The error bar is √(0.147² + 0.082² + 0.000²), which is rounded to 0.17 eV.

Against the pure elements, with E_F = 0, E_f = 0.310 + (0.132) + (−6.668) − (−13.785) + (−1)(3.940) = 3.62 ± 0.17 eV. It becomes 3.62 + (−2.62) − (−1.02) = 2.02 eV when S-rich and 3.62 + (−2.46) − (−0.81) = 1.96 eV when S-poor.

##### Its transition levels

Its lowest states cross where E_F = (3.62 − (1.31))/2 = 1.15 eV, from +1 to −1.

#### The Br-on-Se substitute, on site Se3

##### Charge +1

VASP printed this energy after each step of the relaxation, in eV, and then these last iterations.

```
   1 F= -.82466414E+03 E0= -.82466414E+03  d E =-.454543E-19
   1 F= -.82499001E+03 E0= -.82499001E+03  d E =-.824990E+03
   2 F= -.82505881E+03 E0= -.82505881E+03  d E =-.825059E+03
   3 F= -.82510266E+03 E0= -.82510266E+03  d E =-.825103E+03
   4 F= -.82512929E+03 E0= -.82512929E+03  d E =-.825129E+03
   5 F= -.82515129E+03 E0= -.82515129E+03  d E =-.825151E+03
   6 F= -.82517256E+03 E0= -.82517256E+03  d E =-.825173E+03
   7 F= -.82518885E+03 E0= -.82518885E+03  d E =-.825189E+03
   8 F= -.82519491E+03 E0= -.82519491E+03  d E =-.825195E+03
   9 F= -.82520576E+03 E0= -.82520576E+03  d E =-.825206E+03
  10 F= -.82520882E+03 E0= -.82520882E+03  d E =-.825209E+03
  11 F= -.82521211E+03 E0= -.82521211E+03  d E =-.825212E+03
  12 F= -.82519995E+03 E0= -.82519995E+03  d E =-.825200E+03
  13 F= -.82521556E+03 E0= -.82521556E+03  d E =-.825216E+03
  14 F= -.82521491E+03 E0= -.82521491E+03  d E =-.825215E+03
  15 F= -.82521785E+03 E0= -.82521785E+03  d E =-.825218E+03
  16 F= -.82521685E+03 E0= -.82521685E+03  d E =-.825217E+03
  17 F= -.82521860E+03 E0= -.82521860E+03  d E =-.825219E+03
  18 F= -.82521926E+03 E0= -.82521926E+03  d E =-.825219E+03
   1 F= -.82521957E+03 E0= -.82521957E+03  d E =-.280506E-12
   1 F= -.82520021E+03 E0= -.82520021E+03  d E =-.246966E-13
   1 F= -.82521959E+03 E0= -.82521959E+03  d E =-.231399E-12

       N       E                     dE             d eps       ncg     rms          rms(c)
...
DAV:   7    -0.825219069472E+03    0.70196E-02   -0.72149E-02   576   0.590E-01    0.404E-01
DAV:   8    -0.825219665371E+03   -0.59590E-03   -0.16699E-02   472   0.322E-01    0.439E-01
DAV:   9    -0.825219601161E+03    0.64209E-04   -0.16052E-03   504   0.883E-02    0.354E-01
DAV:  10    -0.825219750344E+03   -0.14918E-03   -0.23518E-04   264   0.446E-02    0.190E-01
DAV:  11    -0.825219553187E+03    0.19716E-03   -0.54918E-04   392   0.758E-02    0.169E-01
DAV:  12    -0.825219585143E+03   -0.31956E-04   -0.66862E-04   416   0.442E-02
   1 F= -.82521959E+03 E0= -.82521959E+03  d E =-.231399E-12

  free  energy   TOTEN  =      -825.21958514 eV
  energy  without entropy=     -825.21958514  energy(sigma->0) =     -825.21958514
```

At this charge every ion could keep its nominal one. It started from the perfect crystal's positions, slightly shaken. In 22 steps F fell by 0.56 eV, E0 ended at −825.2196 eV, and the largest force ended at 0.054 eV/Å. Its electrons are even in number, and this run had no unpaired spins. The relaxation and the second sampling of k took 17 min of wall time on 16 CPU cores.

Its atoms are B 1 to 10, Al 11 to 12, S 13 to 28, Se 29 to 39, Br 40 and Ag 41 to 60. These are the relaxed atoms nearest to the defect, and any others that moved far.

| Atom | From the defect (Å) | Offset x, y, z (Å) | Moved (Å) |
|---|---|---|---|
| Br40 (the defect's) | 0.00 | 0.00 0.00 0.00 | 0.14 |
| Al12 | 2.44 | −1.79 −0.23 −1.64 | 0.15 |
| Ag50 | 2.66 | 0.30 −2.43 1.04 | 0.21 |
| Ag55 | 3.28 | 2.99 −0.15 1.34 | 0.32 |
| Ag58 | 3.28 | 2.12 0.04 −2.51 | 1.06 |
| S23 | 3.40 | −2.04 2.06 −1.77 | 0.06 |
| Se36 | 3.46 | −1.96 −0.05 2.85 | 0.06 |
| Ag56 | 3.53 | 1.32 −2.64 −1.93 | 0.33 |
| Ag53 | 3.63 | 0.29 0.96 3.49 | 0.06 |
| Se35 | 3.70 | −0.71 −1.54 −3.28 | 0.10 |
| B9 | 3.87 | 1.97 3.24 0.77 | 0.04 |
| Se37 | 3.88 | 0.43 3.27 2.05 | 0.11 |
| Se33 | 3.99 | 3.66 −1.34 −0.83 | 0.09 |
| Ag49 | 4.01 | −2.86 −2.39 1.47 | 0.11 |

VASP's levels round the last filled one were these, in eV.

```
 k-point     1 :       0.2300   -0.2300    0.2500
  band No.  band energies     occupation
    207       3.7240      2.00000
    208       3.7953      2.00000
    209       3.8569      2.00000
    210       3.9620      2.00000
    211       4.0435      2.00000
    212       4.1706      2.00000
    213       5.8489      0.00000
    214       6.1974      0.00000
    215       6.3237      0.00000
    216       6.4127      0.00000
    217       6.5128      0.00000
    218       6.5580      0.00000
```

The mean potential at the atoms differs from the perfect cell's so that −0.003 eV is added to each, and the perfect cell's highest filled level, 4.153 eV, is taken away. The shares are from VASP's projections on the atoms.

| Band | Level (eV) | Filling | Atoms spanned | Largest shares |
|---|---|---|---|---|
| 212 | 0.02 | 1.00 | 27.6 | Se34 7%, Se36 6%, Se29 6% |
| 213 | 1.69 | 0.00 | 34.4 | Ag59 8%, B3 5%, Ag58 5% |

VASP's potentials at the atoms were these, in eV.

```
       1 -30.4515       2 -30.5027       3 -30.7446       4 -30.4934       5 -30.5838
       6 -30.3713       7 -30.6237       8 -30.7744       9 -30.4037      10 -30.5212
      11 -79.1998      12 -79.5423      13 -90.7907      14 -90.4731      15 -90.0720
      16 -90.1260      17 -90.2896      18 -90.6034      19 -90.5875      20 -90.4828
      21 -90.7183      22 -90.4631      23 -90.1636      24 -89.9536      25 -90.3974
      26 -90.5800      27 -90.6825      28 -90.5993      29 -57.5716      30 -57.8301
      31 -57.5149      32 -58.2859      33 -58.1453      34 -57.9256      35 -57.6910
      36 -57.7181      37 -58.1790      38 -57.9744      39 -57.9901      40 -66.5816
      41 -78.6914      42 -78.6753      43 -78.7765      44 -78.8653      45 -78.6412
      46 -78.4767      47 -79.0433      48 -78.5308      49 -78.8727      50 -79.3572
      51 -78.7368      52 -78.7589      53 -78.8302      54 -78.8898      55 -78.7839
      56 -78.7977      57 -79.0573      58 -78.6070      59 -78.9270      60 -79.1339
```

The point-charge model gives +0.145 eV for the images. Beyond 4.89 Å the 34 far atoms' potentials differ from the model's by +0.021 V, with a scatter of 0.038 V. So E_corr = 0.145 − (+1)(0.021) = +0.124 eV.

E_defect − E_perfect = −825.2196 − (−821.2556) = −3.964 eV.

With the second sampling of k the same atoms gave this.

```
   1 F= -.82536893E+03 E0= -.82536893E+03  d E =-.900426E-20
```

There the difference is −825.3689 − (−821.4370) = −3.932 eV. The error bar is √(0.032² + 0.038² + 0.003²), which is rounded to 0.05 eV.

Against the pure elements, with E_F = 0, E_f = −3.964 + (0.124) + (−14.159) − (−13.063) + (+1)(3.940) = −1.00 ± 0.05 eV. It becomes −1.00 + (0.06) − (−0.76) = −0.18 eV when S-rich and −1.00 + (−0.05) − (−0.81) = −0.23 eV when S-poor.

##### Charge 0

VASP printed this energy after each step of the relaxation, in eV, and then these last iterations.

```
   1 F= -.81903146E+03 E0= -.81903146E+03  d E =-.563796E-05  mag=     1.0002
   1 F= -.81914976E+03 E0= -.81914976E+03  d E =-.819150E+03  mag=     1.0000
   2 F= -.81931502E+03 E0= -.81931502E+03  d E =-.819315E+03  mag=     0.9997
   3 F= -.81933367E+03 E0= -.81933367E+03  d E =-.819334E+03  mag=     0.9999
   4 F= -.81934844E+03 E0= -.81934844E+03  d E =-.819348E+03  mag=     1.0001
   5 F= -.81935985E+03 E0= -.81935985E+03  d E =-.819360E+03  mag=     1.0000
   6 F= -.81937491E+03 E0= -.81937491E+03  d E =-.819375E+03  mag=     0.9999
   7 F= -.81936992E+03 E0= -.81936992E+03  d E =-.819370E+03  mag=     1.0000
   8 F= -.81939633E+03 E0= -.81939633E+03  d E =-.819396E+03  mag=     1.0000
   9 F= -.81940674E+03 E0= -.81940674E+03  d E =-.819407E+03  mag=     1.0000
  10 F= -.81942026E+03 E0= -.81942026E+03  d E =-.819420E+03  mag=     1.0000
  11 F= -.81943185E+03 E0= -.81943185E+03  d E =-.819432E+03  mag=     1.0000
  12 F= -.81944129E+03 E0= -.81944129E+03  d E =-.819441E+03  mag=     1.0000
  13 F= -.81944714E+03 E0= -.81944714E+03  d E =-.819447E+03  mag=     1.0000
  14 F= -.81945045E+03 E0= -.81945045E+03  d E =-.819450E+03  mag=     1.0000
  15 F= -.81945333E+03 E0= -.81945333E+03  d E =-.819453E+03  mag=     1.0000
  16 F= -.81945697E+03 E0= -.81945697E+03  d E =-.819457E+03  mag=     1.0000
  17 F= -.81945911E+03 E0= -.81945911E+03  d E =-.819459E+03  mag=     1.0000
  18 F= -.81946111E+03 E0= -.81946111E+03  d E =-.819461E+03  mag=     1.0000
  19 F= -.81946209E+03 E0= -.81946209E+03  d E =-.819462E+03  mag=     1.0000
  20 F= -.81946317E+03 E0= -.81946317E+03  d E =-.819463E+03  mag=     1.0000
  21 F= -.81946439E+03 E0= -.81946439E+03  d E =-.819464E+03  mag=     1.0000
  22 F= -.81946764E+03 E0= -.81946764E+03  d E =-.819468E+03  mag=     1.0000
  23 F= -.81946658E+03 E0= -.81946658E+03  d E =-.819467E+03  mag=     1.0000
  24 F= -.81947027E+03 E0= -.81947027E+03  d E =-.819470E+03  mag=     1.0000
  25 F= -.81944446E+03 E0= -.81944446E+03  d E =-.819444E+03  mag=     1.0000
  26 F= -.81947216E+03 E0= -.81947216E+03  d E =-.819472E+03  mag=     1.0000
   1 F= -.81947326E+03 E0= -.81947326E+03  d E =-.155918E-17  mag=     1.0000

       N       E                     dE             d eps       ncg     rms          rms(c)
DAV:   1    -0.819534680428E+03   -0.81953E+03   -0.67009E+00   936   0.517E+00    0.301E+00
DAV:   2    -0.819478144973E+03    0.56535E-01   -0.23721E-01   936   0.149E+00    0.112E+00
DAV:   3    -0.819470685885E+03    0.74591E-02   -0.73902E-02   968   0.579E-01    0.450E-01
DAV:   4    -0.819473160959E+03   -0.24751E-02   -0.19411E-02  1048   0.270E-01    0.328E-01
DAV:   5    -0.819473255183E+03   -0.94223E-04   -0.94566E-04   904   0.845E-02
   1 F= -.81947326E+03 E0= -.81947326E+03  d E =-.155918E-17  mag=     1.0000

  free  energy   TOTEN  =      -819.47325518 eV
  energy  without entropy=     -819.47325518  energy(sigma->0) =     -819.47325518
```

It has 1 electron more than the nominal charges would give. It started from PET-MAD's structure, with the bonds round one or two ions bent to hold the extra charge, slightly shaken. In 28 steps F fell by 0.44 eV, E0 ended at −819.4733 eV, and the largest force ended at 0.038 eV/Å. The cell's moment is 1.00 μB. The relaxation and the second sampling of k took 37 min of wall time on 16 CPU cores.

Its atoms are B 1 to 10, Al 11 to 12, S 13 to 28, Se 29 to 39, Br 40 and Ag 41 to 60. These are the relaxed atoms nearest to the defect, and any others that moved far or hold much spin, with the moments that VASP found in their spheres.

| Atom | From the defect (Å) | Offset x, y, z (Å) | Moved (Å) | Moment (μB) |
|---|---|---|---|---|
| Br40 (the defect's) | 0.00 | 0.00 0.00 0.00 | 0.17 | 0.00 |
| Al12 | 2.43 | −1.78 −0.15 −1.64 | 0.14 | 0.00 |
| Ag50 | 2.69 | 0.20 −2.41 1.18 | 0.38 | 0.00 |
| Ag58 | 3.42 | 2.18 0.00 −2.64 | 1.23 | 0.01 |
| S23 | 3.42 | −2.03 2.13 −1.74 | 0.08 | 0.00 |
| Ag55 | 3.42 | 3.14 −0.10 1.35 | 0.47 | 0.01 |
| Ag56 | 3.45 | 1.28 −2.60 −1.88 | 0.36 | 0.01 |
| Se36 | 3.46 | −1.93 −0.14 2.86 | 0.16 | 0.01 |
| Ag53 | 3.62 | 0.27 1.00 3.47 | 0.06 | 0.01 |
| Se35 | 3.65 | −0.68 −1.43 −3.29 | 0.16 | 0.01 |
| Se37 | 3.85 | 0.45 3.26 2.00 | 0.19 | 0.01 |
| B9 | 3.90 | 1.99 3.27 0.73 | 0.09 | 0.00 |
| Se33 | 3.98 | 3.66 −1.30 −0.85 | 0.09 | 0.01 |
| Ag49 | 4.00 | −2.93 −2.33 1.43 | 0.18 | 0.02 |
| Ag44 | 4.70 | −1.33 −2.52 3.74 | 0.34 | 0.01 |
| Ag59 | 5.63 | 4.72 −2.48 1.81 | 0.34 | 0.03 |
| B3 | 5.76 | −3.77 3.21 2.94 | 0.17 | 0.13 |
| S26 | 5.84 | −3.06 2.35 4.39 | 0.30 | 0.04 |
| Ag54 | 6.00 | −0.99 1.98 −5.57 | 0.37 | 0.00 |

VASP's levels round the last filled one were these, in eV.

```
 spin component 1
 k-point     1 :       0.2300   -0.2300    0.2500
  band No.  band energies     occupation
    208       3.8108      1.00000
    209       3.8519      1.00000
    210       3.9709      1.00000
    211       4.0349      1.00000
    212       4.1542      1.00000
    213       5.5362      1.00000
    214       6.0667      0.00000
    215       6.1383      0.00000
    216       6.3121      0.00000
    217       6.4418      0.00000
    218       6.5787      0.00000
    219       6.6657      0.00000
 spin component 2
 k-point     1 :       0.2300   -0.2300    0.2500
  band No.  band energies     occupation
    207       3.6930      1.00000
    208       3.8216      1.00000
    209       3.8643      1.00000
    210       3.9864      1.00000
    211       4.0443      1.00000
    212       4.1673      1.00000
    213       5.7894      0.00000
    214       6.1778      0.00000
    215       6.3106      0.00000
    216       6.3933      0.00000
    217       6.4715      0.00000
    218       6.6337      0.00000
```

The mean potential at the atoms differs from the perfect cell's so that −0.022 eV is added to each, and the perfect cell's highest filled level, 4.153 eV, is taken away. The shares are from VASP's projections on the atoms.

| Spin | Band | Level (eV) | Filling | Atoms spanned | Largest shares |
|---|---|---|---|---|---|
| up | 213 | 1.36 | 1.00 | 18 | B3 13%, Ag47 13%, S26 8% |
| up | 214 | 1.89 | 0.00 | 30.3 | Ag47 8%, B3 6%, S26 6% |
| down | 212 | −0.01 | 1.00 | 26.6 | Se36 8%, Se34 6%, Se32 6% |
| down | 213 | 1.61 | 0.00 | 35.2 | Ag59 7%, Ag47 5%, Ag49 5% |

E_defect − E_perfect = −819.4733 − (−821.2556) = 1.782 eV.

With the second sampling of k the same atoms gave this.

```
   1 F= -.81952600E+03 E0= -.81952600E+03  d E =-.472282E-13  mag=     1.0000
```

There the difference is −819.5260 − (−821.4370) = 1.911 eV. The error bar is √(0.129² + 0.002²), which is rounded to 0.13 eV.

Against the pure elements, with E_F = 0, E_f = 1.782 + (−14.159) − (−13.063) = 0.69 ± 0.13 eV. It becomes 0.69 + (0.06) − (−0.76) = 1.50 eV when S-rich and 0.69 + (−0.05) − (−0.81) = 1.45 eV when S-poor.

##### Charge −1

VASP printed this energy after each step of the relaxation, in eV, and then these last iterations.

```
   1 F= -.81372092E+03 E0= -.81372092E+03  d E =-.103525E-17
   1 F= -.81377443E+03 E0= -.81377443E+03  d E =-.813774E+03
   2 F= -.81381368E+03 E0= -.81381368E+03  d E =-.813814E+03
   3 F= -.81384713E+03 E0= -.81384713E+03  d E =-.813847E+03
   4 F= -.81386857E+03 E0= -.81386857E+03  d E =-.813869E+03
   5 F= -.81388445E+03 E0= -.81388445E+03  d E =-.813884E+03
   6 F= -.81389270E+03 E0= -.81389270E+03  d E =-.813893E+03
   7 F= -.81389916E+03 E0= -.81389916E+03  d E =-.813899E+03
   8 F= -.81390446E+03 E0= -.81390446E+03  d E =-.813904E+03
   9 F= -.81390982E+03 E0= -.81390982E+03  d E =-.813910E+03
  10 F= -.81391398E+03 E0= -.81391398E+03  d E =-.813914E+03
  11 F= -.81391553E+03 E0= -.81391553E+03  d E =-.813916E+03
  12 F= -.81391665E+03 E0= -.81391665E+03  d E =-.813917E+03
  13 F= -.81391727E+03 E0= -.81391727E+03  d E =-.813917E+03
   1 F= -.81391501E+03 E0= -.81391501E+03  d E =-.368506E-15
   1 F= -.81387686E+03 E0= -.81387686E+03  d E =-.184027E-17
   1 F= -.81391371E+03 E0= -.81391371E+03  d E =-.262856E-14

       N       E                     dE             d eps       ncg     rms          rms(c)
...
DAV:   4    -0.813862466063E+03   -0.83342E-01   -0.15635E+00   528   0.441E+00    0.430E+00
DAV:   5    -0.813916299486E+03   -0.53833E-01   -0.50908E-01   488   0.246E+00    0.162E+00
DAV:   6    -0.813916182813E+03    0.11667E-03   -0.39114E-02   488   0.505E-01    0.131E+00
DAV:   7    -0.813913569557E+03    0.26133E-02   -0.13855E-02   504   0.272E-01    0.723E-01
DAV:   8    -0.813913682979E+03   -0.11342E-03   -0.49232E-03   512   0.158E-01    0.223E-01
DAV:   9    -0.813913709333E+03   -0.26354E-04   -0.52640E-04   376   0.822E-02
   1 F= -.81391371E+03 E0= -.81391371E+03  d E =-.262856E-14

  free  energy   TOTEN  =      -813.91370933 eV
  energy  without entropy=     -813.91370933  energy(sigma->0) =     -813.91370933
```

It has 2 electrons more than the nominal charges would give. It started from the neutral state's atoms. In 17 steps F fell by 0.19 eV, E0 ended at −813.9137 eV, and the largest force ended at 0.061 eV/Å. Its electrons are even in number, and this run had no unpaired spins. The relaxation and the second sampling of k took 15 min of wall time on 16 CPU cores.

Its atoms are B 1 to 10, Al 11 to 12, S 13 to 28, Se 29 to 39, Br 40 and Ag 41 to 60. These are the relaxed atoms nearest to the defect, and any others that moved far.

| Atom | From the defect (Å) | Offset x, y, z (Å) | Moved (Å) |
|---|---|---|---|
| Br40 (the defect's) | 0.00 | 0.00 0.00 0.00 | 0.21 |
| Al12 | 2.41 | −1.76 −0.05 −1.64 | 0.12 |
| Ag50 | 2.75 | 0.02 −2.37 1.39 | 0.66 |
| Ag56 | 3.38 | 1.32 −2.44 −1.93 | 0.26 |
| Ag55 | 3.42 | 3.12 −0.07 1.41 | 0.50 |
| Se36 | 3.43 | −1.90 −0.26 2.84 | 0.35 |
| S23 | 3.45 | −1.97 2.23 −1.75 | 0.17 |
| Ag58 | 3.48 | 2.23 0.15 −2.66 | 1.24 |
| Se35 | 3.62 | −0.66 −1.29 −3.32 | 0.24 |
| Ag53 | 3.66 | 0.19 1.11 3.48 | 0.09 |
| Se37 | 3.88 | 0.45 3.32 1.97 | 0.21 |
| Se33 | 3.92 | 3.64 −1.19 −0.83 | 0.10 |
| B9 | 3.93 | 1.99 3.31 0.70 | 0.13 |
| Ag49 | 4.03 | −3.02 −2.26 1.42 | 0.24 |
| Ag44 | 4.87 | −1.45 −2.70 3.79 | 0.55 |
| Se32 | 5.34 | −1.86 −4.72 1.68 | 0.58 |
| Ag59 | 5.52 | 4.53 −2.55 1.86 | 0.50 |
| S26 | 5.60 | −2.83 2.33 4.23 | 0.60 |
| S25 | 5.79 | −3.42 1.47 −4.44 | 0.31 |
| B3 | 5.92 | 1.58 −4.80 3.08 | 0.39 |
| Ag54 | 5.98 | −1.13 1.94 −5.54 | 0.47 |
| Ag48 | 6.52 | −6.13 1.23 −1.86 | 0.47 |
| Ag46 | 6.62 | −5.86 −1.59 −2.64 | 0.90 |
| Ag47 | 6.70 | 0.05 −4.84 4.63 | 0.40 |

VASP's levels round the last filled one were these, in eV.

```
 k-point     1 :       0.2300   -0.2300    0.2500
  band No.  band energies     occupation
    208       3.8205      2.00000
    209       3.8730      2.00000
    210       4.0092      2.00000
    211       4.0336      2.00000
    212       4.2522      2.00000
    213       5.3138      2.00000
    214       6.0079      0.00000
    215       6.1257      0.00000
    216       6.3429      0.00000
    217       6.4509      0.00000
    218       6.6336      0.00000
    219       6.6703      0.00000
```

The mean potential at the atoms differs from the perfect cell's so that −0.043 eV is added to each, and the perfect cell's highest filled level, 4.153 eV, is taken away. The shares are from VASP's projections on the atoms.

| Band | Level (eV) | Filling | Atoms spanned | Largest shares |
|---|---|---|---|---|
| 213 | 1.12 | 1.00 | 15.1 | Ag47 17%, B3 11%, S26 9% |
| 214 | 1.81 | 0.00 | 32.5 | B8 7%, Ag58 6%, Ag47 6% |

VASP's potentials at the atoms were these, in eV.

```
       1 -30.5686       2 -30.5203       3 -29.4194       4 -30.2393       5 -30.4710
       6 -30.1987       7 -30.6865       8 -30.8423       9 -30.4653      10 -30.6263
      11 -79.2527      12 -79.5670      13 -90.4734      14 -90.0433      15 -90.1402
      16 -89.8943      17 -90.5050      18 -90.7955      19 -90.5328      20 -90.3841
      21 -90.8722      22 -90.5837      23 -90.1793      24 -89.9309      25 -90.5360
      26 -89.8053      27 -90.7576      28 -90.5780      29 -57.7105      30 -57.8031
      31 -57.5077      32 -57.9617      33 -58.2042      34 -57.7447      35 -57.7501
      36 -57.5936      37 -58.2458      38 -57.9952      39 -58.0482      40 -66.4930
      41 -78.6905      42 -78.6249      43 -78.6081      44 -78.7251      45 -78.6446
      46 -78.6129      47 -78.8681      48 -78.6091      49 -78.9428      50 -79.1200
      51 -78.8447      52 -78.8231      53 -78.7816      54 -79.0035      55 -78.8288
      56 -78.7970      57 -79.3416      58 -78.7421      59 -78.8837      60 -79.1481
```

The point-charge model gives +0.145 eV for the images. Beyond 4.89 Å the 34 far atoms' potentials differ from the model's by −0.133 V, with a scatter of 0.304 V. So E_corr = 0.145 − (−1)(−0.133) = +0.012 eV.

E_defect − E_perfect = −813.9137 − (−821.2556) = 7.342 eV.

With the second sampling of k the same atoms gave this.

```
   1 F= -.81392863E+03 E0= -.81392863E+03  d E =-.829317E-17
```

There the difference is −813.9286 − (−821.4370) = 7.508 eV. The error bar is √(0.166² + 0.304² + 0.006²), which is rounded to 0.35 eV.

Against the pure elements, with E_F = 0, E_f = 7.342 + (0.012) + (−14.159) − (−13.063) + (−1)(3.940) = 2.32 ± 0.35 eV. It becomes 2.32 + (0.06) − (−0.76) = 3.13 eV when S-rich and 2.32 + (−0.05) − (−0.81) = 3.08 eV when S-poor.

##### Its transition levels

Its lowest states cross where E_F = (2.32 − (−1.00))/2 = 1.66 eV, from +1 to −1.

#### The Cl-on-S substitute, on site S4

##### Charge +1

VASP printed this energy after each step of the relaxation, in eV, and then these last iterations.

```
   1 F= -.82355898E+03 E0= -.82355898E+03  d E =-.380010E-19
   1 F= -.82391060E+03 E0= -.82391060E+03  d E =-.823911E+03
   2 F= -.82401781E+03 E0= -.82401781E+03  d E =-.824018E+03
   3 F= -.82409165E+03 E0= -.82409165E+03  d E =-.824092E+03
   4 F= -.82414117E+03 E0= -.82414117E+03  d E =-.824141E+03
   5 F= -.82415778E+03 E0= -.82415778E+03  d E =-.824158E+03
   6 F= -.82416342E+03 E0= -.82416342E+03  d E =-.824163E+03
   7 F= -.82416895E+03 E0= -.82416895E+03  d E =-.824169E+03
   8 F= -.82416753E+03 E0= -.82416753E+03  d E =-.824168E+03
   9 F= -.82417496E+03 E0= -.82417496E+03  d E =-.824175E+03
  10 F= -.82417596E+03 E0= -.82417596E+03  d E =-.824176E+03
  11 F= -.82417959E+03 E0= -.82417959E+03  d E =-.824180E+03
  12 F= -.82417990E+03 E0= -.82417990E+03  d E =-.824180E+03
  13 F= -.82417996E+03 E0= -.82417996E+03  d E =-.824180E+03
  14 F= -.82418065E+03 E0= -.82418065E+03  d E =-.824181E+03
   1 F= -.82417937E+03 E0= -.82417937E+03  d E =-.623045E-21

       N       E                     dE             d eps       ncg     rms          rms(c)
...
DAV:   3    -0.824160673981E+03    0.61411E-01   -0.63123E-01   472   0.177E+00    0.163E+00
DAV:   4    -0.824178374667E+03   -0.17701E-01   -0.21309E-01   528   0.941E-01    0.953E-01
DAV:   5    -0.824180271960E+03   -0.18973E-02   -0.16448E-02   472   0.373E-01    0.743E-01
DAV:   6    -0.824179931904E+03    0.34006E-03   -0.20188E-03   496   0.109E-01    0.470E-01
DAV:   7    -0.824179323983E+03    0.60792E-03   -0.36124E-03   496   0.148E-01    0.964E-02
DAV:   8    -0.824179374194E+03   -0.50211E-04   -0.78748E-04   400   0.696E-02
   1 F= -.82417937E+03 E0= -.82417937E+03  d E =-.623045E-21

  free  energy   TOTEN  =      -824.17937419 eV
  energy  without entropy=     -824.17937419  energy(sigma->0) =     -824.17937419
```

At this charge every ion could keep its nominal one. It started from the perfect crystal's positions, slightly shaken. In 16 steps F fell by 0.62 eV, E0 ended at −824.1794 eV, and the largest force ended at 0.042 eV/Å. Its electrons are even in number, and this run had no unpaired spins. The relaxation and the second sampling of k took 14 min of wall time on 16 CPU cores.

Its atoms are B 1 to 10, Al 11 to 12, S 13 to 27, Cl 28, Se 29 to 40 and Ag 41 to 60. These are the relaxed atoms nearest to the defect, and any others that moved far.

| Atom | From the defect (Å) | Offset x, y, z (Å) | Moved (Å) |
|---|---|---|---|
| Cl28 (the defect's) | 0.00 | 0.00 0.00 0.00 | 0.24 |
| B9 | 1.77 | 0.24 −0.28 1.73 | 0.08 |
| S22 | 3.04 | 1.81 −1.09 2.19 | 0.08 |
| Ag52 | 3.18 | −3.11 0.65 0.22 | 0.68 |
| Se38 | 3.21 | −1.29 −0.05 2.94 | 0.14 |
| Ag51 | 3.29 | −1.72 0.62 −2.73 | 0.15 |
| Ag60 | 3.32 | 0.41 2.33 2.33 | 0.54 |
| Ag58 | 3.40 | −0.19 −3.20 −1.14 | 0.42 |
| Ag46 | 3.48 | 1.77 2.71 −1.28 | 0.58 |
| Se40 | 3.68 | −0.52 −1.66 −3.24 | 0.06 |
| Se29 | 3.74 | −0.60 2.89 −2.30 | 0.08 |
| Se37 | 4.00 | −1.66 −3.49 1.02 | 0.10 |
| S15 | 4.04 | 3.67 −1.47 −0.79 | 0.05 |
| B2 | 4.05 | 3.11 −0.95 −2.42 | 0.04 |
| Ag48 | 5.87 | 1.74 5.55 −0.78 | 0.39 |

VASP's levels round the last filled one were these, in eV.

```
 k-point     1 :       0.2300   -0.2300    0.2500
  band No.  band energies     occupation
    207       3.7334      2.00000
    208       3.7950      2.00000
    209       3.8927      2.00000
    210       3.9963      2.00000
    211       4.0777      2.00000
    212       4.1669      2.00000
    213       5.8367      0.00000
    214       6.0138      0.00000
    215       6.1943      0.00000
    216       6.3054      0.00000
    217       6.3726      0.00000
    218       6.5761      0.00000
```

The mean potential at the atoms differs from the perfect cell's so that +0.019 eV is added to each, and the perfect cell's highest filled level, 4.153 eV, is taken away. The shares are from VASP's projections on the atoms.

| Band | Level (eV) | Filling | Atoms spanned | Largest shares |
|---|---|---|---|---|
| 212 | 0.03 | 1.00 | 26.3 | Se31 7%, Se36 6%, Se34 6% |
| 213 | 1.70 | 0.00 | 35.2 | Ag59 6%, Se38 6%, B8 5% |

VASP's potentials at the atoms were these, in eV.

```
       1 -30.4347       2 -30.4917       3 -30.7427       4 -30.4645       5 -30.5608
       6 -30.3461       7 -30.6380       8 -30.8917       9 -31.3426      10 -30.5523
      11 -79.1508      12 -79.2108      13 -90.7336      14 -90.4943      15 -90.0290
      16 -90.1281      17 -90.2810      18 -90.6319      19 -90.5342      20 -90.4960
      21 -90.8161      22 -90.7803      23 -90.2738      24 -90.3563      25 -90.5376
      26 -90.7111      27 -90.5683      28 -95.7508      29 -57.6256      30 -57.8864
      31 -57.4599      32 -58.2468      33 -58.0000      34 -57.9221      35 -57.5898
      36 -57.7328      37 -57.5073      38 -58.5894      39 -57.9406      40 -58.0521
      41 -78.6760      42 -78.6280      43 -78.7798      44 -78.8189      45 -78.6229
      46 -78.4827      47 -78.9680      48 -78.6166      49 -78.8607      50 -79.1796
      51 -78.7946      52 -78.9257      53 -78.8330      54 -79.0837      55 -78.7371
      56 -78.6878      57 -79.1046      58 -78.5386      59 -79.0059      60 -79.1587
```

The point-charge model gives +0.145 eV for the images. Beyond 4.89 Å the 36 far atoms' potentials differ from the model's by +0.043 V, with a scatter of 0.059 V. So E_corr = 0.145 − (+1)(0.043) = +0.102 eV.

E_defect − E_perfect = −824.1794 − (−821.2556) = −2.924 eV.

With the second sampling of k the same atoms gave this.

```
   1 F= -.82430518E+03 E0= -.82430518E+03  d E =-.527226E-14
```

There the difference is −824.3052 − (−821.4370) = −2.868 eV. The error bar is √(0.056² + 0.059² + 0.002²), which is rounded to 0.08 eV.

Against the pure elements, with E_F = 0, E_f = −2.924 + (0.102) + (−7.878) − (−5.951) + (+1)(3.940) = −0.81 ± 0.08 eV. It becomes −0.81 + (−0.30) − (−1.38) = 0.27 eV when S-rich and −0.81 + (−0.40) − (−1.43) = 0.22 eV when S-poor.

##### Charge 0

VASP printed this energy after each step of the relaxation, in eV, and then these last iterations.

```
   1 F= -.81814219E+03 E0= -.81814219E+03  d E =-.551999E-07  mag=     1.0001
   1 F= -.81817074E+03 E0= -.81817074E+03  d E =-.818171E+03  mag=     1.0000
   2 F= -.81839405E+03 E0= -.81839405E+03  d E =-.818394E+03  mag=     1.0000
   3 F= -.81843007E+03 E0= -.81843007E+03  d E =-.818430E+03  mag=     1.0000
   4 F= -.81848322E+03 E0= -.81848322E+03  d E =-.818483E+03  mag=     1.0000
   5 F= -.81845675E+03 E0= -.81845675E+03  d E =-.818457E+03  mag=     1.0000
   6 F= -.81853235E+03 E0= -.81853235E+03  d E =-.818532E+03  mag=     1.0000
   7 F= -.81854340E+03 E0= -.81854340E+03  d E =-.818543E+03  mag=     1.0000
   8 F= -.81855791E+03 E0= -.81855791E+03  d E =-.818558E+03  mag=     1.0000
   9 F= -.81856453E+03 E0= -.81856453E+03  d E =-.818565E+03  mag=     1.0000
  10 F= -.81857468E+03 E0= -.81857468E+03  d E =-.818575E+03  mag=     1.0000
  11 F= -.81857789E+03 E0= -.81857789E+03  d E =-.818578E+03  mag=     1.0000
  12 F= -.81858123E+03 E0= -.81858123E+03  d E =-.818581E+03  mag=     1.0000
  13 F= -.81858365E+03 E0= -.81858365E+03  d E =-.818584E+03  mag=     1.0000
  14 F= -.81858402E+03 E0= -.81858402E+03  d E =-.818584E+03  mag=     1.0000
  15 F= -.81858555E+03 E0= -.81858555E+03  d E =-.818586E+03  mag=     1.0000
   1 F= -.81858425E+03 E0= -.81858425E+03  d E =-.176297E-15  mag=     1.0000

       N       E                     dE             d eps       ncg     rms          rms(c)
...
DAV:   2    -0.818570046809E+03    0.36073E+00   -0.16234E+00   936   0.437E+00    0.228E+00
DAV:   3    -0.818567097776E+03    0.29490E-02   -0.36088E-01   992   0.135E+00    0.126E+00
DAV:   4    -0.818583241599E+03   -0.16144E-01   -0.10276E-01  1088   0.729E-01    0.616E-01
DAV:   5    -0.818584355568E+03   -0.11140E-02   -0.10340E-02   976   0.273E-01    0.448E-01
DAV:   6    -0.818584293653E+03    0.61915E-04   -0.23486E-03  1016   0.103E-01    0.293E-01
DAV:   7    -0.818584248892E+03    0.44761E-04   -0.63255E-04   760   0.547E-02
   1 F= -.81858425E+03 E0= -.81858425E+03  d E =-.176297E-15  mag=     1.0000

  free  energy   TOTEN  =      -818.58424889 eV
  energy  without entropy=     -818.58424889  energy(sigma->0) =     -818.58424889
```

It has 1 electron more than the nominal charges would give. It started from PET-MAD's structure, with the bonds round one or two ions bent to hold the extra charge, slightly shaken. In 17 steps F fell by 0.44 eV, E0 ended at −818.5842 eV, and the largest force ended at 0.041 eV/Å. The cell's moment is 1.00 μB. The relaxation and the second sampling of k took 23 min of wall time on 16 CPU cores.

Its atoms are B 1 to 10, Al 11 to 12, S 13 to 27, Cl 28, Se 29 to 40 and Ag 41 to 60. These are the relaxed atoms nearest to the defect, and any others that moved far or hold much spin, with the moments that VASP found in their spheres.

| Atom | From the defect (Å) | Offset x, y, z (Å) | Moved (Å) | Moment (μB) |
|---|---|---|---|---|
| Cl28 (the defect's) | 0.00 | 0.00 0.00 0.00 | 0.33 | 0.00 |
| B9 | 1.78 | −0.01 −0.32 1.75 | 0.19 | 0.01 |
| S22 | 3.03 | 1.52 −1.08 2.39 | 0.12 | 0.01 |
| Se38 | 3.21 | −1.68 −0.13 2.73 | 0.51 | 0.04 |
| Ag46 | 3.24 | 1.45 2.69 −1.07 | 0.52 | 0.00 |
| Ag52 | 3.29 | −3.21 0.55 0.47 | 0.64 | 0.01 |
| Ag51 | 3.32 | −2.03 0.59 −2.56 | 0.22 | 0.00 |
| Ag58 | 3.42 | −0.33 −3.24 −1.06 | 0.46 | 0.00 |
| Ag60 | 3.44 | 0.14 2.28 2.57 | 0.65 | 0.01 |
| Se40 | 3.55 | −0.72 −1.61 −3.08 | 0.09 | 0.02 |
| Se29 | 3.75 | −0.88 2.88 −2.23 | 0.09 | 0.01 |
| B2 | 3.81 | 2.89 −0.96 −2.29 | 0.03 | 0.00 |
| S15 | 3.83 | 3.46 −1.49 −0.67 | 0.05 | 0.00 |
| S19 | 3.96 | 2.90 0.85 −2.57 | 0.03 | 0.00 |
| B8 | 4.44 | 1.64 −0.34 4.12 | 0.30 | 0.14 |
| Ag53 | 5.32 | −1.65 −2.20 4.56 | 0.32 | 0.03 |
| Ag48 | 5.79 | 1.48 5.55 −0.72 | 0.38 | 0.00 |
| Ag56 | 6.16 | −0.72 −6.07 −0.81 | 0.31 | 0.00 |

VASP's levels round the last filled one were these, in eV.

```
 spin component 1
 k-point     1 :       0.2300   -0.2300    0.2500
  band No.  band energies     occupation
    208       3.8199      1.00000
    209       3.8577      1.00000
    210       3.9920      1.00000
    211       4.0718      1.00000
    212       4.1430      1.00000
    213       5.1875      1.00000
    214       6.0055      0.00000
    215       6.1286      0.00000
    216       6.2269      0.00000
    217       6.3351      0.00000
    218       6.5548      0.00000
    219       6.6840      0.00000
 spin component 2
 k-point     1 :       0.2300   -0.2300    0.2500
  band No.  band energies     occupation
    207       3.7313      1.00000
    208       3.8279      1.00000
    209       3.8885      1.00000
    210       4.0005      1.00000
    211       4.0829      1.00000
    212       4.1567      1.00000
    213       5.6042      0.00000
    214       6.0764      0.00000
    215       6.2033      0.00000
    216       6.2648      0.00000
    217       6.4000      0.00000
    218       6.5748      0.00000
```

The mean potential at the atoms differs from the perfect cell's so that −0.003 eV is added to each, and the perfect cell's highest filled level, 4.153 eV, is taken away. The shares are from VASP's projections on the atoms.

| Spin | Band | Level (eV) | Filling | Atoms spanned | Largest shares |
|---|---|---|---|---|---|
| up | 213 | 1.03 | 1.00 | 12.9 | Ag57 17%, B8 14%, S18 11% |
| up | 214 | 1.85 | 0.00 | 33.7 | Ag50 7%, B3 6%, Ag48 5% |
| down | 212 | 0.00 | 1.00 | 24.2 | Se31 9%, Ag46 9%, Se29 7% |
| down | 213 | 1.45 | 0.00 | 23.5 | Ag57 12%, B8 7%, Se38 7% |

E_defect − E_perfect = −818.5842 − (−821.2556) = 2.671 eV.

With the second sampling of k the same atoms gave this.

```
   1 F= -.81867358E+03 E0= -.81867358E+03  d E =-.130307E-13  mag=     1.0000
```

There the difference is −818.6736 − (−821.4370) = 2.763 eV. The error bar is √(0.092² + 0.003²), which is rounded to 0.09 eV.

Against the pure elements, with E_F = 0, E_f = 2.671 + (−7.878) − (−5.951) = 0.74 ± 0.09 eV. It becomes 0.74 + (−0.30) − (−1.38) = 1.83 eV when S-rich and 0.74 + (−0.40) − (−1.43) = 1.77 eV when S-poor.

##### Charge −1

VASP printed this energy after each step of the relaxation, in eV, and then these last iterations.

```
   1 F= -.81301780E+03 E0= -.81301780E+03  d E =-.173617E-26
   1 F= -.81313272E+03 E0= -.81313272E+03  d E =-.813133E+03
   2 F= -.81316985E+03 E0= -.81316985E+03  d E =-.813170E+03
   3 F= -.81319696E+03 E0= -.81319696E+03  d E =-.813197E+03
   4 F= -.81320861E+03 E0= -.81320861E+03  d E =-.813209E+03
   5 F= -.81321990E+03 E0= -.81321990E+03  d E =-.813220E+03
   6 F= -.81322614E+03 E0= -.81322614E+03  d E =-.813226E+03
   7 F= -.81323545E+03 E0= -.81323545E+03  d E =-.813235E+03
   8 F= -.81323977E+03 E0= -.81323977E+03  d E =-.813240E+03
   9 F= -.81324597E+03 E0= -.81324597E+03  d E =-.813246E+03
  10 F= -.81323587E+03 E0= -.81323587E+03  d E =-.813236E+03
  11 F= -.81325721E+03 E0= -.81325721E+03  d E =-.813257E+03
  12 F= -.81325746E+03 E0= -.81325746E+03  d E =-.813257E+03
  13 F= -.81326229E+03 E0= -.81326229E+03  d E =-.813262E+03
  14 F= -.81323378E+03 E0= -.81323378E+03  d E =-.813234E+03
  15 F= -.81326960E+03 E0= -.81326960E+03  d E =-.813270E+03
  16 F= -.81327471E+03 E0= -.81327471E+03  d E =-.813275E+03
  17 F= -.81324760E+03 E0= -.81324760E+03  d E =-.813248E+03
  18 F= -.81328318E+03 E0= -.81328318E+03  d E =-.813283E+03
  19 F= -.81328592E+03 E0= -.81328592E+03  d E =-.813286E+03
  20 F= -.81328813E+03 E0= -.81328813E+03  d E =-.813288E+03
  21 F= -.81328897E+03 E0= -.81328897E+03  d E =-.813289E+03
  22 F= -.81328620E+03 E0= -.81328620E+03  d E =-.813286E+03
  23 F= -.81329309E+03 E0= -.81329309E+03  d E =-.813293E+03
  24 F= -.81329453E+03 E0= -.81329453E+03  d E =-.813295E+03
   1 F= -.81329616E+03 E0= -.81329616E+03  d E =-.866854E-23
   1 F= -.81324221E+03 E0= -.81324221E+03  d E =-.157299E-28
   1 F= -.81329653E+03 E0= -.81329653E+03  d E =-.201816E-23

       N       E                     dE             d eps       ncg     rms          rms(c)
...
DAV:   5    -0.813317407512E+03   -0.50010E-01   -0.10894E+00   488   0.404E+00    0.247E+00
DAV:   6    -0.813306740893E+03    0.10667E-01   -0.98252E-02   496   0.904E-01    0.192E+00
DAV:   7    -0.813294939647E+03    0.11801E-01   -0.86233E-02   488   0.627E-01    0.764E-01
DAV:   8    -0.813296657928E+03   -0.17183E-02   -0.22439E-02   480   0.325E-01    0.364E-01
DAV:   9    -0.813296526915E+03    0.13101E-03   -0.13667E-03   488   0.875E-02    0.296E-01
DAV:  10    -0.813296531258E+03   -0.43430E-05   -0.42307E-04   328   0.473E-02
   1 F= -.81329653E+03 E0= -.81329653E+03  d E =-.201816E-23

  free  energy   TOTEN  =      -813.29653126 eV
  energy  without entropy=     -813.29653126  energy(sigma->0) =     -813.29653126
```

It has 2 electrons more than the nominal charges would give. It started from the neutral state's atoms. In 28 steps F fell by 0.28 eV, E0 ended at −813.2965 eV, and the largest force ended at 0.037 eV/Å. Its electrons are even in number, and this run had no unpaired spins. The relaxation and the second sampling of k took 23 min of wall time on 16 CPU cores.

Its atoms are B 1 to 10, Al 11 to 12, S 13 to 27, Cl 28, Se 29 to 40 and Ag 41 to 60. These are the relaxed atoms nearest to the defect, and any others that moved far.

| Atom | From the defect (Å) | Offset x, y, z (Å) | Moved (Å) |
|---|---|---|---|
| Cl28 (the defect's) | 0.00 | 0.00 0.00 0.00 | 0.74 |
| B9 | 1.77 | −0.33 −0.31 1.71 | 0.37 |
| Ag46 | 3.00 | 0.92 2.76 −0.72 | 0.62 |
| S22 | 3.01 | 1.03 −1.14 2.59 | 0.15 |
| Se38 | 3.19 | −2.17 −0.12 2.33 | 1.07 |
| Ag58 | 3.36 | −0.83 −3.17 −0.76 | 0.29 |
| B2 | 3.44 | 2.48 −1.01 −2.16 | 0.09 |
| Ag51 | 3.45 | −2.40 0.53 −2.42 | 0.16 |
| Ag60 | 3.45 | −0.48 2.11 2.68 | 0.68 |
| S19 | 3.46 | 2.41 0.80 −2.36 | 0.07 |
| Se40 | 3.55 | −1.23 −1.71 −2.86 | 0.09 |
| S15 | 3.60 | 3.22 −1.51 −0.60 | 0.27 |
| Ag52 | 3.67 | −3.57 0.81 0.28 | 0.49 |
| Se29 | 3.74 | −1.36 2.83 −2.02 | 0.09 |
| B8 | 4.50 | 0.97 −0.47 4.37 | 0.53 |
| Ag42 | 4.59 | 4.53 0.74 −0.06 | 0.46 |
| Ag49 | 4.66 | 3.62 1.42 2.56 | 0.93 |
| Se33 | 4.82 | 1.24 −4.64 0.40 | 0.35 |
| Ag53 | 5.39 | −2.36 −1.65 4.56 | 0.98 |
| Ag45 | 5.65 | 2.62 4.23 2.67 | 0.45 |
| Ag48 | 5.72 | 0.86 5.62 −0.65 | 0.51 |
| Ag54 | 5.77 | −1.91 1.60 5.21 | 0.57 |
| Ag41 | 5.98 | 5.07 0.84 −3.06 | 0.58 |
| Ag57 | 6.05 | −0.44 −0.52 6.01 | 0.44 |

VASP's levels round the last filled one were these, in eV.

```
 k-point     1 :       0.2300   -0.2300    0.2500
  band No.  band energies     occupation
    208       3.8454      2.00000
    209       3.9326      2.00000
    210       4.0402      2.00000
    211       4.0892      2.00000
    212       4.1445      2.00000
    213       4.9886      2.00000
    214       5.9013      0.00000
    215       6.0969      0.00000
    216       6.2212      0.00000
    217       6.3468      0.00000
    218       6.5803      0.00000
    219       6.6729      0.00000
```

The mean potential at the atoms differs from the perfect cell's so that −0.018 eV is added to each, and the perfect cell's highest filled level, 4.153 eV, is taken away. The shares are from VASP's projections on the atoms.

| Band | Level (eV) | Filling | Atoms spanned | Largest shares |
|---|---|---|---|---|
| 213 | 0.82 | 1.00 | 14.7 | Ag57 16%, Ag53 10%, B8 9% |
| 214 | 1.73 | 0.00 | 21.2 | B4 11%, Ag50 11%, Ag48 7% |

VASP's potentials at the atoms were these, in eV.

```
       1 -30.2414       2 -30.4892       3 -30.9295       4 -30.7033       5 -30.5230
       6 -30.4300       7 -30.5334       8 -29.7551       9 -31.0143      10 -30.4387
      11 -79.1991      12 -79.2182      13 -90.9716      14 -90.6829      15 -90.0540
      16 -90.3602      17 -90.2700      18 -89.8768      19 -90.4259      20 -90.5564
      21 -90.5138      22 -90.3406      23 -90.1309      24 -90.3899      25 -90.6949
      26 -90.7018      27 -90.2366      28 -95.4818      29 -57.7195      30 -57.7426
      31 -57.4828      32 -58.6085      33 -58.0624      34 -57.8706      35 -57.6425
      36 -57.7571      37 -57.5132      38 -58.2902      39 -58.1139      40 -57.6994
      41 -78.5723      42 -78.7841      43 -78.8127      44 -79.0412      45 -78.7608
      46 -78.5671      47 -79.1107      48 -78.7626      49 -79.0061      50 -79.3671
      51 -78.8117      52 -78.9381      53 -78.4518      54 -78.5840      55 -78.7801
      56 -78.8647      57 -78.9926      58 -78.5701      59 -79.0663      60 -79.0597
```

The point-charge model gives +0.145 eV for the images. Beyond 4.89 Å the 31 far atoms' potentials differ from the model's by −0.055 V, with a scatter of 0.216 V. So E_corr = 0.145 − (−1)(−0.055) = +0.090 eV.

E_defect − E_perfect = −813.2965 − (−821.2556) = 7.959 eV.

With the second sampling of k the same atoms gave this.

```
   1 F= -.81345625E+03 E0= -.81345625E+03  d E =-.355044E-11
```

There the difference is −813.4562 − (−821.4370) = 7.981 eV. The error bar is √(0.022² + 0.216² + 0.001²), which is rounded to 0.22 eV.

Against the pure elements, with E_F = 0, E_f = 7.959 + (0.090) + (−7.878) − (−5.951) + (−1)(3.940) = 2.18 ± 0.22 eV. It becomes 2.18 + (−0.30) − (−1.38) = 3.27 eV when S-rich and 2.18 + (−0.40) − (−1.43) = 3.21 eV when S-poor.

##### Charge −1, another start, with two parallel spins

VASP printed this energy after each step of the relaxation, in eV, and then these last iterations.

```
   1 F= -.81260024E+03 E0= -.81260024E+03  d E =-.903342E-07  mag=     2.0000
   1 F= -.81266817E+03 E0= -.81266817E+03  d E =-.812668E+03  mag=     2.0000
   2 F= -.81250447E+03 E0= -.81250447E+03  d E =-.812504E+03  mag=     2.0000
   3 F= -.81280307E+03 E0= -.81280307E+03  d E =-.812803E+03  mag=     2.0000
   4 F= -.81275267E+03 E0= -.81275267E+03  d E =-.812753E+03  mag=     2.0000
   5 F= -.81288877E+03 E0= -.81288877E+03  d E =-.812889E+03  mag=     2.0000
   6 F= -.81291121E+03 E0= -.81291121E+03  d E =-.812911E+03  mag=     2.0000
   7 F= -.81293070E+03 E0= -.81293070E+03  d E =-.812931E+03  mag=     2.0000
   8 F= -.81294774E+03 E0= -.81294774E+03  d E =-.812948E+03  mag=     2.0000
   9 F= -.81295492E+03 E0= -.81295492E+03  d E =-.812955E+03  mag=     2.0000
  10 F= -.81296230E+03 E0= -.81296230E+03  d E =-.812962E+03  mag=     2.0000
  11 F= -.81296694E+03 E0= -.81296694E+03  d E =-.812967E+03  mag=     2.0000
  12 F= -.81297055E+03 E0= -.81297055E+03  d E =-.812971E+03  mag=     2.0000
  13 F= -.81297255E+03 E0= -.81297255E+03  d E =-.812973E+03  mag=     2.0000
  14 F= -.81297402E+03 E0= -.81297402E+03  d E =-.812974E+03  mag=     2.0000
  15 F= -.81297539E+03 E0= -.81297539E+03  d E =-.812975E+03  mag=     2.0000
  16 F= -.81297639E+03 E0= -.81297639E+03  d E =-.812976E+03  mag=     2.0000
  17 F= -.81296205E+03 E0= -.81296205E+03  d E =-.812962E+03  mag=     2.0000
  18 F= -.81297703E+03 E0= -.81297703E+03  d E =-.812977E+03  mag=     2.0000
  19 F= -.81297398E+03 E0= -.81297398E+03  d E =-.812974E+03  mag=     2.0000
   1 F= -.81297534E+03 E0= -.81297534E+03  d E =-.618110E-12  mag=     2.0000

       N       E                     dE             d eps       ncg     rms          rms(c)
DAV:   1    -0.813130006902E+03   -0.81313E+03   -0.10906E+01   976   0.699E+00    0.353E+00
DAV:   2    -0.812992035465E+03    0.13797E+00   -0.60793E-01   936   0.285E+00    0.134E+00
DAV:   3    -0.812971069760E+03    0.20966E-01   -0.17841E-01   968   0.980E-01    0.688E-01
DAV:   4    -0.812975191675E+03   -0.41219E-02   -0.50359E-02  1064   0.468E-01    0.466E-01
DAV:   5    -0.812975430395E+03   -0.23872E-03   -0.37738E-03   984   0.196E-01    0.281E-01
DAV:   6    -0.812975337915E+03    0.92480E-04   -0.99672E-04   984   0.791E-02
   1 F= -.81297534E+03 E0= -.81297534E+03  d E =-.618110E-12  mag=     2.0000

  free  energy   TOTEN  =      -812.97533791 eV
  energy  without entropy=     -812.97533791  energy(sigma->0) =     -812.97533791
```

It has 2 electrons more than the nominal charges would give. It started from the neutral state's atoms. In 21 steps F fell by 0.38 eV, E0 ended at −812.9753 eV, and the largest force ended at 0.030 eV/Å. The cell's moment was held at 2.00 μB. The relaxation and the second sampling of k took 30 min of wall time on 16 CPU cores.

Its atoms are B 1 to 10, Al 11 to 12, S 13 to 27, Cl 28, Se 29 to 40 and Ag 41 to 60. These are the relaxed atoms nearest to the defect, and any others that moved far or hold much spin, with the moments that VASP found in their spheres.

| Atom | From the defect (Å) | Offset x, y, z (Å) | Moved (Å) | Moment (μB) |
|---|---|---|---|---|
| Cl28 (the defect's) | 0.00 | 0.00 0.00 0.00 | 0.33 | 0.00 |
| B9 | 1.78 | −0.01 −0.30 1.75 | 0.19 | 0.01 |
| S22 | 3.04 | 1.49 −1.09 2.41 | 0.15 | 0.02 |
| Se38 | 3.20 | −1.71 −0.13 2.70 | 0.54 | 0.05 |
| Ag46 | 3.22 | 1.48 2.66 −1.05 | 0.47 | 0.00 |
| Ag52 | 3.32 | −3.21 0.69 0.46 | 0.65 | 0.01 |
| Ag60 | 3.42 | −0.06 2.15 2.66 | 0.83 | 0.01 |
| Ag51 | 3.48 | −1.91 0.72 −2.82 | 0.09 | 0.00 |
| Se40 | 3.51 | −0.68 −1.58 −3.06 | 0.14 | 0.02 |
| Ag58 | 3.51 | −0.30 −3.32 −1.10 | 0.58 | 0.00 |
| Se29 | 3.77 | −0.83 2.94 −2.20 | 0.03 | 0.01 |
| B2 | 3.83 | 2.92 −0.96 −2.29 | 0.04 | 0.00 |
| S15 | 3.86 | 3.51 −1.47 −0.67 | 0.07 | 0.00 |
| S19 | 3.96 | 2.91 0.85 −2.56 | 0.04 | 0.00 |
| Se31 | 4.45 | 0.06 4.29 1.19 | 0.33 | 0.01 |
| B8 | 4.45 | 1.63 −0.34 4.13 | 0.33 | 0.15 |
| Ag53 | 5.35 | −1.67 −2.09 4.64 | 0.42 | 0.03 |
| Ag49 | 5.43 | 4.38 1.94 2.56 | 0.39 | 0.01 |
| Ag48 | 5.73 | 1.52 5.48 −0.69 | 0.31 | 0.04 |
| Ag57 | 5.78 | 0.04 −0.24 5.78 | 0.37 | 0.09 |
| Ag43 | 6.01 | −1.18 1.72 −5.64 | 0.31 | 0.02 |
| Ag56 | 6.28 | −0.73 −6.18 −0.86 | 0.43 | 0.02 |
| Ag50 | 6.29 | −1.55 −5.78 1.95 | 0.10 | 0.13 |
| Ag44 | 7.13 | 4.63 −1.60 −5.17 | 0.37 | 0.01 |
| S16 | 7.28 | 7.28 −0.14 0.05 | 0.41 | 0.06 |
| B4 | 7.50 | −7.29 0.02 1.79 | 0.27 | 0.17 |

VASP's levels round the last filled one were these, in eV.

```
 spin component 1
 k-point     1 :       0.2300   -0.2300    0.2500
  band No.  band energies     occupation
    209       3.8406      1.00000
    210       3.9697      1.00000
    211       4.0663      1.00000
    212       4.1583      1.00000
    213       5.0555      1.00000
    214       5.2548      1.00000
    215       6.0930      0.00000
    216       6.2014      0.00000
    217       6.3566      0.00000
    218       6.5065      0.00000
    219       6.6701      0.00000
    220       6.7674      0.00000
 spin component 2
 k-point     1 :       0.2300   -0.2300    0.2500
  band No.  band energies     occupation
    207       3.7447      1.00000
    208       3.8018      1.00000
    209       3.8727      1.00000
    210       3.9908      1.00000
    211       4.0986      1.00000
    212       4.1840      1.00000
    213       5.5392      0.00000
    214       5.8415      0.00000
    215       6.2082      0.00000
    216       6.2907      0.00000
    217       6.4619      0.00000
    218       6.5543      0.00000
```

The mean potential at the atoms differs from the perfect cell's so that −0.022 eV is added to each, and the perfect cell's highest filled level, 4.153 eV, is taken away. The shares are from VASP's projections on the atoms.

| Spin | Band | Level (eV) | Filling | Atoms spanned | Largest shares |
|---|---|---|---|---|---|
| up | 213 | 0.88 | 1.00 | 18.3 | Ag57 14%, B8 11%, S18 8% |
| up | 214 | 1.08 | 1.00 | 14.3 | Ag50 17%, B4 12%, S16 8% |
| up | 215 | 1.92 | 0.00 | 29.1 | B9 10%, B3 6%, Ag59 6% |
| down | 212 | 0.01 | 1.00 | 18 | Ag46 12%, Se31 12%, Se29 10% |
| down | 213 | 1.36 | 0.00 | 25.6 | Ag57 12%, B8 7%, Se38 6% |
| down | 214 | 1.67 | 0.00 | 16.8 | Ag50 17%, B4 10%, Ag48 6% |

VASP's potentials at the atoms were these, in eV.

```
       1 -30.3932       2 -30.5832       3 -30.7066       4 -29.7242       5 -30.5188
       6 -30.4629       7 -30.6112       8 -30.0969       9 -31.1721      10 -30.5019
      11 -79.1907      12 -79.2845      13 -90.6860      14 -90.3802      15 -90.0539
      16 -89.8143      17 -90.2597      18 -90.2721      19 -90.6370      20 -90.5355
      21 -90.6332      22 -90.5373      23 -90.2389      24 -90.4822      25 -90.5839
      26 -90.7425      27 -90.4757      28 -95.5860      29 -57.5838      30 -57.9313
      31 -57.4502      32 -58.1455      33 -57.9327      34 -57.7958      35 -57.7886
      36 -57.6768      37 -57.4900      38 -58.4309      39 -58.0959      40 -58.0535
      41 -78.7421      42 -78.6985      43 -78.8496      44 -78.8362      45 -78.6980
      46 -78.6034      47 -78.9373      48 -78.5966      49 -78.9205      50 -79.0100
      51 -78.7510      52 -78.8818      53 -78.7836      54 -79.0166      55 -78.7799
      56 -78.6987      57 -79.2097      58 -78.6165      59 -79.1177      60 -79.1600
```

The point-charge model gives +0.145 eV for the images. Beyond 4.89 Å the 36 far atoms' potentials differ from the model's by −0.096 V, with a scatter of 0.179 V. So E_corr = 0.145 − (−1)(−0.096) = +0.049 eV.

E_defect − E_perfect = −812.9753 − (−821.2556) = 8.280 eV.

With the second sampling of k the same atoms gave this.

```
   1 F= -.81302297E+03 E0= -.81302297E+03  d E =-.125653E-12  mag=     1.9999
```

There the difference is −813.0230 − (−821.4370) = 8.414 eV. The error bar is √(0.134² + 0.179² + 0.006²), which is rounded to 0.23 eV.

Against the pure elements, with E_F = 0, E_f = 8.280 + (0.049) + (−7.878) − (−5.951) + (−1)(3.940) = 2.46 ± 0.23 eV. It becomes 2.46 + (−0.30) − (−1.38) = 3.55 eV when S-rich and 2.46 + (−0.40) − (−1.43) = 3.49 eV when S-poor. The first start shown for this charge has a formation energy lower by 0.280 eV, and that one counts.

##### Its transition levels

Its lowest states cross where E_F = (2.18 − (−0.81))/2 = 1.50 eV, from +1 to −1.

#### The Sr-on-Ag substitute, on site Ag8

##### Charge +1

VASP printed this energy after each step of the relaxation, in eV, and then these last iterations.

```
   1 F= -.82243717E+03 E0= -.82243717E+03  d E =-.188707E-12
   1 F= -.82352546E+03 E0= -.82352546E+03  d E =-.823525E+03
   2 F= -.82380308E+03 E0= -.82380308E+03  d E =-.823803E+03
   3 F= -.82392286E+03 E0= -.82392286E+03  d E =-.823923E+03
   4 F= -.82394353E+03 E0= -.82394353E+03  d E =-.823944E+03
   5 F= -.82395518E+03 E0= -.82395518E+03  d E =-.823955E+03
   6 F= -.82396077E+03 E0= -.82396077E+03  d E =-.823961E+03
   7 F= -.82396458E+03 E0= -.82396458E+03  d E =-.823965E+03
   8 F= -.82396712E+03 E0= -.82396712E+03  d E =-.823967E+03
   9 F= -.82396869E+03 E0= -.82396869E+03  d E =-.823969E+03
  10 F= -.82397047E+03 E0= -.82397047E+03  d E =-.823970E+03
  11 F= -.82396966E+03 E0= -.82396966E+03  d E =-.823970E+03
  12 F= -.82397128E+03 E0= -.82397128E+03  d E =-.823971E+03
   1 F= -.82397128E+03 E0= -.82397128E+03  d E =-.283521E-30

       N       E                     dE             d eps       ncg     rms          rms(c)
DAV:   1    -0.824089569292E+03   -0.82409E+03   -0.14750E+01   464   0.775E+00    0.290E+00
DAV:   2    -0.823971204539E+03    0.11836E+00   -0.52212E-01   456   0.230E+00    0.128E+00
DAV:   3    -0.823966018328E+03    0.51862E-02   -0.12246E-01   488   0.792E-01    0.689E-01
DAV:   4    -0.823970939444E+03   -0.49211E-02   -0.36758E-02   544   0.387E-01    0.398E-01
DAV:   5    -0.823971325696E+03   -0.38625E-03   -0.33932E-03   520   0.129E-01    0.263E-01
DAV:   6    -0.823971282298E+03    0.43398E-04   -0.93846E-04   440   0.625E-02
   1 F= -.82397128E+03 E0= -.82397128E+03  d E =-.283521E-30

  free  energy   TOTEN  =      -823.97128230 eV
  energy  without entropy=     -823.97128230  energy(sigma->0) =     -823.97128230
```

At this charge every ion could keep its nominal one. It started from the perfect crystal's positions, slightly shaken. In 14 steps F fell by 1.53 eV, E0 ended at −823.9713 eV, and the largest force ended at 0.023 eV/Å. Its electrons are even in number, and this run had no unpaired spins. The relaxation and the second sampling of k took 11 min of wall time on 16 CPU cores.

Its atoms are B 1 to 10, Al 11 to 12, S 13 to 28, Se 29 to 40, Sr 41 and Ag 42 to 60. These are the relaxed atoms nearest to the defect, and any others that moved far.

| Atom | From the defect (Å) | Offset x, y, z (Å) | Moved (Å) |
|---|---|---|---|
| Sr41 (the defect's) | 0.00 | 0.00 0.00 0.00 | 0.85 |
| Se40 | 2.98 | −1.30 0.94 −2.52 | 0.28 |
| S24 | 3.06 | −0.47 2.84 1.04 | 0.13 |
| Se33 | 3.08 | 1.55 −2.42 1.12 | 0.07 |
| Se37 | 3.11 | −2.14 −0.99 2.03 | 0.11 |
| S15 | 3.21 | 3.03 1.03 0.19 | 0.07 |
| S17 | 3.25 | 1.86 0.38 −2.64 | 0.17 |
| B2 | 3.31 | 2.52 1.58 −1.46 | 0.03 |
| Ag56 | 3.50 | 0.48 −1.16 3.26 | 0.11 |
| B9 | 3.58 | −0.29 2.29 2.74 | 0.04 |
| Ag57 | 3.69 | −0.90 −3.58 0.07 | 0.30 |
| S22 | 3.69 | 1.24 1.34 3.21 | 0.03 |
| Al11 | 3.84 | 3.60 −1.26 0.45 | 0.11 |
| B10 | 3.85 | 0.41 1.19 −3.64 | 0.12 |
| Ag47 | 5.14 | 1.16 5.01 −0.16 | 0.33 |
| Ag49 | 6.68 | 6.68 −0.07 0.15 | 0.30 |

VASP's levels round the last filled one were these, in eV.

```
 k-point     1 :       0.2300   -0.2300    0.2500
  band No.  band energies     occupation
    206       3.8049      2.00000
    207       3.9031      2.00000
    208       3.9680      2.00000
    209       4.0462      2.00000
    210       4.1123      2.00000
    211       4.2198      2.00000
    212       5.9689      0.00000
    213       6.1463      0.00000
    214       6.2651      0.00000
    215       6.4292      0.00000
    216       6.4940      0.00000
    217       6.5896      0.00000
```

The mean potential at the atoms differs from the perfect cell's so that −0.039 eV is added to each, and the perfect cell's highest filled level, 4.153 eV, is taken away. The shares are from VASP's projections on the atoms.

| Band | Level (eV) | Filling | Atoms spanned | Largest shares |
|---|---|---|---|---|
| 211 | 0.03 | 1.00 | 27.9 | Se34 7%, Se36 6%, Se29 5% |
| 212 | 1.78 | 0.00 | 37.1 | B8 6%, B3 6%, Ag59 5% |

VASP's potentials at the atoms were these, in eV.

```
       1 -30.3563       2 -30.6840       3 -30.6853       4 -30.4038       5 -30.4888
       6 -30.3350       7 -30.4979       8 -30.8616       9 -30.6064      10 -30.5779
      11 -79.2384      12 -79.0962      13 -90.7270      14 -90.4415      15 -90.2947
      16 -90.0747      17 -90.5469      18 -90.6283      19 -90.6331      20 -90.4556
      21 -90.7999      22 -90.6078      23 -90.0940      24 -90.1408      25 -90.2692
      26 -90.5104      27 -90.5971      28 -90.4704      29 -57.5763      30 -57.6051
      31 -57.5351      32 -58.2699      33 -58.0095      34 -57.8514      35 -57.4662
      36 -57.6768      37 -57.2334      38 -58.3227      39 -57.8988      40 -57.7303
      41 -41.2423      42 -78.5944      43 -78.6316      44 -78.7376      45 -78.7980
      46 -78.6207      47 -78.5125      48 -79.0180      49 -78.5578      50 -78.8463
      51 -79.1440      52 -78.6653      53 -78.7461      54 -78.7762      55 -78.7940
      56 -78.7847      57 -78.5802      58 -79.0288      59 -78.9201      60 -79.2142
```

The point-charge model gives +0.145 eV for the images. Beyond 4.89 Å the 37 far atoms' potentials differ from the model's by −0.009 V, with a scatter of 0.052 V. So E_corr = 0.145 − (+1)(−0.009) = +0.154 eV.

E_defect − E_perfect = −823.9713 − (−821.2556) = −2.716 eV.

With the second sampling of k the same atoms gave this.

```
   1 F= -.82412251E+03 E0= -.82412251E+03  d E =-.274088E-27
```

There the difference is −824.1225 − (−821.4370) = −2.686 eV. The error bar is √(0.030² + 0.052² + 0.001²), which is rounded to 0.06 eV.

Against the pure elements, with E_F = 0, E_f = −2.716 + (0.154) + (−21.035) − (−14.833) + (+1)(3.940) = −4.82 ± 0.06 eV. It becomes −4.82 + (−0.13) − (−4.83) = −0.12 eV when S-rich and −4.82 + (−0.07) − (−4.72) = −0.18 eV when S-poor.

##### Charge 0

VASP printed this energy after each step of the relaxation, in eV, and then these last iterations.

```
   1 F= -.81771997E+03 E0= -.81771997E+03  d E =-.749972E-07  mag=     1.0001
   1 F= -.81788431E+03 E0= -.81788431E+03  d E =-.817884E+03  mag=     1.0000
   2 F= -.81804019E+03 E0= -.81804019E+03  d E =-.818040E+03  mag=     1.0000
   3 F= -.81805088E+03 E0= -.81805088E+03  d E =-.818051E+03  mag=     0.9999
   4 F= -.81811695E+03 E0= -.81811695E+03  d E =-.818117E+03  mag=     1.0000
   5 F= -.81813065E+03 E0= -.81813065E+03  d E =-.818131E+03  mag=     1.0001
   6 F= -.81815344E+03 E0= -.81815344E+03  d E =-.818153E+03  mag=     1.0000
   7 F= -.81816486E+03 E0= -.81816486E+03  d E =-.818165E+03  mag=     1.0000
   8 F= -.81817338E+03 E0= -.81817338E+03  d E =-.818173E+03  mag=     1.0000
   9 F= -.81818056E+03 E0= -.81818056E+03  d E =-.818181E+03  mag=     1.0000
  10 F= -.81818522E+03 E0= -.81818522E+03  d E =-.818185E+03  mag=     1.0000
  11 F= -.81818705E+03 E0= -.81818705E+03  d E =-.818187E+03  mag=     1.0000
  12 F= -.81819035E+03 E0= -.81819035E+03  d E =-.818190E+03  mag=     1.0000
  13 F= -.81819150E+03 E0= -.81819150E+03  d E =-.818192E+03  mag=     1.0000
  14 F= -.81819068E+03 E0= -.81819068E+03  d E =-.818191E+03  mag=     1.0000
  15 F= -.81819324E+03 E0= -.81819324E+03  d E =-.818193E+03  mag=     1.0000
  16 F= -.81819271E+03 E0= -.81819271E+03  d E =-.818193E+03  mag=     1.0000
  17 F= -.81819428E+03 E0= -.81819428E+03  d E =-.818194E+03  mag=     1.0000
   1 F= -.81819323E+03 E0= -.81819323E+03  d E =-.892207E-35  mag=     1.0000

       N       E                     dE             d eps       ncg     rms          rms(c)
...
DAV:   2    -0.818195809600E+03    0.26513E+00   -0.12133E+00   912   0.328E+00    0.238E+00
DAV:   3    -0.818178969549E+03    0.16840E-01   -0.30504E-01   944   0.119E+00    0.110E+00
DAV:   4    -0.818192426247E+03   -0.13457E-01   -0.89030E-02  1096   0.591E-01    0.695E-01
DAV:   5    -0.818193341912E+03   -0.91566E-03   -0.67713E-03  1032   0.180E-01    0.452E-01
DAV:   6    -0.818193287776E+03    0.54135E-04   -0.20242E-03  1008   0.909E-02    0.228E-01
DAV:   7    -0.818193233391E+03    0.54385E-04   -0.76439E-04   752   0.580E-02
   1 F= -.81819323E+03 E0= -.81819323E+03  d E =-.892207E-35  mag=     1.0000

  free  energy   TOTEN  =      -818.19323339 eV
  energy  without entropy=     -818.19323339  energy(sigma->0) =     -818.19323339
```

It has 1 electron more than the nominal charges would give. It started from PET-MAD's structure, with the bonds round one or two ions bent to hold the extra charge, slightly shaken. In 19 steps F fell by 0.47 eV, E0 ended at −818.1932 eV, and the largest force ended at 0.045 eV/Å. The cell's moment is 1.00 μB. The relaxation and the second sampling of k took 26 min of wall time on 16 CPU cores.

Its atoms are B 1 to 10, Al 11 to 12, S 13 to 28, Se 29 to 40, Sr 41 and Ag 42 to 60. These are the relaxed atoms nearest to the defect, and any others that moved far or hold much spin, with the moments that VASP found in their spheres.

| Atom | From the defect (Å) | Offset x, y, z (Å) | Moved (Å) | Moment (μB) |
|---|---|---|---|---|
| Sr41 (the defect's) | 0.00 | 0.00 0.00 0.00 | 0.90 | 0.00 |
| Se40 | 3.00 | −1.33 0.92 −2.53 | 0.31 | 0.01 |
| S24 | 3.02 | −0.49 2.81 0.98 | 0.19 | 0.00 |
| Se33 | 3.08 | 1.53 −2.47 1.02 | 0.08 | 0.01 |
| Se37 | 3.11 | −2.14 −1.14 1.94 | 0.18 | 0.00 |
| S15 | 3.18 | 3.02 0.98 0.18 | 0.07 | 0.00 |
| S17 | 3.23 | 1.84 0.33 −2.64 | 0.20 | 0.00 |
| B2 | 3.28 | 2.50 1.53 −1.47 | 0.07 | 0.01 |
| Ag56 | 3.47 | 0.66 −1.14 3.21 | 0.26 | 0.00 |
| B9 | 3.49 | −0.39 2.20 2.68 | 0.10 | 0.01 |
| S22 | 3.66 | 1.16 1.35 3.20 | 0.13 | 0.01 |
| Ag57 | 3.73 | −0.97 −3.60 0.03 | 0.24 | 0.00 |
| Al11 | 3.84 | 3.58 −1.32 0.40 | 0.09 | 0.00 |
| B10 | 3.86 | 0.39 1.15 −3.67 | 0.15 | 0.00 |
| Ag58 | 4.23 | −1.84 −1.66 −3.43 | 0.30 | 0.09 |
| S18 | 4.42 | 0.66 −2.54 −3.55 | 0.34 | 0.06 |
| Se38 | 4.82 | −2.03 2.19 3.79 | 0.30 | 0.04 |
| B8 | 5.24 | −0.15 −1.67 −4.97 | 0.24 | 0.16 |
| Ag55 | 5.45 | −3.26 0.53 −4.34 | 0.47 | 0.01 |

VASP's levels round the last filled one were these, in eV.

```
 spin component 1
 k-point     1 :       0.2300   -0.2300    0.2500
  band No.  band energies     occupation
    207       3.8593      1.00000
    208       3.9481      1.00000
    209       4.0504      1.00000
    210       4.1266      1.00000
    211       4.1790      1.00000
    212       5.4561      1.00000
    213       6.1021      0.00000
    214       6.1527      0.00000
    215       6.2963      0.00000
    216       6.4172      0.00000
    217       6.5520      0.00000
    218       6.6683      0.00000
 spin component 2
 k-point     1 :       0.2300   -0.2300    0.2500
  band No.  band energies     occupation
    206       3.8123      1.00000
    207       3.8688      1.00000
    208       3.9568      1.00000
    209       4.0695      1.00000
    210       4.1368      1.00000
    211       4.1932      1.00000
    212       5.8400      0.00000
    213       6.1589      0.00000
    214       6.3076      0.00000
    215       6.3705      0.00000
    216       6.4605      0.00000
    217       6.5985      0.00000
```

The mean potential at the atoms differs from the perfect cell's so that −0.065 eV is added to each, and the perfect cell's highest filled level, 4.153 eV, is taken away. The shares are from VASP's projections on the atoms.

| Spin | Band | Level (eV) | Filling | Atoms spanned | Largest shares |
|---|---|---|---|---|---|
| up | 212 | 1.24 | 1.00 | 11.8 | Ag58 18%, B8 16%, S18 11% |
| up | 213 | 1.88 | 0.00 | 32.9 | B3 8%, Ag51 6%, S18 4% |
| down | 211 | −0.02 | 1.00 | 25.9 | Se30 8%, Se36 7%, Ag54 6% |
| down | 212 | 1.62 | 0.00 | 32.4 | Ag58 9%, B8 6%, Se38 5% |

E_defect − E_perfect = −818.1932 − (−821.2556) = 3.062 eV.

With the second sampling of k the same atoms gave this.

```
   1 F= -.81827000E+03 E0= -.81827000E+03  d E =-.422590E-11  mag=     1.0000
```

There the difference is −818.2700 − (−821.4370) = 3.167 eV. The error bar is √(0.105² + 0.002²), which is rounded to 0.11 eV.

Against the pure elements, with E_F = 0, E_f = 3.062 + (−21.035) − (−14.833) = −3.14 ± 0.11 eV. It becomes −3.14 + (−0.13) − (−4.83) = 1.56 eV when S-rich and −3.14 + (−0.07) − (−4.72) = 1.51 eV when S-poor.

##### Charge −1

VASP printed this energy after each step of the relaxation, in eV, and then these last iterations.

```
   1 F= -.81239900E+03 E0= -.81239900E+03  d E =-.176885E-11
   1 F= -.81248401E+03 E0= -.81248401E+03  d E =-.812484E+03
   2 F= -.81253817E+03 E0= -.81253817E+03  d E =-.812538E+03
   3 F= -.81256796E+03 E0= -.81256796E+03  d E =-.812568E+03
   4 F= -.81257443E+03 E0= -.81257443E+03  d E =-.812574E+03
   5 F= -.81258316E+03 E0= -.81258316E+03  d E =-.812583E+03
   6 F= -.81258685E+03 E0= -.81258685E+03  d E =-.812587E+03
   7 F= -.81258974E+03 E0= -.81258974E+03  d E =-.812590E+03
   8 F= -.81259025E+03 E0= -.81259025E+03  d E =-.812590E+03
   9 F= -.81259197E+03 E0= -.81259197E+03  d E =-.812592E+03
   1 F= -.81259231E+03 E0= -.81259231E+03  d E =-.650287E-35
   1 F= -.81253774E+03 E0= -.81253774E+03  d E =-.366964E-25
   1 F= -.81259192E+03 E0= -.81259192E+03  d E =-.144057E-38

       N       E                     dE             d eps       ncg     rms          rms(c)
...
DAV:   7    -0.812592491442E+03    0.19980E-01   -0.84740E-02   536   0.955E-01    0.122E+00
DAV:   8    -0.812592124673E+03    0.36677E-03   -0.36457E-02   472   0.453E-01    0.607E-01
DAV:   9    -0.812592152257E+03   -0.27584E-04   -0.39272E-03   488   0.164E-01    0.518E-01
DAV:  10    -0.812591932481E+03    0.21978E-03   -0.10367E-03   496   0.146E-01    0.253E-01
DAV:  11    -0.812591976981E+03   -0.44500E-04   -0.20002E-03   520   0.955E-02    0.177E-01
DAV:  12    -0.812591924974E+03    0.52006E-04   -0.30906E-04   288   0.538E-02
   1 F= -.81259192E+03 E0= -.81259192E+03  d E =-.144057E-38

  free  energy   TOTEN  =      -812.59192497 eV
  energy  without entropy=     -812.59192497  energy(sigma->0) =     -812.59192497
```

It has 2 electrons more than the nominal charges would give. It started from the neutral state's atoms. In 13 steps F fell by 0.19 eV, E0 ended at −812.5919 eV, and the largest force ended at 0.050 eV/Å. Its electrons are even in number, and this run had no unpaired spins. The relaxation and the second sampling of k took 20 min of wall time on 16 CPU cores.

Its atoms are B 1 to 10, Al 11 to 12, S 13 to 28, Se 29 to 40, Sr 41 and Ag 42 to 60. These are the relaxed atoms nearest to the defect, and any others that moved far.

| Atom | From the defect (Å) | Offset x, y, z (Å) | Moved (Å) |
|---|---|---|---|
| Sr41 (the defect's) | 0.00 | 0.00 0.00 0.00 | 0.96 |
| S24 | 2.99 | −0.48 2.84 0.84 | 0.31 |
| Se40 | 3.00 | −1.37 0.83 −2.54 | 0.30 |
| Se33 | 3.06 | 1.51 −2.50 0.89 | 0.13 |
| Se37 | 3.11 | −2.13 −1.26 1.88 | 0.20 |
| S15 | 3.19 | 3.05 0.94 0.10 | 0.08 |
| S17 | 3.23 | 1.79 0.25 −2.68 | 0.27 |
| B2 | 3.28 | 2.49 1.47 −1.54 | 0.10 |
| B9 | 3.33 | −0.47 2.13 2.51 | 0.21 |
| Ag56 | 3.43 | 0.88 −1.15 3.11 | 0.49 |
| S22 | 3.54 | 1.08 1.34 3.09 | 0.24 |
| Ag57 | 3.80 | −0.93 −3.68 −0.06 | 0.22 |
| Al11 | 3.84 | 3.58 −1.37 0.29 | 0.10 |
| B10 | 3.87 | 0.32 1.07 −3.70 | 0.19 |
| Ag58 | 4.32 | −1.82 −1.87 −3.44 | 0.40 |
| Se38 | 4.56 | −2.20 2.00 3.45 | 0.61 |
| S18 | 4.75 | 0.87 −2.69 −3.81 | 0.60 |
| B8 | 5.29 | −0.30 −1.78 −4.97 | 0.41 |
| Ag55 | 5.50 | −3.20 0.25 −4.46 | 0.64 |
| Se30 | 5.99 | 3.30 −1.57 4.75 | 0.35 |

VASP's levels round the last filled one were these, in eV.

```
 k-point     1 :       0.2300   -0.2300    0.2500
  band No.  band energies     occupation
    207       3.8702      2.00000
    208       3.9304      2.00000
    209       4.0626      2.00000
    210       4.1343      2.00000
    211       4.2473      2.00000
    212       5.3292      2.00000
    213       6.0739      0.00000
    214       6.1316      0.00000
    215       6.2932      0.00000
    216       6.3817      0.00000
    217       6.5640      0.00000
    218       6.6479      0.00000
```

The mean potential at the atoms differs from the perfect cell's so that −0.084 eV is added to each, and the perfect cell's highest filled level, 4.153 eV, is taken away. The shares are from VASP's projections on the atoms.

| Band | Level (eV) | Filling | Atoms spanned | Largest shares |
|---|---|---|---|---|
| 212 | 1.09 | 1.00 | 14.1 | Ag58 18%, B8 12%, S18 8% |
| 213 | 1.84 | 0.00 | 25 | B4 11%, Ag51 9%, Ag49 6% |

VASP's potentials at the atoms were these, in eV.

```
       1 -30.1962       2 -30.7263       3 -30.7491       4 -30.5034       5 -30.5458
       6 -30.4378       7 -30.4638       8 -29.4567       9 -30.3316      10 -30.4631
      11 -79.3217      12 -79.1273      13 -90.7809      14 -90.5777      15 -90.3822
      16 -90.1389      17 -90.6471      18 -89.7666      19 -90.7105      20 -90.4575
      21 -90.4464      22 -90.2269      23 -90.1590      24 -89.9754      25 -90.2383
      26 -90.6364      27 -90.5213      28 -90.3099      29 -57.6565      30 -57.5696
      31 -57.5533      32 -58.3983      33 -58.0141      34 -57.9710      35 -57.5583
      36 -57.6908      37 -57.2262      38 -57.9236      39 -57.9714      40 -57.5882
      41 -41.1776      42 -78.7905      43 -78.7741      44 -78.6632      45 -78.9571
      46 -78.7371      47 -78.6013      48 -79.2559      49 -78.6966      50 -78.8525
      51 -79.2100      52 -78.7004      53 -78.7244      54 -78.5335      55 -78.5527
      56 -78.8026      57 -78.6016      58 -78.7594      59 -78.9267      60 -79.0614
```

The point-charge model gives +0.145 eV for the images. Beyond 4.89 Å the 37 far atoms' potentials differ from the model's by −0.133 V, with a scatter of 0.228 V. So E_corr = 0.145 − (−1)(−0.133) = +0.012 eV.

E_defect − E_perfect = −812.5919 − (−821.2556) = 8.664 eV.

With the second sampling of k the same atoms gave this.

```
   1 F= -.81254409E+03 E0= -.81254409E+03  d E =-.515647E-48
```

There the difference is −812.5441 − (−821.4370) = 8.893 eV. The error bar is √(0.229² + 0.228² + 0.001²), which is rounded to 0.33 eV.

Against the pure elements, with E_F = 0, E_f = 8.664 + (0.012) + (−21.035) − (−14.833) + (−1)(3.940) = −1.47 ± 0.33 eV. It becomes −1.47 + (−0.13) − (−4.83) = 3.23 eV when S-rich and −1.47 + (−0.07) − (−4.72) = 3.18 eV when S-poor.

##### Charge −1, another start, with two parallel spins

VASP printed this energy after each step of the relaxation, in eV, and then these last iterations.

```
   1 F= -.81212247E+03 E0= -.81212234E+03  d E =-.256782E-03  mag=     2.0000
   1 F= -.81215114E+03 E0= -.81215113E+03  d E =-.812151E+03  mag=     2.0000
   2 F= -.81216921E+03 E0= -.81216921E+03  d E =-.812169E+03  mag=     2.0000
   3 F= -.81219796E+03 E0= -.81219796E+03  d E =-.812198E+03  mag=     2.0000
   4 F= -.81217775E+03 E0= -.81217775E+03  d E =-.812178E+03  mag=     2.0000
   5 F= -.81224213E+03 E0= -.81224213E+03  d E =-.812242E+03  mag=     2.0000
   6 F= -.81220346E+03 E0= -.81220346E+03  d E =-.812203E+03  mag=     2.0000
   7 F= -.81227073E+03 E0= -.81227073E+03  d E =-.812271E+03  mag=     2.0000
   8 F= -.81226879E+03 E0= -.81226879E+03  d E =-.812269E+03  mag=     2.0000
   9 F= -.81229549E+03 E0= -.81229549E+03  d E =-.812295E+03  mag=     2.0000
  10 F= -.81230171E+03 E0= -.81230171E+03  d E =-.812302E+03  mag=     2.0000
  11 F= -.81232144E+03 E0= -.81232144E+03  d E =-.812321E+03  mag=     2.0000
  12 F= -.81227396E+03 E0= -.81227396E+03  d E =-.812274E+03  mag=     2.0000
  13 F= -.81233040E+03 E0= -.81233040E+03  d E =-.812330E+03  mag=     2.0000
  14 F= -.81233538E+03 E0= -.81233538E+03  d E =-.812335E+03  mag=     2.0000
  15 F= -.81233849E+03 E0= -.81233849E+03  d E =-.812338E+03  mag=     2.0000
  16 F= -.81234159E+03 E0= -.81234159E+03  d E =-.812342E+03  mag=     2.0000
  17 F= -.81234176E+03 E0= -.81234176E+03  d E =-.812342E+03  mag=     2.0000
  18 F= -.81234652E+03 E0= -.81234652E+03  d E =-.812347E+03  mag=     2.0000
  19 F= -.81234670E+03 E0= -.81234670E+03  d E =-.812347E+03  mag=     2.0000
  20 F= -.81234957E+03 E0= -.81234957E+03  d E =-.812350E+03  mag=     2.0000
  21 F= -.81234438E+03 E0= -.81234438E+03  d E =-.812344E+03  mag=     2.0000
  22 F= -.81235269E+03 E0= -.81235269E+03  d E =-.812353E+03  mag=     2.0000
  23 F= -.81234738E+03 E0= -.81234738E+03  d E =-.812347E+03  mag=     2.0000
  24 F= -.81235243E+03 E0= -.81235243E+03  d E =-.812352E+03  mag=     2.0000
  25 F= -.81233056E+03 E0= -.81233056E+03  d E =-.812331E+03  mag=     2.0000
  26 F= -.81235481E+03 E0= -.81235481E+03  d E =-.812355E+03  mag=     2.0000
   1 F= -.81235535E+03 E0= -.81235535E+03  d E =-.347236E-22  mag=     2.0000

       N       E                     dE             d eps       ncg     rms          rms(c)
...
DAV:   2    -0.812358822739E+03    0.12802E+00   -0.63691E-01   912   0.298E+00    0.141E+00
DAV:   3    -0.812349763551E+03    0.90592E-02   -0.15429E-01   984   0.101E+00    0.795E-01
DAV:   4    -0.812355007940E+03   -0.52444E-02   -0.54130E-02  1064   0.519E-01    0.427E-01
DAV:   5    -0.812355515382E+03   -0.50744E-03   -0.60424E-03   960   0.225E-01    0.266E-01
DAV:   6    -0.812355373225E+03    0.14216E-03   -0.13788E-03   968   0.859E-02    0.157E-01
DAV:   7    -0.812355345380E+03    0.27845E-04   -0.33828E-04   592   0.418E-02
   1 F= -.81235535E+03 E0= -.81235535E+03  d E =-.347236E-22  mag=     2.0000

  free  energy   TOTEN  =      -812.35534538 eV
  energy  without entropy=     -812.35534538  energy(sigma->0) =     -812.35534538
```

It has 2 electrons more than the nominal charges would give. It started from the neutral state's atoms. In 28 steps F fell by 0.23 eV, E0 ended at −812.3554 eV, and the largest force ended at 0.036 eV/Å. The cell's moment was held at 2.00 μB. The relaxation and the second sampling of k took 31 min of wall time on 16 CPU cores.

Its atoms are B 1 to 10, Al 11 to 12, S 13 to 28, Se 29 to 40, Sr 41 and Ag 42 to 60. These are the relaxed atoms nearest to the defect, and any others that moved far or hold much spin, with the moments that VASP found in their spheres.

| Atom | From the defect (Å) | Offset x, y, z (Å) | Moved (Å) | Moment (μB) |
|---|---|---|---|---|
| Sr41 (the defect's) | 0.00 | 0.00 0.00 0.00 | 0.89 | 0.00 |
| Se40 | 3.01 | −1.33 0.99 −2.51 | 0.32 | 0.01 |
| S24 | 3.02 | −0.43 2.83 0.98 | 0.17 | 0.00 |
| Se33 | 3.08 | 1.56 −2.43 1.06 | 0.11 | 0.01 |
| Se37 | 3.09 | −2.13 −1.18 1.91 | 0.28 | 0.00 |
| S15 | 3.19 | 3.01 1.02 0.21 | 0.07 | 0.00 |
| S17 | 3.22 | 1.83 0.40 −2.62 | 0.19 | 0.00 |
| B2 | 3.30 | 2.52 1.57 −1.44 | 0.05 | 0.01 |
| B9 | 3.50 | −0.35 2.23 2.68 | 0.06 | 0.01 |
| Ag56 | 3.61 | 1.17 −1.04 3.25 | 0.78 | 0.00 |
| Ag57 | 3.63 | −1.20 −3.40 0.45 | 0.60 | 0.00 |
| S22 | 3.75 | 1.23 1.46 3.23 | 0.14 | 0.01 |
| Al11 | 3.84 | 3.59 −1.26 0.45 | 0.12 | 0.00 |
| B10 | 3.87 | 0.39 1.26 −3.64 | 0.18 | 0.00 |
| Ag58 | 4.22 | −1.87 −1.57 −3.44 | 0.27 | 0.11 |
| S18 | 4.32 | 0.67 −2.44 −3.51 | 0.35 | 0.07 |
| Se38 | 4.80 | −2.00 2.19 3.78 | 0.32 | 0.05 |
| Ag47 | 5.10 | 1.09 4.98 −0.25 | 0.35 | 0.01 |
| B8 | 5.17 | −0.15 −1.58 −4.92 | 0.25 | 0.18 |
| Ag51 | 5.21 | −2.23 −3.42 3.23 | 0.57 | 0.00 |
| Ag59 | 5.41 | 2.03 −3.76 3.32 | 0.54 | 0.02 |
| Ag55 | 5.54 | −3.29 0.58 −4.42 | 0.55 | 0.02 |
| Ag45 | 5.82 | 4.17 0.55 −4.03 | 0.41 | 0.02 |
| S16 | 6.17 | −2.43 −5.60 0.85 | 0.30 | 0.01 |
| Ag48 | 6.80 | 5.71 −1.62 −3.32 | 0.42 | 0.10 |
| Se32 | 7.00 | 5.43 2.31 3.77 | 0.33 | 0.06 |
| B3 | 7.70 | −0.54 −5.89 4.93 | 0.23 | 0.17 |

VASP's levels round the last filled one were these, in eV.

```
 spin component 1
 k-point     1 :       0.2300   -0.2300    0.2500
  band No.  band energies     occupation
    208       3.9330      1.00000
    209       4.0497      1.00000
    210       4.1075      1.00000
    211       4.2310      1.00000
    212       5.2775      1.00000
    213       5.5283      1.00000
    214       6.1577      0.00000
    215       6.2800      0.00000
    216       6.3200      0.00000
    217       6.5270      0.00000
    218       6.7203      0.00000
    219       6.8336      0.00000
 spin component 2
 k-point     1 :       0.2300   -0.2300    0.2500
  band No.  band energies     occupation
    206       3.8342      1.00000
    207       3.8646      1.00000
    208       3.9598      1.00000
    209       4.0784      1.00000
    210       4.1306      1.00000
    211       4.2559      1.00000
    212       5.7701      0.00000
    213       6.1093      0.00000
    214       6.2581      0.00000
    215       6.3635      0.00000
    216       6.4331      0.00000
    217       6.5986      0.00000
```

The mean potential at the atoms differs from the perfect cell's so that −0.094 eV is added to each, and the perfect cell's highest filled level, 4.153 eV, is taken away. The shares are from VASP's projections on the atoms.

| Spin | Band | Level (eV) | Filling | Atoms spanned | Largest shares |
|---|---|---|---|---|---|
| up | 212 | 1.03 | 1.00 | 21 | Ag48 10%, Ag58 9%, B3 8% |
| up | 213 | 1.28 | 1.00 | 16.9 | Ag58 12%, B8 11%, Ag48 10% |
| up | 214 | 1.91 | 0.00 | 12.9 | B9 21%, Ag60 13%, S24 8% |
| down | 211 | 0.01 | 1.00 | 24 | Se36 10%, Se34 8%, Ag45 7% |
| down | 212 | 1.52 | 0.00 | 31.8 | Ag48 8%, Ag58 6%, Se32 6% |

VASP's potentials at the atoms were these, in eV.

```
       1 -30.2781       2 -30.7224       3 -29.7836       4 -30.3277       5 -30.4145
       6 -30.2833       7 -30.4782       8 -29.8650       9 -30.5536      10 -30.5468
      11 -79.3199      12 -79.1556      13 -90.5381      14 -90.2394      15 -90.3930
      16 -89.8595      17 -90.6198      18 -90.1030      19 -90.7026      20 -90.4252
      21 -90.6131      22 -90.4622      23 -90.1653      24 -90.1456      25 -90.2173
      26 -90.0610      27 -90.4502      28 -90.3551      29 -57.7700      30 -57.6105
      31 -57.5450      32 -58.1609      33 -58.0672      34 -57.8358      35 -57.5388
      36 -57.5910      37 -57.3652      38 -58.2396      39 -57.9695      40 -57.7225
      41 -41.3383      42 -78.7251      43 -78.6601      44 -78.7072      45 -78.7904
      46 -78.6787      47 -78.6516      48 -79.0109      49 -78.6019      50 -78.9262
      51 -79.0824      52 -78.8026      53 -78.8316      54 -78.6601      55 -78.8346
      56 -78.8607      57 -78.5706      58 -78.9648      59 -79.0305      60 -79.1619
```

The point-charge model gives +0.145 eV for the images. Beyond 4.89 Å the 37 far atoms' potentials differ from the model's by −0.207 V, with a scatter of 0.230 V. So E_corr = 0.145 − (−1)(−0.207) = −0.062 eV.

E_defect − E_perfect = −812.3554 − (−821.2556) = 8.900 eV.

With the second sampling of k the same atoms gave this.

```
   1 F= -.81246954E+03 E0= -.81246954E+03  d E =-.301531E-25  mag=     1.9999
```

There the difference is −812.4695 − (−821.4370) = 8.967 eV. The error bar is √(0.067² + 0.230² + 0.001²), which is rounded to 0.24 eV.

Against the pure elements, with E_F = 0, E_f = 8.900 + (−0.062) + (−21.035) − (−14.833) + (−1)(3.940) = −1.30 ± 0.24 eV. It becomes −1.30 + (−0.13) − (−4.83) = 3.40 eV when S-rich and −1.30 + (−0.07) − (−4.72) = 3.34 eV when S-poor. The first start shown for this charge has a formation energy lower by 0.163 eV, and that one counts.

##### Its transition levels

Its lowest states cross where E_F = (−1.47 − (−4.82))/2 = 1.68 eV, from +1 to −1.

#### The Si-on-B substitute, on site B5

##### Charge +1

VASP printed this energy after each step of the relaxation, in eV, and then these last iterations.

```
   1 F= -.82579149E+03 E0= -.82579149E+03  d E =-.261522E-27
   1 F= -.82755675E+03 E0= -.82755675E+03  d E =-.827557E+03
   2 F= -.82767563E+03 E0= -.82767563E+03  d E =-.827676E+03
   3 F= -.82769606E+03 E0= -.82769606E+03  d E =-.827696E+03
   4 F= -.82770999E+03 E0= -.82770999E+03  d E =-.827710E+03
   5 F= -.82771423E+03 E0= -.82771423E+03  d E =-.827714E+03
   6 F= -.82771870E+03 E0= -.82771870E+03  d E =-.827719E+03
   7 F= -.82772454E+03 E0= -.82772454E+03  d E =-.827725E+03
   8 F= -.82771872E+03 E0= -.82771872E+03  d E =-.827719E+03
   9 F= -.82773008E+03 E0= -.82773008E+03  d E =-.827730E+03
  10 F= -.82772239E+03 E0= -.82772239E+03  d E =-.827722E+03
  11 F= -.82773567E+03 E0= -.82773567E+03  d E =-.827736E+03
  12 F= -.82772024E+03 E0= -.82772024E+03  d E =-.827720E+03
  13 F= -.82773803E+03 E0= -.82773803E+03  d E =-.827738E+03
  14 F= -.82771542E+03 E0= -.82771542E+03  d E =-.827715E+03
  15 F= -.82773582E+03 E0= -.82773582E+03  d E =-.827736E+03
  16 F= -.82773886E+03 E0= -.82773886E+03  d E =-.827739E+03
  17 F= -.82771733E+03 E0= -.82771733E+03  d E =-.827717E+03
  18 F= -.82773860E+03 E0= -.82773860E+03  d E =-.827739E+03
   1 F= -.82773860E+03 E0= -.82773860E+03  d E =-.667090E-18

       N       E                     dE             d eps       ncg     rms          rms(c)
DAV:   1    -0.827738623528E+03   -0.82774E+03   -0.46117E-04   312   0.754E-02    0.316E-02
DAV:   2    -0.827738605448E+03    0.18081E-04   -0.16935E-04   248   0.528E-02    0.221E-02
DAV:   3    -0.827738597801E+03    0.76463E-05   -0.34037E-05   248   0.132E-02    0.208E-02
DAV:   4    -0.827738595454E+03    0.23473E-05   -0.18566E-05   248   0.955E-03
   1 F= -.82773860E+03 E0= -.82773860E+03  d E =-.667090E-18

  free  energy   TOTEN  =      -827.73859545 eV
  energy  without entropy=     -827.73859545  energy(sigma->0) =     -827.73859545
```

At this charge every ion could keep its nominal one. It started from the perfect crystal's positions, slightly shaken. In 20 steps F fell by 1.95 eV, E0 ended at −827.7386 eV, and the largest force ended at 0.024 eV/Å. Its electrons are even in number, and this run had no unpaired spins. The relaxation and the second sampling of k took 22 min of wall time on 16 CPU cores.

Its atoms are B 1 to 9, Al 10 to 11, Si 12, S 13 to 28, Se 29 to 40 and Ag 41 to 60. These are the relaxed atoms nearest to the defect, and any others that moved far.

| Atom | From the defect (Å) | Offset x, y, z (Å) | Moved (Å) |
|---|---|---|---|
| Si12 (the defect's) | 0.00 | 0.00 0.00 0.00 | 0.09 |
| S20 | 2.14 | 0.04 2.04 −0.66 | 0.22 |
| S17 | 2.14 | 1.80 −0.84 0.80 | 0.22 |
| S21 | 2.16 | −0.16 −1.00 −1.91 | 0.19 |
| Se40 | 2.25 | −1.70 −0.34 1.43 | 0.25 |
| B2 | 3.04 | 2.18 0.41 2.07 | 0.08 |
| B6 | 3.20 | 1.78 2.66 −0.09 | 0.07 |
| B8 | 3.27 | −0.42 −2.82 −1.61 | 0.12 |
| S18 | 3.51 | −0.07 −3.51 0.00 | 0.07 |
| S19 | 3.55 | 2.17 2.20 1.75 | 0.04 |
| Ag54 | 3.64 | −3.58 −0.25 −0.63 | 0.18 |
| Ag57 | 3.76 | −2.55 −2.76 −0.04 | 0.14 |
| Ag49 | 3.83 | 2.46 −0.15 −2.93 | 0.10 |
| Ag51 | 3.84 | −2.70 2.09 1.76 | 0.14 |
| Ag43 | 4.10 | −2.17 3.41 −0.72 | 0.40 |
| Ag58 | 4.12 | −1.04 −1.84 3.54 | 0.40 |
| Ag44 | 4.18 | 4.14 0.07 −0.60 | 0.41 |

VASP's levels round the last filled one were these, in eV.

```
 k-point     1 :       0.2300   -0.2300    0.2500
  band No.  band energies     occupation
    207       3.8428      2.00000
    208       3.8943      2.00000
    209       4.0085      2.00000
    210       4.1067      2.00000
    211       4.1515      2.00000
    212       4.2815      2.00000
    213       6.0165      0.00000
    214       6.2470      0.00000
    215       6.3643      0.00000
    216       6.5043      0.00000
    217       6.5781      0.00000
    218       6.6573      0.00000
```

The mean potential at the atoms differs from the perfect cell's so that −0.097 eV is added to each, and the perfect cell's highest filled level, 4.153 eV, is taken away. The shares are from VASP's projections on the atoms.

| Band | Level (eV) | Filling | Atoms spanned | Largest shares |
|---|---|---|---|---|
| 212 | 0.03 | 1.00 | 24.9 | Se34 9%, Se29 7%, Ag47 6% |
| 213 | 1.77 | 0.00 | 37.3 | Ag59 7%, B3 6%, B8 5% |

VASP's potentials at the atoms were these, in eV.

```
       1 -30.2907       2 -30.6330       3 -30.6084       4 -30.3144       5 -30.4231
       6 -30.4140       7 -30.4172       8 -30.8131       9 -30.3674      10 -79.0809
      11 -79.0402      12 -89.2187      13 -90.6146      14 -90.3656      15 -90.0390
      16 -89.9445      17 -90.5165      18 -90.5850      19 -90.6133      20 -90.6782
      21 -90.8539      22 -90.3840      23 -89.9904      24 -89.8726      25 -90.1564
      26 -90.4286      27 -90.5507      28 -90.4291      29 -57.5431      30 -57.5937
      31 -57.4209      32 -58.1773      33 -57.8312      34 -57.8805      35 -57.4227
      36 -57.7438      37 -57.3667      38 -58.1553      39 -57.8042      40 -58.2083
      41 -78.6366      42 -78.5363      43 -78.6900      44 -78.8428      45 -78.5803
      46 -78.4230      47 -78.9286      48 -78.4348      49 -78.7715      50 -79.1061
      51 -78.6624      52 -78.5779      53 -78.7634      54 -78.7907      55 -78.5995
      56 -78.5292      57 -79.0319      58 -78.4779      59 -78.7671      60 -79.1088
```

The point-charge model gives +0.145 eV for the images. Beyond 4.89 Å the 39 far atoms' potentials differ from the model's by −0.087 V, with a scatter of 0.041 V. So E_corr = 0.145 − (+1)(−0.087) = +0.232 eV.

E_defect − E_perfect = −827.7386 − (−821.2556) = −6.483 eV.

With the second sampling of k the same atoms gave this.

```
   1 F= -.82791824E+03 E0= -.82791824E+03  d E =-.779275E-26
```

There the difference is −827.9182 − (−821.4370) = −6.481 eV. The error bar is √(0.002² + 0.041² + 0.002²), which is rounded to 0.04 eV.

Against the pure elements, with E_F = 0, E_f = −6.483 + (0.232) + (−7.321) − (−8.703) + (+1)(3.940) = −0.93 ± 0.04 eV. It becomes −0.93 + (−0.61) − (−1.62) = 0.07 eV when S-rich and −0.93 + (−0.45) − (−1.40) = 0.02 eV when S-poor.

##### Charge 0

VASP printed this energy after each step of the relaxation, in eV, and then these last iterations.

```
   1 F= -.82118058E+03 E0= -.82118058E+03  d E =-.592701E-07  mag=     1.0001
   1 F= -.82165888E+03 E0= -.82165888E+03  d E =-.821659E+03  mag=     1.0005
   2 F= -.82173826E+03 E0= -.82173826E+03  d E =-.821738E+03  mag=     0.9998
   3 F= -.82177163E+03 E0= -.82177163E+03  d E =-.821772E+03  mag=     1.0000
   4 F= -.82179704E+03 E0= -.82179704E+03  d E =-.821797E+03  mag=     1.0000
   5 F= -.82181307E+03 E0= -.82181307E+03  d E =-.821813E+03  mag=     1.0000
   6 F= -.82183202E+03 E0= -.82183202E+03  d E =-.821832E+03  mag=     1.0001
   7 F= -.82179495E+03 E0= -.82179495E+03  d E =-.821795E+03  mag=     1.0000
   8 F= -.82184543E+03 E0= -.82184543E+03  d E =-.821845E+03  mag=     1.0000
   9 F= -.82186217E+03 E0= -.82186217E+03  d E =-.821862E+03  mag=     1.0000
  10 F= -.82186675E+03 E0= -.82186675E+03  d E =-.821867E+03  mag=     1.0000
  11 F= -.82188670E+03 E0= -.82188670E+03  d E =-.821887E+03  mag=     1.0000
  12 F= -.82189140E+03 E0= -.82189140E+03  d E =-.821891E+03  mag=     1.0000
  13 F= -.82189486E+03 E0= -.82189486E+03  d E =-.821895E+03  mag=     1.0000
  14 F= -.82189758E+03 E0= -.82189758E+03  d E =-.821898E+03  mag=     1.0000
  15 F= -.82189952E+03 E0= -.82189952E+03  d E =-.821900E+03  mag=     1.0000
  16 F= -.82190205E+03 E0= -.82190205E+03  d E =-.821902E+03  mag=     1.0000
  17 F= -.82190315E+03 E0= -.82190315E+03  d E =-.821903E+03  mag=     1.0000
   1 F= -.82190342E+03 E0= -.82190342E+03  d E =-.252903E-11  mag=     1.0000
   1 F= -.82184596E+03 E0= -.82184596E+03  d E =-.303443E-24  mag=     1.0000
   1 F= -.82190351E+03 E0= -.82190351E+03  d E =-.106444E-11  mag=     1.0000

       N       E                     dE             d eps       ncg     rms          rms(c)
...
DAV:   9    -0.821903911463E+03    0.14046E-02   -0.26921E-02  1000   0.353E-01    0.851E-01
DAV:  10    -0.821903894363E+03    0.17099E-04   -0.31900E-03   984   0.119E-01    0.698E-01
DAV:  11    -0.821903772427E+03    0.12194E-03   -0.26695E-04   616   0.590E-02    0.560E-01
DAV:  12    -0.821903550822E+03    0.22160E-03   -0.52834E-04   760   0.646E-02    0.304E-01
DAV:  13    -0.821903542101E+03    0.87210E-05   -0.20250E-03  1088   0.133E-01    0.269E-01
DAV:  14    -0.821903510858E+03    0.31244E-04   -0.69258E-04   816   0.689E-02
   1 F= -.82190351E+03 E0= -.82190351E+03  d E =-.106444E-11  mag=     1.0000

  free  energy   TOTEN  =      -821.90351086 eV
  energy  without entropy=     -821.90351086  energy(sigma->0) =     -821.90351086
```

It has 1 electron more than the nominal charges would give. It started from PET-MAD's structure, with the bonds round one or two ions bent to hold the extra charge, slightly shaken. In 21 steps F fell by 0.72 eV, E0 ended at −821.9035 eV, and the largest force ended at 0.038 eV/Å. The cell's moment is 1.00 μB. The relaxation and the second sampling of k took 28 min of wall time on 16 CPU cores.

Its atoms are B 1 to 9, Al 10 to 11, Si 12, S 13 to 28, Se 29 to 40 and Ag 41 to 60. These are the relaxed atoms nearest to the defect, and any others that moved far or hold much spin, with the moments that VASP found in their spheres.

| Atom | From the defect (Å) | Offset x, y, z (Å) | Moved (Å) | Moment (μB) |
|---|---|---|---|---|
| Si12 (the defect's) | 0.00 | 0.00 0.00 0.00 | 0.13 | 0.01 |
| S20 | 2.14 | 0.08 2.04 −0.64 | 0.23 | 0.00 |
| S21 | 2.15 | −0.13 −1.03 −1.88 | 0.13 | 0.01 |
| S17 | 2.15 | 1.78 −0.85 0.86 | 0.18 | 0.00 |
| Se40 | 2.25 | −1.72 −0.32 1.41 | 0.29 | 0.01 |
| B2 | 3.06 | 2.19 0.41 2.10 | 0.08 | 0.01 |
| B6 | 3.21 | 1.84 2.63 −0.09 | 0.06 | 0.00 |
| B8 | 3.27 | −0.57 −2.85 −1.50 | 0.26 | 0.15 |
| S19 | 3.57 | 2.19 2.20 1.76 | 0.02 | 0.00 |
| Ag57 | 3.62 | −2.22 −2.85 0.09 | 0.35 | 0.09 |
| S18 | 3.65 | 0.32 −3.64 −0.10 | 0.41 | 0.06 |
| Ag54 | 3.67 | −3.54 −0.58 −0.78 | 0.48 | 0.02 |
| Ag49 | 3.71 | 2.35 −0.22 −2.86 | 0.10 | 0.01 |
| Ag45 | 3.85 | 0.37 2.03 −3.25 | 0.07 | 0.00 |
| Ag58 | 4.07 | −1.00 −1.80 3.51 | 0.35 | 0.00 |
| Ag43 | 4.15 | −2.23 3.43 −0.67 | 0.52 | 0.01 |

VASP's levels round the last filled one were these, in eV.

```
 spin component 1
 k-point     1 :       0.2300   -0.2300    0.2500
  band No.  band energies     occupation
    208       3.8747      1.00000
    209       4.0209      1.00000
    210       4.0912      1.00000
    211       4.1669      1.00000
    212       4.2764      1.00000
    213       5.4472      1.00000
    214       6.1700      0.00000
    215       6.2783      0.00000
    216       6.3871      0.00000
    217       6.5793      0.00000
    218       6.6538      0.00000
    219       6.7435      0.00000
 spin component 2
 k-point     1 :       0.2300   -0.2300    0.2500
  band No.  band energies     occupation
    207       3.8508      1.00000
    208       3.8852      1.00000
    209       4.0336      1.00000
    210       4.1080      1.00000
    211       4.1785      1.00000
    212       4.2900      1.00000
    213       5.8458      0.00000
    214       6.2580      0.00000
    215       6.3469      0.00000
    216       6.4559      0.00000
    217       6.6345      0.00000
    218       6.6882      0.00000
```

The mean potential at the atoms differs from the perfect cell's so that −0.123 eV is added to each, and the perfect cell's highest filled level, 4.153 eV, is taken away. The shares are from VASP's projections on the atoms.

| Spin | Band | Level (eV) | Filling | Atoms spanned | Largest shares |
|---|---|---|---|---|---|
| up | 213 | 1.17 | 1.00 | 12.3 | Ag57 18%, B8 15%, S18 10% |
| up | 214 | 1.89 | 0.00 | 33.2 | B3 10%, Ag50 5%, Ag57 4% |
| down | 212 | 0.01 | 1.00 | 25.7 | Se30 10%, Se38 6%, Ag43 6% |
| down | 213 | 1.57 | 0.00 | 26.8 | Ag57 11%, B8 7%, Se38 6% |

E_defect − E_perfect = −821.9035 − (−821.2556) = −0.648 eV.

With the second sampling of k the same atoms gave this.

```
   1 F= -.82202138E+03 E0= -.82202138E+03  d E =-.118307E-15  mag=     1.0000
```

There the difference is −822.0214 − (−821.4370) = −0.584 eV. The error bar is √(0.063² + 0.001²), which is rounded to 0.07 eV.

Against the pure elements, with E_F = 0, E_f = −0.648 + (−7.321) − (−8.703) = 0.73 ± 0.07 eV. It becomes 0.73 + (−0.61) − (−1.62) = 1.74 eV when S-rich and 0.73 + (−0.45) − (−1.40) = 1.68 eV when S-poor.

##### Charge −1

VASP printed this energy after each step of the relaxation, in eV, and then these last iterations.

```
   1 F= -.81610609E+03 E0= -.81610609E+03  d E =-.192861E-21
   1 F= -.81622193E+03 E0= -.81622193E+03  d E =-.816222E+03
   2 F= -.81627880E+03 E0= -.81627880E+03  d E =-.816279E+03
   3 F= -.81632246E+03 E0= -.81632246E+03  d E =-.816322E+03
   4 F= -.81633656E+03 E0= -.81633656E+03  d E =-.816337E+03
   5 F= -.81634686E+03 E0= -.81634686E+03  d E =-.816347E+03
   6 F= -.81635119E+03 E0= -.81635119E+03  d E =-.816351E+03
   7 F= -.81635369E+03 E0= -.81635369E+03  d E =-.816354E+03
   8 F= -.81635482E+03 E0= -.81635482E+03  d E =-.816355E+03
   9 F= -.81635179E+03 E0= -.81635179E+03  d E =-.816352E+03
  10 F= -.81635558E+03 E0= -.81635558E+03  d E =-.816356E+03
   1 F= -.81635566E+03 E0= -.81635566E+03  d E =-.107732E-25

       N       E                     dE             d eps       ncg     rms          rms(c)
...
DAV:   2    -0.816356347347E+03    0.18060E+00   -0.84395E-01   468   0.303E+00    0.190E+00
DAV:   3    -0.816345776084E+03    0.10571E-01   -0.22037E-01   488   0.108E+00    0.930E-01
DAV:   4    -0.816355074158E+03   -0.92981E-02   -0.63594E-02   528   0.543E-01    0.641E-01
DAV:   5    -0.816355807488E+03   -0.73333E-03   -0.57197E-03   488   0.208E-01    0.376E-01
DAV:   6    -0.816355689320E+03    0.11817E-03   -0.12493E-03   520   0.792E-02    0.215E-01
DAV:   7    -0.816355657296E+03    0.32023E-04   -0.69357E-04   392   0.515E-02
   1 F= -.81635566E+03 E0= -.81635566E+03  d E =-.107732E-25

  free  energy   TOTEN  =      -816.35565730 eV
  energy  without entropy=     -816.35565730  energy(sigma->0) =     -816.35565730
```

It has 2 electrons more than the nominal charges would give. It started from the neutral state's atoms. In 12 steps F fell by 0.25 eV, E0 ended at −816.3557 eV, and the largest force ended at 0.032 eV/Å. Its electrons are even in number, and this run had no unpaired spins. The relaxation and the second sampling of k took 12 min of wall time on 16 CPU cores.

Its atoms are B 1 to 9, Al 10 to 11, Si 12, S 13 to 28, Se 29 to 40 and Ag 41 to 60. These are the relaxed atoms nearest to the defect, and any others that moved far.

| Atom | From the defect (Å) | Offset x, y, z (Å) | Moved (Å) |
|---|---|---|---|
| Si12 (the defect's) | 0.00 | 0.00 0.00 0.00 | 0.22 |
| S21 | 2.14 | −0.16 −1.05 −1.86 | 0.16 |
| S20 | 2.15 | 0.09 2.05 −0.63 | 0.27 |
| S17 | 2.16 | 1.79 −0.86 0.85 | 0.18 |
| Se40 | 2.24 | −1.68 −0.31 1.44 | 0.39 |
| B2 | 3.07 | 2.23 0.42 2.07 | 0.11 |
| B6 | 3.21 | 1.88 2.60 −0.14 | 0.05 |
| B8 | 3.30 | −0.72 −2.87 −1.45 | 0.49 |
| S19 | 3.58 | 2.24 2.20 1.71 | 0.04 |
| Ag49 | 3.65 | 2.24 −0.32 −2.87 | 0.29 |
| Ag54 | 3.68 | −3.47 −0.83 −0.89 | 0.71 |
| Ag57 | 3.68 | −2.17 −2.97 0.18 | 0.48 |
| S18 | 3.75 | 0.51 −3.71 −0.28 | 0.58 |
| Ag45 | 3.79 | 0.35 2.00 −3.21 | 0.13 |
| Ag51 | 3.82 | −2.58 2.16 1.81 | 0.33 |
| Ag58 | 4.03 | −0.95 −1.86 3.45 | 0.39 |
| Ag43 | 4.40 | −2.40 3.62 −0.69 | 0.80 |
| Se30 | 4.53 | −3.95 1.67 −1.45 | 0.50 |
| Se38 | 5.70 | −4.11 −2.72 −2.87 | 0.63 |

VASP's levels round the last filled one were these, in eV.

```
 k-point     1 :       0.2300   -0.2300    0.2500
  band No.  band energies     occupation
    208       3.9128      2.00000
    209       4.0105      2.00000
    210       4.0883      2.00000
    211       4.2159      2.00000
    212       4.3633      2.00000
    213       5.2874      2.00000
    214       6.1320      0.00000
    215       6.2020      0.00000
    216       6.4259      0.00000
    217       6.6076      0.00000
    218       6.6611      0.00000
    219       6.7283      0.00000
```

The mean potential at the atoms differs from the perfect cell's so that −0.144 eV is added to each, and the perfect cell's highest filled level, 4.153 eV, is taken away. The shares are from VASP's projections on the atoms.

| Band | Level (eV) | Filling | Atoms spanned | Largest shares |
|---|---|---|---|---|
| 213 | 0.99 | 1.00 | 14.6 | Ag57 17%, B8 11%, Se38 9% |
| 214 | 1.84 | 0.00 | 23.9 | B4 11%, Ag50 10%, S16 6% |

VASP's potentials at the atoms were these, in eV.

```
       1 -30.1431       2 -30.6617       3 -30.6990       4 -30.4262       5 -30.4763
       6 -30.4796       7 -30.3966       8 -29.4744       9 -30.0472      10 -79.1900
      11 -79.1159      12 -89.0916      13 -90.7090      14 -90.5144      15 -90.0921
      16 -90.0839      17 -90.5755      18 -89.8326      19 -90.6606      20 -90.6201
      21 -90.5533      22 -89.9007      23 -90.0578      24 -89.6336      25 -90.1455
      26 -90.6217      27 -90.5376      28 -90.2915      29 -57.6354      30 -57.3717
      31 -57.4613      32 -58.3231      33 -57.8625      34 -57.9520      35 -57.5570
      36 -57.7124      37 -57.3790      38 -57.6603      39 -57.9179      40 -58.0035
      41 -78.8003      42 -78.6674      43 -78.5765      44 -78.9223      45 -78.7121
      46 -78.5114      47 -79.2037      48 -78.5884      49 -78.8133      50 -79.1968
      51 -78.6560      52 -78.5198      53 -78.4671      54 -78.4320      55 -78.5775
      56 -78.6516      57 -78.7707      58 -78.5457      59 -78.7233      60 -78.9788
```

The point-charge model gives +0.145 eV for the images. Beyond 4.89 Å the 36 far atoms' potentials differ from the model's by −0.155 V, with a scatter of 0.150 V. So E_corr = 0.145 − (−1)(−0.155) = −0.010 eV.

E_defect − E_perfect = −816.3557 − (−821.2556) = 4.900 eV.

With the second sampling of k the same atoms gave this.

```
   1 F= -.81637368E+03 E0= -.81637368E+03  d E =-.127381E-14
```

There the difference is −816.3737 − (−821.4370) = 5.063 eV. The error bar is √(0.163² + 0.150² + 0.002²), which is rounded to 0.22 eV.

Against the pure elements, with E_F = 0, E_f = 4.900 + (−0.010) + (−7.321) − (−8.703) + (−1)(3.940) = 2.33 ± 0.22 eV. It becomes 2.33 + (−0.61) − (−1.62) = 3.34 eV when S-rich and 2.33 + (−0.45) − (−1.40) = 3.28 eV when S-poor.

##### Charge −1, another start, with two parallel spins

VASP printed this energy after each step of the relaxation, in eV, and then these last iterations.

```
   1 F= -.81576239E+03 E0= -.81576239E+03  d E =-.209567E-07  mag=     2.0000
   1 F= -.81579700E+03 E0= -.81579700E+03  d E =-.815797E+03  mag=     2.0000
   2 F= -.81582056E+03 E0= -.81582056E+03  d E =-.815821E+03  mag=     2.0000
   3 F= -.81586346E+03 E0= -.81586346E+03  d E =-.815863E+03  mag=     2.0000
   4 F= -.81566529E+03 E0= -.81566529E+03  d E =-.815665E+03  mag=     2.0000
   5 F= -.81590125E+03 E0= -.81590125E+03  d E =-.815901E+03  mag=     2.0000
   6 F= -.81591888E+03 E0= -.81591888E+03  d E =-.815919E+03  mag=     2.0000
   7 F= -.81594122E+03 E0= -.81594122E+03  d E =-.815941E+03  mag=     2.0000
   8 F= -.81595365E+03 E0= -.81595365E+03  d E =-.815954E+03  mag=     2.0000
   9 F= -.81597013E+03 E0= -.81597013E+03  d E =-.815970E+03  mag=     2.0000
  10 F= -.81598198E+03 E0= -.81598198E+03  d E =-.815982E+03  mag=     2.0000
  11 F= -.81599254E+03 E0= -.81599254E+03  d E =-.815993E+03  mag=     2.0000
  12 F= -.81599814E+03 E0= -.81599814E+03  d E =-.815998E+03  mag=     2.0000
  13 F= -.81600159E+03 E0= -.81600159E+03  d E =-.816002E+03  mag=     2.0000
  14 F= -.81600344E+03 E0= -.81600344E+03  d E =-.816003E+03  mag=     2.0000
  15 F= -.81600451E+03 E0= -.81600451E+03  d E =-.816005E+03  mag=     2.0000
  16 F= -.81600558E+03 E0= -.81600558E+03  d E =-.816006E+03  mag=     2.0000
   1 F= -.81600626E+03 E0= -.81600626E+03  d E =-.411644E-17  mag=     2.0000
   1 F= -.81593099E+03 E0= -.81593099E+03  d E =-.429020E-18  mag=     2.0000
   1 F= -.81600585E+03 E0= -.81600585E+03  d E =-.304081E-18  mag=     2.0000

       N       E                     dE             d eps       ncg     rms          rms(c)
...
DAV:   9    -0.816006746987E+03    0.44204E-02   -0.32650E-02  1032   0.393E-01    0.786E-01
DAV:  10    -0.816006549562E+03    0.19742E-03   -0.66857E-03   976   0.154E-01    0.662E-01
DAV:  11    -0.816006374589E+03    0.17497E-03   -0.45895E-04   704   0.471E-02    0.590E-01
DAV:  12    -0.816006231496E+03    0.14309E-03   -0.12407E-04   528   0.258E-02    0.516E-01
DAV:  13    -0.816005794530E+03    0.43697E-03   -0.40472E-03  1240   0.214E-01    0.111E-01
DAV:  14    -0.816005847723E+03   -0.53193E-04   -0.79119E-04   872   0.615E-02
   1 F= -.81600585E+03 E0= -.81600585E+03  d E =-.304081E-18  mag=     2.0000

  free  energy   TOTEN  =      -816.00584772 eV
  energy  without entropy=     -816.00584772  energy(sigma->0) =     -816.00584772
```

It has 2 electrons more than the nominal charges would give. It started from the neutral state's atoms. In 20 steps F fell by 0.24 eV, E0 ended at −816.0059 eV, and the largest force ended at 0.040 eV/Å. The cell's moment was held at 2.00 μB. The relaxation and the second sampling of k took 37 min of wall time on 16 CPU cores.

Its atoms are B 1 to 9, Al 10 to 11, Si 12, S 13 to 28, Se 29 to 40 and Ag 41 to 60. These are the relaxed atoms nearest to the defect, and any others that moved far or hold much spin, with the moments that VASP found in their spheres.

| Atom | From the defect (Å) | Offset x, y, z (Å) | Moved (Å) | Moment (μB) |
|---|---|---|---|---|
| Si12 (the defect's) | 0.00 | 0.00 0.00 0.00 | 0.10 | 0.01 |
| S20 | 2.14 | 0.12 2.05 −0.62 | 0.25 | 0.00 |
| S21 | 2.15 | −0.18 −1.04 −1.87 | 0.14 | 0.01 |
| S17 | 2.16 | 1.74 −0.91 0.90 | 0.20 | 0.00 |
| Se40 | 2.25 | −1.73 −0.34 1.40 | 0.25 | 0.01 |
| B2 | 3.07 | 2.18 0.35 2.13 | 0.11 | 0.01 |
| B6 | 3.18 | 1.93 2.53 −0.09 | 0.16 | 0.00 |
| B8 | 3.29 | −0.62 −2.87 −1.49 | 0.26 | 0.17 |
| S19 | 3.53 | 2.18 2.13 1.79 | 0.05 | 0.00 |
| Ag57 | 3.67 | −2.24 −2.90 0.08 | 0.38 | 0.11 |
| S18 | 3.67 | 0.32 −3.66 −0.11 | 0.45 | 0.08 |
| Ag49 | 3.68 | 2.19 −0.26 −2.95 | 0.19 | 0.02 |
| Ag54 | 3.78 | −3.66 −0.68 −0.68 | 0.51 | 0.02 |
| Ag51 | 3.84 | −2.74 2.06 1.73 | 0.15 | 0.00 |
| Ag44 | 4.09 | 3.97 −0.63 −0.77 | 0.54 | 0.02 |
| Ag43 | 4.24 | −2.21 3.55 −0.72 | 0.55 | 0.03 |
| Se30 | 4.64 | −4.06 1.80 −1.37 | 0.38 | 0.01 |
| S26 | 4.96 | 2.28 4.40 −0.03 | 0.50 | 0.07 |
| Se32 | 5.07 | 3.49 −2.62 −2.58 | 0.33 | 0.05 |
| Ag47 | 5.29 | −0.21 5.28 0.27 | 0.52 | 0.10 |
| Se38 | 5.45 | −3.99 −2.68 −2.56 | 0.33 | 0.06 |
| B3 | 5.60 | 1.36 5.26 −1.38 | 0.23 | 0.17 |

VASP's levels round the last filled one were these, in eV.

```
 spin component 1
 k-point     1 :       0.2300   -0.2300    0.2500
  band No.  band energies     occupation
    209       3.9975      1.00000
    210       4.0943      1.00000
    211       4.1719      1.00000
    212       4.2702      1.00000
    213       5.2684      1.00000
    214       5.5655      1.00000
    215       6.2538      0.00000
    216       6.3840      0.00000
    217       6.4882      0.00000
    218       6.6322      0.00000
    219       6.7874      0.00000
    220       6.8693      0.00000
 spin component 2
 k-point     1 :       0.2300   -0.2300    0.2500
  band No.  band energies     occupation
    207       3.8784      1.00000
    208       3.9339      1.00000
    209       4.0331      1.00000
    210       4.1194      1.00000
    211       4.1968      1.00000
    212       4.2961      1.00000
    213       5.7691      0.00000
    214       6.1361      0.00000
    215       6.3391      0.00000
    216       6.4742      0.00000
    217       6.5716      0.00000
    218       6.6765      0.00000
```

The mean potential at the atoms differs from the perfect cell's so that −0.154 eV is added to each, and the perfect cell's highest filled level, 4.153 eV, is taken away. The shares are from VASP's projections on the atoms.

| Spin | Band | Level (eV) | Filling | Atoms spanned | Largest shares |
|---|---|---|---|---|---|
| up | 213 | 0.96 | 1.00 | 18.9 | Ag57 13%, B8 10%, S18 7% |
| up | 214 | 1.26 | 1.00 | 17.3 | Ag47 13%, B3 11%, S26 8% |
| up | 215 | 1.95 | 0.00 | 30.1 | Ag50 10%, B4 6%, Ag48 5% |
| down | 212 | −0.01 | 1.00 | 20.4 | Se36 12%, Ag44 9%, Se32 8% |
| down | 213 | 1.46 | 0.00 | 28.1 | Ag57 10%, B8 6%, Se38 6% |

VASP's potentials at the atoms were these, in eV.

```
       1 -30.2426       2 -30.6344       3 -29.7258       4 -30.2367       5 -30.3653
       6 -30.3342       7 -30.4181       8 -29.8950       9 -30.2502      10 -79.1944
      11 -79.1397      12 -89.2074      13 -90.4090      14 -90.1682      15 -90.1029
      16 -89.8766      17 -90.5916      18 -90.1390      19 -90.6220      20 -90.6477
      21 -90.7459      22 -90.1748      23 -90.0513      24 -89.8403      25 -90.1922
      26 -90.0203      27 -90.5424      28 -90.3875      29 -57.7054      30 -57.4719
      31 -57.4683      32 -58.0180      33 -57.9117      34 -57.8119      35 -57.5636
      36 -57.5483      37 -57.4398      38 -57.9767      39 -57.8855      40 -58.2146
      41 -78.6991      42 -78.5730      43 -78.5857      44 -78.7138      45 -78.6485
      46 -78.5339      47 -78.9330      48 -78.5280      49 -78.8298      50 -79.0873
      51 -78.7469      52 -78.5918      53 -78.6372      54 -78.7099      55 -78.6692
      56 -78.5837      57 -78.9867      58 -78.6161      59 -78.7565      60 -79.1136
```

The point-charge model gives +0.145 eV for the images. Beyond 4.89 Å the 36 far atoms' potentials differ from the model's by −0.225 V, with a scatter of 0.199 V. So E_corr = 0.145 − (−1)(−0.225) = −0.080 eV.

E_defect − E_perfect = −816.0059 − (−821.2556) = 5.250 eV.

With the second sampling of k the same atoms gave this.

```
   1 F= -.81620525E+03 E0= -.81620525E+03  d E =-.187357E-14  mag=     2.0000
```

There the difference is −816.2052 − (−821.4370) = 5.232 eV. The error bar is √(0.018² + 0.199² + 0.002²), which is rounded to 0.20 eV.

Against the pure elements, with E_F = 0, E_f = 5.250 + (−0.080) + (−7.321) − (−8.703) + (−1)(3.940) = 2.61 ± 0.20 eV. It becomes 2.61 + (−0.61) − (−1.62) = 3.62 eV when S-rich and 2.61 + (−0.45) − (−1.40) = 3.56 eV when S-poor. The first start shown for this charge has a formation energy lower by 0.280 eV, and that one counts.

##### Its transition levels

Its lowest states cross where E_F = (2.33 − (−0.93))/2 = 1.63 eV, from +1 to −1.

#### The P-on-Se substitute, on site Se4

##### Charge 0

VASP printed this energy after each step of the relaxation, in eV, and then these last iterations.

```
   1 F= -.81483332E+03 E0= -.81483332E+03  d E =-.105793E-13  mag=     1.0000
   1 F= -.81499105E+03 E0= -.81499105E+03  d E =-.814991E+03  mag=     1.0000
   2 F= -.81502697E+03 E0= -.81502697E+03  d E =-.815027E+03  mag=     0.9999
   3 F= -.81505207E+03 E0= -.81505207E+03  d E =-.815052E+03  mag=     1.0000
   4 F= -.81506394E+03 E0= -.81506394E+03  d E =-.815064E+03  mag=     1.0000
   5 F= -.81507391E+03 E0= -.81507391E+03  d E =-.815074E+03  mag=     1.0000
   6 F= -.81507382E+03 E0= -.81507382E+03  d E =-.815074E+03  mag=     1.0000
   7 F= -.81508303E+03 E0= -.81508303E+03  d E =-.815083E+03  mag=     1.0000
   8 F= -.81508351E+03 E0= -.81508351E+03  d E =-.815084E+03  mag=     1.0000
   9 F= -.81508667E+03 E0= -.81508667E+03  d E =-.815087E+03  mag=     1.0000
  10 F= -.81508554E+03 E0= -.81508554E+03  d E =-.815086E+03  mag=     1.0000
  11 F= -.81508852E+03 E0= -.81508852E+03  d E =-.815089E+03  mag=     1.0000
   1 F= -.81508842E+03 E0= -.81508842E+03  d E =-.286410E-14  mag=     1.0000

       N       E                     dE             d eps       ncg     rms          rms(c)
...
DAV:   3    -0.815071477008E+03    0.21344E-01   -0.39585E-01  1000   0.140E+00    0.127E+00
DAV:   4    -0.815088361087E+03   -0.16884E-01   -0.12454E-01  1088   0.693E-01    0.790E-01
DAV:   5    -0.815088878452E+03   -0.51736E-03   -0.72806E-03   976   0.202E-01    0.488E-01
DAV:   6    -0.815088436387E+03    0.44206E-03   -0.37706E-03  1040   0.124E-01    0.253E-01
DAV:   7    -0.815088411015E+03    0.25372E-04   -0.14106E-03   960   0.764E-02    0.916E-02
DAV:   8    -0.815088415748E+03   -0.47327E-05   -0.11231E-04   512   0.305E-02
   1 F= -.81508842E+03 E0= -.81508842E+03  d E =-.286410E-14  mag=     1.0000

  free  energy   TOTEN  =      -815.08841575 eV
  energy  without entropy=     -815.08841575  energy(sigma->0) =     -815.08841575
```

It started from PET-MAD's structure, with the bonds round one or two ions bent to hold the extra charge, slightly shaken. In 13 steps F fell by 0.26 eV, E0 ended at −815.0884 eV, and the largest force ended at 0.031 eV/Å. The cell's moment is 1.00 μB. The relaxation and the second sampling of k took 18 min of wall time on 16 CPU cores.

Its atoms are B 1 to 10, Al 11 to 12, P 13, S 14 to 29, Se 30 to 40 and Ag 41 to 60. These are the relaxed atoms nearest to the defect, and any others that moved far or hold much spin, with the moments that VASP found in their spheres.

| Atom | From the defect (Å) | Offset x, y, z (Å) | Moved (Å) | Moment (μB) |
|---|---|---|---|---|
| P13 (the defect's) | 0.00 | 0.00 0.00 0.00 | 0.44 | 0.12 |
| B9 | 1.91 | 1.41 −0.43 −1.22 | 0.15 | −0.01 |
| Ag53 | 2.38 | −1.03 −2.13 0.25 | 1.56 | 0.05 |
| Ag57 | 2.45 | 0.50 −0.71 2.29 | 0.61 | 0.07 |
| Ag59 | 2.47 | −1.63 1.76 −0.58 | 0.28 | 0.04 |
| Ag54 | 2.62 | −0.13 1.94 1.76 | 0.29 | 0.05 |
| Ag60 | 2.69 | 1.57 2.04 −0.81 | 0.24 | 0.01 |
| S25 | 3.22 | 1.15 −0.28 −2.99 | 0.34 | 0.04 |
| S23 | 3.30 | 2.95 −1.31 −0.68 | 0.12 | 0.01 |
| Ag52 | 3.31 | −1.30 0.42 −3.02 | 0.18 | 0.02 |
| B8 | 3.38 | 3.19 −0.55 0.97 | 0.03 | 0.00 |
| S22 | 3.81 | 3.51 1.24 0.79 | 0.10 | 0.01 |
| Se38 | 4.22 | −0.65 −3.72 −1.89 | 0.13 | 0.02 |
| S26 | 4.26 | −2.32 1.44 3.27 | 0.07 | 0.00 |
| Ag44 | 6.93 | −2.11 −6.18 2.31 | 0.34 | 0.01 |

VASP's levels round the last filled one were these, in eV.

```
 spin component 1
 k-point     1 :       0.2300   -0.2300    0.2500
  band No.  band energies     occupation
    207       3.8113      1.00000
    208       3.8903      1.00000
    209       3.9611      1.00000
    210       4.0483      1.00000
    211       4.1397      1.00000
    212       4.2662      1.00000
    213       6.0423      0.00000
    214       6.1353      0.00000
    215       6.3530      0.00000
    216       6.4218      0.00000
    217       6.5416      0.00000
    218       6.7074      0.00000
 spin component 2
 k-point     1 :       0.2300   -0.2300    0.2500
  band No.  band energies     occupation
    206       3.7362      1.00000
    207       3.8468      1.00000
    208       3.9318      1.00000
    209       3.9871      1.00000
    210       4.0861      1.00000
    211       4.1725      1.00000
    212       4.4898      0.00000
    213       6.0551      0.00000
    214       6.1397      0.00000
    215       6.3616      0.00000
    216       6.4307      0.00000
    217       6.5462      0.00000
```

The mean potential at the atoms differs from the perfect cell's so that +0.003 eV is added to each, and the perfect cell's highest filled level, 4.153 eV, is taken away. The shares are from VASP's projections on the atoms.

| Spin | Band | Level (eV) | Filling | Atoms spanned | Largest shares |
|---|---|---|---|---|---|
| up | 212 | 0.12 | 1.00 | 23.5 | P13 8%, Ag57 8%, Se40 8% |
| up | 213 | 1.89 | 0.00 | 34.4 | B8 7%, Ag49 7%, B3 5% |
| down | 211 | 0.02 | 1.00 | 28.1 | Se31 8%, Se38 6%, Ag56 6% |
| down | 212 | 0.34 | 0.00 | 16.8 | P13 12%, Ag57 11%, Se40 9% |

The orbital that holds the hole, or part of it, spans 16.8 atoms and lies near the valence band's edge, so the hole has gone to the band. From this start the defect doesn't localise that carrier, so this isn't counted as a charge state of its own. The carrier is taken as free, which leaves out any weaker binding.

##### Charge −1

VASP printed this energy after each step of the relaxation, in eV, and then these last iterations.

```
   1 F= -.80997667E+03 E0= -.80997667E+03  d E =-.143271E-16
   1 F= -.81031200E+03 E0= -.81031200E+03  d E =-.810312E+03
   2 F= -.81043843E+03 E0= -.81043843E+03  d E =-.810438E+03
   3 F= -.81048987E+03 E0= -.81048987E+03  d E =-.810490E+03
   4 F= -.81053398E+03 E0= -.81053398E+03  d E =-.810534E+03
   5 F= -.81055128E+03 E0= -.81055128E+03  d E =-.810551E+03
   6 F= -.81057294E+03 E0= -.81057294E+03  d E =-.810573E+03
   7 F= -.81058433E+03 E0= -.81058433E+03  d E =-.810584E+03
   8 F= -.81059138E+03 E0= -.81059138E+03  d E =-.810591E+03
   9 F= -.81060079E+03 E0= -.81060079E+03  d E =-.810601E+03
  10 F= -.81060663E+03 E0= -.81060663E+03  d E =-.810607E+03
  11 F= -.81061313E+03 E0= -.81061313E+03  d E =-.810613E+03
  12 F= -.81061877E+03 E0= -.81061877E+03  d E =-.810619E+03
  13 F= -.81063429E+03 E0= -.81063429E+03  d E =-.810634E+03
  14 F= -.81064550E+03 E0= -.81064550E+03  d E =-.810646E+03
  15 F= -.81066831E+03 E0= -.81066831E+03  d E =-.810668E+03
  16 F= -.81067899E+03 E0= -.81067899E+03  d E =-.810679E+03
  17 F= -.81068954E+03 E0= -.81068954E+03  d E =-.810690E+03
  18 F= -.81069644E+03 E0= -.81069644E+03  d E =-.810696E+03
  19 F= -.81070202E+03 E0= -.81070202E+03  d E =-.810702E+03
  20 F= -.81070881E+03 E0= -.81070881E+03  d E =-.810709E+03
  21 F= -.81071384E+03 E0= -.81071384E+03  d E =-.810714E+03
  22 F= -.81071740E+03 E0= -.81071740E+03  d E =-.810717E+03
  23 F= -.81072199E+03 E0= -.81072199E+03  d E =-.810722E+03
  24 F= -.81071961E+03 E0= -.81071961E+03  d E =-.810720E+03
  25 F= -.81073064E+03 E0= -.81073064E+03  d E =-.810731E+03
  26 F= -.81073469E+03 E0= -.81073469E+03  d E =-.810735E+03
  27 F= -.81074234E+03 E0= -.81074234E+03  d E =-.810742E+03
  28 F= -.81074594E+03 E0= -.81074594E+03  d E =-.810746E+03
  29 F= -.81075060E+03 E0= -.81075060E+03  d E =-.810751E+03
  30 F= -.81075639E+03 E0= -.81075639E+03  d E =-.810756E+03
  31 F= -.81075726E+03 E0= -.81075726E+03  d E =-.810757E+03
   1 F= -.81075914E+03 E0= -.81075914E+03  d E =-.564450E-25
   1 F= -.81071489E+03 E0= -.81071489E+03  d E =-.156911E-25
   1 F= -.81075901E+03 E0= -.81075901E+03  d E =-.126890E-23

       N       E                     dE             d eps       ncg     rms          rms(c)
...
DAV:   6    -0.810765766123E+03   -0.52545E-02   -0.15545E-01   472   0.115E+00    0.177E+00
DAV:   7    -0.810761649478E+03    0.41166E-02   -0.15199E-02   496   0.266E-01    0.140E+00
DAV:   8    -0.810759680153E+03    0.19693E-02   -0.92364E-03   552   0.232E-01    0.566E-01
DAV:   9    -0.810758894530E+03    0.78562E-03   -0.83681E-03   496   0.233E-01    0.449E-01
DAV:  10    -0.810759016477E+03   -0.12195E-03   -0.16533E-03   480   0.864E-02    0.466E-01
DAV:  11    -0.810759005841E+03    0.10636E-04   -0.62067E-05   248   0.236E-02
   1 F= -.81075901E+03 E0= -.81075901E+03  d E =-.126890E-23

  free  energy   TOTEN  =      -810.75900584 eV
  energy  without entropy=     -810.75900584  energy(sigma->0) =     -810.75900584
```

At this charge every ion could keep its nominal one. It started from the perfect crystal's positions, slightly shaken. In 35 steps F fell by 0.78 eV, E0 ended at −810.7590 eV, and the largest force ended at 0.046 eV/Å. Its electrons are even in number, and this run had no unpaired spins. The relaxation and the second sampling of k took 25 min of wall time on 16 CPU cores.

Its atoms are B 1 to 10, Al 11 to 12, P 13, S 14 to 29, Se 30 to 40 and Ag 41 to 60. These are the relaxed atoms nearest to the defect, and any others that moved far.

| Atom | From the defect (Å) | Offset x, y, z (Å) | Moved (Å) |
|---|---|---|---|
| P13 (the defect's) | 0.00 | 0.00 0.00 0.00 | 0.56 |
| B9 | 1.93 | 1.51 −0.41 −1.13 | 0.33 |
| Ag53 | 2.40 | −1.09 −2.12 0.29 | 1.72 |
| Ag59 | 2.46 | −1.56 1.68 −0.88 | 0.74 |
| Ag57 | 2.48 | 0.50 −0.69 2.33 | 0.68 |
| Ag54 | 2.61 | −0.19 1.95 1.72 | 0.54 |
| Ag60 | 2.66 | 1.54 2.06 −0.67 | 0.18 |
| Ag52 | 2.78 | −1.17 −0.61 −2.44 | 1.14 |
| S25 | 3.24 | 1.36 −0.34 −2.92 | 0.57 |
| S23 | 3.32 | 3.04 −1.24 −0.48 | 0.25 |
| B8 | 3.44 | 3.20 −0.50 1.18 | 0.07 |
| S22 | 3.86 | 3.49 1.30 1.02 | 0.11 |
| Se38 | 4.26 | −0.71 −3.79 −1.82 | 0.30 |
| S14 | 4.29 | −4.01 1.24 0.87 | 0.11 |
| Ag55 | 4.49 | 2.35 −3.81 −0.35 | 0.38 |
| Se34 | 4.96 | −2.61 3.26 −2.67 | 0.34 |
| Ag51 | 5.32 | −0.75 0.37 −5.26 | 0.30 |
| Ag43 | 6.02 | 1.40 5.45 2.13 | 0.40 |
| Ag44 | 7.00 | −2.15 −6.14 2.58 | 0.39 |

VASP's levels round the last filled one were these, in eV.

```
 k-point     1 :       0.2300   -0.2300    0.2500
  band No.  band energies     occupation
    207       3.8482      2.00000
    208       3.9152      2.00000
    209       3.9793      2.00000
    210       4.1056      2.00000
    211       4.1391      2.00000
    212       4.3275      2.00000
    213       6.0302      0.00000
    214       6.0994      0.00000
    215       6.3431      0.00000
    216       6.4272      0.00000
    217       6.4850      0.00000
    218       6.6190      0.00000
```

The mean potential at the atoms differs from the perfect cell's so that −0.018 eV is added to each, and the perfect cell's highest filled level, 4.153 eV, is taken away. The shares are from VASP's projections on the atoms.

| Band | Level (eV) | Filling | Atoms spanned | Largest shares |
|---|---|---|---|---|
| 212 | 0.16 | 1.00 | 22 | Se40 9%, Ag54 8%, Ag57 7% |
| 213 | 1.86 | 0.00 | 29.6 | B9 9%, Ag60 7%, B8 6% |

VASP's potentials at the atoms were these, in eV.

```
       1 -30.3081       2 -30.5691       3 -30.8688       4 -30.5487       5 -30.5354
       6 -30.5141       7 -30.6900       8 -30.6810       9 -30.1283      10 -30.5089
      11 -79.2003      12 -79.2718      13 -86.8522      14 -90.7649      15 -90.5865
      16 -90.0271      17 -90.0394      18 -90.5414      19 -90.4013      20 -90.5450
      21 -90.5270      22 -90.6535      23 -90.3757      24 -90.3711      25 -89.8430
      26 -90.3213      27 -90.7260      28 -90.6761      29 -90.2105      30 -57.6734
      31 -57.4430      32 -57.5924      33 -58.1819      34 -57.8158      35 -58.0324
      36 -57.5801      37 -57.8340      38 -57.7500      39 -58.0151      40 -57.6057
      41 -78.5591      42 -78.7580      43 -78.7147      44 -79.0140      45 -78.7681
      46 -78.6615      47 -79.2206      48 -78.6700      49 -78.8970      50 -79.3190
      51 -78.6628      52 -78.9047      53 -78.9772      54 -78.8489      55 -78.6456
      56 -78.6069      57 -78.8823      58 -78.4892      59 -79.0839      60 -79.2328
```

The point-charge model gives +0.145 eV for the images. Beyond 4.89 Å the 34 far atoms' potentials differ from the model's by −0.038 V, with a scatter of 0.097 V. So E_corr = 0.145 − (−1)(−0.038) = +0.107 eV.

E_defect − E_perfect = −810.7590 − (−821.2556) = 10.497 eV.

With the second sampling of k the same atoms gave this.

```
   1 F= -.81087763E+03 E0= -.81087763E+03  d E =-.646410E-13
```

There the difference is −810.8776 − (−821.4370) = 10.559 eV. The error bar is √(0.063² + 0.097² + 0.001²), which is rounded to 0.12 eV.

Against the pure elements, with E_F = 0, E_f = 10.497 + (0.107) + (−14.159) − (−8.894) + (−1)(3.940) = 1.40 ± 0.12 eV. It becomes 1.40 + (0.06) − (−0.40) = 1.85 eV when S-rich and 1.40 + (−0.05) − (−0.56) = 1.91 eV when S-poor.

##### Its transition levels

Only charge −1 counts as a state of its own, so no level is found.

#### The H interstitial, from void 1

##### Charge +1

VASP printed this energy after each step of the relaxation, in eV, and then these last iterations.

```
   1 F= -.82899189E+03 E0= -.82899189E+03  d E =-.326925E-11
   1 F= -.82900498E+03 E0= -.82900498E+03  d E =-.829005E+03
   2 F= -.82903489E+03 E0= -.82903489E+03  d E =-.829035E+03
   3 F= -.82904512E+03 E0= -.82904512E+03  d E =-.829045E+03
   4 F= -.82906095E+03 E0= -.82906095E+03  d E =-.829061E+03
   5 F= -.82906510E+03 E0= -.82906510E+03  d E =-.829065E+03
   6 F= -.82907140E+03 E0= -.82907140E+03  d E =-.829071E+03
   7 F= -.82906901E+03 E0= -.82906901E+03  d E =-.829069E+03
   8 F= -.82907776E+03 E0= -.82907776E+03  d E =-.829078E+03
   9 F= -.82907510E+03 E0= -.82907510E+03  d E =-.829075E+03
  10 F= -.82907953E+03 E0= -.82907953E+03  d E =-.829080E+03
  11 F= -.82907643E+03 E0= -.82907643E+03  d E =-.829076E+03
  12 F= -.82908066E+03 E0= -.82908066E+03  d E =-.829081E+03
   1 F= -.82907994E+03 E0= -.82907994E+03  d E =-.332388E-20
   1 F= -.82902197E+03 E0= -.82902197E+03  d E =-.340105E-23
   1 F= -.82907869E+03 E0= -.82907869E+03  d E =-.137249E-20

       N       E                     dE             d eps       ncg     rms          rms(c)
...
DAV:   5    -0.829127212857E+03   -0.72141E-01   -0.22045E+00   480   0.625E+00    0.380E+00
DAV:   6    -0.829100653677E+03    0.26559E-01   -0.17279E-01   480   0.112E+00    0.324E+00
DAV:   7    -0.829076980239E+03    0.23673E-01   -0.11102E-01   488   0.827E-01    0.151E+00
DAV:   8    -0.829078879783E+03   -0.18995E-02   -0.40839E-02   480   0.488E-01    0.643E-01
DAV:   9    -0.829078803491E+03    0.76293E-04   -0.27945E-03   488   0.150E-01    0.557E-01
DAV:  10    -0.829078690885E+03    0.11261E-03   -0.35728E-04   312   0.570E-02
   1 F= -.82907869E+03 E0= -.82907869E+03  d E =-.137249E-20

  free  energy   TOTEN  =      -829.07869088 eV
  energy  without entropy=     -829.07869088  energy(sigma->0) =     -829.07869088
```

At this charge every ion could keep its nominal one. It started from PET-MAD's structure, slightly shaken. In 16 steps F fell by 0.09 eV, E0 ended at −829.0787 eV, and the largest force ended at 0.064 eV/Å. Its electrons are even in number, and this run had no unpaired spins. The relaxation and the second sampling of k took 14 min of wall time on 16 CPU cores.

Its atoms are H 1, B 2 to 11, Al 12 to 13, S 14 to 29, Se 30 to 41 and Ag 42 to 61. These are the relaxed atoms nearest to the defect, and any others that moved far.

| Atom | From the defect (Å) | Offset x, y, z (Å) | Moved (Å) |
|---|---|---|---|
| H1 (the defect's) | 0.00 | 0.00 0.00 0.00 |  |
| Se38 | 1.49 | 0.43 −1.05 −0.96 | 0.30 |
| Se37 | 2.79 | −1.54 −1.03 2.08 | 0.05 |
| Se39 | 2.80 | 0.85 2.35 1.26 | 0.04 |
| Ag54 | 2.90 | 0.65 0.05 2.82 | 0.19 |
| Al13 | 3.16 | −1.51 −1.21 −2.50 | 0.25 |
| B10 | 3.26 | 2.38 2.23 −0.02 | 0.04 |
| S24 | 3.30 | −1.76 1.08 −2.57 | 0.05 |
| Ag51 | 3.41 | 0.71 −3.33 0.28 | 0.24 |
| Ag56 | 3.48 | 3.25 −1.12 0.51 | 0.20 |
| Ag59 | 3.51 | 2.30 −0.03 −2.64 | 0.55 |
| Ag53 | 3.73 | −0.34 3.24 −1.82 | 0.09 |
| S25 | 3.79 | 2.12 2.61 −1.76 | 0.12 |
| S15 | 3.85 | −3.57 1.39 0.43 | 0.04 |

VASP's levels round the last filled one were these, in eV.

```
 k-point     1 :       0.2300   -0.2300    0.2500
  band No.  band energies     occupation
    207       3.7505      2.00000
    208       3.8257      2.00000
    209       3.9293      2.00000
    210       3.9732      2.00000
    211       4.0892      2.00000
    212       4.2047      2.00000
    213       5.8867      0.00000
    214       6.1726      0.00000
    215       6.3318      0.00000
    216       6.4511      0.00000
    217       6.4992      0.00000
    218       6.6173      0.00000
```

The mean potential at the atoms differs from the perfect cell's so that −0.019 eV is added to each, and the perfect cell's highest filled level, 4.153 eV, is taken away. The shares are from VASP's projections on the atoms.

| Band | Level (eV) | Filling | Atoms spanned | Largest shares |
|---|---|---|---|---|
| 212 | 0.03 | 1.00 | 26.8 | Se31 7%, Se35 7%, Se30 7% |
| 213 | 1.71 | 0.00 | 37.3 | Ag60 6%, Ag50 5%, Ag59 5% |

VASP's potentials at the atoms were these, in eV.

```
       1 -36.1008       2 -30.3582       3 -30.5080       4 -30.7013       5 -30.4212
       6 -30.5264       7 -30.3844       8 -30.5430       9 -30.7151      10 -30.4871
      11 -30.4875      12 -79.1695      13 -79.3846      14 -90.7217      15 -90.4092
      16 -90.1396      17 -89.9257      18 -90.2460      19 -90.5138      20 -90.5766
      21 -90.4573      22 -90.7145      23 -90.5092      24 -90.1108      25 -90.1557
      26 -90.3095      27 -90.5332      28 -90.6041      29 -90.5212      30 -57.5265
      31 -57.7328      32 -57.4764      33 -58.2084      34 -58.0216      35 -57.8929
      36 -57.6629      37 -57.7579      38 -58.6974      39 -58.2881      40 -57.9409
      41 -57.9099      42 -78.6892      43 -78.6419      44 -78.7486      45 -78.8367
      46 -78.6297      47 -78.5198      48 -78.9726      49 -78.4766      50 -78.8385
      51 -79.2935      52 -78.7015      53 -78.7142      54 -78.8240      55 -78.8218
      56 -78.7792      57 -78.6040      58 -79.0485      59 -78.6100      60 -78.8601
      61 -79.1562
```

The point-charge model gives +0.145 eV for the images. Beyond 4.89 Å the 34 far atoms' potentials differ from the model's by −0.015 V, with a scatter of 0.040 V. So E_corr = 0.145 − (+1)(−0.015) = +0.160 eV.

E_defect − E_perfect = −829.0787 − (−821.2556) = −7.823 eV.

With the second sampling of k the same atoms gave this.

```
   1 F= -.82922620E+03 E0= -.82922620E+03  d E =-.157537E-18
```

There the difference is −829.2262 − (−821.4370) = −7.789 eV. The error bar is √(0.034² + 0.040² + 0.004²), which is rounded to 0.05 eV.

Against the pure elements, with E_F = 0, E_f = −7.823 + (0.160) − (−3.410) + (+1)(3.940) = −0.31 ± 0.05 eV. It becomes −0.31 − (−0.11) = −0.20 eV when S-rich and −0.31 − (−0.06) = −0.25 eV when S-poor.

##### Charge 0

VASP printed this energy after each step of the relaxation, in eV, and then these last iterations.

```
   1 F= -.82299105E+03 E0= -.82299105E+03  d E =-.101947E-04  mag=     0.9998
   1 F= -.82267235E+03 E0= -.82267235E+03  d E =-.822672E+03  mag=     0.9998
   2 F= -.82312886E+03 E0= -.82312886E+03  d E =-.823129E+03  mag=     0.9998
   3 F= -.82320838E+03 E0= -.82320837E+03  d E =-.823208E+03  mag=     0.9998
   4 F= -.82324014E+03 E0= -.82324014E+03  d E =-.823240E+03  mag=     0.9998
   5 F= -.82324991E+03 E0= -.82324990E+03  d E =-.823250E+03  mag=     0.9999
   6 F= -.82326178E+03 E0= -.82326178E+03  d E =-.823262E+03  mag=     0.9999
   7 F= -.82329941E+03 E0= -.82329941E+03  d E =-.823299E+03  mag=     1.0000
   8 F= -.82333620E+03 E0= -.82333620E+03  d E =-.823336E+03  mag=     1.0000
   9 F= -.82334820E+03 E0= -.82334820E+03  d E =-.823348E+03  mag=     1.0000
  10 F= -.82340100E+03 E0= -.82340100E+03  d E =-.823401E+03  mag=     1.0000
  11 F= -.82340775E+03 E0= -.82340775E+03  d E =-.823408E+03  mag=     1.0000
  12 F= -.82341641E+03 E0= -.82341641E+03  d E =-.823416E+03  mag=     1.0000
  13 F= -.82341942E+03 E0= -.82341942E+03  d E =-.823419E+03  mag=     1.0000
  14 F= -.82342153E+03 E0= -.82342153E+03  d E =-.823422E+03  mag=     1.0000
  15 F= -.82342294E+03 E0= -.82342294E+03  d E =-.823423E+03  mag=     1.0000
  16 F= -.82342397E+03 E0= -.82342397E+03  d E =-.823424E+03  mag=     1.0000
  17 F= -.82342376E+03 E0= -.82342376E+03  d E =-.823424E+03  mag=     1.0000
  18 F= -.82342491E+03 E0= -.82342491E+03  d E =-.823425E+03  mag=     1.0000
   1 F= -.82342474E+03 E0= -.82342474E+03  d E =-.677491E-15  mag=     1.0000

       N       E                     dE             d eps       ncg     rms          rms(c)
...
DAV:   3    -0.823419660461E+03    0.31986E-01   -0.19253E-01  1024   0.111E+00    0.959E-01
DAV:   4    -0.823424517942E+03   -0.48575E-02   -0.10418E-01  1080   0.733E-01    0.576E-01
DAV:   5    -0.823425584562E+03   -0.10666E-02   -0.13795E-02   976   0.235E-01    0.450E-01
DAV:   6    -0.823424902686E+03    0.68188E-03   -0.21016E-03   992   0.109E-01    0.253E-01
DAV:   7    -0.823424741010E+03    0.16168E-03   -0.16098E-03  1040   0.813E-02    0.851E-02
DAV:   8    -0.823424739733E+03    0.12762E-05   -0.24397E-04   576   0.420E-02
   1 F= -.82342474E+03 E0= -.82342474E+03  d E =-.677491E-15  mag=     1.0000

  free  energy   TOTEN  =      -823.42473973 eV
  energy  without entropy=     -823.42473973  energy(sigma->0) =     -823.42473973
```

It has 1 electron more than the nominal charges would give. It started from PET-MAD's structure, with the bonds round one or two ions bent to hold the extra charge, slightly shaken. In 20 steps F fell by 0.43 eV, E0 ended at −823.4247 eV, and the largest force ended at 0.032 eV/Å. The cell's moment is 1.00 μB. The relaxation and the second sampling of k took 27 min of wall time on 16 CPU cores.

Its atoms are H 1, B 2 to 11, Al 12 to 13, S 14 to 29, Se 30 to 41 and Ag 42 to 61. These are the relaxed atoms nearest to the defect, and any others that moved far or hold much spin, with the moments that VASP found in their spheres.

| Atom | From the defect (Å) | Offset x, y, z (Å) | Moved (Å) | Moment (μB) |
|---|---|---|---|---|
| H1 (the defect's) | 0.00 | 0.00 0.00 0.00 |  | 0.00 |
| Se38 | 1.50 | 0.33 −1.14 −0.91 | 0.26 | 0.01 |
| Se39 | 2.63 | 0.76 2.23 1.17 | 0.14 | 0.05 |
| Ag54 | 2.76 | 0.64 −0.06 2.68 | 0.05 | 0.02 |
| Se37 | 2.88 | −1.61 −1.14 2.10 | 0.04 | 0.01 |
| Al13 | 3.20 | −1.57 −1.27 −2.48 | 0.28 | 0.00 |
| S24 | 3.33 | −1.83 1.02 −2.59 | 0.10 | 0.00 |
| B10 | 3.39 | 2.39 2.41 −0.09 | 0.23 | 0.15 |
| Ag56 | 3.44 | 3.24 −1.06 0.45 | 0.22 | 0.01 |
| Ag51 | 3.47 | 0.63 −3.39 0.34 | 0.33 | 0.00 |
| Ag59 | 3.47 | 2.27 −0.23 −2.61 | 0.48 | 0.03 |
| S25 | 3.58 | 2.04 2.26 −1.89 | 0.44 | 0.06 |
| Ag53 | 3.64 | −0.34 3.15 −1.79 | 0.07 | 0.00 |
| S15 | 3.86 | −3.62 1.29 0.44 | 0.05 | 0.00 |
| Ag61 | 5.32 | 2.56 4.67 0.03 | 0.13 | 0.12 |
| Ag47 | 6.15 | 3.42 4.28 −2.79 | 0.44 | 0.01 |
| Ag49 | 6.41 | −5.61 −0.82 −2.99 | 0.47 | 0.00 |

VASP's levels round the last filled one were these, in eV.

```
 spin component 1
 k-point     1 :       0.2300   -0.2300    0.2500
  band No.  band energies     occupation
    208       3.7625      1.00000
    209       3.8895      1.00000
    210       3.9392      1.00000
    211       4.0632      1.00000
    212       4.1682      1.00000
    213       5.2786      1.00000
    214       5.9546      0.00000
    215       6.3235      0.00000
    216       6.3947      0.00000
    217       6.4935      0.00000
    218       6.5687      0.00000
    219       6.6813      0.00000
 spin component 2
 k-point     1 :       0.2300   -0.2300    0.2500
  band No.  band energies     occupation
    207       3.7581      1.00000
    208       3.7723      1.00000
    209       3.9007      1.00000
    210       3.9531      1.00000
    211       4.0762      1.00000
    212       4.1937      1.00000
    213       5.7199      0.00000
    214       6.0788      0.00000
    215       6.3426      0.00000
    216       6.4510      0.00000
    217       6.5242      0.00000
    218       6.5884      0.00000
```

The mean potential at the atoms differs from the perfect cell's so that −0.037 eV is added to each, and the perfect cell's highest filled level, 4.153 eV, is taken away. The shares are from VASP's projections on the atoms.

| Spin | Band | Level (eV) | Filling | Atoms spanned | Largest shares |
|---|---|---|---|---|---|
| up | 213 | 1.09 | 1.00 | 11.6 | Ag61 20%, B10 14%, S25 9% |
| up | 214 | 1.76 | 0.00 | 36.3 | B4 8%, Ag60 6%, Ag50 5% |
| down | 212 | 0.00 | 1.00 | 26.7 | Se31 8%, Se30 6%, Ag44 6% |
| down | 213 | 1.53 | 0.00 | 22.5 | Ag61 13%, Ag59 7%, B10 7% |

E_defect − E_perfect = −823.4247 − (−821.2556) = −2.169 eV.

With the second sampling of k the same atoms gave this.

```
   1 F= -.82346903E+03 E0= -.82346903E+03  d E =-.361555E-13  mag=     1.0000
```

There the difference is −823.4690 − (−821.4370) = −2.032 eV. The error bar is √(0.137² + 0.003²), which is rounded to 0.14 eV.

Against the pure elements, with E_F = 0, E_f = −2.169 − (−3.410) = 1.24 ± 0.14 eV. It becomes 1.24 − (−0.11) = 1.35 eV when S-rich and 1.24 − (−0.06) = 1.30 eV when S-poor.

##### Charge −1, started in void 2, away from the host's anions

VASP printed this energy after each step of the relaxation, in eV, and then these last iterations.

```
   1 F= -.81715021E+03 E0= -.81715021E+03  d E =-.526516E-16
   1 F= -.81780247E+03 E0= -.81780247E+03  d E =-.817802E+03
   2 F= -.81817402E+03 E0= -.81817402E+03  d E =-.818174E+03
   3 F= -.81825676E+03 E0= -.81825676E+03  d E =-.818257E+03
   4 F= -.81836841E+03 E0= -.81836841E+03  d E =-.818368E+03
   5 F= -.81841851E+03 E0= -.81841851E+03  d E =-.818419E+03
   6 F= -.81847640E+03 E0= -.81847640E+03  d E =-.818476E+03
   7 F= -.81849512E+03 E0= -.81849512E+03  d E =-.818495E+03
   8 F= -.81852032E+03 E0= -.81852032E+03  d E =-.818520E+03
   9 F= -.81853370E+03 E0= -.81853370E+03  d E =-.818534E+03
  10 F= -.81855851E+03 E0= -.81855851E+03  d E =-.818559E+03
  11 F= -.81858342E+03 E0= -.81858342E+03  d E =-.818583E+03
  12 F= -.81862405E+03 E0= -.81862405E+03  d E =-.818624E+03
  13 F= -.81867843E+03 E0= -.81867843E+03  d E =-.818678E+03
  14 F= -.81871189E+03 E0= -.81871189E+03  d E =-.818712E+03
  15 F= -.81876839E+03 E0= -.81876839E+03  d E =-.818768E+03
  16 F= -.81878821E+03 E0= -.81878821E+03  d E =-.818788E+03
  17 F= -.81882694E+03 E0= -.81882694E+03  d E =-.818827E+03
  18 F= -.81882910E+03 E0= -.81882910E+03  d E =-.818829E+03
  19 F= -.81884526E+03 E0= -.81884526E+03  d E =-.818845E+03
  20 F= -.81885105E+03 E0= -.81885105E+03  d E =-.818851E+03
  21 F= -.81885851E+03 E0= -.81885851E+03  d E =-.818859E+03
  22 F= -.81886576E+03 E0= -.81886576E+03  d E =-.818866E+03
  23 F= -.81887082E+03 E0= -.81887082E+03  d E =-.818871E+03
  24 F= -.81887642E+03 E0= -.81887642E+03  d E =-.818876E+03
  25 F= -.81888058E+03 E0= -.81888058E+03  d E =-.818881E+03
  26 F= -.81888295E+03 E0= -.81888295E+03  d E =-.818883E+03
  27 F= -.81888597E+03 E0= -.81888597E+03  d E =-.818886E+03
  28 F= -.81888748E+03 E0= -.81888748E+03  d E =-.818887E+03
   1 F= -.81888897E+03 E0= -.81888897E+03  d E =-.112825E-11
   1 F= -.81878677E+03 E0= -.81878677E+03  d E =-.404790E-17
   1 F= -.81888903E+03 E0= -.81888903E+03  d E =-.140777E-11

       N       E                     dE             d eps       ncg     rms          rms(c)
...
DAV:   9    -0.818889976254E+03    0.23220E-04   -0.71269E-03   488   0.215E-01    0.843E-01
DAV:  10    -0.818889796025E+03    0.18023E-03   -0.71962E-04   408   0.682E-02    0.767E-01
DAV:  11    -0.818888797728E+03    0.99830E-03   -0.37999E-03   680   0.169E-01    0.229E-01
DAV:  12    -0.818889236941E+03   -0.43921E-03   -0.42793E-03   496   0.129E-01    0.394E-01
DAV:  13    -0.818889094020E+03    0.14292E-03   -0.30658E-04   296   0.425E-02    0.385E-01
DAV:  14    -0.818889033926E+03    0.60093E-04   -0.16833E-04   248   0.245E-02
   1 F= -.81888903E+03 E0= -.81888903E+03  d E =-.140777E-11

  free  energy   TOTEN  =      -818.88903393 eV
  energy  without entropy=     -818.88903393  energy(sigma->0) =     -818.88903393
```

It has 2 electrons more than the nominal charges would give. It started from the perfect crystal's positions, slightly shaken. In 32 steps F fell by 1.74 eV, E0 ended at −818.8890 eV, and the largest force ended at 0.043 eV/Å. Its electrons are even in number, and this run had no unpaired spins. The relaxation and the second sampling of k took 29 min of wall time on 16 CPU cores.

Its atoms are H 1, B 2 to 11, Al 12 to 13, S 14 to 29, Se 30 to 41 and Ag 42 to 61. These are the relaxed atoms nearest to the defect, and any others that moved far.

| Atom | From the defect (Å) | Offset x, y, z (Å) | Moved (Å) |
|---|---|---|---|
| H1 (the defect's) | 0.00 | 0.00 0.00 0.00 |  |
| Ag53 | 1.77 | 1.32 −0.78 −0.89 | 0.49 |
| Ag60 | 1.92 | 0.95 1.43 0.88 | 0.64 |
| Ag57 | 1.93 | −1.31 0.56 −1.31 | 1.35 |
| S14 | 3.00 | −1.50 0.45 2.56 | 0.13 |
| S15 | 3.20 | −1.98 −2.20 1.22 | 0.08 |
| Se34 | 3.29 | −0.20 3.03 −1.28 | 1.00 |
| S24 | 3.31 | −0.26 −2.64 −1.97 | 0.30 |
| Se39 | 3.47 | 2.51 −1.29 2.01 | 0.21 |
| B4 | 3.54 | −1.69 −1.35 2.81 | 0.06 |
| Ag51 | 3.57 | −3.23 1.29 0.81 | 0.11 |
| S17 | 3.78 | −3.59 −0.67 −0.95 | 0.17 |
| B5 | 3.78 | −3.49 −1.26 0.72 | 0.05 |
| Ag56 | 3.79 | −1.07 3.45 1.15 | 0.17 |
| Ag55 | 4.20 | 2.41 1.04 3.27 | 0.69 |
| Ag59 | 5.22 | 3.31 −3.50 −2.02 | 0.34 |
| S16 | 6.42 | 2.11 5.74 −1.93 | 0.39 |

VASP's levels round the last filled one were these, in eV.

```
 k-point     1 :       0.2300   -0.2300    0.2500
  band No.  band energies     occupation
    208       3.7980      2.00000
    209       3.9152      2.00000
    210       3.9655      2.00000
    211       4.0786      2.00000
    212       4.1215      2.00000
    213       4.4178      2.00000
    214       5.9498      0.00000
    215       6.1611      0.00000
    216       6.2878      0.00000
    217       6.3924      0.00000
    218       6.4871      0.00000
    219       6.6326      0.00000
```

The mean potential at the atoms differs from the perfect cell's so that −0.006 eV is added to each, and the perfect cell's highest filled level, 4.153 eV, is taken away. The shares are from VASP's projections on the atoms.

| Band | Level (eV) | Filling | Atoms spanned | Largest shares |
|---|---|---|---|---|
| 213 | 0.26 | 1.00 | 12.5 | Se34 17%, Ag57 12%, Ag60 11% |
| 214 | 1.79 | 0.00 | 33.6 | Ag50 7%, B9 7%, Ag61 6% |

VASP's potentials at the atoms were these, in eV.

```
       1 -33.6993       2 -30.4951       3 -30.6122       4 -30.7776       5 -30.5863
       6 -30.5976       7 -30.4269       8 -30.5143       9 -30.7905      10 -30.5052
      11 -30.5875      12 -79.1176      13 -78.9469      14 -90.6910      15 -90.5249
      16 -90.1168      17 -90.1261      18 -90.4829      19 -90.5880      20 -90.6204
      21 -90.6114      22 -90.7428      23 -90.4339      24 -89.9821      25 -90.2447
      26 -90.2786      27 -90.5969      28 -90.6352      29 -90.6210      30 -57.6713
      31 -57.7855      32 -57.6208      33 -58.2799      34 -57.4131      35 -58.0685
      36 -57.2384      37 -57.8762      38 -57.2653      39 -58.2458      40 -57.9565
      41 -57.8443      42 -78.7652      43 -78.8554      44 -78.9100      45 -79.0561
      46 -78.8139      47 -78.7160      48 -79.1032      49 -78.6801      50 -78.9675
      51 -79.2149      52 -78.7648      53 -78.8608      54 -78.8501      55 -79.0753
      56 -78.7472      57 -78.5859      58 -78.9218      59 -78.3099      60 -78.7606
      61 -79.3338
```

The point-charge model gives +0.145 eV for the images. Beyond 4.89 Å the 35 far atoms' potentials differ from the model's by −0.054 V, with a scatter of 0.106 V. So E_corr = 0.145 − (−1)(−0.054) = +0.091 eV.

E_defect − E_perfect = −818.8890 − (−821.2556) = 2.367 eV.

With the second sampling of k the same atoms gave this.

```
   1 F= -.81908824E+03 E0= -.81908824E+03  d E =-.324080E-13
```

There the difference is −819.0882 − (−821.4370) = 2.349 eV. The error bar is √(0.018² + 0.106² + 0.001²), which is rounded to 0.11 eV.

Against the pure elements, with E_F = 0, E_f = 2.367 + (0.091) − (−3.410) + (−1)(3.940) = 1.93 ± 0.11 eV. It becomes 1.93 − (−0.11) = 2.04 eV when S-rich and 1.93 − (−0.06) = 1.99 eV when S-poor.

##### Charge −1, another start

VASP printed this energy after each step of the relaxation, in eV, and then these last iterations.

```
   1 F= -.81722668E+03 E0= -.81722668E+03  d E =-.235992E-13
   1 F= -.81738832E+03 E0= -.81738832E+03  d E =-.817388E+03
   2 F= -.81745182E+03 E0= -.81745182E+03  d E =-.817452E+03
   3 F= -.81750026E+03 E0= -.81750026E+03  d E =-.817500E+03
   4 F= -.81755962E+03 E0= -.81755962E+03  d E =-.817560E+03
   5 F= -.81760536E+03 E0= -.81760536E+03  d E =-.817605E+03
   6 F= -.81771693E+03 E0= -.81771693E+03  d E =-.817717E+03
   7 F= -.81784652E+03 E0= -.81784652E+03  d E =-.817847E+03
   8 F= -.81790890E+03 E0= -.81790890E+03  d E =-.817909E+03
   9 F= -.81793359E+03 E0= -.81793359E+03  d E =-.817934E+03
  10 F= -.81795563E+03 E0= -.81795563E+03  d E =-.817956E+03
  11 F= -.81796946E+03 E0= -.81796946E+03  d E =-.817969E+03
  12 F= -.81797759E+03 E0= -.81797759E+03  d E =-.817978E+03
  13 F= -.81798164E+03 E0= -.81798164E+03  d E =-.817982E+03
  14 F= -.81798568E+03 E0= -.81798568E+03  d E =-.817986E+03
  15 F= -.81798788E+03 E0= -.81798788E+03  d E =-.817988E+03
  16 F= -.81799029E+03 E0= -.81799029E+03  d E =-.817990E+03
  17 F= -.81799350E+03 E0= -.81799350E+03  d E =-.817993E+03
  18 F= -.81799512E+03 E0= -.81799512E+03  d E =-.817995E+03
   1 F= -.81799622E+03 E0= -.81799622E+03  d E =-.479737E-19

       N       E                     dE             d eps       ncg     rms          rms(c)
DAV:   1    -0.818081096977E+03   -0.81808E+03   -0.71655E+00   468   0.555E+00    0.320E+00
DAV:   2    -0.818007257479E+03    0.73839E-01   -0.33546E-01   468   0.202E+00    0.113E+00
DAV:   3    -0.817993154402E+03    0.14103E-01   -0.10493E-01   504   0.751E-01    0.537E-01
DAV:   4    -0.817996213827E+03   -0.30594E-02   -0.34585E-02   536   0.366E-01    0.378E-01
DAV:   5    -0.817996309183E+03   -0.95357E-04   -0.21312E-03   488   0.149E-01    0.238E-01
DAV:   6    -0.817996220289E+03    0.88895E-04   -0.65396E-04   400   0.569E-02
   1 F= -.81799622E+03 E0= -.81799622E+03  d E =-.479737E-19

  free  energy   TOTEN  =      -817.99622029 eV
  energy  without entropy=     -817.99622029  energy(sigma->0) =     -817.99622029
```

It has 2 electrons more than the nominal charges would give. It started from PET-MAD's structure, slightly shaken. In 20 steps F fell by 0.77 eV, E0 ended at −817.9962 eV, and the largest force ended at 0.029 eV/Å. Its electrons are even in number, and this run had no unpaired spins. The relaxation and the second sampling of k took 14 min of wall time on 16 CPU cores.

Its atoms are H 1, B 2 to 11, Al 12 to 13, S 14 to 29, Se 30 to 41 and Ag 42 to 61. These are the relaxed atoms nearest to the defect, and any others that moved far.

| Atom | From the defect (Å) | Offset x, y, z (Å) | Moved (Å) |
|---|---|---|---|
| H1 (the defect's) | 0.00 | 0.00 0.00 0.00 |  |
| Se38 | 1.51 | 0.25 −1.22 −0.86 | 0.26 |
| Se39 | 2.45 | 0.64 2.11 1.07 | 0.29 |
| Ag54 | 2.68 | 0.61 −0.10 2.61 | 0.02 |
| Se37 | 2.96 | −1.67 −1.21 2.13 | 0.09 |
| Al13 | 3.23 | −1.60 −1.31 −2.48 | 0.27 |
| Ag56 | 3.31 | 3.14 −0.99 0.38 | 0.26 |
| S24 | 3.39 | −1.89 0.98 −2.64 | 0.14 |
| S25 | 3.44 | 1.94 2.04 −1.97 | 0.65 |
| B10 | 3.45 | 2.32 2.55 −0.20 | 0.42 |
| Ag59 | 3.46 | 2.34 −0.38 −2.52 | 0.59 |
| Ag51 | 3.51 | 0.52 −3.45 0.41 | 0.43 |
| Ag53 | 3.52 | −0.41 3.04 −1.72 | 0.09 |
| S15 | 3.89 | −3.68 1.20 0.45 | 0.11 |
| Ag58 | 4.49 | 1.70 2.31 3.45 | 0.38 |
| Ag61 | 5.32 | 2.43 4.72 −0.17 | 0.33 |
| Ag55 | 5.93 | 1.24 4.98 2.96 | 0.49 |
| Ag47 | 5.97 | 3.31 4.08 −2.83 | 0.63 |
| Ag49 | 6.46 | −5.61 −1.00 −3.05 | 0.63 |

VASP's levels round the last filled one were these, in eV.

```
 k-point     1 :       0.2300   -0.2300    0.2500
  band No.  band energies     occupation
    208       3.7653      2.00000
    209       3.8576      2.00000
    210       3.9669      2.00000
    211       4.0829      2.00000
    212       4.1452      2.00000
    213       5.1367      2.00000
    214       5.9668      0.00000
    215       6.2934      0.00000
    216       6.3801      0.00000
    217       6.5013      0.00000
    218       6.5376      0.00000
    219       6.6432      0.00000
```

The mean potential at the atoms differs from the perfect cell's so that −0.053 eV is added to each, and the perfect cell's highest filled level, 4.153 eV, is taken away. The shares are from VASP's projections on the atoms.

| Band | Level (eV) | Filling | Atoms spanned | Largest shares |
|---|---|---|---|---|
| 213 | 0.93 | 1.00 | 12.1 | Ag61 21%, B10 12%, S25 9% |
| 214 | 1.76 | 0.00 | 30.5 | B4 11%, Ag50 5%, Ag48 5% |

VASP's potentials at the atoms were these, in eV.

```
       1 -35.8967       2 -30.4300       3 -30.5467       4 -30.8888       5 -30.5616
       6 -30.5886       7 -30.4862       8 -30.6333       9 -30.4256      10 -29.2043
      11 -30.4102      12 -79.3003      13 -79.3696      14 -90.8033      15 -90.5242
      16 -90.0931      17 -89.9570      18 -90.3504      19 -90.3058      20 -90.7000
      21 -90.5559      22 -90.3461      23 -90.0345      24 -90.1817      25 -89.4630
      26 -90.2114      27 -90.7271      28 -90.7011      29 -90.5268      30 -57.6520
      31 -57.8952      32 -57.3545      33 -58.2805      34 -58.0803      35 -57.9861
      36 -57.7084      37 -57.8513      38 -58.4956      39 -57.6941      40 -57.8534
      41 -57.8520      42 -78.7962      43 -78.7659      44 -79.0019      45 -78.9675
      46 -78.6964      47 -78.4667      48 -79.1966      49 -78.4584      50 -78.9268
      51 -79.3268      52 -78.7464      53 -78.6602      54 -78.8510      55 -78.9219
      56 -78.6894      57 -78.7371      58 -78.7835      59 -78.5212      60 -78.7615
      61 -78.6918
```

The point-charge model gives +0.145 eV for the images. Beyond 4.89 Å the 35 far atoms' potentials differ from the model's by −0.093 V, with a scatter of 0.168 V. So E_corr = 0.145 − (−1)(−0.093) = +0.052 eV.

E_defect − E_perfect = −817.9962 − (−821.2556) = 3.259 eV.

With the second sampling of k the same atoms gave this.

```
   1 F= -.81789706E+03 E0= -.81789706E+03  d E =-.228813E-15
```

There the difference is −817.8971 − (−821.4370) = 3.540 eV. The error bar is √(0.280² + 0.168² + 0.001²), which is rounded to 0.33 eV.

Against the pure elements, with E_F = 0, E_f = 3.259 + (0.052) − (−3.410) + (−1)(3.940) = 2.78 ± 0.33 eV. It becomes 2.78 − (−0.11) = 2.90 eV when S-rich and 2.78 − (−0.06) = 2.84 eV when S-poor. The first start shown for this charge has a formation energy lower by 0.854 eV, and that one counts.

##### Its transition levels

Its lowest states cross where E_F = (1.93 − (−0.31))/2 = 1.12 eV, from +1 to −1.

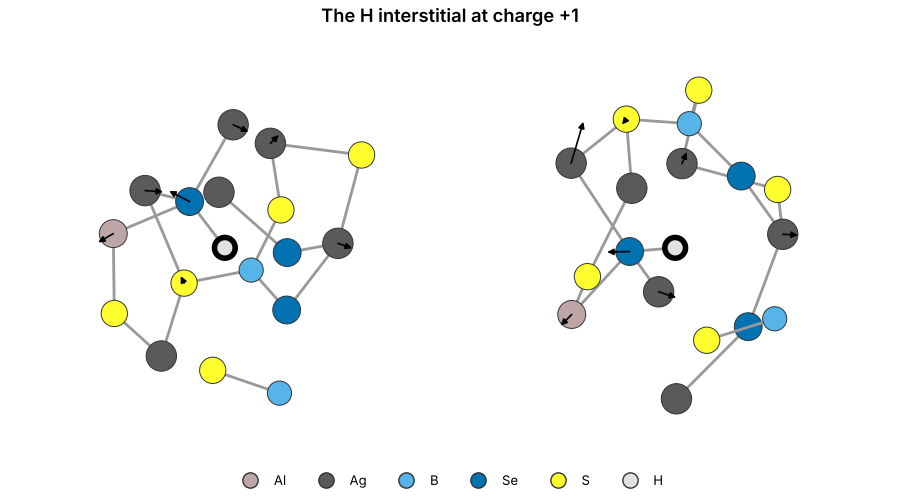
The relaxed atoms within 4.5 Å of the H interstitial at charge +1, in two views. The defect's own atom has a thick black ring. An arrow starts at an atom's new place and shows the move that brought it there, 2 times enlarged, where that is over 0.1 Å.

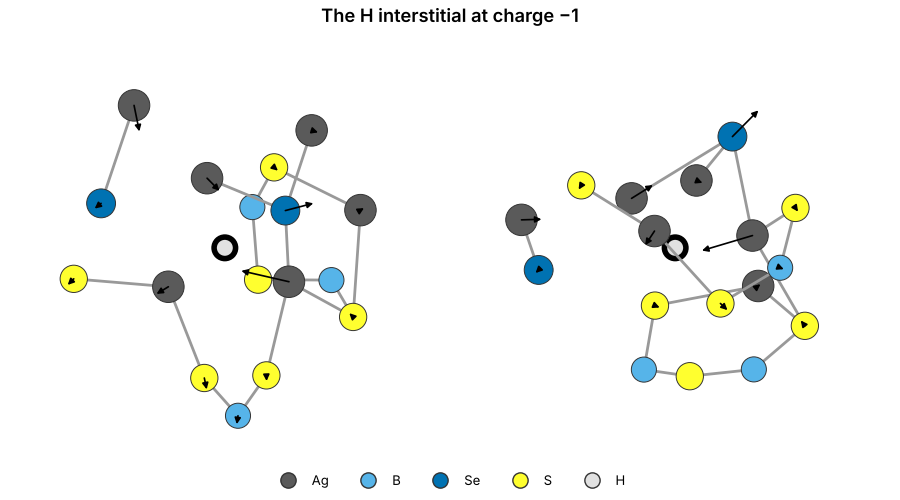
The relaxed atoms within 4.3 Å of the H interstitial at charge −1, in two views. The defect's own atom has a thick black ring. An arrow starts at an atom's new place and shows the move that brought it there, at true scale, where that is over 0.1 Å.

### All the dopants' energies

| Dopant | Charge | S-rich (eV) | S-poor (eV) | Error bar (eV) |
|---|---|---|---|---|
| Ge-on-Al substitute | +1 | −0.29 | −0.34 | 0.05 |
| Ge-on-Al substitute | 0 | 0.88 | 0.82 | 0.06 |
| Ge-on-Al substitute | −1 | 2.02 | 1.96 | 0.17 |
| Br-on-Se substitute | +1 | −0.18 | −0.23 | 0.05 |
| Br-on-Se substitute | 0 | 1.50 | 1.45 | 0.13 |
| Br-on-Se substitute | −1 | 3.13 | 3.08 | 0.35 |
| Cl-on-S substitute | +1 | 0.27 | 0.22 | 0.08 |
| Cl-on-S substitute | 0 | 1.83 | 1.77 | 0.09 |
| Cl-on-S substitute | −1 | 3.27 | 3.21 | 0.22 |
| Sr-on-Ag substitute | +1 | −0.12 | −0.18 | 0.06 |
| Sr-on-Ag substitute | 0 | 1.56 | 1.51 | 0.11 |
| Sr-on-Ag substitute | −1 | 3.23 | 3.18 | 0.33 |
| Si-on-B substitute | +1 | 0.07 | 0.02 | 0.04 |
| Si-on-B substitute | 0 | 1.74 | 1.68 | 0.07 |
| Si-on-B substitute | −1 | 3.34 | 3.28 | 0.22 |
| P-on-Se substitute | −1 | 1.85 | 1.91 | 0.12 |
| H interstitial | +1 | −0.20 | −0.25 | 0.05 |
| H interstitial | 0 | 1.35 | 1.30 | 0.14 |
| H interstitial | −1 | 2.04 | 1.99 | 0.11 |

These are for a Fermi level at the valence band's top. A value that stays negative at the crystal's own Fermi level means that the dopant would alloy with it, or form a compound that wasn't counted.

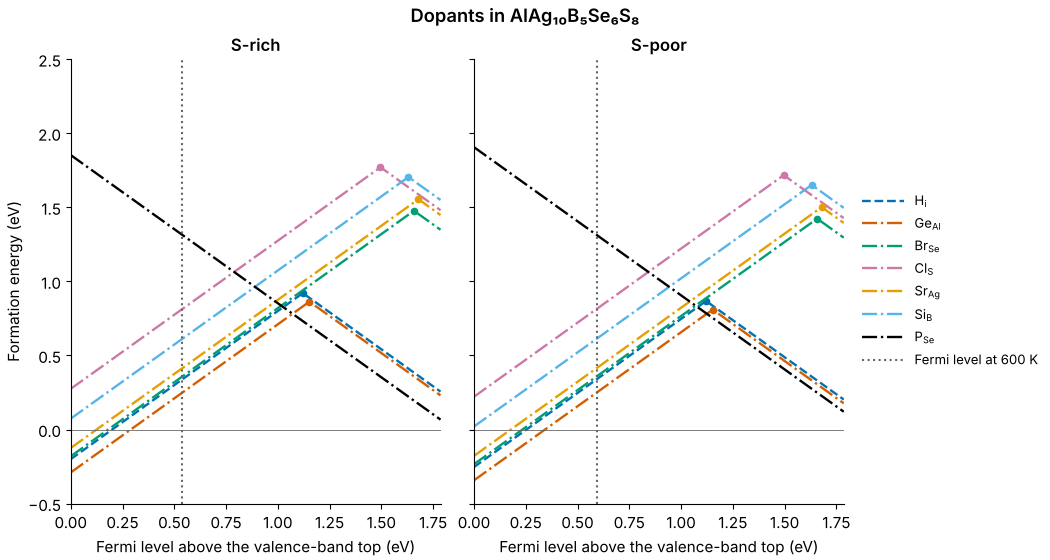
Each dopant's formation energy against the Fermi level, in the lowest of the charge states that gave an energy, under S-rich and S-poor conditions. A line's slope is the charge, and a dot is a transition level. Each dopant is as rich as its element and the binaries that were calculated allow, and its subscript is the site that it takes, or i between the sites. The dotted line is the Fermi level at which the undoped crystal is neutral at 600 K. Lines above 2.5 eV or below −0.5 eV are cut off.

| Dopant | Transition levels (eV above the valence band's top) |
|---|---|
| Ge-on-Al substitute | (+1/−1) at 1.15 ± 0.09 |
| Br-on-Se substitute | (+1/−1) at 1.66 ± 0.17 |
| Cl-on-S substitute | (+1/−1) at 1.50 ± 0.11 |
| Sr-on-Ag substitute | (+1/−1) at 1.68 ± 0.15 |
| Si-on-B substitute | (+1/−1) at 1.63 ± 0.11 |
| P-on-Se substitute | −1 throughout, of the charges tried |
| H interstitial | (+1/−1) at 1.12 ± 0.06 |

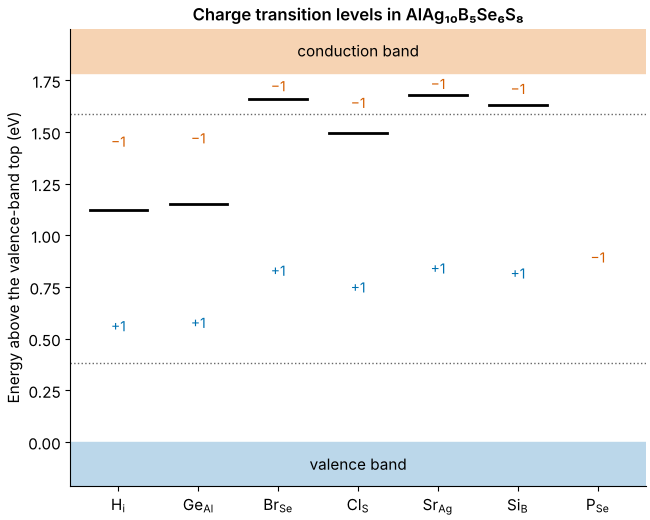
Each dopant's transition levels in the gap, as black bars, with the charge that it takes for a Fermi level between them. Only some charges were tried, so a level can be missing, most of all for a dear defect. One without a bar keeps one of those charges across the gap, and a range too narrow for a label has none. The band edges are HSE06's, and the dotted lines are those of r²SCAN+rVV10.

### What doping would give

For each dopant the neutrality of the crystal was solved again, with 1.0×10¹⁸ of its atoms per cm³ put in whether or not they would dissolve. The native defects reach equilibrium with them at 600 K, and all are then frozen and cooled to 300 K. Where native defects are cheap they take up a dopant's charge, and the carriers stay near the undoped crystal's, which has 2.8×10¹⁵ holes and under 1 electrons per cm³ when S-rich and 9.9×10¹⁴ holes and under 1 electrons per cm³ when S-poor.

| Dopant | Condition | Fermi level at 600 K (eV) | Commonest native defect (cm⁻³) | Fermi level at 300 K (eV) | Free holes (cm⁻³) | Free electrons (cm⁻³) | Self-trapped carriers (cm⁻³) | The sought free carrier, middle 68% of 150 draws from the error bars |
|---|---|---|---|---|---|---|---|---|
| Ge-on-Al substitute | S-rich | 0.54 | Se-on-S antisite, 1.4×10²¹ | 0.24 | 2.6×10¹⁵ | under 1 | under 1 | electrons, under 1 |
| Ge-on-Al substitute | S-poor | 0.60 | Se-on-S antisite, 1.4×10²¹ | 0.27 | 9.1×10¹⁴ | under 1 | under 1 | electrons, under 1 |
| Br-on-Se substitute | S-rich | 0.54 | Se-on-S antisite, 1.4×10²¹ | 0.24 | 2.6×10¹⁵ | under 1 | under 1 | electrons, under 1 |
| Br-on-Se substitute | S-poor | 0.60 | Se-on-S antisite, 1.4×10²¹ | 0.27 | 9.2×10¹⁴ | under 1 | under 1 | electrons, under 1 |
| Cl-on-S substitute | S-rich | 0.54 | Se-on-S antisite, 1.4×10²¹ | 0.24 | 2.6×10¹⁵ | under 1 | under 1 | electrons, under 1 |
| Cl-on-S substitute | S-poor | 0.60 | Se-on-S antisite, 1.4×10²¹ | 0.27 | 9.2×10¹⁴ | under 1 | under 1 | electrons, under 1 |
| Sr-on-Ag substitute | S-rich | 0.54 | Se-on-S antisite, 1.4×10²¹ | 0.24 | 2.6×10¹⁵ | under 1 | under 1 | electrons, under 1 |
| Sr-on-Ag substitute | S-poor | 0.60 | Se-on-S antisite, 1.4×10²¹ | 0.27 | 9.2×10¹⁴ | under 1 | under 1 | electrons, under 1 |
| Si-on-B substitute | S-rich | 0.54 | Se-on-S antisite, 1.4×10²¹ | 0.24 | 2.6×10¹⁵ | under 1 | under 1 | electrons, under 1 |
| Si-on-B substitute | S-poor | 0.60 | Se-on-S antisite, 1.4×10²¹ | 0.27 | 9.2×10¹⁴ | under 1 | under 1 | electrons, under 1 |
| P-on-Se substitute | S-rich | 0.53 | Se-on-S antisite, 1.4×10²¹ | 0.24 | 3.0×10¹⁵ | under 1 | under 1 | holes, 1.1×10¹⁵ to 6.6×10¹⁵ |
| P-on-Se substitute | S-poor | 0.59 | Se-on-S antisite, 1.4×10²¹ | 0.27 | 1.1×10¹⁵ | under 1 | under 1 | holes, 4.3×10¹⁴ to 2.5×10¹⁵ |
| H interstitial | S-rich | 0.54 | Se-on-S antisite, 1.4×10²¹ | 0.24 | 2.6×10¹⁵ | under 1 | under 1 | electrons, under 1 |
| H interstitial | S-poor | 0.60 | Se-on-S antisite, 1.4×10²¹ | 0.27 | 9.2×10¹⁴ | under 1 | under 1 | electrons, under 1 |

### Limits

Each dopant was tried on one site, from one start for each charge, or from two spin states for a second carrier on an anion or in a d shell, and all of hydrogen's charges started from its neutral structure, and −1 was also started in the void furthest from the anions, where it may have bonded to a cation. One that would rather sit elsewhere, or pair with a native defect, could compensate itself, and that wasn't tested. The error bars leave out the cell's size and the functional.

